# Simulated properties of Cs15Na3Nb2V2AsPO24, polymorph F2 (part 4 of 8)

The nominal charges in Cs15Na3Nb2V2AsPO24 are Cs +1, Na +1, Nb +5, V +5, As +5, P +5 and O -2. A structure search gave the polymorphs and their orderings their names. Our DFT code, like VASP, is a plane-wave DFT code. These logs supplement a report on the compound, whose other calculations supply the inputs that aren't derived here.

F2-1, one ordering of polymorph F2, as relaxed in r²SCAN+rVV10 with no U, in fractional coordinates:
P1; a 8.432, b 8.712, c 14.265, α 89.4, β 74.4, γ 88.4
Cs 0.996 0.223 0.541
Cs 0.833 0.727 0.861
Cs 0.172 0.765 0.157
Cs 0.990 0.745 0.513
Cs 0.836 0.262 0.832
Cs 0.273 0.488 0.328
Cs 0.612 0.514 0.672
Cs 0.060 0.440 0.016
Cs 0.508 0.767 0.458
Cs 0.670 0.237 0.158
Cs 0.487 0.247 0.495
Cs 0.661 0.774 0.155
Cs 0.879 0.040 0.331
Cs 0.207 0.949 0.724
Cs 0.455 0.042 0.969
Na 0.193 0.220 0.181
Na 0.323 0.297 0.807
Na 0.343 0.690 0.870
Nb 0.661 0.985 0.684
Nb 0.821 0.502 0.332
V 0.022 0.013 0.990
V 0.499 0.500 0.004
As 0.160 0.485 0.677
P 0.346 0.014 0.303
O 0.614 0.482 0.313
O 0.959 0.518 0.681
O 0.368 0.421 0.107
O 0.872 0.707 0.318
O 0.205 0.556 0.778
O 0.700 0.465 0.003
O 0.199 0.291 0.678
O 0.108 0.832 0.959
O 0.812 0.442 0.459
O 0.280 0.560 0.573
O 0.129 0.143 0.906
O 0.972 0.385 0.240
O 0.229 0.152 0.347
O 0.684 0.972 0.551
O 0.820 0.014 0.986
O 0.513 0.028 0.328
O 0.871 0.973 0.700
O 0.033 0.064 0.104
O 0.565 0.174 0.728
O 0.456 0.431 0.902
O 0.266 0.861 0.344
O 0.535 0.830 0.756
O 0.469 0.696 0.003
O 0.377 0.019 0.191
Cs has 5 to 9 O at 2.82–3.60 Å (uncounted ones from 3.44); Na has 5 O at 2.29–2.52 Å; Nb has 4 O at 1.85–1.86 Å; V has 4 O at 1.71–1.72 Å; As has 4 O at 1.70–1.71 Å; P has 4 O at 1.55–1.56 Å.
By those neighbours, the Cs polyhedra share corners, edges and faces with one another and form a three-dimensional network; the Na polyhedra share edges with one another and form isolated groups; no two Nb share an anion; no two V share an anion; no two As share an anion; no two P share an anion. All the bonds between cations and anions together form a three-dimensional network.

F2-16, an ordering of polymorph F2, as relaxed in r²SCAN+rVV10 with no U, in fractional coordinates:
P1; a 8.437, b 8.728, c 14.246, α 89.3, β 74.2, γ 88.3
Cs 0.494 0.725 0.542
Cs 0.332 0.228 0.860
Cs 0.669 0.266 0.159
Cs 0.487 0.244 0.515
Cs 0.331 0.764 0.831
Cs 0.377 0.542 0.332
Cs 0.705 0.449 0.724
Cs 0.954 0.542 0.971
Cs 0.005 0.269 0.459
Cs 0.165 0.740 0.160
Cs 0.980 0.749 0.496
Cs 0.159 0.276 0.156
Cs 0.771 0.989 0.330
Cs 0.105 0.016 0.673
Cs 0.556 0.943 0.018
Na 0.691 0.723 0.181
Na 0.819 0.798 0.809
Na 0.842 0.195 0.872
Nb 0.158 0.488 0.684
Nb 0.317 0.004 0.333
V 0.658 0.986 0.677
V 0.997 0.002 0.005
As 0.521 0.517 0.990
P 0.843 0.516 0.305
O 0.011 0.527 0.328
O 0.368 0.478 0.701
O 0.537 0.572 0.101
O 0.761 0.364 0.346
O 0.035 0.331 0.756
O 0.320 0.515 0.990
O 0.059 0.675 0.727
O 0.965 0.197 0.003
O 0.728 0.655 0.348
O 0.182 0.473 0.551
O 0.957 0.933 0.901
O 0.873 0.521 0.192
O 0.308 0.942 0.460
O 0.776 0.055 0.568
O 0.198 0.968 0.004
O 0.111 0.983 0.314
O 0.455 0.022 0.683
O 0.866 0.922 0.107
O 0.694 0.792 0.680
O 0.626 0.645 0.906
O 0.368 0.209 0.320
O 0.707 0.063 0.776
O 0.610 0.339 0.960
O 0.471 0.888 0.241
Cs has 5 to 9 O at 2.82–3.58 Å (uncounted ones from 3.45); Na has 5 O at 2.28–2.56 Å; Nb has 4 O at 1.85–1.86 Å; V has 4 O at 1.71–1.72 Å; As has 4 O at 1.70–1.71 Å; P has 4 O at 1.55–1.56 Å.
By those neighbours, the Cs polyhedra share corners, edges and faces with one another and form a three-dimensional network; the Na polyhedra share edges with one another and form isolated groups; no two Nb share an anion; no two V share an anion; no two As share an anion; no two P share an anion. All the bonds between cations and anions together form a three-dimensional network.

F2-38, an ordering of polymorph F2, as relaxed in r²SCAN+rVV10 with no U, in fractional coordinates:
P1; a 8.421, b 8.549, c 14.585, α 89.6, β 74.1, γ 89.1
Cs 0.460 0.733 0.558
Cs 0.317 0.228 0.855
Cs 0.676 0.253 0.160
Cs 0.498 0.263 0.512
Cs 0.328 0.768 0.827
Cs 0.390 0.559 0.324
Cs 0.710 0.445 0.718
Cs 0.956 0.543 0.968
Cs 0.022 0.264 0.458
Cs 0.158 0.745 0.155
Cs 0.991 0.739 0.508
Cs 0.143 0.259 0.158
Cs 0.774 0.957 0.340
Cs 0.111 0.045 0.669
Cs 0.550 0.963 0.003
Na 0.689 0.743 0.156
Na 0.833 0.803 0.805
Na 0.847 0.194 0.872
Nb 0.326 0.012 0.329
Nb 0.513 0.510 0.989
V 0.667 0.989 0.675
V 0.152 0.490 0.694
As 0.842 0.503 0.318
P 0.996 0.001 0.996
O 0.035 0.535 0.328
O 0.349 0.477 0.705
O 0.524 0.570 0.108
O 0.801 0.309 0.331
O 0.031 0.357 0.771
O 0.295 0.512 0.987
O 0.076 0.677 0.719
O 0.966 0.181 0.999
O 0.702 0.606 0.403
O 0.162 0.449 0.577
O 0.966 0.941 0.901
O 0.836 0.559 0.207
O 0.315 0.955 0.454
O 0.789 0.054 0.568
O 0.176 0.968 0.998
O 0.122 0.980 0.308
O 0.464 0.032 0.680
O 0.874 0.922 0.082
O 0.694 0.790 0.679
O 0.630 0.652 0.899
O 0.368 0.223 0.316
O 0.724 0.066 0.770
O 0.602 0.311 0.960
O 0.489 0.904 0.239
Cs has 4 to 8 O at 2.81–3.58 Å (uncounted ones from 3.47); Na has 4 or 5 O at 2.23–2.51 Å; Nb has 4 O at 1.84–1.86 Å; V has 4 O at 1.71–1.73 Å; As has 4 O at 1.70 Å; P has 4 O at 1.55–1.56 Å.
By those neighbours, the Cs polyhedra share corners, edges and faces with one another and form a three-dimensional network; the Na polyhedra share edges with one another and form isolated groups; no two Nb share an anion; no two V share an anion; no two As share an anion; no two P share an anion. All the bonds between cations and anions together form a three-dimensional network.

A calculation below may use another cell or other axes, or relax the structure again.

## The vibrations under pressure: polymorph F2 of Cs15Na3Nb2V2AsPO24

### Ordering F2-16 (P1)

It stands for 30% of the polymorph at 300 K. Its modes are its own, so what follows isn't averaged with other orderings.

The modes are from r²SCAN+rVV10, in our DFT code.

Pressure shortens bonds and usually raises their frequencies, and a mode that falls instead may point to a coming distortion. The elastic constants and the atoms' shifts under strain, from strained cells, gave the cell and the atoms for a small pressure of each sign. Each of those cells then had its force constants calculated as the relaxed one had, by displacements of 0.015 Å in r²SCAN+rVV10, in our DFT code.

### The squeezed cell

Its vectors, as rows in Å, are:

```
 8.4000   0.0028  -0.0004
 0.2606   8.6820  -0.0055
 3.8582   0.0530  13.6626
```

It returned this stress in GPa, positive in tension:

```
-0.4443   0.0004   0.0001
 0.0004  -0.4434   0.0008
 0.0001   0.0008  -0.4414
```

So its pressure is +0.4434 GPa from the relaxed cell's -0.0004, at a volume -1.20% from it. The largest force left on an atom is 3.7 meV/Å. Its displaced cells returned these forces in eV/Å, with the shifts in Å:

```
at rest
O1 -0.00246 -0.00106 -0.00157
O2 -0.00143 0.00034 -0.00009
O3 -0.00032 -0.00043 -0.00115
O4 0.00127 0.00293 -0.00104
O5 0.00011 -0.00002 -0.00002
O6 -0.00040 -0.00037 -0.00014
O7 0.00010 -0.00256 -0.00135
O8 -0.00037 -0.00013 -0.00003
O9 -0.00022 -0.00117 -0.00235
O10 0.00047 0.00095 0.00186
O11 0.00081 0.00088 0.00168
O12 0.00008 0.00003 0.00191
O13 -0.00097 0.00044 -0.00243
O14 0.00036 -0.00035 0.00245
O15 -0.00131 0.00034 -0.00091
O16 0.00135 0.00041 -0.00001
O17 0.00109 -0.00051 -0.00010
O18 0.00008 0.00146 -0.00042
O19 0.00007 0.00037 -0.00018
O20 -0.00096 -0.00228 0.00057
O21 0.00021 -0.00217 0.00032
O22 -0.00057 -0.00082 0.00040
O23 -0.00062 0.00054 0.00029
O24 -0.00140 0.00259 0.00230
Na1 0.00016 -0.00052 0.00003
Na2 -0.00031 0.00054 0.00060
Na3 0.00012 0.00032 -0.00008
P1 0.00136 -0.00036 0.00117
V1 -0.00046 0.00049 -0.00102
V2 -0.00048 -0.00140 0.00012
As1 0.00268 0.00139 0.00042
Nb1 0.00092 0.00025 0.00018
Nb2 -0.00028 -0.00025 0.00024
Cs1 0.00117 0.00022 0.00026
Cs2 -0.00066 0.00003 -0.00075
Cs3 0.00008 0.00066 0.00008
Cs4 -0.00024 -0.00032 0.00089
Cs5 0.00039 -0.00033 -0.00015
Cs6 0.00063 0.00011 -0.00077
Cs7 -0.00038 0.00015 -0.00004
Cs8 -0.00083 0.00033 -0.00034
Cs9 0.00015 -0.00002 -0.00054
Cs10 -0.00038 0.00000 0.00049
Cs11 -0.00022 0.00068 0.00003
Cs12 -0.00003 0.00027 0.00054
Cs13 0.00079 -0.00128 -0.00033
Cs14 -0.00041 0.00032 -0.00002
Cs15 0.00129 -0.00080 -0.00096

O1 moved by 0.01500 0.00001 0.00000
O1 -0.54049 -0.03386 -0.10250
O2 0.00020 0.00040 -0.00050
O3 0.00275 -0.00084 -0.00157
O4 0.04479 0.03579 -0.00314
O5 -0.00011 -0.00036 0.00096
O6 0.00032 -0.00066 -0.00090
O7 0.00027 -0.00216 -0.00046
O8 -0.00151 0.00105 0.00045
O9 0.05371 -0.02605 -0.00492
O10 0.00278 0.00032 0.00610
O11 0.00091 0.00079 0.00227
O12 0.02292 0.00234 0.03761
O13 0.00133 0.00079 -0.00197
O14 -0.00248 -0.00104 0.00371
O15 -0.00418 0.00177 -0.00268
O16 0.00127 0.00192 -0.00023
O17 -0.00006 -0.00026 -0.00062
O18 -0.00149 0.00024 0.00206
O19 -0.00114 0.00057 0.00035
O20 -0.00051 -0.00238 0.00075
O21 0.00390 -0.00481 -0.00012
O22 -0.00040 -0.00060 0.00090
O23 0.00025 0.00007 0.00106
O24 0.00242 0.00212 0.00136
Na1 -0.00359 0.00223 -0.00277
Na2 -0.00037 0.00066 0.00011
Na3 0.00008 0.00017 -0.00057
P1 0.41054 0.02241 0.06869
V1 0.00079 0.00020 -0.00198
V2 0.00282 -0.00176 -0.00163
As1 0.00095 0.00203 0.00036
Nb1 -0.00089 0.00018 -0.00275
Nb2 -0.00471 0.00009 0.00122
Cs1 -0.00048 0.00108 0.00324
Cs2 -0.00061 -0.00004 -0.00075
Cs3 -0.00334 -0.00154 -0.00254
Cs4 -0.00228 -0.00124 0.00343
Cs5 0.00045 -0.00024 -0.00006
Cs6 -0.00360 0.00013 -0.00025
Cs7 -0.00002 0.00009 -0.00022
Cs8 -0.00052 0.00056 -0.00317
Cs9 0.00568 -0.00109 0.00208
Cs10 0.00377 0.00124 -0.00024
Cs11 0.00314 0.00050 0.00026
Cs12 0.00400 0.00006 0.00151
Cs13 0.00323 -0.00036 -0.00041
Cs14 -0.00099 0.00032 -0.00045
Cs15 0.00050 -0.00094 -0.00106

O1 moved by -0.01500 -0.00001 0.00000
O1 0.58568 0.03552 0.11147
O2 -0.00305 0.00027 0.00033
O3 -0.00340 -0.00001 -0.00078
O4 -0.04318 -0.03093 0.00110
O5 0.00032 0.00032 -0.00099
O6 -0.00114 -0.00008 0.00061
O7 -0.00009 -0.00295 -0.00224
O8 0.00078 -0.00131 -0.00052
O9 -0.05556 0.02460 0.00033
O10 -0.00187 0.00157 -0.00234
O11 0.00071 0.00098 0.00109
O12 -0.02284 -0.00235 -0.03441
O13 -0.00331 0.00010 -0.00287
O14 0.00324 0.00035 0.00118
O15 0.00157 -0.00110 0.00087
O16 0.00137 -0.00109 0.00020
O17 0.00226 -0.00075 0.00043
O18 0.00167 0.00267 -0.00292
O19 0.00128 0.00018 -0.00072
O20 -0.00141 -0.00219 0.00037
O21 -0.00350 0.00041 0.00078
O22 -0.00073 -0.00104 -0.00011
O23 -0.00150 0.00102 -0.00050
O24 -0.00526 0.00311 0.00322
Na1 0.00389 -0.00328 0.00287
Na2 -0.00025 0.00041 0.00109
Na3 0.00016 0.00046 0.00042
P1 -0.45594 -0.02680 -0.07799
V1 -0.00174 0.00077 -0.00004
V2 -0.00380 -0.00103 0.00188
As1 0.00444 0.00075 0.00051
Nb1 0.00275 0.00031 0.00309
Nb2 0.00424 -0.00062 -0.00077
Cs1 0.00280 -0.00064 -0.00277
Cs2 -0.00070 0.00011 -0.00075
Cs3 0.00350 0.00288 0.00275
Cs4 0.00179 0.00061 -0.00168
Cs5 0.00033 -0.00042 -0.00025
Cs6 0.00539 0.00011 -0.00126
Cs7 -0.00075 0.00020 0.00016
Cs8 -0.00114 0.00010 0.00249
Cs9 -0.00540 0.00107 -0.00317
Cs10 -0.00455 -0.00119 0.00119
Cs11 -0.00357 0.00087 -0.00018
Cs12 -0.00405 0.00045 -0.00047
Cs13 -0.00169 -0.00221 -0.00024
Cs14 0.00018 0.00032 0.00041
Cs15 0.00208 -0.00067 -0.00085

O1 moved by 0.00045 0.01499 -0.00001
O1 -0.05495 -0.11175 -0.00219
O2 -0.00140 -0.00025 -0.00019
O3 0.00036 -0.00146 -0.00161
O4 0.05376 0.01304 -0.00404
O5 -0.00009 -0.00019 -0.00018
O6 -0.00023 -0.00186 -0.00047
O7 0.00061 -0.00347 -0.00097
O8 -0.00026 0.00149 0.00068
O9 -0.04364 -0.00364 -0.00013
O10 -0.00011 -0.00196 0.00120
O11 0.00072 0.00093 0.00143
O12 0.00275 -0.01888 0.00390
O13 -0.00068 0.00269 -0.00267
O14 0.00192 0.00319 0.00034
O15 -0.00238 0.00272 -0.00197
O16 0.00272 0.00537 0.00054
O17 0.00095 0.00015 -0.00037
O18 -0.00025 0.00249 -0.00112
O19 -0.00094 0.00233 0.00103
O20 -0.00091 -0.00252 0.00041
O21 0.00006 0.00140 0.00061
O22 -0.00069 -0.00074 0.00017
O23 -0.00044 -0.00010 0.00052
O24 -0.00178 0.00448 0.00286
Na1 0.00066 -0.00047 0.00167
Na2 -0.00030 0.00051 0.00047
Na3 0.00013 0.00022 -0.00004
P1 0.04005 0.10092 0.00979
V1 -0.00033 -0.00179 0.00035
V2 0.00037 -0.00327 0.00049
As1 0.00228 0.00254 0.00098
Nb1 0.00081 0.00179 0.00085
Nb2 -0.00125 -0.00687 -0.00073
Cs1 0.00167 0.00021 -0.00118
Cs2 -0.00066 -0.00005 -0.00089
Cs3 -0.00078 0.00021 -0.00176
Cs4 -0.00107 -0.00101 0.00256
Cs5 0.00039 -0.00032 0.00006
Cs6 0.00040 0.00342 -0.00087
Cs7 -0.00045 0.00071 0.00021
Cs8 -0.00070 0.00075 -0.00043
Cs9 -0.00028 0.00979 -0.00726
Cs10 0.00113 0.00301 -0.00283
Cs11 0.00034 0.00472 0.00283
Cs12 0.00057 0.00063 -0.00100
Cs13 0.00134 -0.00719 -0.00046
Cs14 -0.00040 -0.00067 0.00014
Cs15 0.00098 -0.00133 -0.00073

O1 moved by -0.00045 -0.01499 0.00001
O1 0.04776 0.10929 -0.00245
O2 -0.00144 0.00093 0.00001
O3 -0.00097 0.00060 -0.00068
O4 -0.05203 -0.00723 0.00214
O5 0.00031 0.00016 0.00016
O6 -0.00056 0.00112 0.00018
O7 -0.00041 -0.00167 -0.00171
O8 -0.00049 -0.00172 -0.00073
O9 0.04303 0.00106 -0.00445
O10 0.00107 0.00388 0.00253
O11 0.00091 0.00084 0.00194
O12 -0.00218 0.01901 0.00025
O13 -0.00125 -0.00182 -0.00220
O14 -0.00123 -0.00390 0.00458
O15 -0.00028 -0.00202 0.00014
O16 0.00000 -0.00452 -0.00058
O17 0.00122 -0.00116 0.00018
O18 0.00040 0.00040 0.00029
O19 0.00106 -0.00159 -0.00138
O20 -0.00099 -0.00205 0.00074
O21 0.00039 -0.00573 0.00003
O22 -0.00044 -0.00089 0.00064
O23 -0.00080 0.00119 0.00006
O24 -0.00099 0.00068 0.00172
Na1 -0.00037 -0.00052 -0.00163
Na2 -0.00031 0.00056 0.00072
Na3 0.00010 0.00042 -0.00013
P1 -0.03484 -0.10082 -0.00704
V1 -0.00058 0.00277 -0.00241
V2 -0.00130 0.00047 -0.00028
As1 0.00306 0.00025 -0.00016
Nb1 0.00101 -0.00130 -0.00050
Nb2 0.00062 0.00637 0.00124
Cs1 0.00065 0.00025 0.00172
Cs2 -0.00065 0.00012 -0.00062
Cs3 0.00091 0.00107 0.00191
Cs4 0.00058 0.00035 -0.00077
Cs5 0.00040 -0.00033 -0.00037
Cs6 0.00085 -0.00321 -0.00066
Cs7 -0.00032 -0.00041 -0.00028
Cs8 -0.00095 -0.00009 -0.00029
Cs9 0.00072 -0.01032 0.00671
Cs10 -0.00178 -0.00286 0.00357
Cs11 -0.00071 -0.00319 -0.00251
Cs12 -0.00059 -0.00018 0.00197
Cs13 0.00028 0.00462 -0.00020
Cs14 -0.00043 0.00131 -0.00019
Cs15 0.00158 -0.00027 -0.00118

O1 moved by 0.00408 0.00006 0.01444
O1 -0.25335 -0.00743 -0.15749
O2 0.00005 0.00026 0.00112
O3 0.00113 -0.00027 0.00014
O4 0.00299 0.00553 -0.02141
O5 -0.00028 -0.00082 0.00260
O6 -0.00114 -0.00020 0.00204
O7 0.00041 -0.00200 0.00117
O8 -0.00028 0.00086 0.00130
O9 0.00168 -0.00356 -0.02235
O10 0.00390 0.00073 0.00693
O11 0.00195 0.00141 0.00490
O12 0.06019 0.00296 0.03968
O13 0.00069 0.00167 -0.00574
O14 -0.00368 -0.00166 0.00656
O15 -0.00056 -0.00043 0.00132
O16 0.00142 0.00026 -0.00457
O17 -0.00060 -0.00020 0.00079
O18 0.00013 -0.00015 0.00027
O19 -0.00136 0.00085 0.00182
O20 -0.00110 -0.00282 0.00289
O21 0.00188 -0.00262 -0.00282
O22 0.00048 0.00013 0.00357
O23 -0.00072 0.00106 0.00207
O24 -0.00002 0.00113 -0.00129
Na1 -0.00286 0.00272 0.00114
Na2 -0.00052 0.00077 -0.00126
Na3 -0.00014 0.00023 -0.00179
P1 0.18295 0.01226 0.13392
V1 0.00119 -0.00013 -0.00581
V2 -0.00166 -0.00201 -0.00280
As1 0.00374 0.00122 -0.00321
Nb1 -0.00063 0.00049 -0.00580
Nb2 -0.00260 0.00019 0.00710
Cs1 0.00146 0.00016 0.00062
Cs2 -0.00045 -0.00015 -0.00276
Cs3 -0.00247 -0.00204 0.00049
Cs4 -0.00045 -0.00038 0.00159
Cs5 0.00056 -0.00023 -0.00215
Cs6 -0.00076 0.00009 0.00283
Cs7 0.00001 0.00004 -0.00194
Cs8 -0.00124 0.00047 -0.00497
Cs9 0.00335 -0.00786 0.00787
Cs10 0.00057 -0.00131 0.00696
Cs11 0.00152 0.00417 0.00556
Cs12 0.00261 -0.00206 0.00240
Cs13 0.00177 -0.00103 0.00204
Cs14 -0.00119 0.00023 -0.00177
Cs15 0.00144 -0.00063 -0.00175

O1 moved by -0.00408 -0.00006 -0.01444
O1 0.25814 0.00594 0.15449
O2 -0.00288 0.00041 -0.00131
O3 -0.00179 -0.00058 -0.00244
O4 0.00011 0.00060 0.01944
O5 0.00051 0.00079 -0.00263
O6 0.00034 -0.00054 -0.00231
O7 -0.00021 -0.00313 -0.00386
O8 -0.00045 -0.00111 -0.00135
O9 -0.00153 0.00102 0.01777
O10 -0.00292 0.00117 -0.00319
O11 -0.00032 0.00037 -0.00152
O12 -0.06191 -0.00300 -0.03727
O13 -0.00261 -0.00079 0.00083
O14 0.00436 0.00096 -0.00163
O15 -0.00207 0.00111 -0.00314
O16 0.00127 0.00056 0.00451
O17 0.00276 -0.00081 -0.00099
O18 0.00004 0.00306 -0.00108
O19 0.00147 -0.00010 -0.00218
O20 -0.00082 -0.00175 -0.00175
O21 -0.00143 -0.00169 0.00345
O22 -0.00161 -0.00177 -0.00276
O23 -0.00053 0.00002 -0.00149
O24 -0.00276 0.00404 0.00589
Na1 0.00317 -0.00376 -0.00112
Na2 -0.00010 0.00030 0.00246
Na3 0.00037 0.00041 0.00162
P1 -0.18951 -0.01366 -0.13087
V1 -0.00208 0.00110 0.00375
V2 0.00071 -0.00078 0.00301
As1 0.00163 0.00157 0.00404
Nb1 0.00243 0.00001 0.00615
Nb2 0.00200 -0.00071 -0.00655
Cs1 0.00087 0.00030 -0.00007
Cs2 -0.00086 0.00022 0.00125
Cs3 0.00263 0.00337 -0.00036
Cs4 -0.00005 -0.00028 0.00023
Cs5 0.00023 -0.00043 0.00183
Cs6 0.00206 0.00013 -0.00438
Cs7 -0.00077 0.00026 0.00186
Cs8 -0.00042 0.00019 0.00430
Cs9 -0.00295 0.00738 -0.00868
Cs10 -0.00123 0.00155 -0.00621
Cs11 -0.00188 -0.00247 -0.00514
Cs12 -0.00268 0.00252 -0.00143
Cs13 -0.00017 -0.00152 -0.00270
Cs14 0.00035 0.00040 0.00172
Cs15 0.00113 -0.00098 -0.00017

O2 moved by 0.01500 0.00001 0.00000
O1 -0.00085 -0.00109 -0.00052
O2 -0.41390 0.02132 -0.05159
O3 0.00053 -0.00012 0.00085
O4 0.00236 0.00307 -0.00164
O5 0.02628 0.03889 -0.02909
O6 -0.00003 0.00002 0.00260
O7 0.01208 -0.05175 -0.02084
O8 -0.00129 0.00091 -0.00097
O9 0.00069 -0.00183 -0.00351
O10 0.00217 0.00506 0.05667
O11 -0.00033 -0.00069 -0.00208
O12 0.00041 0.00006 0.00146
O13 -0.00425 0.00106 -0.00260
O14 0.00304 -0.00040 -0.00019
O15 -0.00517 0.00043 0.00141
O16 0.00097 0.00041 0.00069
O17 0.00099 -0.00213 -0.00064
O18 0.00021 0.00139 -0.00076
O19 0.00409 0.00397 -0.00075
O20 0.00107 -0.00097 0.00292
O21 -0.00068 -0.00140 0.00038
O22 0.00262 -0.00176 0.00132
O23 0.00106 0.00030 0.00203
O24 -0.00160 0.00235 0.00274
Na1 0.00011 -0.00035 -0.00004
Na2 -0.00513 0.00175 0.00260
Na3 -0.00359 -0.00070 0.00214
P1 -0.00087 -0.00020 0.00151
V1 -0.00414 0.00011 -0.00016
V2 0.00368 -0.00175 0.00217
As1 0.00023 0.00098 -0.00365
Nb1 0.35979 -0.01552 0.04200
Nb2 0.00080 -0.00041 0.00039
Cs1 0.00586 -0.00065 0.00211
Cs2 0.00456 0.00119 -0.00179
Cs3 -0.00011 0.00054 -0.00008
Cs4 0.00442 -0.00084 0.00332
Cs5 0.00610 -0.00129 -0.00025
Cs6 0.00191 0.00053 -0.00287
Cs7 0.00109 0.00000 -0.00135
Cs8 -0.00031 0.00038 0.00229
Cs9 -0.00330 -0.00203 -0.00184
Cs10 -0.00023 0.00009 -0.00015
Cs11 -0.00339 0.00283 -0.00131
Cs12 0.00016 0.00020 -0.00023
Cs13 0.00018 -0.00132 -0.00005
Cs14 0.00113 -0.00002 -0.00115
Cs15 0.00059 -0.00073 -0.00147

O2 moved by -0.01500 -0.00001 0.00000
O1 -0.00410 -0.00104 -0.00265
O2 0.44011 -0.02265 0.05574
O3 -0.00119 -0.00073 -0.00316
O4 0.00015 0.00278 -0.00043
O5 -0.02616 -0.03982 0.02972
O6 -0.00083 -0.00076 -0.00293
O7 -0.01184 0.04778 0.01863
O8 0.00057 -0.00117 0.00091
O9 -0.00115 -0.00050 -0.00116
O10 -0.00085 -0.00326 -0.05418
O11 0.00199 0.00247 0.00550
O12 -0.00025 0.00000 0.00237
O13 0.00234 -0.00020 -0.00225
O14 -0.00235 -0.00032 0.00510
O15 0.00262 0.00025 -0.00328
O16 0.00175 0.00041 -0.00073
O17 0.00108 0.00115 0.00047
O18 -0.00005 0.00153 -0.00009
O19 -0.00403 -0.00314 0.00038
O20 -0.00303 -0.00358 -0.00172
O21 0.00112 -0.00295 0.00027
O22 -0.00381 0.00008 -0.00053
O23 -0.00236 0.00078 -0.00141
O24 -0.00120 0.00284 0.00185
Na1 0.00021 -0.00068 0.00011
Na2 0.00455 -0.00071 -0.00144
Na3 0.00383 0.00137 -0.00235
P1 0.00364 -0.00052 0.00082
V1 0.00337 0.00085 -0.00188
V2 -0.00472 -0.00104 -0.00196
As1 0.00523 0.00181 0.00445
Nb1 -0.38832 0.01792 -0.04599
Nb2 -0.00139 -0.00009 0.00009
Cs1 -0.00351 0.00115 -0.00166
Cs2 -0.00585 -0.00120 0.00038
Cs3 0.00027 0.00077 0.00024
Cs4 -0.00489 0.00014 -0.00164
Cs5 -0.00532 0.00071 0.00000
Cs6 -0.00067 -0.00032 0.00135
Cs7 -0.00078 0.00021 0.00133
Cs8 -0.00140 0.00028 -0.00298
Cs9 0.00362 0.00203 0.00081
Cs10 -0.00054 -0.00009 0.00114
Cs11 0.00297 -0.00150 0.00141
Cs12 -0.00023 0.00036 0.00132
Cs13 0.00141 -0.00125 -0.00061
Cs14 -0.00201 0.00065 0.00112
Cs15 0.00200 -0.00088 -0.00044

O2 moved by 0.00045 0.01499 -0.00001
O1 -0.00234 -0.00166 -0.00163
O2 0.00656 -0.05187 0.00587
O3 -0.00033 -0.00072 -0.00120
O4 0.00060 0.00155 -0.00014
O5 0.01211 -0.01143 0.00687
O6 -0.00023 -0.00229 0.00020
O7 -0.01589 -0.01286 -0.00600
O8 0.00015 0.00084 -0.00066
O9 0.00086 -0.00257 -0.00407
O10 0.00201 -0.00276 0.00015
O11 0.00058 0.00166 0.00207
O12 0.00019 -0.00061 0.00168
O13 -0.00205 0.00288 -0.00350
O14 0.00003 0.00104 0.00215
O15 -0.00146 0.00332 -0.00019
O16 0.00128 0.00058 -0.00008
O17 -0.00077 0.00495 -0.00009
O18 0.00014 0.00158 -0.00052
O19 0.00145 0.00444 -0.00005
O20 -0.00018 -0.00336 0.00120
O21 0.00110 -0.00126 0.00109
O22 -0.00083 0.00052 0.00091
O23 -0.00118 -0.00066 -0.00043
O24 -0.00144 0.00273 0.00222
Na1 0.00020 -0.00058 0.00019
Na2 -0.00045 0.00026 0.00053
Na3 0.00018 0.00008 0.00014
P1 0.00086 0.00226 0.00142
V1 0.00129 -0.00524 -0.00115
V2 -0.00045 -0.00276 0.00024
As1 0.00241 0.00360 0.00013
Nb1 -0.00533 0.06116 -0.00172
Nb2 -0.00045 -0.00174 0.00098
Cs1 0.00250 0.00339 -0.00210
Cs2 -0.00044 0.00278 -0.00145
Cs3 0.00011 0.00073 0.00005
Cs4 -0.00011 0.00010 -0.00070
Cs5 -0.00042 0.00298 -0.00040
Cs6 0.00081 0.00079 -0.00061
Cs7 -0.00077 0.00181 0.00001
Cs8 -0.00061 0.00106 -0.00062
Cs9 0.00014 0.00002 -0.00090
Cs10 -0.00040 -0.00002 0.00034
Cs11 -0.00027 0.00049 0.00032
Cs12 -0.00009 0.00039 0.00093
Cs13 0.00073 -0.00203 -0.00023
Cs14 -0.00100 -0.00230 -0.00014
Cs15 0.00124 -0.00138 -0.00104

O2 moved by -0.00045 -0.01499 0.00001
O1 -0.00256 -0.00047 -0.00150
O2 -0.01183 0.05256 -0.00667
O3 -0.00031 -0.00013 -0.00110
O4 0.00196 0.00431 -0.00195
O5 -0.01196 0.01177 -0.00704
O6 -0.00056 0.00155 -0.00048
O7 0.01588 0.00736 0.00322
O8 -0.00090 -0.00107 0.00059
O9 -0.00128 0.00021 -0.00064
O10 -0.00103 0.00473 0.00408
O11 0.00103 0.00010 0.00127
O12 -0.00003 0.00066 0.00214
O13 0.00007 -0.00200 -0.00137
O14 0.00072 -0.00173 0.00273
O15 -0.00122 -0.00263 -0.00159
O16 0.00142 0.00025 0.00006
O17 0.00300 -0.00600 -0.00011
O18 0.00003 0.00133 -0.00032
O19 -0.00127 -0.00371 -0.00032
O20 -0.00171 -0.00121 -0.00007
O21 -0.00069 -0.00307 -0.00044
O22 -0.00026 -0.00214 -0.00010
O23 -0.00005 0.00176 0.00100
O24 -0.00137 0.00246 0.00238
Na1 0.00013 -0.00045 -0.00013
Na2 -0.00019 0.00083 0.00069
Na3 0.00004 0.00053 -0.00027
P1 0.00184 -0.00297 0.00091
V1 -0.00230 0.00623 -0.00088
V2 -0.00045 -0.00004 0.00001
As1 0.00293 -0.00081 0.00071
Nb1 0.00981 -0.06094 0.00228
Nb2 -0.00010 0.00123 -0.00049
Cs1 -0.00010 -0.00276 0.00241
Cs2 -0.00083 -0.00292 0.00017
Cs3 0.00005 0.00058 0.00012
Cs4 -0.00035 -0.00084 0.00242
Cs5 0.00125 -0.00333 0.00030
Cs6 0.00046 -0.00057 -0.00095
Cs7 -0.00015 -0.00149 -0.00008
Cs8 -0.00104 -0.00040 -0.00004
Cs9 0.00013 -0.00008 -0.00020
Cs10 -0.00037 0.00003 0.00063
Cs11 -0.00020 0.00090 -0.00027
Cs12 0.00002 0.00015 0.00014
Cs13 0.00085 -0.00055 -0.00043
Cs14 0.00021 0.00294 0.00009
Cs15 0.00132 -0.00022 -0.00088

O2 moved by 0.00408 0.00006 0.01444
O1 -0.00242 -0.00116 0.00005
O2 -0.16752 0.01357 -0.07110
O3 0.00091 0.00004 0.00172
O4 0.00076 0.00241 0.00094
O5 0.00182 0.02016 -0.02058
O6 0.00187 0.00021 0.00418
O7 -0.00080 -0.02542 -0.01557
O8 -0.00146 0.00002 0.00072
O9 -0.00092 -0.00056 -0.00040
O10 0.02201 0.00109 0.01262
O11 -0.00047 0.00049 -0.00030
O12 0.00010 0.00003 0.00476
O13 0.00051 -0.00049 0.00009
O14 0.00122 0.00075 -0.00120
O15 -0.00528 0.00000 0.00287
O16 0.00199 0.00062 0.00134
O17 0.00150 -0.00087 -0.00432
O18 -0.00074 0.00079 0.00194
O19 0.00107 0.00097 -0.00272
O20 0.00113 -0.00176 0.00126
O21 0.00053 -0.00191 0.00204
O22 0.00034 -0.00231 -0.00228
O23 0.00143 0.00037 0.00145
O24 -0.00207 0.00334 0.00468
Na1 0.00016 -0.00049 -0.00128
Na2 -0.00213 0.00080 0.00230
Na3 -0.00103 0.00005 0.00146
P1 0.00201 -0.00044 -0.00246
V1 -0.00186 0.00090 0.00419
V2 0.00407 -0.00100 -0.00076
As1 -0.00221 0.00075 -0.00347
Nb1 0.14013 -0.00652 0.07898
Nb2 -0.00080 -0.00078 -0.00358
Cs1 0.00160 -0.00152 0.00522
Cs2 0.00080 -0.00120 0.00301
Cs3 0.00013 0.00067 -0.00159
Cs4 0.00186 -0.00225 0.00276
Cs5 0.00190 0.00064 0.00288
Cs6 0.00066 0.00034 -0.00312
Cs7 -0.00067 0.00016 0.00123
Cs8 0.00102 0.00014 -0.00128
Cs9 -0.00108 -0.00091 -0.00122
Cs10 -0.00031 0.00000 -0.00137
Cs11 -0.00130 0.00171 -0.00033
Cs12 0.00001 0.00030 -0.00154
Cs13 0.00104 -0.00129 -0.00156
Cs14 0.00004 0.00019 0.00147
Cs15 0.00048 -0.00075 -0.00212

O2 moved by -0.00408 -0.00006 -0.01444
O1 -0.00251 -0.00097 -0.00318
O2 0.16739 -0.01308 0.06962
O3 -0.00153 -0.00089 -0.00401
O4 0.00178 0.00345 -0.00301
O5 -0.00145 -0.02017 0.02045
O6 -0.00264 -0.00093 -0.00441
O7 0.00113 0.02017 0.01277
O8 0.00071 -0.00027 -0.00078
O9 0.00049 -0.00178 -0.00428
O10 -0.02161 0.00084 -0.00876
O11 0.00208 0.00126 0.00363
O12 0.00007 0.00003 -0.00091
O13 -0.00246 0.00136 -0.00494
O14 -0.00050 -0.00145 0.00611
O15 0.00261 0.00067 -0.00467
O16 0.00072 0.00021 -0.00136
O17 0.00069 -0.00013 0.00410
O18 0.00090 0.00212 -0.00278
O19 -0.00092 -0.00025 0.00235
O20 -0.00301 -0.00280 -0.00014
O21 -0.00010 -0.00243 -0.00139
O22 -0.00145 0.00067 0.00305
O23 -0.00265 0.00071 -0.00088
O24 -0.00075 0.00185 -0.00007
Na1 0.00016 -0.00055 0.00134
Na2 0.00149 0.00029 -0.00107
Na3 0.00125 0.00057 -0.00159
P1 0.00071 -0.00028 0.00477
V1 0.00093 0.00010 -0.00621
V2 -0.00498 -0.00179 0.00100
As1 0.00750 0.00202 0.00428
Nb1 -0.14091 0.00727 -0.07730
Nb2 0.00023 0.00027 0.00404
Cs1 0.00079 0.00217 -0.00487
Cs2 -0.00208 0.00104 -0.00427
Cs3 0.00003 0.00064 0.00175
Cs4 -0.00233 0.00149 -0.00114
Cs5 -0.00107 -0.00115 -0.00306
Cs6 0.00060 -0.00013 0.00156
Cs7 -0.00009 0.00013 -0.00133
Cs8 -0.00265 0.00052 0.00060
Cs9 0.00137 0.00087 0.00013
Cs10 -0.00045 0.00001 0.00233
Cs11 0.00085 -0.00034 0.00038
Cs12 -0.00008 0.00025 0.00259
Cs13 0.00054 -0.00128 0.00089
Cs14 -0.00086 0.00044 -0.00152
Cs15 0.00208 -0.00086 0.00020

O3 moved by 0.01500 0.00001 0.00000
O1 0.00062 -0.00049 -0.00092
O2 -0.00056 0.00030 0.00093
O3 -0.10891 -0.03748 -0.12840
O4 0.00198 0.00250 0.00056
O5 0.00020 -0.00013 -0.00030
O6 0.02135 0.00781 0.02861
O7 0.00029 -0.00260 -0.00162
O8 0.00105 -0.00092 -0.00073
O9 0.00048 -0.00090 -0.00055
O10 0.00057 0.00097 0.00264
O11 0.00103 0.00118 0.00110
O12 0.00697 -0.00081 0.00669
O13 -0.00095 0.00029 -0.00186
O14 0.00017 -0.00054 0.00314
O15 0.00134 -0.00080 -0.00056
O16 -0.00011 -0.00035 -0.00144
O17 0.00048 -0.00047 0.00073
O18 0.00346 0.00284 -0.00204
O19 -0.00005 0.00041 0.00005
O20 -0.01428 -0.00375 -0.00367
O21 -0.00094 -0.00223 0.00073
O22 -0.00076 -0.00064 0.00037
O23 -0.01316 0.00052 -0.00224
O24 -0.00398 0.00421 0.00403
Na1 0.00661 0.00178 0.00138
Na2 -0.00010 0.00052 0.00107
Na3 0.00036 0.00032 0.00030
P1 -0.00201 -0.00047 -0.00477
V1 0.00026 0.00051 -0.00158
V2 -0.00402 -0.00155 0.00201
As1 0.10205 0.03194 0.09640
Nb1 -0.00017 0.00038 -0.00028
Nb2 0.00219 -0.00026 -0.00058
Cs1 0.00117 0.00022 -0.00032
Cs2 -0.00114 -0.00145 -0.00186
Cs3 0.00273 -0.00092 0.00080
Cs4 -0.00022 -0.00026 0.00035
Cs5 -0.00015 0.00109 -0.00168
Cs6 0.00255 0.00028 -0.00097
Cs7 0.00009 0.00012 -0.00052
Cs8 -0.00672 0.00119 0.00226
Cs9 0.00005 0.00006 -0.00068
Cs10 -0.00026 0.00133 0.00207
Cs11 -0.00027 0.00061 -0.00011
Cs12 -0.00242 -0.00210 0.00238
Cs13 -0.00010 -0.00122 -0.00065
Cs14 -0.00055 0.00030 -0.00022
Cs15 0.00383 -0.00142 -0.00004

O3 moved by -0.01500 -0.00001 0.00000
O1 -0.00553 -0.00164 -0.00220
O2 -0.00228 0.00037 -0.00111
O3 0.10758 0.03692 0.12801
O4 0.00055 0.00333 -0.00262
O5 0.00001 0.00009 0.00026
O6 -0.02278 -0.00878 -0.02969
O7 -0.00010 -0.00252 -0.00109
O8 -0.00180 0.00066 0.00066
O9 -0.00091 -0.00145 -0.00412
O10 0.00037 0.00094 0.00110
O11 0.00058 0.00059 0.00224
O12 -0.00675 0.00084 -0.00279
O13 -0.00100 0.00058 -0.00300
O14 0.00054 -0.00017 0.00179
O15 -0.00395 0.00149 -0.00127
O16 0.00283 0.00118 0.00143
O17 0.00172 -0.00055 -0.00093
O18 -0.00329 0.00011 0.00117
O19 0.00019 0.00033 -0.00039
O20 0.01238 -0.00085 0.00510
O21 0.00137 -0.00210 -0.00008
O22 -0.00036 -0.00098 0.00045
O23 0.01194 0.00072 0.00300
O24 0.00116 0.00097 0.00055
Na1 -0.00584 -0.00238 -0.00094
Na2 -0.00048 0.00058 0.00012
Na3 -0.00008 0.00030 -0.00046
P1 0.00473 -0.00024 0.00702
V1 -0.00120 0.00049 -0.00049
V2 0.00307 -0.00125 -0.00173
As1 -0.09582 -0.02982 -0.09767
Nb1 0.00201 0.00012 0.00065
Nb2 -0.00277 -0.00025 0.00105
Cs1 0.00116 0.00023 0.00082
Cs2 -0.00020 0.00152 0.00037
Cs3 -0.00253 0.00215 -0.00058
Cs4 -0.00027 -0.00038 0.00142
Cs5 0.00091 -0.00175 0.00138
Cs6 -0.00129 -0.00006 -0.00056
Cs7 -0.00086 0.00016 0.00042
Cs8 0.00515 -0.00052 -0.00293
Cs9 0.00024 -0.00009 -0.00041
Cs10 -0.00071 -0.00123 -0.00105
Cs11 -0.00018 0.00075 0.00016
Cs12 0.00234 0.00267 -0.00131
Cs13 0.00169 -0.00135 -0.00002
Cs14 -0.00027 0.00033 0.00017
Cs15 -0.00125 -0.00017 -0.00185

O3 moved by 0.00045 0.01499 -0.00001
O1 -0.00278 -0.00206 -0.00128
O2 -0.00109 0.00004 0.00034
O3 -0.04085 -0.09627 -0.10568
O4 0.00043 0.00143 -0.00166
O5 -0.00042 -0.00057 0.00086
O6 0.00653 -0.01055 0.00532
O7 0.00037 -0.00307 -0.00161
O8 -0.00188 0.00371 0.00065
O9 0.00042 -0.00205 -0.00170
O10 0.00049 0.00088 0.00273
O11 0.00156 0.00148 0.00133
O12 0.00008 -0.00303 0.00210
O13 -0.00065 0.00020 -0.00102
O14 0.00018 -0.00041 0.00283
O15 -0.00286 0.00154 -0.00169
O16 0.00014 0.00116 0.00013
O17 0.00102 -0.00028 0.00023
O18 0.00173 0.00522 -0.00170
O19 -0.00006 0.00095 -0.00041
O20 -0.00384 -0.01344 -0.01694
O21 0.00161 0.00109 -0.00159
O22 -0.00032 0.00077 0.00111
O23 0.00110 0.01236 0.02733
O24 -0.00271 0.00950 0.00909
Na1 0.00282 0.00497 0.00101
Na2 -0.00091 0.00008 0.00168
Na3 0.00200 -0.00162 -0.00113
P1 0.00173 0.00222 0.00062
V1 -0.00045 -0.00025 -0.00171
V2 -0.00059 -0.00580 0.00173
As1 0.03739 0.09045 0.08383
Nb1 0.00072 0.00118 -0.00064
Nb2 0.00126 -0.00521 -0.00305
Cs1 0.00104 0.00032 -0.00013
Cs2 -0.00192 -0.00111 -0.00155
Cs3 -0.00189 0.00797 0.00002
Cs4 -0.00036 -0.00036 0.00077
Cs5 0.00104 0.00003 0.00025
Cs6 0.00085 0.00235 -0.00117
Cs7 -0.00037 0.00125 -0.00104
Cs8 -0.00156 0.00299 0.00015
Cs9 0.00029 -0.00009 -0.00061
Cs10 0.00084 0.00142 0.00063
Cs11 -0.00012 0.00073 -0.00035
Cs12 -0.00183 -0.00084 0.00159
Cs13 0.00090 -0.00240 -0.00043
Cs14 -0.00043 0.00009 -0.00025
Cs15 0.00137 -0.00706 0.00104

O3 moved by -0.00045 -0.01499 0.00001
O1 -0.00214 -0.00007 -0.00187
O2 -0.00175 0.00064 -0.00051
O3 0.03978 0.09466 0.10427
O4 0.00211 0.00443 -0.00042
O5 0.00065 0.00055 -0.00089
O6 -0.00721 0.00997 -0.00552
O7 -0.00018 -0.00206 -0.00107
O8 0.00116 -0.00394 -0.00073
O9 -0.00085 -0.00030 -0.00299
O10 0.00046 0.00103 0.00102
O11 0.00007 0.00027 0.00200
O12 0.00008 0.00310 0.00170
O13 -0.00130 0.00067 -0.00382
O14 0.00053 -0.00029 0.00209
O15 0.00023 -0.00086 -0.00014
O16 0.00255 -0.00034 -0.00016
O17 0.00115 -0.00073 -0.00042
O18 -0.00153 -0.00231 0.00083
O19 0.00019 -0.00022 0.00007
O20 0.00195 0.00876 0.01823
O21 -0.00119 -0.00542 0.00225
O22 -0.00082 -0.00242 -0.00034
O23 -0.00234 -0.01153 -0.02744
O24 -0.00011 -0.00428 -0.00443
Na1 -0.00212 -0.00578 -0.00067
Na2 0.00032 0.00102 -0.00049
Na3 -0.00177 0.00224 0.00099
P1 0.00098 -0.00294 0.00173
V1 -0.00046 0.00125 -0.00033
V2 -0.00039 0.00301 -0.00144
As1 -0.03237 -0.08659 -0.08394
Nb1 0.00111 -0.00070 0.00097
Nb2 -0.00180 0.00469 0.00350
Cs1 0.00129 0.00014 0.00063
Cs2 0.00061 0.00116 0.00005
Cs3 0.00231 -0.00716 0.00031
Cs4 -0.00013 -0.00029 0.00100
Cs5 -0.00026 -0.00066 -0.00057
Cs6 0.00041 -0.00214 -0.00036
Cs7 -0.00039 -0.00097 0.00095
Cs8 -0.00009 -0.00234 -0.00082
Cs9 0.00001 0.00006 -0.00048
Cs10 -0.00165 -0.00136 0.00038
Cs11 -0.00033 0.00063 0.00040
Cs12 0.00177 0.00136 -0.00051
Cs13 0.00067 -0.00017 -0.00024
Cs14 -0.00039 0.00055 0.00020
Cs15 0.00121 0.00557 -0.00295

O3 moved by 0.00408 0.00006 0.01444
O1 -0.00202 -0.00134 -0.00001
O2 0.00074 0.00022 0.00251
O3 -0.14749 -0.10320 -0.39943
O4 0.00200 0.00137 0.00073
O5 -0.00143 -0.00077 0.00200
O6 0.02482 0.00593 0.00797
O7 -0.00091 -0.00161 0.00075
O8 0.00009 0.00092 -0.00315
O9 0.00151 -0.00075 -0.00001
O10 0.00036 0.00069 0.00983
O11 -0.00105 -0.00091 -0.00127
O12 0.00625 -0.00147 0.00302
O13 -0.00020 0.00000 0.00211
O14 -0.00098 -0.00162 0.00692
O15 0.00046 0.00029 -0.00339
O16 -0.00130 0.00062 -0.00039
O17 0.00159 -0.00070 0.00207
O18 0.00286 0.00388 -0.00666
O19 0.00042 -0.00140 0.00318
O20 -0.00339 -0.01116 0.03452
O21 -0.00070 -0.00440 0.00151
O22 0.00000 0.00084 0.00337
O23 -0.00411 0.02063 0.00770
O24 -0.00330 0.01057 0.00560
Na1 0.00357 0.00105 0.00650
Na2 0.00258 0.00344 -0.00150
Na3 0.00269 -0.00160 -0.00082
P1 -0.00077 0.00109 -0.00294
V1 -0.00086 0.00185 -0.00612
V2 -0.00223 -0.00235 0.00702
As1 0.11628 0.08023 0.32756
Nb1 0.00053 0.00007 -0.00677
Nb2 0.00336 -0.00150 -0.00464
Cs1 0.00032 0.00010 -0.00301
Cs2 -0.00268 -0.00214 -0.00211
Cs3 0.00102 0.00014 0.00592
Cs4 -0.00086 0.00022 -0.00194
Cs5 -0.00228 0.00215 -0.00221
Cs6 0.00195 0.00181 -0.00137
Cs7 -0.00038 -0.00113 -0.00421
Cs8 -0.00097 0.00031 0.00430
Cs9 0.00063 0.00073 -0.00267
Cs10 0.00110 -0.00027 0.00527
Cs11 0.00046 0.00017 -0.00265
Cs12 0.00042 0.00049 0.00477
Cs13 0.00003 -0.00168 -0.00111
Cs14 -0.00029 0.00021 -0.00167
Cs15 0.00223 -0.00012 0.00495

O3 moved by -0.00408 -0.00006 -0.01444
O1 -0.00292 -0.00078 -0.00316
O2 -0.00359 0.00045 -0.00269
O3 0.15871 0.11331 0.42971
O4 0.00055 0.00448 -0.00283
O5 0.00166 0.00072 -0.00202
O6 -0.02637 -0.00685 -0.00847
O7 0.00111 -0.00352 -0.00344
O8 -0.00083 -0.00117 0.00310
O9 -0.00192 -0.00161 -0.00470
O10 0.00057 0.00121 -0.00608
O11 0.00268 0.00269 0.00467
O12 -0.00604 0.00152 0.00075
O13 -0.00175 0.00089 -0.00700
O14 0.00170 0.00091 -0.00202
O15 -0.00308 0.00039 0.00159
O16 0.00399 0.00020 0.00034
O17 0.00059 -0.00031 -0.00226
O18 -0.00271 -0.00100 0.00583
O19 -0.00029 0.00217 -0.00356
O20 0.00162 0.00700 -0.03469
O21 0.00113 0.00004 -0.00089
O22 -0.00113 -0.00248 -0.00256
O23 0.00296 -0.02005 -0.00727
O24 0.00049 -0.00534 -0.00104
Na1 -0.00273 -0.00165 -0.00612
Na2 -0.00322 -0.00239 0.00270
Na3 -0.00246 0.00224 0.00065
P1 0.00347 -0.00179 0.00533
V1 -0.00006 -0.00089 0.00408
V2 0.00128 -0.00043 -0.00683
As1 -0.12283 -0.08853 -0.35823
Nb1 0.00130 0.00044 0.00712
Nb2 -0.00391 0.00099 0.00517
Cs1 0.00202 0.00034 0.00352
Cs2 0.00138 0.00223 0.00061
Cs3 -0.00081 0.00108 -0.00573
Cs4 0.00038 -0.00085 0.00372
Cs5 0.00310 -0.00282 0.00189
Cs6 -0.00072 -0.00159 0.00018
Cs7 -0.00038 0.00145 0.00417
Cs8 -0.00064 0.00034 -0.00502
Cs9 -0.00033 -0.00076 0.00160
Cs10 -0.00189 0.00029 -0.00427
Cs11 -0.00090 0.00119 0.00272
Cs12 -0.00051 0.00004 -0.00368
Cs13 0.00155 -0.00089 0.00046
Cs14 -0.00053 0.00042 0.00162
Cs15 0.00034 -0.00144 -0.00691

O4 moved by 0.01500 0.00001 0.00000
O1 0.04214 0.05125 -0.01281
O2 -0.00032 -0.00037 -0.00092
O3 0.00040 -0.00128 -0.00060
O4 -0.16338 -0.16013 0.06212
O5 0.00031 -0.00002 -0.00004
O6 0.00058 -0.00044 -0.00089
O7 0.00031 -0.00274 -0.00133
O8 -0.00169 0.00042 0.00035
O9 -0.01869 -0.01666 -0.00121
O10 0.00353 0.00134 0.00285
O11 0.00068 0.00093 0.00161
O12 -0.01701 0.00634 -0.00372
O13 0.00073 0.00079 -0.00256
O14 -0.00201 -0.00098 0.00372
O15 -0.00232 0.00087 -0.00178
O16 0.00404 0.00019 0.00004
O17 -0.00066 0.00082 -0.00141
O18 -0.00067 0.00224 0.00007
O19 -0.00052 0.00082 0.00005
O20 -0.00087 -0.00240 0.00071
O21 0.00604 0.00101 0.00019
O22 -0.00066 -0.00081 0.00037
O23 0.00029 -0.00038 0.00130
O24 -0.00081 0.00284 0.00265
Na1 0.00090 -0.00055 -0.00071
Na2 -0.00023 0.00049 0.00058
Na3 0.00025 0.00030 -0.00030
P1 0.14816 0.11451 -0.04931
V1 0.00145 0.00006 -0.00171
V2 0.00085 -0.00206 0.00010
As1 0.00102 0.00229 0.00037
Nb1 -0.00090 0.00087 -0.00017
Nb2 -0.00544 -0.00255 0.00054
Cs1 0.00114 0.00114 0.00132
Cs2 -0.00075 0.00008 -0.00031
Cs3 0.00285 0.00188 -0.00038
Cs4 0.00275 0.00013 -0.00001
Cs5 0.00032 -0.00035 0.00014
Cs6 -0.00740 0.00201 -0.00126
Cs7 0.00006 0.00015 -0.00017
Cs8 -0.00040 0.00054 0.00018
Cs9 0.00598 0.00133 0.00003
Cs10 -0.00116 -0.00199 0.00221
Cs11 -0.00036 -0.00125 -0.00211
Cs12 -0.00158 0.00228 0.00396
Cs13 0.00327 -0.00217 -0.00050
Cs14 -0.00110 0.00030 -0.00014
Cs15 0.00089 -0.00116 -0.00105

O4 moved by -0.01500 -0.00001 0.00000
O1 -0.04582 -0.05195 0.00944
O2 -0.00253 0.00106 0.00075
O3 -0.00103 0.00044 -0.00171
O4 0.16516 0.16121 -0.06271
O5 -0.00009 -0.00001 0.00002
O6 -0.00139 -0.00029 0.00061
O7 -0.00012 -0.00238 -0.00136
O8 0.00096 -0.00067 -0.00041
O9 0.01829 0.01371 -0.00341
O10 -0.00259 0.00059 0.00090
O11 0.00095 0.00084 0.00177
O12 0.01694 -0.00658 0.00791
O13 -0.00267 0.00007 -0.00231
O14 0.00273 0.00027 0.00119
O15 -0.00032 -0.00018 -0.00004
O16 -0.00137 0.00064 -0.00008
O17 0.00286 -0.00185 0.00123
O18 0.00083 0.00064 -0.00089
O19 0.00064 -0.00008 -0.00041
O20 -0.00104 -0.00217 0.00043
O21 -0.00566 -0.00542 0.00044
O22 -0.00047 -0.00082 0.00044
O23 -0.00154 0.00148 -0.00073
O24 -0.00196 0.00233 0.00192
Na1 -0.00064 -0.00046 0.00075
Na2 -0.00039 0.00059 0.00062
Na3 -0.00002 0.00034 0.00014
P1 -0.14587 -0.11069 0.04963
V1 -0.00238 0.00093 -0.00034
V2 -0.00179 -0.00073 0.00011
As1 0.00435 0.00049 0.00047
Nb1 0.00274 -0.00039 0.00049
Nb2 0.00488 0.00209 -0.00003
Cs1 0.00118 -0.00069 -0.00078
Cs2 -0.00056 -0.00002 -0.00119
Cs3 -0.00278 -0.00065 0.00044
Cs4 -0.00334 -0.00084 0.00193
Cs5 0.00047 -0.00030 -0.00045
Cs6 0.00859 -0.00180 -0.00027
Cs7 -0.00082 0.00014 0.00009
Cs8 -0.00126 0.00012 -0.00089
Cs9 -0.00529 -0.00149 -0.00083
Cs10 0.00042 0.00201 -0.00123
Cs11 -0.00006 0.00261 0.00217
Cs12 0.00155 -0.00174 -0.00287
Cs13 -0.00168 -0.00038 -0.00016
Cs14 0.00028 0.00035 0.00009
Cs15 0.00168 -0.00045 -0.00086

O4 moved by 0.00045 0.01499 -0.00001
O1 0.03240 0.00952 -0.00885
O2 -0.00125 -0.00107 -0.00069
O3 -0.00071 -0.00194 -0.00262
O4 -0.17240 -0.46971 0.17009
O5 0.00019 -0.00025 -0.00077
O6 0.00022 -0.00120 -0.00106
O7 0.00028 -0.00317 -0.00178
O8 -0.00115 0.00036 0.00050
O9 0.00107 0.07372 -0.00898
O10 0.00027 -0.00241 0.00146
O11 0.00055 0.00106 0.00107
O12 0.00855 0.00615 -0.02885
O13 -0.00062 0.00308 -0.00272
O14 0.00017 0.00212 -0.00025
O15 -0.00192 0.00127 -0.00170
O16 -0.00015 0.00335 0.00090
O17 0.00076 0.00094 -0.00099
O18 -0.00007 0.00396 -0.00027
O19 -0.00009 0.00248 0.00048
O20 -0.00106 -0.00234 -0.00016
O21 0.00372 -0.00024 0.00155
O22 -0.00089 -0.00095 -0.00049
O23 0.00015 -0.00108 0.00100
O24 -0.00258 0.00637 0.00392
Na1 0.00314 -0.00355 0.00318
Na2 -0.00020 0.00029 0.00096
Na3 0.00028 0.00038 0.00012
P1 0.12706 0.37564 -0.12079
V1 -0.00033 -0.00197 0.00114
V2 0.00030 -0.00262 0.00058
As1 0.00189 0.00335 0.00224
Nb1 0.00032 0.00198 0.00177
Nb2 -0.00036 -0.00625 -0.00162
Cs1 0.00260 -0.00124 -0.00347
Cs2 -0.00079 0.00017 -0.00015
Cs3 0.00180 0.00520 -0.00106
Cs4 0.00090 0.00113 0.00076
Cs5 0.00028 -0.00051 0.00029
Cs6 0.00123 0.00348 -0.00140
Cs7 -0.00032 0.00071 0.00038
Cs8 -0.00037 0.00073 0.00195
Cs9 -0.00053 0.00534 -0.00290
Cs10 -0.00246 -0.00311 0.00261
Cs11 -0.00162 -0.00172 -0.00307
Cs12 0.00051 0.00333 -0.00081
Cs13 0.00072 -0.00886 -0.00112
Cs14 -0.00058 -0.00047 0.00046
Cs15 0.00107 -0.00152 -0.00079

O4 moved by -0.00045 -0.01499 0.00001
O1 -0.03691 -0.01184 0.00557
O2 -0.00160 0.00174 0.00051
O3 0.00008 0.00109 0.00033
O4 0.15890 0.44263 -0.15598
O5 0.00003 0.00022 0.00074
O6 -0.00102 0.00046 0.00078
O7 -0.00009 -0.00196 -0.00091
O8 0.00040 -0.00060 -0.00056
O9 -0.00161 -0.07355 0.00416
O10 0.00066 0.00432 0.00224
O11 0.00107 0.00070 0.00228
O12 -0.00829 -0.00639 0.03247
O13 -0.00134 -0.00221 -0.00213
O14 0.00057 -0.00281 0.00519
O15 -0.00070 -0.00059 -0.00012
O16 0.00290 -0.00252 -0.00093
O17 0.00141 -0.00195 0.00079
O18 0.00024 -0.00105 -0.00062
O19 0.00023 -0.00174 -0.00084
O20 -0.00085 -0.00222 0.00130
O21 -0.00331 -0.00404 -0.00090
O22 -0.00024 -0.00069 0.00129
O23 -0.00140 0.00217 -0.00043
O24 -0.00027 -0.00119 0.00067
Na1 -0.00281 0.00256 -0.00308
Na2 -0.00042 0.00078 0.00024
Na3 -0.00005 0.00025 -0.00028
P1 -0.10861 -0.34513 0.10737
V1 -0.00059 0.00296 -0.00320
V2 -0.00127 -0.00018 -0.00032
As1 0.00347 -0.00057 -0.00140
Nb1 0.00152 -0.00149 -0.00140
Nb2 -0.00019 0.00571 0.00208
Cs1 -0.00026 0.00172 0.00395
Cs2 -0.00052 -0.00010 -0.00135
Cs3 -0.00169 -0.00393 0.00117
Cs4 -0.00145 -0.00183 0.00111
Cs5 0.00051 -0.00014 -0.00060
Cs6 -0.00001 -0.00323 -0.00014
Cs7 -0.00044 -0.00041 -0.00044
Cs8 -0.00128 -0.00007 -0.00264
Cs9 0.00088 -0.00542 0.00187
Cs10 0.00168 0.00313 -0.00162
Cs11 0.00115 0.00311 0.00313
Cs12 -0.00055 -0.00282 0.00186
Cs13 0.00083 0.00603 0.00047
Cs14 -0.00024 0.00111 -0.00050
Cs15 0.00150 -0.00009 -0.00112

O4 moved by 0.00408 0.00006 0.01444
O1 0.00738 0.00988 -0.02449
O2 -0.00171 0.00103 0.00182
O3 0.00140 -0.00130 0.00036
O4 0.01566 0.11224 -0.14107
O5 -0.00030 -0.00064 0.00240
O6 -0.00025 -0.00059 0.00123
O7 -0.00021 -0.00151 0.00050
O8 -0.00152 0.00183 0.00184
O9 -0.00517 0.00224 -0.02366
O10 0.00135 0.00361 0.00472
O11 0.00168 0.00134 0.00445
O12 -0.01959 -0.04587 0.03985
O13 -0.00173 -0.00016 -0.00601
O14 -0.00049 -0.00316 0.00562
O15 -0.00232 0.00059 -0.00010
O16 0.00156 -0.00055 -0.00260
O17 0.00135 -0.00146 0.00179
O18 -0.00056 0.00054 0.00031
O19 0.00018 -0.00049 0.00064
O20 -0.00092 -0.00292 0.00289
O21 0.00207 -0.00158 -0.00436
O22 0.00049 -0.00008 0.00335
O23 0.00026 -0.00009 0.00321
O24 -0.00030 0.00139 -0.00066
Na1 -0.00210 0.00244 0.00129
Na2 -0.00050 0.00077 -0.00090
Na3 -0.00004 0.00019 -0.00190
P1 -0.00448 -0.07347 0.13221
V1 -0.00090 0.00157 -0.00521
V2 0.00033 -0.00305 -0.00274
As1 0.00200 0.00251 -0.00274
Nb1 0.00181 -0.00081 -0.00470
Nb2 -0.00161 0.00070 0.00648
Cs1 0.00203 -0.00135 -0.00015
Cs2 -0.00051 -0.00013 -0.00273
Cs3 0.00034 -0.00018 0.00433
Cs4 -0.00220 -0.00097 0.00445
Cs5 0.00054 -0.00025 -0.00189
Cs6 -0.00125 -0.00002 0.00255
Cs7 -0.00060 -0.00033 -0.00228
Cs8 -0.00091 0.00062 -0.00430
Cs9 0.00432 -0.00109 0.00390
Cs10 0.00125 0.00140 0.00143
Cs11 -0.00077 -0.00028 0.00031
Cs12 0.00292 -0.00152 0.00101
Cs13 0.00139 -0.00100 0.00274
Cs14 -0.00030 0.00093 -0.00144
Cs15 0.00093 -0.00108 -0.00175

O4 moved by -0.00408 -0.00006 -0.01444
O1 -0.01268 -0.01237 0.02128
O2 -0.00115 -0.00035 -0.00199
O3 -0.00204 0.00046 -0.00264
O4 -0.01387 -0.10677 0.13881
O5 0.00053 0.00061 -0.00243
O6 -0.00056 -0.00014 -0.00151
O7 0.00040 -0.00361 -0.00320
O8 0.00079 -0.00209 -0.00190
O9 0.00470 -0.00516 0.01902
O10 -0.00041 -0.00166 -0.00101
O11 -0.00005 0.00043 -0.00108
O12 0.02027 0.04699 -0.03705
O13 -0.00023 0.00101 0.00110
O14 0.00121 0.00244 -0.00072
O15 -0.00030 0.00009 -0.00171
O16 0.00111 0.00136 0.00256
O17 0.00084 0.00043 -0.00198
O18 0.00073 0.00236 -0.00112
O19 -0.00005 0.00122 -0.00101
O20 -0.00099 -0.00164 -0.00174
O21 -0.00163 -0.00275 0.00499
O22 -0.00162 -0.00156 -0.00255
O23 -0.00151 0.00120 -0.00265
O24 -0.00249 0.00377 0.00526
Na1 0.00240 -0.00347 -0.00127
Na2 -0.00011 0.00030 0.00210
Na3 0.00028 0.00045 0.00174
P1 0.00791 0.07340 -0.12856
V1 -0.00003 -0.00057 0.00316
V2 -0.00129 0.00027 0.00296
As1 0.00337 0.00026 0.00356
Nb1 0.00003 0.00128 0.00505
Nb2 0.00105 -0.00117 -0.00594
Cs1 0.00031 0.00179 0.00071
Cs2 -0.00080 0.00020 0.00122
Cs3 -0.00045 0.00132 -0.00460
Cs4 0.00158 0.00025 -0.00252
Cs5 0.00025 -0.00041 0.00157
Cs6 0.00249 0.00021 -0.00408
Cs7 -0.00017 0.00061 0.00219
Cs8 -0.00075 0.00003 0.00362
Cs9 -0.00368 0.00089 -0.00475
Cs10 -0.00200 -0.00137 -0.00050
Cs11 0.00033 0.00165 -0.00019
Cs12 -0.00299 0.00205 0.00002
Cs13 0.00019 -0.00154 -0.00341
Cs14 -0.00052 -0.00028 0.00139
Cs15 0.00165 -0.00052 -0.00017

O5 moved by 0.01500 0.00001 0.00000
O1 -0.00268 -0.00126 -0.00192
O2 0.02475 0.01178 -0.00598
O3 -0.00022 -0.00096 -0.00277
O4 0.00147 0.00300 -0.00152
O5 -0.12591 -0.12402 0.09529
O6 0.00161 -0.00042 0.00015
O7 -0.01825 0.01523 0.01466
O8 -0.00200 0.00090 -0.00078
O9 0.00005 -0.00139 -0.00288
O10 -0.01169 -0.00856 -0.02207
O11 -0.00023 0.00223 0.00160
O12 -0.00002 0.00000 0.00104
O13 -0.00136 0.00085 -0.00262
O14 0.00045 -0.00007 0.00471
O15 -0.00242 0.00020 -0.00024
O16 0.00117 0.00050 -0.00025
O17 0.00495 -0.00172 -0.00037
O18 0.00005 0.00151 -0.00083
O19 -0.00002 -0.00034 0.00075
O20 -0.00002 -0.00395 -0.00161
O21 0.00006 -0.00252 -0.00021
O22 0.00508 0.00505 0.00306
O23 0.00277 -0.00033 -0.00321
O24 -0.00120 0.00251 0.00160
Na1 0.00018 -0.00051 0.00049
Na2 0.00152 0.00058 0.00009
Na3 0.00772 0.00284 -0.00406
P1 0.00134 -0.00013 0.00210
V1 -0.00544 -0.00162 -0.00552
V2 0.00104 -0.00225 0.00046
As1 -0.00051 0.00358 0.00348
Nb1 0.11687 0.10069 -0.07006
Nb2 -0.00011 -0.00009 0.00107
Cs1 -0.00037 -0.00091 0.00052
Cs2 -0.00267 0.00205 -0.00366
Cs3 0.00014 0.00064 0.00098
Cs4 -0.00197 0.00096 0.00183
Cs5 -0.00135 -0.00107 -0.00116
Cs6 0.00040 -0.00005 0.00059
Cs7 0.00088 0.00079 0.00066
Cs8 0.00125 0.00128 0.00011
Cs9 0.00093 0.00054 -0.00253
Cs10 -0.00040 0.00004 0.00085
Cs11 0.00086 -0.00003 -0.00012
Cs12 -0.00006 0.00023 0.00072
Cs13 0.00072 -0.00135 -0.00012
Cs14 0.00182 -0.00362 -0.00174
Cs15 0.00085 -0.00090 -0.00052

O5 moved by -0.01500 -0.00001 0.00000
O1 -0.00225 -0.00087 -0.00122
O2 -0.02771 -0.01071 0.00552
O3 -0.00041 0.00012 0.00049
O4 0.00107 0.00286 -0.00056
O5 0.12661 0.12063 -0.09327
O6 -0.00243 -0.00031 -0.00044
O7 0.01839 -0.02043 -0.01723
O8 0.00125 -0.00114 0.00070
O9 -0.00048 -0.00096 -0.00182
O10 0.01262 0.01035 0.02585
O11 0.00186 -0.00046 0.00175
O12 0.00019 0.00007 0.00278
O13 -0.00060 0.00003 -0.00223
O14 0.00029 -0.00064 0.00017
O15 -0.00023 0.00048 -0.00158
O16 0.00153 0.00033 0.00022
O17 -0.00282 0.00071 0.00017
O18 0.00012 0.00140 -0.00002
O19 0.00016 0.00112 -0.00112
O20 -0.00189 -0.00059 0.00278
O21 0.00037 -0.00182 0.00086
O22 -0.00624 -0.00676 -0.00227
O23 -0.00403 0.00143 0.00383
O24 -0.00160 0.00268 0.00301
Na1 0.00013 -0.00052 -0.00042
Na2 -0.00217 0.00049 0.00112
Na3 -0.00770 -0.00251 0.00432
P1 0.00138 -0.00059 0.00024
V1 0.00455 0.00261 0.00352
V2 -0.00198 -0.00055 -0.00021
As1 0.00590 -0.00082 -0.00269
Nb1 -0.11473 -0.09693 0.06805
Nb2 -0.00046 -0.00042 -0.00060
Cs1 0.00273 0.00136 0.00000
Cs2 0.00152 -0.00200 0.00219
Cs3 0.00002 0.00068 -0.00082
Cs4 0.00151 -0.00161 -0.00004
Cs5 0.00217 0.00041 0.00085
Cs6 0.00086 0.00027 -0.00214
Cs7 -0.00214 -0.00032 -0.00084
Cs8 -0.00291 -0.00061 -0.00075
Cs9 -0.00066 -0.00058 0.00145
Cs10 -0.00036 -0.00004 0.00012
Cs11 -0.00133 0.00140 0.00018
Cs12 -0.00001 0.00032 0.00035
Cs13 0.00086 -0.00121 -0.00054
Cs14 -0.00268 0.00429 0.00170
Cs15 0.00172 -0.00071 -0.00140

O5 moved by 0.00045 0.01499 -0.00001
O1 -0.00281 -0.00124 -0.00234
O2 0.03898 -0.01227 0.00977
O3 -0.00042 -0.00101 -0.00196
O4 0.00127 0.00270 -0.00171
O5 -0.12968 -0.26396 0.15420
O6 0.00017 -0.00171 0.00012
O7 -0.00571 0.03855 0.00315
O8 -0.00120 0.00197 -0.00423
O9 0.00013 -0.00127 -0.00323
O10 -0.01276 -0.01400 -0.03829
O11 0.00021 0.00480 -0.00121
O12 0.00003 -0.00014 0.00111
O13 -0.00211 0.00154 0.00065
O14 0.00114 -0.00123 0.00588
O15 -0.00337 0.00160 -0.00097
O16 0.00180 0.00054 -0.00060
O17 -0.00133 0.00039 0.00088
O18 0.00100 0.00268 -0.00288
O19 -0.00067 0.00617 0.00027
O20 -0.00139 -0.00286 0.00184
O21 0.00003 -0.00349 -0.00050
O22 0.00653 0.00393 0.00388
O23 0.00028 -0.00239 -0.00125
O24 -0.00123 0.00287 0.00159
Na1 0.00004 -0.00102 0.00059
Na2 0.00123 -0.00346 -0.00031
Na3 0.00202 0.00670 -0.00293
P1 0.00140 0.00004 0.00258
V1 -0.00258 -0.00515 -0.00666
V2 0.00134 -0.00501 0.00429
As1 0.00221 0.00495 0.00028
Nb1 0.10822 0.23131 -0.12195
Nb2 -0.00074 0.00067 -0.00008
Cs1 -0.00031 -0.00326 0.00160
Cs2 0.00208 0.00357 -0.00108
Cs3 -0.00014 0.00118 0.00124
Cs4 -0.00032 0.00265 -0.00001
Cs5 -0.00083 -0.00377 -0.00202
Cs6 0.00020 -0.00016 0.00146
Cs7 -0.00622 0.00492 -0.00195
Cs8 -0.00073 0.00268 -0.00219
Cs9 0.00097 0.00243 -0.00175
Cs10 -0.00029 -0.00049 0.00109
Cs11 0.00092 -0.00233 0.00054
Cs12 0.00010 0.00072 0.00148
Cs13 0.00081 -0.00140 0.00022
Cs14 0.00083 0.00353 0.00177
Cs15 0.00091 -0.00161 -0.00035

O5 moved by -0.00045 -0.01499 0.00001
O1 -0.00212 -0.00090 -0.00083
O2 -0.04131 0.01262 -0.00967
O3 -0.00022 0.00015 -0.00038
O4 0.00127 0.00316 -0.00038
O5 0.12250 0.25504 -0.14510
O6 -0.00096 0.00097 -0.00042
O7 0.00596 -0.04325 -0.00592
O8 0.00045 -0.00215 0.00413
O9 -0.00056 -0.00109 -0.00148
O10 0.01336 0.01556 0.04152
O11 0.00143 -0.00304 0.00464
O12 0.00013 0.00020 0.00268
O13 0.00017 -0.00066 -0.00559
O14 -0.00043 0.00054 -0.00096
O15 0.00074 -0.00091 -0.00085
O16 0.00089 0.00029 0.00055
O17 0.00355 -0.00139 -0.00105
O18 -0.00084 0.00023 0.00203
O19 0.00079 -0.00547 -0.00062
O20 -0.00050 -0.00173 -0.00073
O21 0.00040 -0.00083 0.00114
O22 -0.00769 -0.00554 -0.00305
O23 -0.00150 0.00347 0.00178
O24 -0.00157 0.00230 0.00298
Na1 0.00028 -0.00001 -0.00051
Na2 -0.00182 0.00456 0.00148
Na3 -0.00217 -0.00636 0.00328
P1 0.00132 -0.00075 -0.00021
V1 0.00165 0.00614 0.00460
V2 -0.00231 0.00216 -0.00410
As1 0.00313 -0.00214 0.00060
Nb1 -0.09876 -0.22079 0.11327
Nb2 0.00018 -0.00119 0.00062
Cs1 0.00261 0.00371 -0.00107
Cs2 -0.00333 -0.00356 -0.00039
Cs3 0.00030 0.00013 -0.00105
Cs4 -0.00017 -0.00331 0.00177
Cs5 0.00159 0.00314 0.00168
Cs6 0.00105 0.00037 -0.00298
Cs7 0.00530 -0.00461 0.00184
Cs8 -0.00091 -0.00196 0.00161
Cs9 -0.00067 -0.00249 0.00064
Cs10 -0.00047 0.00050 -0.00010
Cs11 -0.00135 0.00371 -0.00046
Cs12 -0.00017 -0.00017 -0.00039
Cs13 0.00077 -0.00117 -0.00087
Cs14 -0.00162 -0.00358 -0.00212
Cs15 0.00166 0.00000 -0.00156

O5 moved by 0.00408 0.00006 0.01444
O1 -0.00158 -0.00131 0.00069
O2 -0.02249 0.01082 -0.01416
O3 -0.00057 0.00028 0.00049
O4 0.00129 0.00222 0.00126
O5 0.05532 0.10616 -0.12125
O6 0.00034 0.00108 0.00006
O7 0.01164 -0.01705 -0.01900
O8 0.00080 -0.00732 0.00614
O9 -0.00058 -0.00068 -0.00043
O10 -0.00606 -0.01036 0.01594
O11 -0.00008 -0.00132 -0.00074
O12 0.00047 -0.00016 0.00634
O13 -0.00062 -0.00024 0.00003
O14 0.00159 0.00100 0.00073
O15 0.00085 -0.00088 -0.00066
O16 0.00168 0.00065 0.00153
O17 0.00130 -0.00106 -0.00206
O18 -0.00103 0.00076 0.00260
O19 0.00081 -0.00179 -0.00093
O20 -0.00192 -0.00108 -0.00171
O21 -0.00007 -0.00198 0.00209
O22 -0.00184 -0.00256 -0.00456
O23 -0.00254 0.00243 0.00172
O24 -0.00224 0.00331 0.00454
Na1 0.00068 -0.00063 -0.00164
Na2 -0.00074 0.00096 0.00338
Na3 -0.00168 -0.00274 0.01010
P1 0.00084 -0.00029 -0.00359
V1 -0.00090 0.00205 0.00321
V2 -0.00122 0.00563 -0.00141
As1 0.00314 -0.00233 0.00023
Nb1 -0.03566 -0.08586 0.12277
Nb2 -0.00007 -0.00070 -0.00346
Cs1 0.00222 0.00163 -0.00085
Cs2 -0.00454 0.00084 0.00167
Cs3 0.00072 0.00069 -0.00223
Cs4 0.00107 -0.00156 -0.00031
Cs5 0.00024 0.00022 0.00278
Cs6 0.00098 0.00031 -0.00304
Cs7 0.00429 -0.00176 0.00378
Cs8 -0.00101 -0.00262 -0.00348
Cs9 -0.00216 -0.00142 -0.00463
Cs10 -0.00085 -0.00004 -0.00110
Cs11 -0.00112 0.00183 -0.00134
Cs12 -0.00052 0.00032 -0.00152
Cs13 0.00068 -0.00137 -0.00173
Cs14 -0.00048 0.00621 0.00512
Cs15 0.00164 -0.00037 -0.00134

O5 moved by -0.00408 -0.00006 -0.01444
O1 -0.00334 -0.00082 -0.00382
O2 0.01957 -0.01028 0.01399
O3 -0.00008 -0.00113 -0.00279
O4 0.00125 0.00363 -0.00332
O5 -0.05652 -0.10786 0.12054
O6 -0.00113 -0.00180 -0.00035
O7 -0.01150 0.01175 0.01630
O8 -0.00153 0.00697 -0.00613
O9 0.00014 -0.00166 -0.00424
O10 0.00728 0.01263 -0.01211
O11 0.00168 0.00307 0.00405
O12 -0.00030 0.00022 -0.00247
O13 -0.00132 0.00110 -0.00486
O14 -0.00087 -0.00170 0.00417
O15 -0.00345 0.00156 -0.00116
O16 0.00103 0.00018 -0.00154
O17 0.00087 0.00004 0.00185
O18 0.00118 0.00215 -0.00341
O19 -0.00067 0.00253 0.00057
O20 0.00000 -0.00348 0.00282
O21 0.00050 -0.00236 -0.00143
O22 0.00072 0.00092 0.00533
O23 0.00128 -0.00133 -0.00115
O24 -0.00057 0.00188 0.00007
Na1 -0.00036 -0.00041 0.00169
Na2 0.00011 0.00012 -0.00214
Na3 0.00156 0.00306 -0.00992
P1 0.00188 -0.00043 0.00587
V1 -0.00002 -0.00106 -0.00524
V2 0.00027 -0.00834 0.00166
As1 0.00222 0.00510 0.00062
Nb1 0.03908 0.08838 -0.12245
Nb2 -0.00049 0.00019 0.00391
Cs1 0.00012 -0.00117 0.00134
Cs2 0.00328 -0.00080 -0.00308
Cs3 -0.00055 0.00063 0.00238
Cs4 -0.00154 0.00091 0.00207
Cs5 0.00054 -0.00088 -0.00305
Cs6 0.00028 -0.00009 0.00149
Cs7 -0.00515 0.00209 -0.00380
Cs8 -0.00064 0.00328 0.00286
Cs9 0.00247 0.00139 0.00357
Cs10 0.00008 0.00004 0.00206
Cs11 0.00067 -0.00047 0.00139
Cs12 0.00045 0.00023 0.00257
Cs13 0.00090 -0.00120 0.00106
Cs14 -0.00031 -0.00568 -0.00515
Cs15 0.00093 -0.00123 -0.00058

O6 moved by 0.01500 0.00001 0.00000
O1 -0.00172 -0.00092 -0.00255
O2 -0.00101 0.00049 0.00216
O3 0.02201 0.00588 0.01952
O4 0.00226 0.00352 -0.00115
O5 0.00214 0.00049 0.00016
O6 -0.48864 0.00074 -0.00573
O7 0.00179 -0.00282 -0.00093
O8 0.00337 0.00115 -0.00009
O9 0.00065 -0.00158 -0.00263
O10 0.00064 0.00090 0.00283
O11 0.00340 0.00092 0.00273
O12 0.00355 0.00005 0.00025
O13 -0.00100 0.00050 -0.00218
O14 0.00041 -0.00037 0.00212
O15 0.00002 -0.00096 -0.00117
O16 -0.00088 -0.00009 -0.00215
O17 -0.00192 -0.00042 0.00199
O18 0.00236 0.00137 -0.00148
O19 -0.00079 0.00175 -0.00106
O20 0.02242 0.01272 -0.01452
O21 -0.00085 -0.00275 0.00055
O22 -0.00179 -0.00186 -0.00198
O23 0.02299 -0.02030 -0.00564
O24 -0.00271 0.00431 0.00459
Na1 -0.00308 -0.00246 -0.00147
Na2 -0.00271 -0.00131 0.00264
Na3 -0.00319 0.00204 0.00194
P1 -0.00043 -0.00051 0.00255
V1 0.00298 -0.00018 0.00030
V2 -0.00458 -0.00119 0.00009
As1 0.41696 0.00084 0.00605
Nb1 -0.00187 0.00005 -0.00192
Nb2 0.00298 -0.00070 -0.00051
Cs1 0.00129 0.00015 -0.00010
Cs2 0.00250 0.00011 -0.00103
Cs3 -0.00257 0.00260 -0.00244
Cs4 -0.00017 -0.00024 0.00064
Cs5 0.00382 -0.00046 -0.00040
Cs6 0.00162 0.00038 -0.00273
Cs7 0.00065 0.00093 0.00303
Cs8 -0.00627 0.00016 -0.00046
Cs9 0.00014 0.00001 -0.00014
Cs10 0.00198 0.00003 0.00070
Cs11 -0.00029 0.00062 0.00032
Cs12 0.00192 -0.00037 0.00156
Cs13 0.00010 -0.00118 -0.00025
Cs14 -0.00101 0.00041 -0.00019
Cs15 0.00256 -0.00252 -0.00177

O6 moved by -0.01500 -0.00001 0.00000
O1 -0.00318 -0.00121 -0.00060
O2 -0.00180 0.00018 -0.00231
O3 -0.02212 -0.00656 -0.02116
O4 0.00029 0.00233 -0.00091
O5 -0.00190 -0.00052 -0.00023
O6 0.44626 -0.00157 0.00487
O7 -0.00157 -0.00231 -0.00179
O8 -0.00408 -0.00147 0.00004
O9 -0.00108 -0.00076 -0.00205
O10 0.00030 0.00101 0.00089
O11 -0.00174 0.00087 0.00064
O12 -0.00335 0.00001 0.00364
O13 -0.00095 0.00038 -0.00269
O14 0.00031 -0.00033 0.00279
O15 -0.00258 0.00163 -0.00066
O16 0.00355 0.00091 0.00210
O17 0.00406 -0.00058 -0.00215
O18 -0.00217 0.00155 0.00065
O19 0.00091 -0.00099 0.00069
O20 -0.02376 -0.01684 0.01520
O21 0.00127 -0.00159 0.00010
O22 0.00064 0.00022 0.00274
O23 -0.02366 0.02069 0.00606
O24 -0.00011 0.00089 0.00003
Na1 0.00340 0.00140 0.00151
Na2 0.00210 0.00237 -0.00142
Na3 0.00341 -0.00139 -0.00208
P1 0.00312 -0.00021 -0.00027
V1 -0.00386 0.00115 -0.00233
V2 0.00355 -0.00158 0.00014
As1 -0.37144 0.00209 -0.00467
Nb1 0.00365 0.00045 0.00232
Nb2 -0.00351 0.00018 0.00099
Cs1 0.00105 0.00030 0.00060
Cs2 -0.00382 -0.00005 -0.00048
Cs3 0.00273 -0.00126 0.00257
Cs4 -0.00032 -0.00040 0.00113
Cs5 -0.00304 -0.00017 0.00007
Cs6 -0.00034 -0.00016 0.00118
Cs7 -0.00138 -0.00063 -0.00310
Cs8 0.00420 0.00053 -0.00025
Cs9 0.00015 -0.00004 -0.00093
Cs10 -0.00275 -0.00001 0.00029
Cs11 -0.00016 0.00074 -0.00025
Cs12 -0.00201 0.00090 -0.00047
Cs13 0.00147 -0.00138 -0.00041
Cs14 0.00018 0.00023 0.00014
Cs15 0.00005 0.00092 -0.00015

O6 moved by 0.00045 0.01499 -0.00001
O1 -0.00274 -0.00254 -0.00134
O2 -0.00102 -0.00159 0.00047
O3 0.00854 -0.01082 0.00375
O4 0.00122 0.00212 -0.00125
O5 0.00011 -0.00134 0.00150
O6 -0.01186 -0.06744 -0.00260
O7 0.00000 -0.00419 -0.00263
O8 -0.00015 0.00410 -0.00051
O9 -0.00013 -0.00157 -0.00232
O10 0.00046 0.00077 0.00213
O11 0.00105 0.00247 0.00238
O12 0.00035 -0.00158 0.00207
O13 -0.00097 0.00058 -0.00238
O14 0.00034 -0.00028 0.00251
O15 -0.00301 0.00494 -0.00121
O16 0.00161 0.00283 0.00035
O17 0.00094 0.00234 0.00056
O18 0.00010 0.00272 -0.00116
O19 0.00022 0.00190 -0.00117
O20 0.02020 -0.00646 -0.00662
O21 0.00001 -0.00121 -0.00056
O22 -0.00051 0.00089 0.00171
O23 -0.02985 0.00190 0.00421
O24 -0.00123 0.00350 0.00303
Na1 -0.00014 -0.00097 -0.00036
Na2 -0.00109 -0.00069 0.00161
Na3 0.00119 -0.00096 -0.00125
P1 0.00168 0.00106 0.00099
V1 -0.00054 -0.00152 -0.00144
V2 0.00063 -0.00696 0.00036
As1 0.01373 0.06519 0.00026
Nb1 0.00051 0.00317 -0.00020
Nb2 -0.00038 -0.00203 0.00006
Cs1 0.00111 0.00026 0.00061
Cs2 -0.00104 0.00385 -0.00005
Cs3 0.00053 0.00097 0.00157
Cs4 -0.00025 -0.00030 0.00072
Cs5 0.00079 0.00272 -0.00220
Cs6 0.00065 0.00075 -0.00120
Cs7 -0.00004 0.00203 -0.00049
Cs8 -0.00111 0.00308 -0.00053
Cs9 0.00017 0.00001 -0.00023
Cs10 -0.00034 0.00256 0.00270
Cs11 -0.00020 0.00067 -0.00011
Cs12 -0.00005 0.00257 0.00022
Cs13 0.00085 -0.00189 -0.00037
Cs14 -0.00038 -0.00047 -0.00015
Cs15 0.00003 -0.00524 -0.00138

O6 moved by -0.00045 -0.01499 0.00001
O1 -0.00220 0.00041 -0.00181
O2 -0.00183 0.00226 -0.00064
O3 -0.00933 0.00983 -0.00614
O4 0.00131 0.00374 -0.00083
O5 0.00010 0.00131 -0.00154
O6 0.01378 0.06724 0.00274
O7 0.00017 -0.00094 -0.00006
O8 -0.00061 -0.00433 0.00045
O9 -0.00031 -0.00078 -0.00238
O10 0.00048 0.00114 0.00158
O11 0.00055 -0.00071 0.00098
O12 -0.00022 0.00164 0.00175
O13 -0.00098 0.00029 -0.00249
O14 0.00038 -0.00042 0.00239
O15 0.00034 -0.00424 -0.00060
O16 0.00111 -0.00200 -0.00037
O17 0.00128 -0.00336 -0.00079
O18 0.00004 0.00019 0.00033
O19 -0.00008 -0.00117 0.00081
O20 -0.02199 0.00173 0.00768
O21 0.00043 -0.00312 0.00121
O22 -0.00061 -0.00252 -0.00090
O23 0.02893 -0.00076 -0.00371
O24 -0.00157 0.00167 0.00154
Na1 0.00049 -0.00004 0.00045
Na2 0.00049 0.00179 -0.00042
Na3 -0.00093 0.00157 0.00108
P1 0.00106 -0.00178 0.00136
V1 -0.00042 0.00251 -0.00060
V2 -0.00152 0.00416 -0.00013
As1 -0.01110 -0.06253 0.00057
Nb1 0.00133 -0.00267 0.00057
Nb2 -0.00021 0.00152 0.00043
Cs1 0.00122 0.00019 -0.00009
Cs2 -0.00036 -0.00410 -0.00169
Cs3 -0.00035 0.00032 -0.00139
Cs4 -0.00023 -0.00034 0.00106
Cs5 -0.00006 -0.00317 0.00166
Cs6 0.00060 -0.00053 -0.00032
Cs7 -0.00073 -0.00175 0.00039
Cs8 -0.00055 -0.00242 -0.00015
Cs9 0.00013 -0.00005 -0.00085
Cs10 -0.00049 -0.00244 -0.00155
Cs11 -0.00025 0.00069 0.00018
Cs12 -0.00008 -0.00214 0.00100
Cs13 0.00074 -0.00068 -0.00029
Cs14 -0.00043 0.00110 0.00011
Cs15 0.00250 0.00363 -0.00054

O6 moved by 0.00408 0.00006 0.01444
O1 -0.00299 -0.00132 0.00054
O2 0.00133 0.00062 0.00404
O3 0.03416 0.00570 0.00477
O4 0.00082 0.00222 0.00050
O5 0.00093 0.00036 0.00017
O6 -0.13274 -0.00296 -0.06548
O7 0.00103 -0.00251 -0.00034
O8 0.00040 0.00014 -0.00244
O9 -0.00054 -0.00056 -0.00068
O10 0.00113 0.00112 0.00607
O11 0.00071 -0.00057 -0.00117
O12 0.00029 -0.00027 0.00302
O13 -0.00023 -0.00031 0.00105
O14 -0.00066 -0.00124 0.00532
O15 -0.00065 0.00041 -0.00513
O16 0.00242 0.00111 0.00250
O17 -0.00165 -0.00090 0.00328
O18 0.00110 0.00309 -0.00403
O19 -0.00055 0.00028 0.00114
O20 -0.01434 -0.00470 -0.00929
O21 0.00051 -0.00254 0.00169
O22 -0.00140 -0.00083 -0.00005
O23 -0.00147 -0.00153 -0.01322
O24 -0.00142 0.00439 0.00350
Na1 -0.00172 -0.00256 -0.00061
Na2 -0.00014 0.00099 0.00079
Na3 -0.00044 0.00036 0.00097
P1 0.00254 -0.00012 -0.00190
V1 0.00272 0.00095 -0.00328
V2 -0.00166 -0.00135 0.00553
As1 0.11376 0.00123 0.06485
Nb1 -0.00275 -0.00015 -0.00443
Nb2 -0.00148 -0.00034 -0.00354
Cs1 0.00097 0.00035 -0.00195
Cs2 0.00009 0.00206 0.00247
Cs3 -0.00129 0.00274 0.00026
Cs4 -0.00039 -0.00024 -0.00101
Cs5 0.00088 -0.00218 0.00375
Cs6 0.00056 0.00048 -0.00397
Cs7 0.00169 -0.00053 -0.00178
Cs8 -0.00220 0.00003 0.00335
Cs9 0.00012 0.00026 -0.00225
Cs10 0.00055 0.00152 0.00547
Cs11 -0.00008 0.00057 -0.00182
Cs12 0.00052 -0.00067 0.00403
Cs13 0.00112 -0.00143 -0.00128
Cs14 -0.00100 0.00040 -0.00115
Cs15 0.00146 -0.00165 0.00180

O6 moved by -0.00408 -0.00006 -0.01444
O1 -0.00194 -0.00081 -0.00369
O2 -0.00421 0.00005 -0.00426
O3 -0.03399 -0.00636 -0.00688
O4 0.00172 0.00363 -0.00259
O5 -0.00073 -0.00040 -0.00019
O6 0.13116 0.00182 0.06640
O7 -0.00086 -0.00261 -0.00234
O8 -0.00116 -0.00038 0.00238
O9 0.00011 -0.00179 -0.00402
O10 -0.00019 0.00079 -0.00236
O11 0.00090 0.00233 0.00454
O12 -0.00012 0.00032 0.00080
O13 -0.00172 0.00119 -0.00592
O14 0.00138 0.00054 -0.00041
O15 -0.00198 0.00027 0.00332
O16 0.00028 -0.00028 -0.00252
O17 0.00386 -0.00010 -0.00350
O18 -0.00094 -0.00017 0.00318
O19 0.00069 0.00046 -0.00150
O20 0.01225 0.00008 0.01056
O21 -0.00008 -0.00179 -0.00105
O22 0.00028 -0.00080 0.00088
O23 -0.00001 0.00273 0.01377
O24 -0.00138 0.00080 0.00109
Na1 0.00205 0.00152 0.00069
Na2 -0.00045 0.00011 0.00039
Na3 0.00070 0.00025 -0.00115
P1 0.00018 -0.00059 0.00424
V1 -0.00368 0.00004 0.00123
V2 0.00072 -0.00146 -0.00529
As1 -0.10774 0.00154 -0.06544
Nb1 0.00464 0.00065 0.00481
Nb2 0.00090 -0.00017 0.00403
Cs1 0.00137 0.00010 0.00247
Cs2 -0.00145 -0.00218 -0.00408
Cs3 0.00146 -0.00142 -0.00007
Cs4 -0.00009 -0.00040 0.00279
Cs5 -0.00016 0.00178 -0.00428
Cs6 0.00069 -0.00026 0.00243
Cs7 -0.00249 0.00083 0.00169
Cs8 0.00050 0.00064 -0.00402
Cs9 0.00018 -0.00029 0.00117
Cs10 -0.00139 -0.00133 -0.00431
Cs11 -0.00037 0.00080 0.00188
Cs12 -0.00065 0.00109 -0.00285
Cs13 0.00047 -0.00114 0.00062
Cs14 0.00018 0.00023 0.00110
Cs15 0.00111 0.00005 -0.00369

O7 moved by 0.01500 0.00001 0.00000
O1 -0.00228 -0.00056 -0.00130
O2 0.01043 -0.01615 -0.00450
O3 -0.00012 -0.00016 -0.00225
O4 0.00148 0.00311 -0.00142
O5 -0.01815 -0.00521 0.01720
O6 0.00127 -0.00051 0.00037
O7 -0.09913 0.12143 0.05103
O8 -0.00042 -0.00070 0.00030
O9 0.00046 -0.00131 -0.00286
O10 -0.00938 0.00623 -0.01607
O11 -0.00217 -0.00122 -0.00102
O12 0.00014 -0.00001 0.00135
O13 -0.00183 0.00062 -0.00270
O14 0.00024 -0.00154 0.00450
O15 -0.00297 0.00115 0.00017
O16 0.00082 -0.00007 0.00022
O17 0.00557 -0.00076 -0.00080
O18 0.00012 0.00151 -0.00070
O19 0.00955 -0.00710 0.00174
O20 0.00327 -0.00136 -0.00277
O21 0.00009 -0.00263 0.00000
O22 -0.00019 -0.00197 -0.00045
O23 -0.00032 0.00118 -0.00030
O24 -0.00133 0.00261 0.00200
Na1 0.00015 -0.00053 0.00031
Na2 0.01392 -0.00550 -0.00592
Na3 0.00108 0.00090 -0.00037
P1 0.00068 -0.00035 0.00158
V1 -0.00531 0.00743 -0.00171
V2 0.00166 -0.00070 0.00145
As1 0.00036 -0.00045 0.00255
Nb1 0.09315 -0.09762 -0.03678
Nb2 0.00033 0.00020 0.00062
Cs1 -0.00090 -0.00105 0.00223
Cs2 -0.00158 0.00076 -0.00146
Cs3 0.00006 0.00065 0.00033
Cs4 -0.00123 0.00089 0.00135
Cs5 0.00297 -0.00127 -0.00077
Cs6 0.00066 -0.00005 0.00004
Cs7 -0.00592 -0.00301 -0.00053
Cs8 0.00110 -0.00056 0.00062
Cs9 0.00096 0.00050 -0.00054
Cs10 -0.00035 0.00002 0.00036
Cs11 0.00022 0.00097 -0.00432
Cs12 0.00001 0.00025 0.00061
Cs13 0.00054 -0.00120 -0.00035
Cs14 0.00167 0.00364 -0.00049
Cs15 0.00063 -0.00056 -0.00055

O7 moved by -0.01500 -0.00001 0.00000
O1 -0.00264 -0.00158 -0.00184
O2 -0.01348 0.01637 0.00415
O3 -0.00051 -0.00070 -0.00004
O4 0.00106 0.00274 -0.00066
O5 0.01846 0.00532 -0.01722
O6 -0.00209 -0.00024 -0.00065
O7 0.10114 -0.12608 -0.05423
O8 -0.00032 0.00046 -0.00037
O9 -0.00090 -0.00104 -0.00184
O10 0.01040 -0.00425 0.02002
O11 0.00380 0.00297 0.00435
O12 0.00002 0.00007 0.00247
O13 -0.00012 0.00026 -0.00216
O14 0.00049 0.00086 0.00037
O15 0.00032 -0.00045 -0.00199
O16 0.00188 0.00090 -0.00025
O17 -0.00343 -0.00024 0.00060
O18 0.00005 0.00141 -0.00014
O19 -0.00954 0.00796 -0.00214
O20 -0.00520 -0.00323 0.00396
O21 0.00034 -0.00170 0.00065
O22 -0.00092 0.00035 0.00125
O23 -0.00092 -0.00011 0.00089
O24 -0.00148 0.00258 0.00260
Na1 0.00017 -0.00050 -0.00024
Na2 -0.01550 0.00731 0.00790
Na3 -0.00087 -0.00028 0.00022
P1 0.00204 -0.00036 0.00075
V1 0.00441 -0.00654 -0.00030
V2 -0.00259 -0.00209 -0.00121
As1 0.00501 0.00327 -0.00175
Nb1 -0.09230 0.09705 0.03665
Nb2 -0.00089 -0.00072 -0.00015
Cs1 0.00326 0.00151 -0.00170
Cs2 0.00029 -0.00070 -0.00003
Cs3 0.00010 0.00067 -0.00017
Cs4 0.00077 -0.00155 0.00042
Cs5 -0.00186 0.00068 0.00061
Cs6 0.00060 0.00027 -0.00160
Cs7 0.00516 0.00334 0.00046
Cs8 -0.00276 0.00122 -0.00128
Cs9 -0.00068 -0.00054 -0.00055
Cs10 -0.00041 -0.00001 0.00061
Cs11 -0.00072 0.00041 0.00439
Cs12 -0.00008 0.00030 0.00046
Cs13 0.00104 -0.00137 -0.00031
Cs14 -0.00251 -0.00305 0.00045
Cs15 0.00194 -0.00106 -0.00138

O7 moved by 0.00045 0.01499 -0.00001
O1 -0.00207 -0.00196 -0.00110
O2 -0.05033 -0.00857 -0.00965
O3 -0.00035 -0.00092 -0.00020
O4 0.00109 0.00234 0.00008
O5 0.01723 0.03991 -0.01945
O6 -0.00061 -0.00198 0.00000
O7 0.11666 -0.35228 -0.11851
O8 -0.00066 0.00446 -0.00102
O9 -0.00046 -0.00184 -0.00239
O10 0.01090 -0.00631 0.04979
O11 0.00332 0.00866 0.01360
O12 0.00014 -0.00024 0.00285
O13 0.00011 0.00082 -0.00572
O14 -0.00008 0.00221 -0.00094
O15 0.00130 0.00097 -0.00071
O16 0.00115 0.00100 0.00031
O17 0.00246 0.00216 -0.00079
O18 -0.00082 0.00058 0.00205
O19 -0.00570 0.00189 -0.00222
O20 -0.00131 -0.00583 0.00191
O21 0.00054 -0.00005 0.00132
O22 -0.00193 0.00264 0.00100
O23 -0.00027 -0.00048 -0.00093
O24 -0.00154 0.00230 0.00291
Na1 0.00039 -0.00005 -0.00054
Na2 -0.00398 0.00667 0.00317
Na3 -0.00103 -0.00350 0.00206
P1 0.00131 0.00086 -0.00013
V1 0.00119 -0.00472 0.00116
V2 -0.00430 -0.00619 -0.00651
As1 0.00276 0.00445 -0.00048
Nb1 -0.08448 0.30954 0.09065
Nb2 -0.00013 -0.00228 0.00111
Cs1 0.00018 0.00385 0.00150
Cs2 0.00040 -0.00348 0.00180
Cs3 0.00034 0.00027 -0.00052
Cs4 0.00140 -0.00415 -0.00066
Cs5 -0.00156 0.00478 0.00075
Cs6 0.00112 0.00080 -0.00311
Cs7 -0.00084 0.00265 0.00086
Cs8 -0.00079 0.00345 0.00040
Cs9 -0.00186 -0.00280 -0.00177
Cs10 -0.00054 0.00052 -0.00027
Cs11 -0.00017 0.00443 0.00350
Cs12 -0.00024 -0.00006 0.00004
Cs13 0.00088 -0.00165 -0.00073
Cs14 -0.00038 -0.00167 -0.00249
Cs15 0.00159 -0.00133 -0.00192

O7 moved by -0.00045 -0.01499 0.00001
O1 -0.00287 -0.00016 -0.00206
O2 0.04840 0.00965 0.00980
O3 -0.00028 0.00007 -0.00214
O4 0.00145 0.00353 -0.00219
O5 -0.01728 -0.04047 0.01978
O6 -0.00019 0.00126 -0.00030
O7 -0.12511 0.36644 0.12445
O8 -0.00008 -0.00470 0.00097
O9 0.00003 -0.00051 -0.00232
O10 -0.01028 0.00862 -0.04689
O11 -0.00171 -0.00693 -0.01018
O12 0.00002 0.00031 0.00092
O13 -0.00206 0.00003 0.00081
O14 0.00077 -0.00294 0.00588
O15 -0.00391 -0.00030 -0.00112
O16 0.00154 -0.00018 -0.00035
O17 -0.00022 -0.00320 0.00062
O18 0.00098 0.00232 -0.00290
O19 0.00589 -0.00127 0.00190
O20 -0.00054 0.00130 -0.00082
O21 -0.00011 -0.00429 -0.00069
O22 0.00077 -0.00429 -0.00019
O23 -0.00097 0.00160 0.00151
O24 -0.00126 0.00288 0.00166
Na1 -0.00007 -0.00098 0.00062
Na2 0.00286 -0.00536 -0.00165
Na3 0.00129 0.00412 -0.00226
P1 0.00142 -0.00160 0.00251
V1 -0.00212 0.00581 -0.00323
V2 0.00334 0.00342 0.00676
As1 0.00259 -0.00173 0.00138
Nb1 0.09500 -0.32937 -0.09900
Nb2 -0.00043 0.00178 -0.00058
Cs1 0.00218 -0.00339 -0.00102
Cs2 -0.00174 0.00355 -0.00334
Cs3 -0.00018 0.00103 0.00071
Cs4 -0.00193 0.00353 0.00248
Cs5 0.00245 -0.00540 -0.00101
Cs6 0.00013 -0.00060 0.00160
Cs7 -0.00003 -0.00244 -0.00096
Cs8 -0.00085 -0.00284 -0.00096
Cs9 0.00218 0.00277 0.00072
Cs10 -0.00022 -0.00051 0.00126
Cs11 -0.00031 -0.00303 -0.00352
Cs12 0.00018 0.00060 0.00104
Cs13 0.00070 -0.00092 0.00007
Cs14 -0.00040 0.00293 0.00227
Cs15 0.00098 -0.00026 0.00002

O7 moved by 0.00408 0.00006 0.01444
O1 -0.00155 -0.00060 0.00078
O2 -0.01749 -0.00797 -0.01015
O3 -0.00052 -0.00061 0.00073
O4 0.00134 0.00255 0.00072
O5 0.01058 0.00270 -0.01752
O6 0.00048 -0.00167 0.00088
O7 0.02390 -0.08900 -0.07612
O8 -0.00036 0.00085 0.00014
O9 -0.00035 -0.00038 -0.00026
O10 -0.00629 0.01930 0.00736
O11 0.00152 0.00826 0.00743
O12 0.00050 -0.00007 0.00637
O13 -0.00107 -0.00094 0.00021
O14 0.00125 -0.00013 0.00096
O15 0.00042 0.00109 -0.00008
O16 0.00148 0.00018 0.00158
O17 0.00216 0.00018 -0.00214
O18 -0.00088 0.00102 0.00247
O19 0.00319 -0.00215 -0.00282
O20 -0.00217 -0.00426 0.00153
O21 -0.00004 -0.00236 0.00164
O22 -0.00125 -0.00055 -0.00260
O23 -0.00074 -0.00087 -0.00031
O24 -0.00221 0.00337 0.00453
Na1 0.00053 -0.00065 -0.00154
Na2 -0.00286 0.00239 0.00816
Na3 0.00034 -0.00018 0.00197
P1 0.00065 -0.00081 -0.00335
V1 -0.00185 0.00221 0.00261
V2 -0.00257 -0.00365 -0.00467
As1 0.00249 0.00394 -0.00147
Nb1 -0.00772 0.06744 0.08552
Nb2 0.00014 -0.00020 -0.00340
Cs1 0.00248 0.00099 -0.00004
Cs2 -0.00100 -0.00020 0.00115
Cs3 0.00060 0.00086 -0.00151
Cs4 0.00039 -0.00111 0.00029
Cs5 0.00025 0.00024 0.00341
Cs6 0.00099 0.00016 -0.00270
Cs7 -0.00065 0.00066 0.00273
Cs8 -0.00079 0.00276 -0.00408
Cs9 -0.00067 -0.00074 -0.00164
Cs10 -0.00071 -0.00003 -0.00139
Cs11 -0.00324 0.00307 -0.00454
Cs12 -0.00046 0.00043 -0.00091
Cs13 0.00059 -0.00117 -0.00161
Cs14 -0.00024 -0.00298 0.00351
Cs15 0.00145 -0.00147 -0.00180

O7 moved by -0.00408 -0.00006 -0.01444
O1 -0.00337 -0.00154 -0.00392
O2 0.01437 0.00868 0.00985
O3 -0.00012 -0.00025 -0.00302
O4 0.00119 0.00329 -0.00278
O5 -0.01028 -0.00252 0.01728
O6 -0.00126 0.00092 -0.00117
O7 -0.02392 0.08323 0.07211
O8 -0.00038 -0.00110 -0.00021
O9 -0.00009 -0.00197 -0.00442
O10 0.00745 -0.01778 -0.00344
O11 0.00010 -0.00640 -0.00403
O12 -0.00033 0.00013 -0.00250
O13 -0.00087 0.00181 -0.00505
O14 -0.00053 -0.00056 0.00395
O15 -0.00303 -0.00039 -0.00174
O16 0.00123 0.00066 -0.00161
O17 0.00001 -0.00118 0.00193
O18 0.00104 0.00189 -0.00330
O19 -0.00307 0.00290 0.00245
O20 0.00026 -0.00032 -0.00040
O21 0.00046 -0.00197 -0.00098
O22 0.00013 -0.00108 0.00339
O23 -0.00051 0.00194 0.00087
O24 -0.00060 0.00182 0.00008
Na1 -0.00021 -0.00039 0.00159
Na2 0.00218 -0.00129 -0.00700
Na3 -0.00012 0.00080 -0.00209
P1 0.00208 0.00010 0.00565
V1 0.00093 -0.00125 -0.00464
V2 0.00160 0.00083 0.00488
As1 0.00287 -0.00114 0.00232
Nb1 0.00965 -0.06631 -0.08388
Nb2 -0.00071 -0.00032 0.00386
Cs1 -0.00014 -0.00053 0.00053
Cs2 -0.00031 0.00025 -0.00262
Cs3 -0.00043 0.00046 0.00166
Cs4 -0.00086 0.00045 0.00146
Cs5 0.00071 -0.00083 -0.00360
Cs6 0.00026 0.00006 0.00114
Cs7 -0.00013 -0.00036 -0.00279
Cs8 -0.00086 -0.00210 0.00347
Cs9 0.00096 0.00070 0.00055
Cs10 -0.00006 0.00004 0.00235
Cs11 0.00278 -0.00171 0.00457
Cs12 0.00038 0.00012 0.00197
Cs13 0.00100 -0.00140 0.00094
Cs14 -0.00057 0.00361 -0.00354
Cs15 0.00113 -0.00014 -0.00011

O8 moved by 0.01500 0.00001 0.00000
O1 -0.00361 -0.00091 -0.00116
O2 -0.00236 0.00090 -0.00096
O3 0.00111 -0.00197 -0.00107
O4 -0.00005 0.00220 -0.00186
O5 -0.00151 -0.00079 0.00164
O6 0.00331 -0.00022 -0.00039
O7 0.00004 -0.00284 -0.00131
O8 -0.07938 0.05143 -0.00210
O9 -0.00044 -0.00141 -0.00245
O10 0.00046 0.00094 0.00173
O11 -0.01173 0.01262 -0.00580
O12 -0.00176 -0.00055 0.00157
O13 -0.00101 0.00051 -0.00285
O14 0.00041 -0.00027 0.00226
O15 -0.00212 -0.03001 -0.00175
O16 0.00239 0.00012 0.00085
O17 0.00206 -0.00120 -0.00099
O18 -0.01043 0.00938 0.00819
O19 0.00017 0.00018 -0.00020
O20 -0.00046 -0.00349 0.00123
O21 0.00302 -0.00100 -0.00099
O22 0.00074 -0.00037 0.00139
O23 0.00631 -0.00423 0.00111
O24 -0.00107 0.00277 0.00189
Na1 0.00057 0.00005 0.00006
Na2 -0.00006 0.00074 0.00042
Na3 0.00684 0.00059 0.00197
P1 0.00314 0.00063 0.00145
V1 -0.00168 0.00063 -0.00114
V2 0.07917 -0.03828 0.00253
As1 -0.00218 0.00623 0.00071
Nb1 0.00229 0.00068 0.00020
Nb2 -0.00187 -0.00103 0.00038
Cs1 0.00120 0.00027 0.00047
Cs2 0.00053 -0.00107 0.00044
Cs3 0.00658 -0.00011 -0.00446
Cs4 -0.00020 -0.00042 0.00135
Cs5 0.00008 0.00044 0.00032
Cs6 0.00000 0.00041 -0.00043
Cs7 -0.00106 0.00020 -0.00048
Cs8 0.00125 0.00136 -0.00033
Cs9 0.00017 -0.00006 -0.00074
Cs10 -0.00073 0.00060 -0.00008
Cs11 -0.00025 0.00073 0.00007
Cs12 0.00288 -0.00033 0.00065
Cs13 0.00136 -0.00165 -0.00031
Cs14 -0.00009 0.00023 0.00010
Cs15 -0.00201 -0.00271 -0.00111

O8 moved by -0.01500 -0.00001 0.00000
O1 -0.00132 -0.00121 -0.00198
O2 -0.00051 -0.00021 0.00078
O3 -0.00174 0.00116 -0.00123
O4 0.00260 0.00367 -0.00021
O5 0.00174 0.00076 -0.00169
O6 -0.00414 -0.00047 0.00010
O7 0.00014 -0.00226 -0.00136
O8 0.07953 -0.05366 0.00225
O9 0.00001 -0.00093 -0.00224
O10 0.00048 0.00096 0.00201
O11 0.01365 -0.01075 0.00939
O12 0.00193 0.00065 0.00225
O13 -0.00094 0.00036 -0.00200
O14 0.00031 -0.00044 0.00265
O15 -0.00068 0.03007 -0.00008
O16 0.00030 0.00070 -0.00088
O17 0.00013 0.00018 0.00079
O18 0.01088 -0.00638 -0.00929
O19 -0.00004 0.00057 -0.00016
O20 -0.00143 -0.00103 -0.00012
O21 -0.00261 -0.00338 0.00167
O22 -0.00185 -0.00129 -0.00060
O23 -0.00766 0.00541 -0.00055
O24 -0.00172 0.00241 0.00269
Na1 -0.00028 -0.00111 0.00003
Na2 -0.00058 0.00031 0.00076
Na3 -0.00705 0.00008 -0.00269
P1 -0.00041 -0.00138 0.00088
V1 0.00075 0.00036 -0.00090
V2 -0.08106 0.03771 -0.00226
As1 0.00755 -0.00355 0.00012
Nb1 -0.00044 -0.00020 0.00015
Nb2 0.00131 0.00057 0.00011
Cs1 0.00113 0.00018 0.00004
Cs2 -0.00165 0.00118 -0.00208
Cs3 -0.00665 0.00154 0.00494
Cs4 -0.00028 -0.00022 0.00042
Cs5 0.00073 -0.00111 -0.00064
Cs6 0.00126 -0.00022 -0.00112
Cs7 0.00029 0.00009 0.00042
Cs8 -0.00290 -0.00081 -0.00033
Cs9 0.00013 0.00003 -0.00035
Cs10 -0.00001 -0.00063 0.00107
Cs11 -0.00020 0.00063 -0.00001
Cs12 -0.00277 0.00095 0.00061
Cs13 0.00022 -0.00091 -0.00033
Cs14 -0.00072 0.00041 -0.00017
Cs15 0.00460 0.00115 -0.00080

O8 moved by 0.00045 0.01499 -0.00001
O1 -0.00132 0.00050 -0.00088
O2 -0.00042 0.00127 -0.00026
O3 -0.00107 0.00334 0.00015
O4 0.00176 0.00336 0.00081
O5 0.00107 0.00195 -0.00765
O6 0.00105 0.00378 -0.00026
O7 -0.00048 0.00198 -0.00022
O8 0.04761 -0.42939 0.00082
O9 -0.00085 0.00130 -0.00127
O10 0.00046 0.00111 0.00085
O11 0.02366 0.02334 0.04434
O12 0.00072 0.00429 0.00666
O13 -0.00096 0.00045 -0.00208
O14 0.00019 -0.00088 0.00278
O15 -0.05542 0.00409 0.00003
O16 0.00014 -0.00089 -0.00067
O17 0.00141 -0.00165 -0.00017
O18 0.02219 0.02038 -0.04388
O19 -0.00007 0.00101 0.00031
O20 -0.00158 0.00262 -0.00110
O21 -0.00128 -0.00675 0.00383
O22 0.00171 -0.00292 0.00219
O23 -0.00643 0.00360 -0.00019
O24 0.00106 0.00148 -0.00124
Na1 -0.00197 -0.00573 0.00150
Na2 -0.00292 -0.00327 -0.00161
Na3 0.00261 0.01093 0.00377
P1 0.00066 -0.00299 -0.00350
V1 -0.00135 0.00027 -0.00242
V2 -0.03416 0.36634 -0.00165
As1 0.00351 -0.00643 0.00035
Nb1 -0.00079 -0.00469 0.00352
Nb2 -0.00026 0.00524 0.00171
Cs1 0.00108 -0.00027 0.00009
Cs2 -0.00250 0.00552 0.00001
Cs3 -0.00036 0.00515 -0.00179
Cs4 -0.00038 0.00020 0.00072
Cs5 0.00228 -0.00450 -0.00295
Cs6 0.00079 -0.00106 -0.00124
Cs7 0.00017 -0.00052 0.00091
Cs8 -0.00048 -0.00265 -0.00061
Cs9 0.00032 0.00057 -0.00093
Cs10 0.00135 -0.00551 0.00350
Cs11 -0.00010 0.00014 0.00002
Cs12 -0.00198 0.00409 -0.00183
Cs13 0.00099 0.00021 0.00237
Cs14 0.00005 0.00158 -0.00212
Cs15 0.00033 -0.00012 -0.00072

O8 moved by -0.00045 -0.01499 0.00001
O1 -0.00360 -0.00265 -0.00227
O2 -0.00244 -0.00062 0.00008
O3 0.00043 -0.00426 -0.00244
O4 0.00076 0.00246 -0.00290
O5 -0.00087 -0.00206 0.00770
O6 -0.00180 -0.00458 -0.00002
O7 0.00069 -0.00719 -0.00254
O8 -0.05314 0.46180 -0.00141
O9 0.00042 -0.00367 -0.00341
O10 0.00048 0.00080 0.00288
O11 -0.02268 -0.02162 -0.04211
O12 -0.00056 -0.00429 -0.00279
O13 -0.00099 0.00043 -0.00281
O14 0.00053 0.00018 0.00212
O15 0.05413 -0.00296 -0.00187
O16 0.00259 0.00174 0.00064
O17 0.00077 0.00066 -0.00002
O18 -0.02263 -0.01755 0.04414
O19 0.00020 -0.00025 -0.00069
O20 -0.00037 -0.00723 0.00225
O21 0.00173 0.00247 -0.00323
O22 -0.00285 0.00133 -0.00138
O23 0.00523 -0.00266 0.00076
O24 -0.00389 0.00373 0.00588
Na1 0.00233 0.00475 -0.00148
Na2 0.00236 0.00436 0.00286
Na3 -0.00249 -0.01029 -0.00410
P1 0.00206 0.00233 0.00580
V1 0.00043 0.00069 0.00038
V2 0.03801 -0.40275 0.00255
As1 0.00184 0.00937 0.00048
Nb1 0.00263 0.00528 -0.00314
Nb2 -0.00032 -0.00583 -0.00123
Cs1 0.00125 0.00073 0.00042
Cs2 0.00128 -0.00544 -0.00158
Cs3 0.00046 -0.00381 0.00208
Cs4 -0.00010 -0.00085 0.00106
Cs5 -0.00154 0.00386 0.00270
Cs6 0.00046 0.00129 -0.00029
Cs7 -0.00094 0.00084 -0.00099
Cs8 -0.00118 0.00404 -0.00016
Cs9 -0.00002 -0.00061 -0.00014
Cs10 -0.00216 0.00556 -0.00259
Cs11 -0.00035 0.00122 0.00005
Cs12 0.00198 -0.00349 0.00299
Cs13 0.00059 -0.00282 -0.00305
Cs14 -0.00088 -0.00097 0.00208
Cs15 0.00220 -0.00156 -0.00120

O8 moved by 0.00408 0.00006 0.01444
O1 -0.00230 -0.00035 -0.00027
O2 -0.00257 -0.00008 0.00069
O3 -0.00060 -0.00014 -0.00407
O4 0.00127 0.00323 0.00051
O5 -0.00103 -0.00419 0.00670
O6 0.00055 -0.00077 -0.00261
O7 0.00040 -0.00357 -0.00124
O8 -0.02312 0.01236 -0.07359
O9 -0.00068 -0.00042 -0.00117
O10 0.00087 0.00107 0.00538
O11 -0.00810 0.02796 -0.01157
O12 -0.00016 0.00186 0.00285
O13 -0.00060 -0.00022 0.00009
O14 -0.00016 -0.00094 0.00447
O15 -0.00160 -0.00803 -0.00569
O16 0.00172 -0.00030 0.00116
O17 0.00093 -0.00014 0.00074
O18 0.00273 -0.01539 -0.01028
O19 0.00011 0.00076 0.00033
O20 -0.00030 -0.00266 -0.00062
O21 -0.00019 -0.00430 0.00337
O22 0.00049 0.00086 0.00227
O23 0.00233 -0.00229 -0.00300
O24 -0.00128 0.00207 0.00184
Na1 0.00044 -0.00062 0.00051
Na2 -0.00072 0.00055 0.00053
Na3 0.00408 0.00099 0.00831
P1 0.00147 -0.00153 -0.00127
V1 -0.00058 -0.00007 -0.00357
V2 0.02366 -0.01595 0.07494
As1 0.00153 0.00413 0.00484
Nb1 0.00277 0.00370 -0.00427
Nb2 -0.00073 0.00227 -0.00202
Cs1 0.00114 0.00039 -0.00090
Cs2 0.00056 -0.00003 0.00085
Cs3 -0.00510 0.00121 0.00793
Cs4 -0.00022 -0.00034 -0.00055
Cs5 0.00083 -0.00042 0.00009
Cs6 0.00060 -0.00052 -0.00174
Cs7 -0.00080 0.00076 -0.00067
Cs8 -0.00013 0.00039 0.00275
Cs9 -0.00003 0.00009 -0.00208
Cs10 -0.00074 0.00025 0.00090
Cs11 -0.00026 0.00069 -0.00115
Cs12 0.00247 -0.00013 0.00293
Cs13 0.00098 -0.00064 -0.00168
Cs14 -0.00030 -0.00053 -0.00188
Cs15 0.00041 -0.00111 0.00093

O8 moved by -0.00408 -0.00006 -0.01444
O1 -0.00262 -0.00177 -0.00287
O2 -0.00026 0.00076 -0.00086
O3 -0.00003 -0.00068 0.00176
O4 0.00126 0.00263 -0.00258
O5 0.00127 0.00422 -0.00685
O6 -0.00136 0.00006 0.00231
O7 -0.00021 -0.00151 -0.00143
O8 0.02389 -0.01510 0.07458
O9 0.00024 -0.00191 -0.00352
O10 0.00007 0.00084 -0.00166
O11 0.00980 -0.02650 0.01514
O12 0.00032 -0.00176 0.00099
O13 -0.00135 0.00109 -0.00496
O14 0.00088 0.00024 0.00044
O15 -0.00149 0.00872 0.00380
O16 0.00098 0.00111 -0.00119
O17 0.00125 -0.00087 -0.00093
O18 -0.00250 0.01811 0.00903
O19 0.00002 -0.00002 -0.00069
O20 -0.00160 -0.00187 0.00175
O21 0.00062 -0.00008 -0.00268
O22 -0.00163 -0.00252 -0.00148
O23 -0.00360 0.00339 0.00358
O24 -0.00150 0.00310 0.00273
Na1 -0.00015 -0.00044 -0.00042
Na2 0.00009 0.00051 0.00064
Na3 -0.00479 -0.00035 -0.00950
P1 0.00126 0.00079 0.00359
V1 -0.00034 0.00106 0.00152
V2 -0.02485 0.01601 -0.07473
As1 0.00384 -0.00139 -0.00398
Nb1 -0.00097 -0.00327 0.00465
Nb2 0.00015 -0.00273 0.00252
Cs1 0.00120 0.00006 0.00141
Cs2 -0.00185 0.00013 -0.00239
Cs3 0.00501 0.00019 -0.00762
Cs4 -0.00026 -0.00029 0.00232
Cs5 -0.00003 -0.00027 -0.00043
Cs6 0.00066 0.00072 0.00020
Cs7 0.00004 -0.00047 0.00061
Cs8 -0.00152 0.00017 -0.00341
Cs9 0.00033 -0.00012 0.00100
Cs10 -0.00001 -0.00028 0.00011
Cs11 -0.00019 0.00067 0.00121
Cs12 -0.00228 0.00076 -0.00167
Cs13 0.00061 -0.00191 0.00103
Cs14 -0.00052 0.00118 0.00183
Cs15 0.00217 -0.00049 -0.00284

O9 moved by 0.01500 0.00001 0.00000
O1 0.05304 -0.04675 -0.01534
O2 -0.00050 0.00137 -0.00108
O3 0.00038 0.00018 0.00041
O4 -0.01732 0.00516 -0.00092
O5 0.00038 0.00032 -0.00046
O6 0.00046 -0.00030 -0.00072
O7 0.00077 -0.00283 -0.00167
O8 -0.00060 -0.00075 -0.00044
O9 -0.20989 0.19303 0.09655
O10 0.00265 0.00146 0.00144
O11 0.00059 0.00077 0.00118
O12 -0.01537 -0.00962 -0.00954
O13 0.00127 -0.00093 -0.00242
O14 -0.00106 -0.00089 0.00368
O15 -0.00181 0.00059 -0.00176
O16 0.00483 0.00140 0.00032
O17 -0.00006 -0.00120 -0.00087
O18 -0.00099 0.00115 0.00035
O19 -0.00133 -0.00009 -0.00043
O20 -0.00091 -0.00214 0.00063
O21 0.00077 -0.00233 0.00080
O22 -0.00073 -0.00095 0.00009
O23 -0.00056 0.00077 0.00024
O24 0.00326 -0.00256 0.00284
Na1 0.00357 -0.00006 -0.00365
Na2 -0.00021 0.00050 0.00074
Na3 0.00021 0.00034 0.00016
P1 0.18388 -0.14006 -0.06670
V1 0.00111 0.00124 -0.00139
V2 0.00036 -0.00080 0.00020
As1 0.00154 0.00089 -0.00016
Nb1 -0.00095 -0.00031 0.00087
Nb2 -0.00590 0.00341 0.00157
Cs1 0.00454 -0.00028 -0.00276
Cs2 -0.00073 0.00007 -0.00025
Cs3 0.00121 0.00065 -0.00053
Cs4 0.00001 -0.00110 0.00127
Cs5 0.00031 -0.00027 0.00071
Cs6 -0.00264 -0.00143 -0.00105
Cs7 -0.00003 0.00001 0.00002
Cs8 -0.00049 0.00014 0.00067
Cs9 -0.00065 0.00287 -0.00278
Cs10 -0.00301 -0.00230 0.00364
Cs11 -0.00149 -0.00176 -0.00368
Cs12 -0.00097 0.00211 0.00186
Cs13 0.00304 0.00130 -0.00045
Cs14 -0.00097 0.00051 0.00006
Cs15 0.00101 -0.00061 -0.00122

O9 moved by -0.01500 -0.00001 0.00000
O1 -0.05625 0.04327 0.01184
O2 -0.00234 -0.00071 0.00091
O3 -0.00101 -0.00105 -0.00275
O4 0.01967 0.00131 -0.00110
O5 -0.00016 -0.00036 0.00044
O6 -0.00127 -0.00044 0.00043
O7 -0.00059 -0.00229 -0.00101
O8 -0.00015 0.00051 0.00038
O9 0.20617 -0.18577 -0.09693
O10 -0.00171 0.00043 0.00233
O11 0.00104 0.00100 0.00219
O12 0.01516 0.00993 0.01370
O13 -0.00322 0.00182 -0.00243
O14 0.00177 0.00019 0.00121
O15 -0.00083 0.00010 -0.00006
O16 -0.00218 -0.00057 -0.00036
O17 0.00225 0.00020 0.00068
O18 0.00115 0.00175 -0.00116
O19 0.00146 0.00085 0.00007
O20 -0.00100 -0.00242 0.00050
O21 -0.00032 -0.00205 -0.00016
O22 -0.00040 -0.00068 0.00071
O23 -0.00069 0.00031 0.00034
O24 -0.00609 0.00781 0.00173
Na1 -0.00337 -0.00092 0.00358
Na2 -0.00041 0.00057 0.00046
Na3 0.00003 0.00029 -0.00032
P1 -0.17856 0.13029 0.06468
V1 -0.00204 -0.00027 -0.00065
V2 -0.00130 -0.00199 0.00001
As1 0.00383 0.00191 0.00102
Nb1 0.00278 0.00081 -0.00054
Nb2 0.00537 -0.00395 -0.00109
Cs1 -0.00223 0.00076 0.00338
Cs2 -0.00058 0.00000 -0.00125
Cs3 -0.00110 0.00066 0.00068
Cs4 -0.00053 0.00046 0.00053
Cs5 0.00048 -0.00038 -0.00102
Cs6 0.00353 0.00156 -0.00052
Cs7 -0.00074 0.00029 -0.00009
Cs8 -0.00117 0.00053 -0.00138
Cs9 0.00100 -0.00288 0.00170
Cs10 0.00228 0.00230 -0.00263
Cs11 0.00113 0.00312 0.00376
Cs12 0.00094 -0.00156 -0.00077
Cs13 -0.00149 -0.00393 -0.00021
Cs14 0.00015 0.00012 -0.00012
Cs15 0.00156 -0.00100 -0.00069

O9 moved by 0.00045 0.01499 -0.00001
O1 -0.02618 -0.00377 0.00280
O2 -0.00206 -0.00100 0.00070
O3 -0.00002 -0.00129 -0.00072
O4 -0.01425 0.07580 0.00674
O5 -0.00009 -0.00008 0.00053
O6 -0.00078 -0.00074 0.00059
O7 -0.00002 -0.00324 -0.00049
O8 -0.00061 0.00236 0.00078
O9 0.17474 -0.38421 -0.14345
O10 -0.00013 -0.00085 0.00083
O11 0.00083 0.00077 0.00180
O12 -0.01234 0.00228 0.03128
O13 -0.00263 0.00216 -0.00242
O14 0.00103 0.00144 0.00338
O15 -0.00050 0.00030 -0.00041
O16 0.00371 0.00167 -0.00081
O17 0.00078 0.00045 0.00025
O18 0.00130 0.00269 -0.00494
O19 0.00051 0.00123 0.00098
O20 -0.00095 -0.00285 0.00129
O21 0.00086 0.00314 -0.00037
O22 -0.00024 -0.00036 0.00132
O23 -0.00048 0.00048 0.00107
O24 -0.00730 0.00555 0.00095
Na1 0.00055 0.00506 0.00365
Na2 -0.00040 0.00078 0.00013
Na3 0.00009 0.00003 -0.00051
P1 -0.12010 0.29250 0.09900
V1 -0.00042 -0.00081 -0.00237
V2 -0.00188 -0.00387 0.00186
As1 0.00292 0.00183 -0.00056
Nb1 0.00208 0.00171 -0.00008
Nb2 0.00268 -0.00649 -0.00052
Cs1 0.00036 0.00190 0.00070
Cs2 -0.00062 -0.00025 -0.00133
Cs3 -0.00234 -0.00246 -0.00211
Cs4 -0.00160 -0.00291 0.00333
Cs5 0.00045 -0.00016 -0.00103
Cs6 0.00259 0.00379 -0.00017
Cs7 -0.00055 0.00047 -0.00023
Cs8 -0.00112 0.00075 -0.00243
Cs9 0.00245 -0.00308 0.00234
Cs10 -0.00098 0.00306 0.00156
Cs11 -0.00187 0.00298 -0.00051
Cs12 0.00170 -0.00239 -0.00098
Cs13 -0.00034 0.00691 -0.00033
Cs14 -0.00027 -0.00033 -0.00038
Cs15 0.00149 -0.00102 -0.00068

O9 moved by -0.00045 -0.01499 0.00001
O1 0.02115 0.00210 -0.00596
O2 -0.00080 0.00168 -0.00088
O3 -0.00061 0.00044 -0.00156
O4 0.01727 -0.07252 -0.00899
O5 0.00032 0.00006 -0.00057
O6 -0.00002 0.00001 -0.00088
O7 0.00021 -0.00190 -0.00220
O8 -0.00012 -0.00259 -0.00085
O9 -0.19187 0.40344 0.15149
O10 0.00108 0.00278 0.00287
O11 0.00080 0.00099 0.00155
O12 0.01258 -0.00176 -0.02752
O13 0.00067 -0.00131 -0.00240
O14 -0.00031 -0.00215 0.00158
O15 -0.00211 0.00038 -0.00141
O16 -0.00092 -0.00086 0.00078
O17 0.00140 -0.00148 -0.00044
O18 -0.00113 0.00022 0.00403
O19 -0.00038 -0.00051 -0.00135
O20 -0.00096 -0.00172 -0.00014
O21 -0.00046 -0.00742 0.00101
O22 -0.00089 -0.00127 -0.00052
O23 -0.00077 0.00062 -0.00049
O24 0.00444 -0.00039 0.00361
Na1 -0.00028 -0.00599 -0.00369
Na2 -0.00021 0.00029 0.00108
Na3 0.00015 0.00060 0.00036
P1 0.13904 -0.31410 -0.10898
V1 -0.00049 0.00182 0.00030
V2 0.00091 0.00106 -0.00159
As1 0.00244 0.00094 0.00138
Nb1 -0.00024 -0.00123 0.00045
Nb2 -0.00323 0.00598 0.00100
Cs1 0.00196 -0.00143 -0.00016
Cs2 -0.00069 0.00031 -0.00017
Cs3 0.00252 0.00373 0.00231
Cs4 0.00115 0.00224 -0.00159
Cs5 0.00034 -0.00049 0.00073
Cs6 -0.00137 -0.00359 -0.00137
Cs7 -0.00022 -0.00018 0.00016
Cs8 -0.00054 -0.00010 0.00174
Cs9 -0.00219 0.00299 -0.00343
Cs10 0.00023 -0.00300 -0.00061
Cs11 0.00145 -0.00155 0.00060
Cs12 -0.00178 0.00290 0.00206
Cs13 0.00199 -0.00851 -0.00038
Cs14 -0.00056 0.00097 0.00033
Cs15 0.00108 -0.00058 -0.00123

O9 moved by 0.00408 0.00006 0.01444
O1 0.00957 -0.01100 -0.02463
O2 -0.00232 -0.00102 0.00192
O3 0.00159 0.00031 0.00114
O4 -0.00282 -0.00236 -0.02259
O5 -0.00033 -0.00075 0.00192
O6 -0.00045 -0.00032 0.00146
O7 -0.00021 -0.00266 0.00079
O8 -0.00053 0.00075 0.00107
O9 0.03691 -0.09586 -0.14350
O10 0.00034 -0.00055 0.00250
O11 0.00171 0.00135 0.00435
O12 -0.02961 0.04565 0.04513
O13 -0.00261 0.00379 -0.00796
O14 0.00038 0.00056 0.00297
O15 -0.00237 0.00047 0.00003
O16 0.00203 0.00080 -0.00212
O17 0.00130 0.00066 0.00138
O18 -0.00115 -0.00136 0.00194
O19 0.00058 0.00218 0.00213
O20 -0.00084 -0.00276 0.00276
O21 0.00050 -0.00127 -0.00148
O22 0.00044 0.00001 0.00303
O23 -0.00053 0.00115 0.00189
O24 0.00219 -0.00150 -0.00107
Na1 -0.00305 0.00357 0.00041
Na2 -0.00057 0.00072 -0.00093
Na3 -0.00014 0.00024 -0.00145
P1 -0.01040 0.06157 0.13183
V1 -0.00134 -0.00188 -0.00365
V2 0.00046 -0.00164 -0.00326
As1 0.00250 0.00103 -0.00325
Nb1 0.00265 0.00184 -0.00302
Nb2 -0.00154 -0.00026 0.00790
Cs1 -0.00195 0.00112 0.00812
Cs2 -0.00043 -0.00012 -0.00237
Cs3 -0.00187 -0.00206 0.00038
Cs4 0.00037 0.00050 0.00130
Cs5 0.00057 -0.00032 -0.00237
Cs6 0.00041 0.00026 0.00253
Cs7 -0.00072 0.00049 -0.00165
Cs8 -0.00104 0.00045 -0.00443
Cs9 -0.00056 0.00102 0.00010
Cs10 0.00230 0.00151 0.00091
Cs11 -0.00287 -0.00088 -0.00055
Cs12 0.00145 -0.00130 0.00125
Cs13 0.00127 -0.00135 0.00220
Cs14 -0.00018 -0.00033 -0.00107
Cs15 0.00095 -0.00052 -0.00196

O9 moved by -0.00408 -0.00006 -0.01444
O1 -0.01489 0.00918 0.02143
O2 -0.00055 0.00167 -0.00208
O3 -0.00223 -0.00117 -0.00343
O4 0.00522 0.00879 0.02054
O5 0.00055 0.00072 -0.00195
O6 -0.00035 -0.00042 -0.00173
O7 0.00040 -0.00248 -0.00347
O8 -0.00021 -0.00100 -0.00112
O9 -0.03760 0.09355 0.13881
O10 0.00059 0.00242 0.00119
O11 -0.00007 0.00043 -0.00097
O12 0.03051 -0.04660 -0.04246
O13 0.00064 -0.00287 0.00302
O14 0.00036 -0.00123 0.00191
O15 -0.00025 0.00022 -0.00184
O16 0.00064 0.00003 0.00208
O17 0.00089 -0.00164 -0.00156
O18 0.00131 0.00428 -0.00277
O19 -0.00044 -0.00140 -0.00247
O20 -0.00108 -0.00181 -0.00161
O21 -0.00007 -0.00302 0.00213
O22 -0.00156 -0.00164 -0.00223
O23 -0.00072 -0.00006 -0.00131
O24 -0.00500 0.00668 0.00567
Na1 0.00311 -0.00445 -0.00103
Na2 -0.00004 0.00035 0.00212
Na3 0.00038 0.00039 0.00128
P1 0.01363 -0.06243 -0.12814
V1 0.00040 0.00281 0.00161
V2 -0.00142 -0.00116 0.00348
As1 0.00287 0.00176 0.00407
Nb1 -0.00079 -0.00130 0.00338
Nb2 0.00099 -0.00030 -0.00736
Cs1 0.00405 -0.00057 -0.00722
Cs2 -0.00088 0.00019 0.00086
Cs3 0.00203 0.00338 -0.00025
Cs4 -0.00086 -0.00114 0.00052
Cs5 0.00022 -0.00034 0.00204
Cs6 0.00085 -0.00003 -0.00404
Cs7 -0.00005 -0.00018 0.00157
Cs8 -0.00061 0.00021 0.00375
Cs9 0.00088 -0.00107 -0.00112
Cs10 -0.00306 -0.00148 0.00003
Cs11 0.00248 0.00227 0.00071
Cs12 -0.00151 0.00184 -0.00022
Cs13 0.00030 -0.00131 -0.00285
Cs14 -0.00064 0.00096 0.00102
Cs15 0.00162 -0.00109 0.00004

O10 moved by 0.01500 0.00001 0.00000
O1 -0.00014 -0.00172 0.00130
O2 -0.00006 0.00184 0.02236
O3 -0.00022 -0.00042 -0.00131
O4 0.00433 0.00264 -0.00100
O5 -0.01191 -0.01260 -0.00353
O6 -0.00024 -0.00039 0.00049
O7 -0.00969 0.00815 -0.00577
O8 -0.00038 -0.00013 0.00037
O9 0.00196 -0.00184 -0.00310
O10 -0.06234 -0.00588 -0.06789
O11 0.00090 0.00115 0.00229
O12 0.00102 -0.00011 0.00306
O13 -0.00382 0.00104 -0.00414
O14 0.00444 0.00045 -0.00100
O15 -0.00139 0.00032 -0.00031
O16 -0.00154 0.00130 0.00213
O17 0.00380 -0.00119 0.00073
O18 -0.00010 0.00126 0.00026
O19 0.00182 -0.00017 -0.00057
O20 -0.00095 -0.00251 0.00038
O21 -0.00178 -0.00293 0.00032
O22 -0.00089 -0.00090 -0.00013
O23 -0.00057 0.00052 0.00027
O24 -0.00174 0.00324 0.00282
Na1 -0.00002 -0.00059 -0.00012
Na2 0.00022 0.00045 0.00063
Na3 0.00050 0.00044 -0.00038
P1 -0.00317 0.00040 -0.00031
V1 -0.00352 0.00024 0.00114
V2 -0.00040 -0.00137 -0.00078
As1 0.00242 0.00152 0.00030
Nb1 0.06870 0.00436 0.04906
Nb2 0.00414 -0.00088 0.00040
Cs1 0.00012 -0.00231 0.00093
Cs2 -0.00104 0.00050 -0.00158
Cs3 -0.00005 0.00072 -0.00014
Cs4 0.00215 -0.00024 0.00146
Cs5 -0.00011 -0.00091 -0.00101
Cs6 0.00306 0.00051 -0.00167
Cs7 -0.00368 0.00047 0.00208
Cs8 -0.00071 0.00033 -0.00107
Cs9 0.00759 0.00688 0.00403
Cs10 -0.00024 0.00001 -0.00022
Cs11 0.00205 0.00032 0.00069
Cs12 0.00003 0.00029 -0.00044
Cs13 -0.00066 -0.00146 -0.00057
Cs14 0.00084 -0.00008 0.00081
Cs15 0.00128 -0.00083 -0.00126

O10 moved by -0.01500 -0.00001 0.00000
O1 -0.00479 -0.00040 -0.00448
O2 -0.00308 -0.00113 -0.02209
O3 -0.00042 -0.00044 -0.00102
O4 -0.00180 0.00322 -0.00111
O5 0.01239 0.01281 0.00337
O6 -0.00057 -0.00035 -0.00079
O7 0.01010 -0.01361 0.00299
O8 -0.00036 -0.00011 -0.00046
O9 -0.00240 -0.00050 -0.00161
O10 0.06422 0.00824 0.07326
O11 0.00072 0.00060 0.00104
O12 -0.00086 0.00018 0.00072
O13 0.00188 -0.00017 -0.00071
O14 -0.00374 -0.00118 0.00599
O15 -0.00124 0.00037 -0.00153
O16 0.00428 -0.00049 -0.00220
O17 -0.00164 0.00018 -0.00089
O18 0.00027 0.00166 -0.00114
O19 -0.00167 0.00091 0.00024
O20 -0.00095 -0.00205 0.00075
O21 0.00221 -0.00140 0.00031
O22 -0.00021 -0.00072 0.00096
O23 -0.00067 0.00057 0.00029
O24 -0.00106 0.00193 0.00176
Na1 0.00034 -0.00044 0.00020
Na2 -0.00087 0.00064 0.00058
Na3 -0.00029 0.00018 0.00024
P1 0.00591 -0.00113 0.00269
V1 0.00261 0.00075 -0.00327
V2 -0.00054 -0.00143 0.00106
As1 0.00294 0.00127 0.00057
Nb1 -0.06794 -0.00393 -0.05017
Nb2 -0.00475 0.00039 0.00010
Cs1 0.00231 0.00282 -0.00045
Cs2 -0.00025 -0.00044 0.00009
Cs3 0.00021 0.00059 0.00033
Cs4 -0.00242 -0.00060 0.00024
Cs5 0.00092 0.00027 0.00071
Cs6 -0.00182 -0.00030 0.00012
Cs7 0.00293 -0.00017 -0.00219
Cs8 -0.00095 0.00033 0.00044
Cs9 -0.00755 -0.00725 -0.00535
Cs10 -0.00052 0.00000 0.00121
Cs11 -0.00261 0.00119 -0.00070
Cs12 -0.00010 0.00026 0.00153
Cs13 0.00225 -0.00110 -0.00007
Cs14 -0.00166 0.00070 -0.00089
Cs15 0.00129 -0.00077 -0.00065

O10 moved by 0.00045 0.01499 -0.00001
O1 -0.00302 -0.00398 -0.00154
O2 0.00250 -0.00346 -0.00045
O3 -0.00031 -0.00050 -0.00145
O4 0.00173 -0.00044 0.00159
O5 -0.00962 -0.01470 -0.00934
O6 -0.00045 -0.00055 0.00005
O7 0.00510 -0.01007 0.01643
O8 -0.00038 0.00003 0.00009
O9 0.00036 -0.00303 -0.00406
O10 -0.00798 -0.05169 -0.02916
O11 0.00090 0.00131 0.00194
O12 0.00008 -0.00091 0.00240
O13 -0.00085 0.00511 -0.00418
O14 0.00067 0.00423 -0.00033
O15 -0.00138 0.00047 -0.00072
O16 0.00106 0.00272 0.00016
O17 0.00037 0.00114 -0.00065
O18 -0.00001 0.00145 -0.00008
O19 -0.00025 0.00360 0.00146
O20 -0.00104 -0.00246 0.00066
O21 0.00011 -0.00003 0.00253
O22 -0.00069 -0.00081 0.00004
O23 -0.00058 0.00033 0.00036
O24 -0.00158 0.00328 0.00264
Na1 0.00006 -0.00070 0.00011
Na2 0.00003 0.00001 0.00034
Na3 0.00007 0.00031 -0.00013
P1 0.00171 0.00467 0.00049
V1 -0.00032 -0.00326 0.00080
V2 -0.00043 -0.00161 -0.00032
As1 0.00278 0.00179 0.00035
Nb1 0.00678 0.06350 0.01671
Nb2 0.00016 -0.00498 0.00067
Cs1 -0.00006 -0.00052 0.00005
Cs2 -0.00053 0.00009 -0.00046
Cs3 -0.00001 0.00083 -0.00037
Cs4 -0.00154 0.00114 0.00172
Cs5 0.00005 -0.00076 -0.00077
Cs6 0.00091 0.00276 -0.00109
Cs7 -0.00082 0.00139 0.00043
Cs8 -0.00084 0.00052 -0.00074
Cs9 0.00747 0.00845 0.00364
Cs10 -0.00032 -0.00010 0.00058
Cs11 -0.00132 0.00316 0.00027
Cs12 0.00001 0.00042 -0.00012
Cs13 0.00072 -0.00289 -0.00044
Cs14 -0.00053 -0.00446 0.00103
Cs15 0.00127 -0.00092 -0.00112

O10 moved by -0.00045 -0.01499 0.00001
O1 -0.00190 0.00186 -0.00163
O2 -0.00584 0.00419 0.00027
O3 -0.00034 -0.00035 -0.00089
O4 0.00079 0.00632 -0.00370
O5 0.00998 0.01501 0.00932
O6 -0.00035 -0.00019 -0.00036
O7 -0.00481 0.00456 -0.01890
O8 -0.00036 -0.00028 -0.00017
O9 -0.00080 0.00067 -0.00065
O10 0.00980 0.05407 0.03537
O11 0.00072 0.00044 0.00140
O12 0.00008 0.00097 0.00138
O13 -0.00109 -0.00423 -0.00070
O14 0.00003 -0.00495 0.00532
O15 -0.00124 0.00021 -0.00112
O16 0.00165 -0.00190 -0.00022
O17 0.00181 -0.00215 0.00049
O18 0.00019 0.00147 -0.00080
O19 0.00039 -0.00288 -0.00179
O20 -0.00086 -0.00211 0.00045
O21 0.00033 -0.00431 -0.00191
O22 -0.00042 -0.00080 0.00079
O23 -0.00066 0.00076 0.00019
O24 -0.00122 0.00188 0.00192
Na1 0.00026 -0.00033 -0.00003
Na2 -0.00066 0.00108 0.00088
Na3 0.00015 0.00030 0.00000
P1 0.00101 -0.00541 0.00189
V1 -0.00059 0.00426 -0.00292
V2 -0.00052 -0.00119 0.00059
As1 0.00259 0.00100 0.00053
Nb1 -0.00521 -0.06348 -0.01866
Nb2 -0.00074 0.00449 -0.00013
Cs1 0.00244 0.00103 0.00042
Cs2 -0.00077 -0.00005 -0.00101
Cs3 0.00017 0.00049 0.00056
Cs4 0.00120 -0.00190 -0.00002
Cs5 0.00075 0.00013 0.00048
Cs6 0.00034 -0.00256 -0.00043
Cs7 0.00005 -0.00110 -0.00051
Cs8 -0.00082 0.00014 0.00010
Cs9 -0.00752 -0.00871 -0.00496
Cs10 -0.00045 0.00011 0.00041
Cs11 0.00067 -0.00157 -0.00031
Cs12 -0.00008 0.00013 0.00122
Cs13 0.00087 0.00033 -0.00020
Cs14 -0.00029 0.00512 -0.00114
Cs15 0.00130 -0.00069 -0.00077

O10 moved by 0.00408 0.00006 0.01444
O1 0.00222 -0.00202 0.00314
O2 0.05294 -0.00282 0.00149
O3 0.00045 0.00038 0.00656
O4 0.00304 0.00242 0.00162
O5 -0.02661 -0.04174 0.01979
O6 0.00058 -0.00013 0.00399
O7 -0.02023 0.04802 0.00759
O8 -0.00050 -0.00110 0.00366
O9 -0.00005 -0.00232 -0.00175
O10 -0.08685 -0.03146 -0.42755
O11 0.00190 0.00321 0.00690
O12 0.00125 -0.00029 0.00844
O13 -0.00303 0.00015 -0.00655
O14 0.00453 0.00357 -0.00962
O15 -0.00087 -0.00009 0.00223
O16 0.00074 0.00141 0.00311
O17 0.00393 -0.00096 -0.00334
O18 -0.00176 -0.00016 0.00525
O19 -0.00091 0.00287 -0.00445
O20 -0.00183 -0.00289 0.00481
O21 -0.00096 0.00289 0.00336
O22 -0.00386 -0.00388 -0.00333
O23 -0.00089 0.00124 0.00409
O24 -0.00267 0.00194 0.00615
Na1 0.00123 0.00025 -0.00315
Na2 0.00335 -0.00208 -0.00143
Na3 0.00270 0.00291 -0.00370
P1 -0.00309 0.00053 -0.00610
V1 -0.00217 -0.00121 0.00994
V2 -0.00079 -0.00051 -0.00705
As1 0.00135 0.00044 -0.00801
Nb1 0.07136 0.02137 0.38083
Nb2 0.00188 -0.00361 -0.00119
Cs1 0.00245 -0.00072 0.00823
Cs2 -0.00282 0.00283 -0.00425
Cs3 0.00098 0.00007 -0.00387
Cs4 0.00180 -0.00104 0.00851
Cs5 -0.00246 -0.00332 -0.00292
Cs6 0.00214 0.00042 -0.00294
Cs7 -0.00036 -0.00005 0.00213
Cs8 -0.00073 0.00015 -0.00639
Cs9 0.00408 0.00326 0.00603
Cs10 -0.00104 0.00073 -0.00340
Cs11 -0.00031 0.00283 0.00692
Cs12 -0.00066 -0.00014 -0.00362
Cs13 -0.00016 -0.00167 -0.00179
Cs14 -0.00056 0.00108 0.00529
Cs15 0.00130 -0.00083 -0.00361

O10 moved by -0.00408 -0.00006 -0.01444
O1 -0.00717 -0.00012 -0.00626
O2 -0.05460 0.00339 -0.00186
O3 -0.00109 -0.00123 -0.00884
O4 -0.00051 0.00340 -0.00364
O5 0.02616 0.04071 -0.01962
O6 -0.00137 -0.00060 -0.00426
O7 0.01988 -0.05198 -0.01040
O8 -0.00023 0.00084 -0.00369
O9 -0.00039 -0.00001 -0.00290
O10 0.08356 0.03138 0.40259
O11 -0.00027 -0.00142 -0.00351
O12 -0.00109 0.00034 -0.00455
O13 0.00110 0.00071 0.00173
O14 -0.00380 -0.00424 0.01444
O15 -0.00175 0.00078 -0.00404
O16 0.00196 -0.00058 -0.00311
O17 -0.00175 -0.00004 0.00309
O18 0.00191 0.00307 -0.00604
O19 0.00102 -0.00213 0.00402
O20 -0.00009 -0.00167 -0.00367
O21 0.00139 -0.00724 -0.00267
O22 0.00268 0.00221 0.00407
O23 -0.00036 -0.00015 -0.00350
O24 -0.00015 0.00328 -0.00151
Na1 -0.00092 -0.00129 0.00320
Na2 -0.00392 0.00313 0.00262
Na3 -0.00244 -0.00225 0.00353
P1 0.00583 -0.00123 0.00835
V1 0.00127 0.00219 -0.01186
V2 -0.00016 -0.00227 0.00724
As1 0.00400 0.00234 0.00882
Nb1 -0.06496 -0.01880 -0.35118
Nb2 -0.00244 0.00308 0.00159
Cs1 -0.00004 0.00123 -0.00767
Cs2 0.00148 -0.00273 0.00273
Cs3 -0.00082 0.00125 0.00401
Cs4 -0.00221 0.00033 -0.00671
Cs5 0.00320 0.00262 0.00260
Cs6 -0.00079 -0.00013 0.00101
Cs7 -0.00046 0.00034 -0.00214
Cs8 -0.00092 0.00050 0.00565
Cs9 -0.00410 -0.00360 -0.00727
Cs10 0.00028 -0.00072 0.00435
Cs11 -0.00024 -0.00132 -0.00690
Cs12 0.00059 0.00069 0.00467
Cs13 0.00175 -0.00090 0.00110
Cs14 -0.00028 -0.00047 -0.00527
Cs15 0.00127 -0.00078 0.00168

O11 moved by 0.01500 0.00001 0.00000
O1 -0.00237 -0.00116 -0.00042
O2 -0.00260 0.00014 -0.00109
O3 -0.00009 0.00031 -0.00315
O4 0.00114 0.00267 -0.00011
O5 -0.00092 -0.00060 -0.00063
O6 0.00216 -0.00020 -0.00097
O7 -0.00288 0.00005 0.00024
O8 -0.01310 0.02338 -0.00593
O9 -0.00044 -0.00115 -0.00136
O10 0.00056 0.00104 0.00298
O11 -0.13776 -0.07119 -0.15252
O12 -0.00007 -0.00024 0.00295
O13 -0.00084 0.00013 -0.00060
O14 -0.00043 -0.00137 0.00562
O15 0.02327 0.00538 0.01710
O16 0.00240 0.00055 0.00116
O17 0.00499 -0.00080 -0.00106
O18 -0.02377 -0.01665 0.00960
O19 0.00124 0.00246 0.00062
O20 0.00319 0.00201 -0.00148
O21 0.00003 -0.00252 0.00115
O22 0.00934 -0.00242 0.01078
O23 -0.00007 0.00040 -0.00120
O24 -0.00218 0.00283 0.00148
Na1 0.00170 0.00038 0.00015
Na2 0.00835 0.00403 0.00481
Na3 0.00399 0.00608 0.00061
P1 0.00141 -0.00018 -0.00060
V1 -0.00590 -0.00229 -0.00800
V2 0.13449 0.05122 0.11843
As1 -0.00076 -0.00103 0.00451
Nb1 0.00278 -0.00113 -0.00034
Nb2 -0.00117 0.00026 -0.00124
Cs1 0.00096 0.00005 -0.00037
Cs2 -0.00340 -0.00175 0.00163
Cs3 0.00157 0.00022 -0.00022
Cs4 -0.00033 -0.00008 0.00008
Cs5 -0.00146 0.00274 0.00371
Cs6 0.00060 0.00006 -0.00129
Cs7 -0.00111 0.00011 -0.00022
Cs8 0.00142 -0.00205 0.00158
Cs9 0.00013 0.00026 -0.00146
Cs10 -0.00188 0.00145 -0.00092
Cs11 -0.00012 0.00045 -0.00111
Cs12 -0.00137 -0.00089 -0.00082
Cs13 0.00075 -0.00151 -0.00219
Cs14 0.00203 0.00069 -0.00219
Cs15 -0.00343 -0.00029 0.00231

O11 moved by -0.01500 -0.00001 0.00000
O1 -0.00257 -0.00097 -0.00273
O2 -0.00028 0.00053 0.00091
O3 -0.00055 -0.00118 0.00086
O4 0.00141 0.00318 -0.00198
O5 0.00116 0.00056 0.00060
O6 -0.00298 -0.00054 0.00068
O7 0.00308 -0.00516 -0.00291
O8 0.01228 -0.02373 0.00566
O9 0.00001 -0.00120 -0.00334
O10 0.00038 0.00087 0.00077
O11 0.13957 0.07147 0.15191
O12 0.00024 0.00030 0.00087
O13 -0.00112 0.00075 -0.00427
O14 0.00117 0.00068 -0.00075
O15 -0.02577 -0.00443 -0.01831
O16 0.00030 0.00028 -0.00119
O17 -0.00286 -0.00020 0.00087
O18 0.02382 0.01936 -0.01059
O19 -0.00111 -0.00174 -0.00100
O20 -0.00513 -0.00663 0.00262
O21 0.00040 -0.00182 -0.00051
O22 -0.01056 0.00082 -0.01012
O23 -0.00117 0.00068 0.00178
O24 -0.00062 0.00236 0.00316
Na1 -0.00141 -0.00141 -0.00009
Na2 -0.00952 -0.00350 -0.00419
Na3 -0.00389 -0.00530 -0.00082
P1 0.00131 -0.00054 0.00294
V1 0.00501 0.00329 0.00602
V2 -0.13477 -0.05207 -0.11383
As1 0.00616 0.00385 -0.00370
Nb1 -0.00093 0.00162 0.00068
Nb2 0.00061 -0.00078 0.00171
Cs1 0.00138 0.00040 0.00088
Cs2 0.00212 0.00181 -0.00313
Cs3 -0.00144 0.00110 0.00040
Cs4 -0.00015 -0.00057 0.00170
Cs5 0.00241 -0.00345 -0.00404
Cs6 0.00066 0.00015 -0.00025
Cs7 0.00034 0.00019 0.00015
Cs8 -0.00309 0.00270 -0.00225
Cs9 0.00017 -0.00029 0.00038
Cs10 0.00113 -0.00144 0.00189
Cs11 -0.00033 0.00092 0.00117
Cs12 0.00131 0.00143 0.00190
Cs13 0.00084 -0.00106 0.00154
Cs14 -0.00287 -0.00006 0.00211
Cs15 0.00588 -0.00131 -0.00418

O11 moved by 0.00045 0.01499 -0.00001
O1 -0.00255 -0.00102 -0.00098
O2 -0.00303 0.00116 -0.00008
O3 -0.00002 0.00019 -0.00315
O4 0.00131 0.00310 -0.00056
O5 0.00142 0.00384 -0.00272
O6 -0.00030 0.00122 -0.00168
O7 -0.00208 0.00534 0.00682
O8 0.01109 0.02281 0.02505
O9 -0.00034 -0.00128 -0.00181
O10 0.00074 0.00138 0.00421
O11 -0.07488 -0.12036 -0.13160
O12 -0.00007 0.00031 0.00131
O13 -0.00073 -0.00002 -0.00122
O14 0.00019 -0.00061 0.00331
O15 0.01782 -0.01162 -0.00828
O16 0.00172 0.00033 0.00075
O17 0.00115 -0.00127 0.00002
O18 -0.01691 -0.01901 0.00537
O19 0.00075 -0.00152 0.00129
O20 0.00240 0.00134 -0.00216
O21 0.00013 -0.00226 0.00115
O22 -0.00199 -0.00255 -0.00143
O23 -0.00121 0.00354 -0.00013
O24 -0.00214 0.00265 0.00291
Na1 0.00063 0.00074 0.00060
Na2 0.00361 0.00789 0.00386
Na3 0.00323 0.00193 0.00310
P1 0.00146 -0.00046 0.00082
V1 -0.00046 0.00297 -0.00116
V2 0.05404 0.11598 0.09910
As1 0.00147 -0.00310 0.00443
Nb1 0.00242 -0.00675 -0.00201
Nb2 -0.00038 -0.00013 -0.00136
Cs1 0.00123 0.00043 -0.00064
Cs2 -0.00270 -0.00169 0.00110
Cs3 0.00122 -0.00077 -0.00108
Cs4 -0.00016 -0.00050 0.00028
Cs5 0.00341 0.00088 -0.00050
Cs6 0.00063 0.00002 -0.00125
Cs7 -0.00060 -0.00094 -0.00026
Cs8 0.00006 -0.00638 0.00276
Cs9 0.00001 -0.00011 -0.00118
Cs10 -0.00052 0.00123 0.00062
Cs11 -0.00035 0.00087 -0.00092
Cs12 -0.00083 -0.00102 -0.00044
Cs13 0.00072 -0.00134 -0.00168
Cs14 -0.00021 0.00275 -0.00150
Cs15 -0.00037 0.00170 0.00090

O11 moved by -0.00045 -0.01499 0.00001
O1 -0.00237 -0.00111 -0.00217
O2 0.00019 -0.00049 -0.00010
O3 -0.00063 -0.00104 0.00088
O4 0.00123 0.00275 -0.00152
O5 -0.00120 -0.00388 0.00267
O6 -0.00050 -0.00197 0.00140
O7 0.00229 -0.01053 -0.00962
O8 -0.01151 -0.02285 -0.02442
O9 -0.00009 -0.00107 -0.00288
O10 0.00020 0.00052 -0.00050
O11 0.07575 0.12234 0.13269
O12 0.00024 -0.00025 0.00255
O13 -0.00122 0.00090 -0.00367
O14 0.00053 -0.00009 0.00159
O15 -0.02063 0.01235 0.00635
O16 0.00099 0.00050 -0.00078
O17 0.00103 0.00027 -0.00021
O18 0.01697 0.02195 -0.00640
O19 -0.00062 0.00228 -0.00167
O20 -0.00436 -0.00592 0.00331
O21 0.00030 -0.00210 -0.00051
O22 0.00087 0.00090 0.00224
O23 -0.00004 -0.00248 0.00071
O24 -0.00066 0.00254 0.00168
Na1 -0.00033 -0.00179 -0.00054
Na2 -0.00461 -0.00702 -0.00299
Na3 -0.00323 -0.00072 -0.00335
P1 0.00126 -0.00026 0.00149
V1 -0.00047 -0.00201 -0.00088
V2 -0.05363 -0.11948 -0.09645
As1 0.00391 0.00591 -0.00364
Nb1 -0.00061 0.00728 0.00241
Nb2 -0.00018 -0.00037 0.00187
Cs1 0.00111 0.00002 0.00116
Cs2 0.00138 0.00179 -0.00261
Cs3 -0.00106 0.00211 0.00125
Cs4 -0.00032 -0.00015 0.00150
Cs5 -0.00260 -0.00161 0.00016
Cs6 0.00063 0.00019 -0.00029
Cs7 -0.00017 0.00124 0.00019
Cs8 -0.00172 0.00700 -0.00345
Cs9 0.00029 0.00008 0.00010
Cs10 -0.00025 -0.00125 0.00035
Cs11 -0.00009 0.00049 0.00099
Cs12 0.00076 0.00159 0.00151
Cs13 0.00087 -0.00122 0.00104
Cs14 -0.00061 -0.00213 0.00142
Cs15 0.00293 -0.00333 -0.00283

O11 moved by 0.00408 0.00006 0.01444
O1 -0.00187 -0.00135 0.00179
O2 -0.00540 0.00079 -0.00129
O3 -0.00080 -0.00052 -0.00454
O4 0.00116 0.00228 0.00200
O5 -0.00024 -0.00297 -0.00255
O6 0.00131 0.00033 -0.00353
O7 -0.00331 0.00969 0.00554
O8 -0.01136 0.04865 -0.01333
O9 -0.00076 -0.00104 0.00072
O10 0.00110 0.00123 0.00723
O11 -0.18972 -0.14762 -0.36929
O12 0.00012 -0.00042 0.00525
O13 -0.00091 -0.00045 0.00654
O14 -0.00001 -0.00218 0.00814
O15 0.04824 -0.01078 -0.00997
O16 0.00359 0.00077 0.00324
O17 0.00195 -0.00128 -0.00026
O18 -0.01500 -0.01134 0.04009
O19 0.00153 0.00278 0.00145
O20 0.00175 0.00155 -0.00536
O21 -0.00033 -0.00272 0.00308
O22 0.01202 -0.00320 0.00809
O23 -0.00109 0.00145 -0.00324
O24 -0.00413 0.00394 0.00579
Na1 0.00276 0.00249 -0.00183
Na2 0.00349 0.00260 0.00855
Na3 0.00085 0.00806 0.00883
P1 0.00108 0.00000 -0.00423
V1 -0.00488 -0.00173 -0.00912
V2 0.15153 0.11154 0.32459
As1 0.00061 -0.00146 0.00769
Nb1 0.00554 -0.00510 -0.00371
Nb2 -0.00114 -0.00004 -0.00829
Cs1 0.00134 -0.00012 -0.00241
Cs2 -0.00117 0.00006 0.00566
Cs3 0.00306 -0.00191 -0.00258
Cs4 0.00017 0.00023 -0.00195
Cs5 0.00316 0.00006 0.00619
Cs6 0.00074 0.00014 -0.00295
Cs7 -0.00127 -0.00003 0.00053
Cs8 0.00062 -0.00366 0.00531
Cs9 -0.00037 0.00073 -0.00354
Cs10 -0.00278 0.00353 -0.00247
Cs11 -0.00058 0.00005 -0.00345
Cs12 -0.00240 -0.00236 -0.00228
Cs13 0.00053 -0.00176 -0.00520
Cs14 0.00231 0.00105 -0.00429
Cs15 -0.00098 -0.00002 0.00536

O11 moved by -0.00408 -0.00006 -0.01444
O1 -0.00306 -0.00078 -0.00493
O2 0.00254 -0.00010 0.00113
O3 0.00017 -0.00031 0.00219
O4 0.00138 0.00358 -0.00408
O5 0.00046 0.00295 0.00253
O6 -0.00210 -0.00105 0.00321
O7 0.00350 -0.01484 -0.00820
O8 0.01012 -0.04797 0.01255
O9 0.00033 -0.00132 -0.00541
O10 -0.00015 0.00069 -0.00346
O11 0.17937 0.13840 0.35174
O12 0.00005 0.00048 -0.00145
O13 -0.00104 0.00131 -0.01142
O14 0.00072 0.00147 -0.00320
O15 -0.04984 0.01109 0.00770
O16 -0.00085 0.00006 -0.00326
O17 0.00023 0.00026 0.00009
O18 0.01475 0.01389 -0.04004
O19 -0.00140 -0.00205 -0.00179
O20 -0.00360 -0.00603 0.00646
O21 0.00075 -0.00162 -0.00242
O22 -0.01317 0.00159 -0.00723
O23 -0.00016 -0.00036 0.00379
O24 0.00130 0.00125 -0.00121
Na1 -0.00242 -0.00348 0.00192
Na2 -0.00503 -0.00227 -0.00805
Na3 -0.00072 -0.00715 -0.00908
P1 0.00164 -0.00071 0.00657
V1 0.00396 0.00272 0.00701
V2 -0.13955 -0.10299 -0.30221
As1 0.00472 0.00420 -0.00676
Nb1 -0.00370 0.00555 0.00402
Nb2 0.00056 -0.00047 0.00877
Cs1 0.00099 0.00058 0.00290
Cs2 -0.00012 0.00003 -0.00715
Cs3 -0.00286 0.00321 0.00275
Cs4 -0.00066 -0.00088 0.00372
Cs5 -0.00228 -0.00076 -0.00653
Cs6 0.00051 0.00007 0.00141
Cs7 0.00050 0.00031 -0.00062
Cs8 -0.00225 0.00416 -0.00593
Cs9 0.00067 -0.00076 0.00245
Cs10 0.00199 -0.00348 0.00344
Cs11 0.00014 0.00132 0.00350
Cs12 0.00230 0.00287 0.00334
Cs13 0.00106 -0.00081 0.00449
Cs14 -0.00312 -0.00035 0.00396
Cs15 0.00339 -0.00157 -0.00720

O12 moved by 0.01500 0.00001 0.00000
O1 0.02065 0.00078 0.05595
O2 -0.00109 0.00044 -0.00018
O3 0.00651 -0.00063 0.00326
O4 -0.01562 0.01192 -0.01719
O5 0.00001 -0.00006 0.00040
O6 0.00304 -0.00019 -0.00092
O7 0.00016 -0.00251 -0.00095
O8 -0.00221 0.00056 0.00024
O9 -0.01534 -0.01322 -0.02936
O10 0.00141 0.00092 0.00280
O11 0.00066 0.00073 0.00175
O12 -0.11921 0.00559 -0.05572
O13 -0.00021 0.00036 -0.00236
O14 -0.00053 -0.00057 0.00300
O15 -0.00396 0.00117 -0.00270
O16 0.00308 0.00111 0.00165
O17 0.00086 -0.00053 -0.00021
O18 -0.00256 0.00061 0.00129
O19 -0.00029 0.00034 0.00005
O20 -0.00042 -0.00247 0.00177
O21 0.00260 -0.00174 -0.00034
O22 -0.00044 -0.00067 0.00076
O23 0.00065 0.00058 0.00173
O24 0.00176 0.00167 0.00129
Na1 0.00936 -0.00677 -0.00033
Na2 -0.00026 0.00068 0.00032
Na3 0.00023 0.00014 -0.00048
P1 0.10337 -0.00291 0.03958
V1 -0.00019 0.00050 -0.00156
V2 0.00298 -0.00175 -0.00079
As1 -0.00180 0.00076 -0.00383
Nb1 0.00053 0.00017 -0.00079
Nb2 -0.00433 -0.00033 0.00044
Cs1 0.00093 0.00043 0.00103
Cs2 -0.00073 0.00000 -0.00045
Cs3 0.00526 0.00467 0.00011
Cs4 -0.00066 -0.00057 0.00151
Cs5 0.00035 -0.00023 0.00005
Cs6 -0.00585 0.00000 0.00108
Cs7 -0.00033 0.00011 -0.00030
Cs8 0.00116 0.00023 -0.00052
Cs9 0.00056 0.00194 -0.00208
Cs10 0.00428 0.00092 0.00215
Cs11 0.00018 -0.00045 -0.00143
Cs12 0.00360 -0.00034 0.00178
Cs13 0.00241 -0.00104 -0.00015
Cs14 -0.00058 0.00032 -0.00023
Cs15 0.00004 -0.00075 -0.00109

O12 moved by -0.01500 -0.00001 0.00000
O1 -0.02512 -0.00284 -0.05797
O2 -0.00176 0.00024 -0.00002
O3 -0.00721 -0.00022 -0.00563
O4 0.01833 -0.00593 0.01474
O5 0.00022 0.00003 -0.00046
O6 -0.00386 -0.00055 0.00061
O7 0.00004 -0.00262 -0.00177
O8 0.00148 -0.00083 -0.00031
O9 0.01518 0.01083 0.02436
O10 -0.00047 0.00098 0.00090
O11 0.00097 0.00103 0.00159
O12 0.11977 -0.00620 0.06165
O13 -0.00172 0.00050 -0.00248
O14 0.00125 -0.00012 0.00188
O15 0.00131 -0.00048 0.00086
O16 -0.00040 -0.00028 -0.00165
O17 0.00132 -0.00048 0.00000
O18 0.00273 0.00229 -0.00210
O19 0.00042 0.00041 -0.00043
O20 -0.00149 -0.00209 -0.00067
O21 -0.00217 -0.00260 0.00103
O22 -0.00070 -0.00097 0.00000
O23 -0.00190 0.00050 -0.00118
O24 -0.00456 0.00353 0.00336
Na1 -0.00957 0.00650 0.00028
Na2 -0.00035 0.00039 0.00090
Na3 0.00000 0.00050 0.00034
P1 -0.10164 0.00216 -0.03946
V1 -0.00073 0.00048 -0.00045
V2 -0.00391 -0.00103 0.00103
As1 0.00717 0.00203 0.00473
Nb1 0.00129 0.00032 0.00119
Nb2 0.00376 -0.00018 -0.00002
Cs1 0.00139 0.00004 -0.00049
Cs2 -0.00058 0.00008 -0.00103
Cs3 -0.00532 -0.00365 -0.00004
Cs4 0.00016 -0.00009 0.00029
Cs5 0.00044 -0.00042 -0.00033
Cs6 0.00712 0.00021 -0.00268
Cs7 -0.00044 0.00019 0.00025
Cs8 -0.00281 0.00043 -0.00017
Cs9 -0.00023 -0.00199 0.00102
Cs10 -0.00475 -0.00066 -0.00124
Cs11 -0.00060 0.00183 0.00151
Cs12 -0.00347 0.00068 -0.00077
Cs13 -0.00083 -0.00151 -0.00054
Cs14 -0.00025 0.00031 0.00019
Cs15 0.00253 -0.00086 -0.00081

O12 moved by 0.00045 0.01499 -0.00001
O1 0.00041 -0.02005 0.00241
O2 -0.00139 -0.00030 -0.00011
O3 -0.00093 -0.00347 -0.00232
O4 0.00712 0.00928 -0.05129
O5 0.00008 -0.00018 -0.00021
O6 -0.00027 -0.00197 -0.00048
O7 0.00006 -0.00284 -0.00144
O8 -0.00102 0.00420 0.00200
O9 -0.01056 0.00069 0.04767
O10 0.00035 0.00002 0.00158
O11 0.00054 0.00116 0.00127
O12 0.00338 -0.11738 0.00820
O13 -0.00122 0.00150 -0.00278
O14 0.00039 0.00045 0.00196
O15 -0.00099 0.00188 -0.00129
O16 0.00184 0.00251 0.00027
O17 0.00103 0.00012 -0.00024
O18 0.00083 0.00817 -0.00458
O19 0.00020 0.00103 0.00012
O20 -0.00118 -0.00261 0.00045
O21 0.00163 0.00067 -0.00178
O22 -0.00059 -0.00070 0.00042
O23 -0.00006 -0.00113 0.00134
O24 -0.00265 0.00601 0.00373
Na1 -0.00639 0.01140 0.00090
Na2 -0.00021 0.00048 0.00068
Na3 0.00025 0.00024 -0.00038
P1 0.00149 0.09918 -0.00838
V1 -0.00052 -0.00036 -0.00075
V2 -0.00137 -0.00687 0.00316
As1 0.00219 0.00401 0.00163
Nb1 0.00093 0.00097 0.00063
Nb2 -0.00034 -0.00526 -0.00011
Cs1 0.00136 0.00021 -0.00072
Cs2 -0.00077 -0.00003 -0.00107
Cs3 0.00559 0.00888 -0.00066
Cs4 -0.00075 -0.00074 0.00216
Cs5 0.00028 -0.00037 0.00000
Cs6 0.00091 0.00251 -0.00087
Cs7 -0.00037 0.00039 0.00004
Cs8 -0.00077 0.00234 -0.00005
Cs9 0.00154 -0.00022 0.00053
Cs10 0.00113 0.00215 0.00089
Cs11 -0.00093 0.00030 -0.00086
Cs12 -0.00165 0.00294 -0.00002
Cs13 0.00058 -0.00716 -0.00087
Cs14 -0.00041 0.00002 0.00008
Cs15 0.00127 -0.00219 -0.00083

O12 moved by -0.00045 -0.01499 0.00001
O1 -0.00562 0.01787 -0.00598
O2 -0.00147 0.00097 -0.00009
O3 0.00031 0.00263 0.00004
O4 -0.00477 -0.00339 0.04985
O5 0.00015 0.00016 0.00015
O6 -0.00052 0.00124 0.00018
O7 0.00013 -0.00230 -0.00128
O8 0.00029 -0.00446 -0.00208
O9 0.00988 -0.00324 -0.05197
O10 0.00058 0.00189 0.00210
O11 0.00108 0.00059 0.00206
O12 -0.00138 0.11710 -0.00164
O13 -0.00073 -0.00065 -0.00206
O14 0.00035 -0.00114 0.00292
O15 -0.00163 -0.00120 -0.00054
O16 0.00085 -0.00168 -0.00027
O17 0.00116 -0.00113 0.00003
O18 -0.00066 -0.00522 0.00371
O19 -0.00006 -0.00028 -0.00050
O20 -0.00074 -0.00195 0.00068
O21 -0.00121 -0.00500 0.00247
O22 -0.00055 -0.00095 0.00034
O23 -0.00119 0.00223 -0.00079
O24 -0.00016 -0.00083 0.00092
Na1 0.00585 -0.01161 -0.00096
Na2 -0.00040 0.00059 0.00054
Na3 -0.00002 0.00039 0.00024
P1 0.00102 -0.09975 0.00772
V1 -0.00040 0.00134 -0.00125
V2 0.00041 0.00408 -0.00288
As1 0.00317 -0.00125 -0.00079
Nb1 0.00090 -0.00047 -0.00021
Nb2 -0.00022 0.00476 0.00053
Cs1 0.00096 0.00025 0.00126
Cs2 -0.00054 0.00009 -0.00041
Cs3 -0.00586 -0.00799 0.00069
Cs4 0.00025 0.00009 -0.00036
Cs5 0.00051 -0.00029 -0.00029
Cs6 0.00034 -0.00230 -0.00069
Cs7 -0.00040 -0.00009 -0.00009
Cs8 -0.00088 -0.00167 -0.00064
Cs9 -0.00122 0.00015 -0.00158
Cs10 -0.00170 -0.00201 0.00000
Cs11 0.00049 0.00109 0.00096
Cs12 0.00177 -0.00254 0.00101
Cs13 0.00101 0.00459 0.00016
Cs14 -0.00041 0.00062 -0.00011
Cs15 0.00131 0.00058 -0.00107

O12 moved by 0.00408 0.00006 0.01444
O1 0.03911 0.00012 0.04325
O2 -0.00176 0.00015 0.00285
O3 0.00607 -0.00043 -0.00008
O4 -0.00908 -0.02428 0.03491
O5 -0.00075 -0.00076 0.00474
O6 -0.00109 -0.00012 0.00123
O7 -0.00042 -0.00160 0.00333
O8 -0.00120 0.00461 0.00107
O9 -0.01584 0.02457 0.03774
O10 0.00185 0.00140 0.00829
O11 0.00178 0.00024 0.00479
O12 -0.09138 0.00775 -0.58801
O13 -0.00172 0.00180 -0.00481
O14 -0.00130 -0.00198 0.00717
O15 -0.00393 0.00064 -0.00084
O16 0.00287 0.00035 -0.00323
O17 0.00064 -0.00051 0.00232
O18 -0.00058 -0.00222 -0.00181
O19 0.00003 0.00047 0.00238
O20 0.00041 -0.00315 0.00348
O21 0.00096 -0.00294 -0.00399
O22 0.00104 0.00052 0.00466
O23 0.00025 0.00198 0.00220
O24 -0.00054 0.00161 -0.00350
Na1 0.00259 -0.00176 0.00918
Na2 -0.00105 0.00157 -0.00207
Na3 -0.00052 -0.00049 -0.00237
P1 0.06620 -0.00507 0.44842
V1 -0.00045 0.00017 -0.00715
V2 0.00162 -0.00335 -0.00208
As1 0.00144 0.00052 -0.00401
Nb1 0.00252 0.00002 -0.00923
Nb2 -0.00150 -0.00015 0.00647
Cs1 0.00238 -0.00089 -0.00341
Cs2 -0.00005 -0.00072 -0.00325
Cs3 0.00220 0.00200 0.00738
Cs4 0.00117 0.00100 -0.00190
Cs5 0.00107 0.00030 -0.00308
Cs6 -0.00049 0.00026 0.00299
Cs7 -0.00076 -0.00010 -0.00283
Cs8 -0.00069 -0.00032 0.00196
Cs9 -0.00241 0.00371 -0.00380
Cs10 0.00084 -0.00017 0.00747
Cs11 -0.00195 -0.00198 -0.00377
Cs12 0.00157 -0.00039 0.00716
Cs13 0.00077 -0.00245 0.00326
Cs14 -0.00040 0.00028 -0.00230
Cs15 0.00052 -0.00030 -0.00114

O12 moved by -0.00408 -0.00006 -0.01444
O1 -0.04267 -0.00219 -0.04509
O2 -0.00107 0.00052 -0.00302
O3 -0.00676 -0.00041 -0.00217
O4 0.01127 0.02948 -0.03631
O5 0.00098 0.00071 -0.00479
O6 0.00030 -0.00062 -0.00148
O7 0.00062 -0.00352 -0.00606
O8 0.00046 -0.00491 -0.00110
O9 0.01491 -0.02626 -0.04171
O10 -0.00091 0.00050 -0.00458
O11 -0.00014 0.00156 -0.00139
O12 0.08665 -0.00680 0.54145
O13 -0.00024 -0.00091 -0.00010
O14 0.00202 0.00128 -0.00226
O15 0.00133 0.00004 -0.00095
O16 -0.00018 0.00048 0.00316
O17 0.00154 -0.00050 -0.00251
O18 0.00073 0.00511 0.00104
O19 0.00010 0.00028 -0.00274
O20 -0.00235 -0.00142 -0.00232
O21 -0.00053 -0.00140 0.00461
O22 -0.00217 -0.00216 -0.00385
O23 -0.00151 -0.00091 -0.00160
O24 -0.00226 0.00355 0.00806
Na1 -0.00235 0.00084 -0.00908
Na2 0.00045 -0.00051 0.00327
Na3 0.00076 0.00114 0.00221
P1 -0.05881 0.00335 -0.39789
V1 -0.00047 0.00080 0.00510
V2 -0.00259 0.00057 0.00224
As1 0.00396 0.00228 0.00479
Nb1 -0.00070 0.00049 0.00962
Nb2 0.00094 -0.00036 -0.00591
Cs1 -0.00003 0.00133 0.00392
Cs2 -0.00127 0.00080 0.00174
Cs3 -0.00209 -0.00076 -0.00722
Cs4 -0.00165 -0.00164 0.00368
Cs5 -0.00029 -0.00097 0.00276
Cs6 0.00169 -0.00005 -0.00448
Cs7 0.00000 0.00040 0.00276
Cs8 -0.00098 0.00102 -0.00330
Cs9 0.00270 -0.00370 0.00272
Cs10 -0.00162 0.00017 -0.00649
Cs11 0.00149 0.00332 0.00382
Cs12 -0.00166 0.00095 -0.00609
Cs13 0.00081 -0.00010 -0.00389
Cs14 -0.00043 0.00036 0.00225
Cs15 0.00207 -0.00132 -0.00079

O13 moved by 0.01500 0.00001 0.00000
O1 -0.00014 -0.00085 -0.00053
O2 -0.00474 -0.00063 0.00240
O3 -0.00029 -0.00010 -0.00034
O4 0.00297 0.00324 -0.00231
O5 -0.00027 -0.00115 0.00047
O6 -0.00043 -0.00037 0.00065
O7 -0.00076 -0.00145 -0.00120
O8 -0.00041 -0.00011 0.00038
O9 0.00203 -0.00290 -0.00469
O10 -0.00238 0.00116 0.00051
O11 0.00096 0.00113 0.00172
O12 0.00084 -0.00024 0.00092
O13 -0.06701 0.03371 -0.08176
O14 0.00390 -0.00009 0.00105
O15 -0.00120 0.00032 -0.00019
O16 0.00716 -0.00502 0.01895
O17 0.00389 -0.00024 0.00275
O18 -0.00009 0.00128 -0.00072
O19 0.00261 0.00065 0.00018
O20 -0.00099 -0.00236 0.00131
O21 -0.00899 -0.01519 -0.00539
O22 0.00039 -0.00041 0.00167
O23 -0.00064 0.00067 0.00088
O24 -0.01646 0.01714 0.00311
Na1 0.00088 -0.00070 0.00035
Na2 -0.00058 0.00046 0.00038
Na3 -0.00009 0.00046 -0.00035
P1 -0.00285 0.00068 0.00269
V1 -0.00502 -0.00022 -0.00160
V2 -0.00064 -0.00144 -0.00025
As1 0.00274 0.00136 -0.00080
Nb1 0.00530 0.00026 -0.00013
Nb2 0.07274 -0.01992 0.06025
Cs1 0.00935 -0.00794 0.00369
Cs2 -0.00049 0.00007 -0.00152
Cs3 0.00056 0.00070 0.00003
Cs4 0.00074 -0.00193 0.00051
Cs5 0.00059 -0.00049 -0.00130
Cs6 0.00243 0.00063 0.00031
Cs7 -0.00128 0.00033 -0.00056
Cs8 -0.00082 0.00033 -0.00074
Cs9 -0.00128 0.00197 -0.00030
Cs10 -0.00096 -0.00059 -0.00050
Cs11 0.00032 -0.00072 0.00197
Cs12 -0.00058 0.00077 -0.00027
Cs13 -0.00452 -0.00160 0.00202
Cs14 0.00224 0.00001 -0.00173
Cs15 0.00130 -0.00075 -0.00194

O13 moved by -0.01500 -0.00001 0.00000
O1 -0.00478 -0.00129 -0.00265
O2 0.00185 0.00129 -0.00255
O3 -0.00035 -0.00074 -0.00193
O4 -0.00043 0.00261 0.00021
O5 0.00049 0.00111 -0.00049
O6 -0.00037 -0.00037 -0.00092
O7 0.00095 -0.00367 -0.00148
O8 -0.00034 -0.00014 -0.00042
O9 -0.00246 0.00053 -0.00005
O10 0.00332 0.00074 0.00319
O11 0.00067 0.00065 0.00167
O12 -0.00067 0.00030 0.00288
O13 0.06397 -0.03215 0.07598
O14 -0.00316 -0.00060 0.00387
O15 -0.00143 0.00037 -0.00161
O16 -0.00414 0.00599 -0.01938
O17 -0.00171 -0.00077 -0.00292
O18 0.00024 0.00163 -0.00011
O19 -0.00247 0.00011 -0.00052
O20 -0.00093 -0.00220 -0.00015
O21 0.00926 0.01051 0.00605
O22 -0.00150 -0.00122 -0.00084
O23 -0.00060 0.00042 -0.00028
O24 0.01344 -0.01183 0.00166
Na1 -0.00053 -0.00035 -0.00029
Na2 -0.00004 0.00061 0.00081
Na3 0.00032 0.00018 0.00018
P1 0.00556 -0.00137 -0.00032
V1 0.00407 0.00117 -0.00049
V2 -0.00031 -0.00135 0.00046
As1 0.00262 0.00142 0.00160
Nb1 -0.00343 0.00024 0.00048
Nb2 -0.07221 0.01925 -0.05899
Cs1 -0.00676 0.00803 -0.00297
Cs2 -0.00082 0.00000 0.00001
Cs3 -0.00037 0.00063 0.00011
Cs4 -0.00114 0.00134 0.00131
Cs5 0.00020 -0.00017 0.00097
Cs6 -0.00116 -0.00042 -0.00182
Cs7 0.00050 -0.00003 0.00047
Cs8 -0.00083 0.00033 0.00005
Cs9 0.00154 -0.00200 -0.00075
Cs10 0.00018 0.00058 0.00146
Cs11 -0.00102 0.00195 -0.00185
Cs12 0.00049 -0.00021 0.00132
Cs13 0.00609 -0.00098 -0.00265
Cs14 -0.00305 0.00064 0.00171
Cs15 0.00127 -0.00085 -0.00001

O13 moved by 0.00045 0.01499 -0.00001
O1 -0.00205 0.00119 -0.00038
O2 -0.00090 0.00273 -0.00115
O3 -0.00046 -0.00065 -0.00155
O4 0.00168 0.00556 -0.00180
O5 0.00051 0.00103 -0.00081
O6 -0.00034 -0.00023 -0.00091
O7 0.00025 -0.00214 -0.00281
O8 -0.00030 -0.00013 -0.00071
O9 -0.00152 0.00056 0.00141
O10 0.00098 0.00560 0.00136
O11 0.00051 0.00044 0.00086
O12 0.00004 0.00110 0.00329
O13 0.02994 -0.07743 0.10275
O14 -0.00003 -0.00293 0.00430
O15 -0.00118 0.00017 -0.00161
O16 -0.01615 -0.00674 0.00272
O17 0.00219 -0.00243 -0.00010
O18 0.00065 0.00164 -0.00154
O19 -0.00070 -0.00411 -0.00318
O20 -0.00086 -0.00216 -0.00030
O21 -0.00198 0.00875 -0.01827
O22 -0.00117 -0.00132 -0.00079
O23 -0.00065 0.00068 -0.00051
O24 0.01370 -0.01827 -0.00012
Na1 -0.00033 0.00046 -0.00023
Na2 -0.00014 0.00078 0.00136
Na3 0.00021 0.00014 0.00048
P1 0.00162 -0.00524 -0.00089
V1 -0.00061 0.00536 -0.00104
V2 -0.00065 -0.00137 0.00156
As1 0.00255 0.00105 0.00163
Nb1 0.00008 -0.00306 0.00200
Nb2 -0.01788 0.08517 -0.08059
Cs1 -0.00611 0.00973 -0.00283
Cs2 -0.00072 -0.00009 -0.00016
Cs3 -0.00053 -0.00019 0.00107
Cs4 -0.00259 -0.00071 -0.00213
Cs5 0.00032 -0.00005 0.00117
Cs6 0.00007 -0.00580 -0.00355
Cs7 -0.00014 -0.00070 0.00061
Cs8 -0.00082 0.00025 0.00027
Cs9 0.00198 -0.00236 -0.00103
Cs10 -0.00019 0.00088 0.00042
Cs11 -0.00041 0.00257 -0.00035
Cs12 0.00052 -0.00067 0.00150
Cs13 0.00111 0.00071 -0.00132
Cs14 -0.00080 0.00286 0.00156
Cs15 0.00133 -0.00075 0.00039

O13 moved by -0.00045 -0.01499 0.00001
O1 -0.00288 -0.00332 -0.00279
O2 -0.00196 -0.00207 0.00100
O3 -0.00018 -0.00020 -0.00075
O4 0.00086 0.00028 -0.00030
O5 -0.00029 -0.00108 0.00080
O6 -0.00046 -0.00051 0.00064
O7 -0.00006 -0.00298 0.00014
O8 -0.00044 -0.00014 0.00066
O9 0.00109 -0.00290 -0.00614
O10 -0.00006 -0.00372 0.00239
O11 0.00112 0.00133 0.00252
O12 0.00013 -0.00104 0.00051
O13 -0.03213 0.07953 -0.10725
O14 0.00076 0.00223 0.00059
O15 -0.00145 0.00052 -0.00020
O16 0.01916 0.00764 -0.00270
O17 -0.00002 0.00142 -0.00008
O18 -0.00049 0.00126 0.00073
O19 0.00084 0.00491 0.00285
O20 -0.00105 -0.00240 0.00146
O21 0.00226 -0.01334 0.01848
O22 0.00005 -0.00031 0.00161
O23 -0.00060 0.00041 0.00110
O24 -0.01651 0.02359 0.00486
Na1 0.00067 -0.00152 0.00029
Na2 -0.00047 0.00029 -0.00017
Na3 0.00002 0.00050 -0.00065
P1 0.00110 0.00453 0.00326
V1 -0.00032 -0.00443 -0.00101
V2 -0.00031 -0.00141 -0.00136
As1 0.00282 0.00174 -0.00081
Nb1 0.00178 0.00357 -0.00170
Nb2 0.01703 -0.08668 0.08064
Cs1 0.00880 -0.00957 0.00355
Cs2 -0.00059 0.00016 -0.00136
Cs3 0.00070 0.00152 -0.00091
Cs4 0.00219 0.00024 0.00395
Cs5 0.00047 -0.00061 -0.00150
Cs6 0.00119 0.00605 0.00205
Cs7 -0.00063 0.00100 -0.00070
Cs8 -0.00084 0.00041 -0.00096
Cs9 -0.00168 0.00236 -0.00003
Cs10 -0.00058 -0.00090 0.00054
Cs11 -0.00014 -0.00131 0.00045
Cs12 -0.00060 0.00124 -0.00044
Cs13 0.00047 -0.00329 0.00068
Cs14 -0.00003 -0.00224 -0.00159
Cs15 0.00124 -0.00086 -0.00233

O13 moved by 0.00408 0.00006 0.01444
O1 -0.00140 -0.00123 -0.00465
O2 -0.00248 -0.00093 0.00313
O3 0.00023 0.00099 0.00345
O4 0.00162 0.00274 -0.00489
O5 -0.00017 0.00271 0.00258
O6 -0.00016 -0.00032 0.00347
O7 -0.00040 -0.00540 0.00138
O8 -0.00079 0.00025 0.00271
O9 0.00039 -0.00163 -0.00843
O10 -0.00196 -0.00059 -0.00220
O11 0.00262 0.00207 0.01015
O12 0.00035 -0.00038 -0.00069
O13 -0.09202 0.10787 -0.36659
O14 0.00145 0.00164 -0.00157
O15 -0.00031 0.00010 0.00226
O16 0.05357 0.00553 0.00158
O17 0.00804 0.00036 0.00429
O18 -0.00256 -0.00016 0.00492
O19 0.00142 0.00059 0.00188
O20 -0.00133 -0.00276 0.00467
O21 -0.01604 -0.05485 -0.00802
O22 -0.00083 0.00039 0.00531
O23 -0.00063 0.00107 0.00384
O24 -0.02590 0.02968 0.03275
Na1 0.00326 -0.00316 -0.00153
Na2 0.00042 0.00136 -0.00264
Na3 0.00062 -0.00011 -0.00366
P1 -0.00032 0.00068 0.00533
V1 -0.00605 -0.00105 -0.00241
V2 -0.00162 -0.00190 -0.00839
As1 0.00244 0.00125 -0.00634
Nb1 0.00256 0.00167 -0.00006
Nb2 0.07343 -0.08098 0.32266
Cs1 0.00539 -0.00418 0.00495
Cs2 -0.00096 -0.00039 -0.00441
Cs3 0.00268 0.00246 -0.00310
Cs4 -0.00028 -0.00295 0.00763
Cs5 -0.00017 0.00005 -0.00429
Cs6 0.00126 0.00083 0.00375
Cs7 -0.00083 0.00031 -0.00189
Cs8 -0.00081 0.00044 -0.00305
Cs9 -0.00020 0.00001 0.00587
Cs10 -0.00254 -0.00276 -0.00263
Cs11 0.00085 0.00053 0.00776
Cs12 -0.00217 0.00268 -0.00271
Cs13 -0.00147 -0.00163 0.00407
Cs14 0.00047 -0.00029 0.00016
Cs15 0.00135 -0.00068 -0.00637

O13 moved by -0.00408 -0.00006 -0.01444
O1 -0.00352 -0.00089 0.00156
O2 -0.00036 0.00161 -0.00334
O3 -0.00088 -0.00185 -0.00577
O4 0.00093 0.00311 0.00284
O5 0.00041 -0.00271 -0.00265
O6 -0.00064 -0.00042 -0.00378
O7 0.00059 0.00026 -0.00411
O8 0.00005 -0.00049 -0.00278
O9 -0.00083 -0.00068 0.00379
O10 0.00289 0.00252 0.00587
O11 -0.00099 -0.00032 -0.00681
O12 -0.00018 0.00045 0.00457
O13 0.09537 -0.11601 0.38586
O14 -0.00071 -0.00234 0.00643
O15 -0.00232 0.00058 -0.00410
O16 -0.05196 -0.00486 -0.00146
O17 -0.00581 -0.00137 -0.00448
O18 0.00274 0.00308 -0.00577
O19 -0.00128 0.00012 -0.00228
O20 -0.00058 -0.00181 -0.00355
O21 0.01692 0.05162 0.00915
O22 -0.00033 -0.00204 -0.00455
O23 -0.00062 0.00002 -0.00328
O24 0.02365 -0.02512 -0.02864
Na1 -0.00297 0.00215 0.00158
Na2 -0.00103 -0.00028 0.00385
Na3 -0.00038 0.00074 0.00351
P1 0.00304 -0.00143 -0.00308
V1 0.00510 0.00206 0.00045
V2 0.00067 -0.00089 0.00865
As1 0.00292 0.00154 0.00722
Nb1 -0.00074 -0.00119 0.00050
Nb2 -0.07946 0.08932 -0.34703
Cs1 -0.00276 0.00432 -0.00431
Cs2 -0.00036 0.00045 0.00293
Cs3 -0.00255 -0.00117 0.00328
Cs4 -0.00013 0.00242 -0.00580
Cs5 0.00095 -0.00070 0.00401
Cs6 0.00000 -0.00071 -0.00534
Cs7 0.00006 -0.00002 0.00183
Cs8 -0.00085 0.00021 0.00239
Cs9 0.00046 0.00000 -0.00699
Cs10 0.00180 0.00280 0.00361
Cs11 -0.00138 0.00078 -0.00769
Cs12 0.00213 -0.00217 0.00380
Cs13 0.00315 -0.00092 -0.00479
Cs14 -0.00142 0.00102 0.00022
Cs15 0.00122 -0.00093 0.00451

O14 moved by 0.01500 0.00001 0.00000
O1 -0.00534 0.00061 -0.00497
O2 0.00128 -0.00009 0.00005
O3 -0.00050 -0.00060 -0.00250
O4 -0.00110 0.00280 -0.00126
O5 0.00019 0.00078 0.00124
O6 -0.00035 -0.00039 -0.00122
O7 -0.00004 -0.00299 -0.00038
O8 -0.00032 -0.00030 -0.00059
O9 -0.00164 -0.00046 -0.00194
O10 0.00457 0.00117 0.00506
O11 0.00001 0.00073 0.00152
O12 -0.00081 0.00007 0.00043
O13 0.00257 -0.00007 -0.00232
O14 -0.10810 -0.05706 0.13144
O15 -0.00093 0.00034 -0.00182
O16 0.00293 -0.00031 -0.00224
O17 0.02107 0.00642 -0.02425
O18 0.00027 0.00181 -0.00119
O19 -0.01095 0.01869 0.00566
O20 -0.00097 -0.00158 -0.00044
O21 0.00232 -0.00222 -0.00012
O22 -0.02248 -0.01747 -0.00556
O23 -0.00069 0.00007 -0.00064
O24 -0.00067 0.00198 0.00086
Na1 0.00017 -0.00062 0.00055
Na2 0.00152 0.00019 0.00069
Na3 0.00145 0.00082 0.00025
P1 0.00565 -0.00068 0.00290
V1 0.11217 0.04052 -0.09428
V2 -0.00080 -0.00134 0.00119
As1 0.00263 0.00153 0.00207
Nb1 -0.00240 -0.00020 -0.00225
Nb2 -0.00416 0.00070 0.00199
Cs1 -0.00084 -0.00176 -0.00180
Cs2 -0.00174 0.00108 0.00058
Cs3 0.00008 0.00075 0.00079
Cs4 0.00091 0.00219 -0.00262
Cs5 -0.00096 -0.00108 0.00097
Cs6 -0.00052 -0.00009 -0.00050
Cs7 0.00089 -0.00089 -0.00092
Cs8 -0.00082 0.00027 0.00008
Cs9 0.00697 0.00606 -0.00590
Cs10 -0.00042 -0.00013 0.00153
Cs11 0.00125 0.00142 -0.00002
Cs12 0.00001 0.00035 0.00190
Cs13 0.00285 -0.00127 0.00001
Cs14 -0.00543 0.00112 -0.00243
Cs15 0.00130 -0.00098 0.00040

O14 moved by -0.01500 -0.00001 0.00000
O1 0.00038 -0.00271 0.00178
O2 -0.00411 0.00076 -0.00022
O3 -0.00014 -0.00026 0.00018
O4 0.00363 0.00306 -0.00083
O5 0.00003 -0.00079 -0.00127
O6 -0.00044 -0.00035 0.00092
O7 0.00021 -0.00215 -0.00231
O8 -0.00042 0.00004 0.00052
O9 0.00119 -0.00188 -0.00275
O10 -0.00361 0.00076 -0.00129
O11 0.00160 0.00103 0.00184
O12 0.00097 -0.00001 0.00338
O13 -0.00449 0.00093 -0.00258
O14 0.10823 0.05682 -0.12851
O15 -0.00169 0.00035 -0.00001
O16 -0.00022 0.00113 0.00220
O17 -0.01901 -0.00768 0.02477
O18 -0.00010 0.00111 0.00034
O19 0.01104 -0.01766 -0.00611
O20 -0.00094 -0.00297 0.00155
O21 -0.00188 -0.00213 0.00075
O22 0.02128 0.01591 0.00618
O23 -0.00055 0.00100 0.00119
O24 -0.00212 0.00319 0.00372
Na1 0.00015 -0.00041 -0.00047
Na2 -0.00209 0.00087 0.00051
Na3 -0.00117 -0.00017 -0.00040
P1 -0.00289 -0.00005 -0.00055
V1 -0.11221 -0.04043 0.09409
V2 -0.00015 -0.00145 -0.00095
As1 0.00272 0.00125 -0.00120
Nb1 0.00421 0.00068 0.00257
Nb2 0.00357 -0.00119 -0.00146
Cs1 0.00315 0.00221 0.00228
Cs2 0.00041 -0.00100 -0.00207
Cs3 0.00008 0.00057 -0.00061
Cs4 -0.00168 -0.00267 0.00432
Cs5 0.00171 0.00042 -0.00126
Cs6 0.00177 0.00029 -0.00104
Cs7 -0.00165 0.00118 0.00085
Cs8 -0.00083 0.00039 -0.00075
Cs9 -0.00657 -0.00588 0.00463
Cs10 -0.00035 0.00014 -0.00055
Cs11 -0.00163 -0.00013 0.00003
Cs12 -0.00008 0.00020 -0.00081
Cs13 -0.00126 -0.00130 -0.00069
Cs14 0.00468 -0.00048 0.00239
Cs15 0.00128 -0.00064 -0.00228

O14 moved by 0.00045 0.01499 -0.00001
O1 -0.00325 0.00256 -0.00287
O2 -0.00139 0.00172 0.00107
O3 -0.00051 -0.00049 -0.00246
O4 0.00057 0.00541 -0.00380
O5 0.00041 -0.00090 0.00135
O6 -0.00042 -0.00029 -0.00111
O7 -0.00112 0.00005 -0.00076
O8 -0.00028 -0.00067 -0.00069
O9 -0.00081 0.00067 -0.00126
O10 0.00143 0.00554 0.00580
O11 -0.00024 0.00065 0.00006
O12 -0.00017 0.00084 0.00022
O13 -0.00061 -0.00217 -0.00041
O14 -0.05954 -0.11568 0.14193
O15 -0.00113 0.00025 -0.00178
O16 0.00146 -0.00164 -0.00069
O17 0.02187 -0.01254 0.00459
O18 0.00045 0.00190 -0.00187
O19 0.00705 0.02083 -0.02333
O20 -0.00098 -0.00096 -0.00011
O21 0.00116 -0.00499 -0.00212
O22 -0.01950 -0.02139 -0.00667
O23 -0.00070 0.00009 -0.00040
O24 -0.00097 0.00201 0.00101
Na1 0.00018 -0.00060 0.00059
Na2 0.00153 -0.00071 0.00231
Na3 0.00108 0.00141 0.00057
P1 0.00226 -0.00465 0.00339
V1 0.04323 0.11653 -0.10152
V2 -0.00050 -0.00093 0.00218
As1 0.00274 0.00135 0.00179
Nb1 0.00057 -0.00247 -0.00392
Nb2 -0.00111 0.00426 0.00056
Cs1 -0.00173 -0.00217 -0.00207
Cs2 -0.00111 0.00119 -0.00028
Cs3 0.00008 0.00074 0.00125
Cs4 0.00036 0.00141 0.00027
Cs5 -0.00090 -0.00156 0.00135
Cs6 0.00021 -0.00125 -0.00028
Cs7 0.00000 -0.00463 -0.00289
Cs8 -0.00085 0.00017 0.00014
Cs9 0.00840 0.00739 -0.00754
Cs10 -0.00041 -0.00017 0.00120
Cs11 0.00227 0.00117 -0.00406
Cs12 0.00001 0.00035 0.00204
Cs13 0.00108 0.00078 0.00033
Cs14 -0.00140 0.00244 -0.00158
Cs15 0.00129 -0.00095 0.00053

O14 moved by -0.00045 -0.01499 0.00001
O1 -0.00169 -0.00467 -0.00030
O2 -0.00148 -0.00104 -0.00124
O3 -0.00013 -0.00037 0.00015
O4 0.00196 0.00046 0.00170
O5 -0.00017 0.00084 -0.00137
O6 -0.00038 -0.00044 0.00081
O7 0.00130 -0.00515 -0.00192
O8 -0.00046 0.00041 0.00062
O9 0.00036 -0.00300 -0.00343
O10 -0.00046 -0.00361 -0.00202
O11 0.00186 0.00112 0.00328
O12 0.00033 -0.00077 0.00358
O13 -0.00133 0.00304 -0.00443
O14 0.06086 0.11447 -0.13944
O15 -0.00149 0.00043 -0.00005
O16 0.00125 0.00246 0.00066
O17 -0.01944 0.01148 -0.00490
O18 -0.00028 0.00102 0.00102
O19 -0.00715 -0.02028 0.02371
O20 -0.00093 -0.00359 0.00125
O21 -0.00071 0.00060 0.00274
O22 0.01844 0.01973 0.00727
O23 -0.00055 0.00098 0.00097
O24 -0.00183 0.00318 0.00357
Na1 0.00014 -0.00043 -0.00052
Na2 -0.00212 0.00174 -0.00110
Na3 -0.00082 -0.00075 -0.00071
P1 0.00048 0.00390 -0.00103
V1 -0.04521 -0.11482 0.10199
V2 -0.00045 -0.00185 -0.00192
As1 0.00263 0.00144 -0.00094
Nb1 0.00125 0.00295 0.00422
Nb2 0.00053 -0.00472 -0.00007
Cs1 0.00406 0.00259 0.00256
Cs2 -0.00021 -0.00109 -0.00120
Cs3 0.00008 0.00057 -0.00107
Cs4 -0.00094 -0.00196 0.00145
Cs5 0.00168 0.00088 -0.00164
Cs6 0.00104 0.00145 -0.00125
Cs7 -0.00077 0.00491 0.00277
Cs8 -0.00081 0.00049 -0.00081
Cs9 -0.00778 -0.00718 0.00614
Cs10 -0.00035 0.00018 -0.00022
Cs11 -0.00258 -0.00008 0.00402
Cs12 -0.00008 0.00020 -0.00094
Cs13 0.00050 -0.00334 -0.00101
Cs14 0.00059 -0.00180 0.00152
Cs15 0.00128 -0.00067 -0.00242

O14 moved by 0.00408 0.00006 0.01444
O1 -0.00201 -0.00269 0.00128
O2 -0.00325 0.00002 -0.00298
O3 0.00027 -0.00013 0.00277
O4 0.00185 0.00026 0.00173
O5 0.00231 0.00341 -0.00203
O6 -0.00070 -0.00030 0.00251
O7 0.00204 -0.00602 -0.00313
O8 -0.00054 0.00016 0.00188
O9 0.00059 -0.00015 -0.00204
O10 -0.00179 -0.00161 -0.00832
O11 0.00366 0.00157 0.00642
O12 0.00038 -0.00043 0.00608
O13 -0.00139 0.00211 -0.00600
O14 0.09994 0.11897 -0.30926
O15 -0.00230 0.00035 0.00138
O16 -0.00333 0.00146 0.00290
O17 -0.04160 0.01235 -0.01594
O18 -0.00137 0.00019 0.00652
O19 0.00601 -0.04130 -0.01107
O20 -0.00114 -0.00398 0.00368
O21 -0.00021 -0.00172 0.00262
O22 0.00777 0.00454 0.03516
O23 -0.00048 0.00168 0.00318
O24 -0.00102 0.00398 0.00593
Na1 -0.00035 -0.00098 -0.00219
Na2 -0.00383 0.00326 -0.00230
Na3 -0.00263 -0.00161 -0.00282
P1 0.00152 0.00168 -0.00411
V1 -0.06749 -0.08982 0.29083
V2 0.00020 -0.00127 -0.00677
As1 0.00309 0.00122 -0.00467
Nb1 0.00050 0.00102 0.01067
Nb2 0.00277 -0.00272 -0.00098
Cs1 0.00101 -0.00089 0.00616
Cs2 0.00135 -0.00235 -0.00350
Cs3 -0.00017 0.00101 -0.00288
Cs4 -0.00157 0.00014 0.00664
Cs5 0.00302 0.00198 -0.00281
Cs6 0.00107 0.00084 -0.00172
Cs7 -0.00051 0.00033 0.00129
Cs8 -0.00096 0.00050 -0.00197
Cs9 -0.00162 -0.00118 0.00250
Cs10 0.00001 -0.00016 -0.00209
Cs11 0.00049 -0.00078 0.00566
Cs12 0.00014 0.00043 -0.00236
Cs13 -0.00020 -0.00350 -0.00537
Cs14 -0.00066 0.00042 0.00437
Cs15 0.00118 -0.00038 -0.00483

O14 moved by -0.00408 -0.00006 -0.01444
O1 -0.00289 0.00054 -0.00440
O2 0.00038 0.00065 0.00280
O3 -0.00092 -0.00072 -0.00507
O4 0.00071 0.00561 -0.00380
O5 -0.00210 -0.00346 0.00197
O6 -0.00009 -0.00043 -0.00280
O7 -0.00185 0.00088 0.00042
O8 -0.00020 -0.00040 -0.00195
O9 -0.00101 -0.00222 -0.00265
O10 0.00271 0.00351 0.01206
O11 -0.00203 0.00018 -0.00309
O12 -0.00021 0.00049 -0.00224
O13 -0.00059 -0.00124 0.00116
O14 -0.09110 -0.11236 0.30010
O15 -0.00032 0.00033 -0.00321
O16 0.00608 -0.00063 -0.00291
O17 0.04323 -0.01296 0.01521
O18 0.00154 0.00272 -0.00740
O19 -0.00567 0.04156 0.01031
O20 -0.00076 -0.00058 -0.00258
O21 0.00062 -0.00261 -0.00196
O22 -0.00889 -0.00617 -0.03366
O23 -0.00077 -0.00060 -0.00262
O24 -0.00181 0.00121 -0.00132
Na1 0.00066 -0.00003 0.00226
Na2 0.00321 -0.00216 0.00350
Na3 0.00286 0.00222 0.00267
P1 0.00115 -0.00239 0.00643
V1 0.05874 0.08343 -0.27833
V2 -0.00116 -0.00153 0.00703
As1 0.00228 0.00156 0.00552
Nb1 0.00137 -0.00050 -0.01031
Nb2 -0.00332 0.00219 0.00142
Cs1 0.00131 0.00133 -0.00566
Cs2 -0.00265 0.00241 0.00201
Cs3 0.00033 0.00030 0.00306
Cs4 0.00096 -0.00070 -0.00493
Cs5 -0.00221 -0.00262 0.00250
Cs6 0.00019 -0.00064 0.00017
Cs7 -0.00028 0.00002 -0.00132
Cs8 -0.00069 0.00016 0.00131
Cs9 0.00202 0.00127 -0.00365
Cs10 -0.00078 0.00017 0.00307
Cs11 -0.00090 0.00208 -0.00566
Cs12 -0.00022 0.00011 0.00343
Cs13 0.00174 0.00093 0.00459
Cs14 -0.00005 0.00020 -0.00437
Cs15 0.00140 -0.00122 0.00291

O15 moved by 0.01500 0.00001 0.00000
O1 -0.00531 -0.00202 0.00001
O2 -0.00530 0.00034 -0.00307
O3 0.00230 -0.00206 -0.00005
O4 0.00028 0.00235 -0.00180
O5 -0.00097 -0.00202 0.00252
O6 0.00086 -0.00207 0.00018
O7 -0.00153 0.00007 0.00088
O8 -0.00081 -0.05426 0.00032
O9 -0.00070 -0.00037 -0.00331
O10 0.00040 0.00089 0.00235
O11 0.02523 0.01915 0.04509
O12 -0.00252 0.00043 -0.00007
O13 -0.00086 0.00057 -0.00143
O14 0.00074 -0.00018 0.00132
O15 -0.41744 0.07374 0.00408
O16 0.00125 0.00098 0.00192
O17 0.00229 -0.00052 -0.00187
O18 0.02390 0.02292 -0.04451
O19 0.00098 0.00083 -0.00064
O20 0.00206 -0.00412 -0.00018
O21 0.00151 -0.00141 -0.00008
O22 0.00338 -0.00084 0.00074
O23 0.00368 -0.00003 0.00044
O24 0.00184 0.00272 0.00417
Na1 -0.00353 -0.00327 0.00154
Na2 -0.00506 -0.00154 -0.00139
Na3 -0.00505 0.00309 -0.00358
P1 0.00545 -0.00037 0.00296
V1 -0.00304 -0.00021 -0.00001
V2 0.36208 -0.05737 -0.00451
As1 -0.00182 0.00419 -0.00046
Nb1 0.00564 0.00008 -0.00093
Nb2 -0.00246 -0.00119 -0.00226
Cs1 0.00122 0.00011 0.00097
Cs2 0.00365 -0.00078 -0.00066
Cs3 -0.00394 0.00288 0.00320
Cs4 -0.00021 -0.00019 0.00133
Cs5 0.00488 -0.00038 0.00052
Cs6 -0.00019 0.00046 -0.00101
Cs7 -0.00159 0.00037 0.00017
Cs8 0.00008 0.00105 -0.00082
Cs9 0.00024 0.00019 -0.00078
Cs10 0.00568 -0.00077 -0.00037
Cs11 -0.00020 0.00052 -0.00025
Cs12 0.00446 -0.00152 0.00042
Cs13 0.00178 -0.00099 0.00273
Cs14 0.00072 0.00058 -0.00254
Cs15 -0.00400 -0.00009 -0.00124

O15 moved by -0.01500 -0.00001 0.00000
O1 0.00043 -0.00009 -0.00319
O2 0.00250 0.00035 0.00293
O3 -0.00299 0.00119 -0.00225
O4 0.00228 0.00352 -0.00027
O5 0.00122 0.00202 -0.00258
O6 -0.00174 0.00136 -0.00047
O7 0.00176 -0.00524 -0.00360
O8 0.00064 0.05530 -0.00039
O9 0.00028 -0.00200 -0.00137
O10 0.00055 0.00102 0.00139
O11 -0.02381 -0.01791 -0.04283
O12 0.00274 -0.00036 0.00391
O13 -0.00109 0.00030 -0.00345
O14 -0.00002 -0.00052 0.00359
O15 0.44693 -0.08004 -0.00629
O16 0.00141 -0.00017 -0.00199
O17 -0.00016 -0.00049 0.00172
O18 -0.02387 -0.02058 0.04476
O19 -0.00087 -0.00011 0.00029
O20 -0.00403 -0.00048 0.00130
O21 -0.00110 -0.00293 0.00074
O22 -0.00457 -0.00079 -0.00003
O23 -0.00498 0.00116 0.00012
O24 -0.00471 0.00247 0.00051
Na1 0.00386 0.00229 -0.00151
Na2 0.00448 0.00265 0.00265
Na3 0.00531 -0.00251 0.00348
P1 -0.00281 -0.00035 -0.00064
V1 0.00219 0.00123 -0.00199
V2 -0.39604 0.06142 0.00516
As1 0.00732 -0.00139 0.00129
Nb1 -0.00387 0.00042 0.00130
Nb2 0.00197 0.00067 0.00272
Cs1 0.00111 0.00035 -0.00048
Cs2 -0.00495 0.00094 -0.00092
Cs3 0.00412 -0.00162 -0.00310
Cs4 -0.00027 -0.00045 0.00044
Cs5 -0.00406 -0.00035 -0.00092
Cs6 0.00146 -0.00026 -0.00053
Cs7 0.00083 -0.00008 -0.00023
Cs8 -0.00179 -0.00044 0.00015
Cs9 0.00006 -0.00023 -0.00029
Cs10 -0.00646 0.00070 0.00144
Cs11 -0.00024 0.00085 0.00032
Cs12 -0.00452 0.00216 0.00071
Cs13 -0.00022 -0.00159 -0.00343
Cs14 -0.00157 0.00006 0.00252
Cs15 0.00731 -0.00152 -0.00064

O15 moved by 0.00045 0.01499 -0.00001
O1 -0.00113 0.00123 -0.00272
O2 -0.00147 0.00331 -0.00058
O3 -0.00137 0.00076 -0.00085
O4 0.00176 0.00381 -0.00096
O5 -0.00006 0.00118 -0.00117
O6 -0.00164 0.00420 0.00028
O7 0.00084 -0.00186 -0.00073
O8 -0.03075 0.00260 -0.00025
O9 0.00001 -0.00119 -0.00232
O10 0.00044 0.00108 0.00143
O11 0.00651 -0.01058 -0.00954
O12 0.00081 0.00156 0.00192
O13 -0.00100 0.00027 -0.00265
O14 0.00037 -0.00044 0.00243
O15 0.06172 -0.07849 0.00700
O16 0.00104 -0.00138 -0.00043
O17 0.00105 -0.00209 -0.00018
O18 0.00565 -0.01066 0.01050
O19 -0.00057 -0.00073 0.00036
O20 -0.00219 -0.00136 0.00032
O21 0.00018 -0.00291 0.00109
O22 -0.00085 -0.00170 -0.00063
O23 -0.00093 0.00312 0.00077
O24 -0.00223 0.00169 0.00196
Na1 0.00031 0.00008 -0.00018
Na2 0.00032 0.00107 0.00084
Na3 0.00105 0.00000 0.00085
P1 -0.00032 -0.00141 0.00113
V1 0.00000 0.00215 -0.00057
V2 -0.04369 0.07976 0.00102
As1 0.00505 -0.00276 -0.00022
Nb1 0.00073 -0.00165 0.00059
Nb2 0.00032 0.00135 0.00048
Cs1 0.00119 0.00026 -0.00017
Cs2 -0.00073 0.00435 -0.00217
Cs3 0.00077 -0.00007 -0.00092
Cs4 -0.00024 -0.00038 0.00107
Cs5 0.00056 0.00322 0.00349
Cs6 0.00101 -0.00052 -0.00051
Cs7 -0.00041 -0.00064 0.00007
Cs8 -0.00228 -0.00273 -0.00048
Cs9 0.00016 -0.00015 -0.00059
Cs10 -0.00158 0.00668 -0.00547
Cs11 -0.00024 0.00079 0.00039
Cs12 -0.00085 -0.00183 -0.00248
Cs13 0.00056 -0.00082 -0.00072
Cs14 -0.00059 0.00085 0.00047
Cs15 0.00275 0.00090 -0.00099

O15 moved by -0.00045 -0.01499 0.00001
O1 -0.00383 -0.00337 -0.00040
O2 -0.00141 -0.00263 0.00037
O3 0.00076 -0.00161 -0.00145
O4 0.00077 0.00203 -0.00112
O5 0.00028 -0.00123 0.00114
O6 0.00088 -0.00497 -0.00058
O7 -0.00066 -0.00324 -0.00195
O8 0.02935 -0.00298 0.00019
O9 -0.00045 -0.00114 -0.00238
O10 0.00050 0.00082 0.00230
O11 -0.00475 0.01259 0.01318
O12 -0.00067 -0.00150 0.00190
O13 -0.00095 0.00061 -0.00222
O14 0.00035 -0.00027 0.00247
O15 -0.06590 0.08006 -0.00873
O16 0.00167 0.00223 0.00040
O17 0.00115 0.00108 -0.00002
O18 -0.00537 0.01383 -0.01160
O19 0.00071 0.00150 -0.00072
O20 0.00031 -0.00319 0.00081
O21 0.00025 -0.00144 -0.00045
O22 -0.00025 0.00006 0.00145
O23 -0.00028 -0.00206 -0.00020
O24 -0.00054 0.00350 0.00262
Na1 -0.00001 -0.00114 0.00026
Na2 -0.00096 -0.00003 0.00033
Na3 -0.00084 0.00067 -0.00103
P1 0.00309 0.00069 0.00120
V1 -0.00095 -0.00118 -0.00149
V2 0.04458 -0.08378 -0.00084
As1 0.00023 0.00556 0.00107
Nb1 0.00114 0.00215 -0.00023
Nb2 -0.00091 -0.00185 0.00001
Cs1 0.00115 0.00019 0.00069
Cs2 -0.00048 -0.00403 0.00041
Cs3 -0.00062 0.00141 0.00111
Cs4 -0.00024 -0.00026 0.00071
Cs5 0.00028 -0.00402 -0.00402
Cs6 0.00024 0.00073 -0.00104
Cs7 -0.00037 0.00093 -0.00014
Cs8 0.00066 0.00341 -0.00019
Cs9 0.00014 0.00013 -0.00050
Cs10 0.00090 -0.00695 0.00681
Cs11 -0.00021 0.00057 -0.00033
Cs12 0.00081 0.00248 0.00361
Cs13 0.00103 -0.00174 0.00008
Cs14 -0.00023 -0.00022 -0.00055
Cs15 -0.00029 -0.00251 -0.00093

O15 moved by 0.00408 0.00006 0.01444
O1 -0.00497 -0.00229 0.00159
O2 -0.00024 0.00095 0.00222
O3 0.00075 -0.00162 -0.00345
O4 0.00016 0.00203 -0.00021
O5 0.00045 -0.00064 0.00075
O6 -0.00030 -0.00111 -0.00422
O7 0.00069 -0.00167 -0.00019
O8 -0.00144 -0.01425 -0.00445
O9 -0.00117 -0.00044 -0.00145
O10 0.00104 0.00111 0.00497
O11 0.02430 -0.00163 0.00012
O12 -0.00236 -0.00017 0.00190
O13 -0.00026 -0.00023 0.00083
O14 -0.00041 -0.00111 0.00470
O15 -0.11347 0.02864 -0.06822
O16 0.00296 0.00116 0.00348
O17 -0.00015 -0.00061 0.00161
O18 -0.01148 0.01401 -0.02393
O19 -0.00046 0.00046 0.00085
O20 -0.00089 -0.00203 -0.00173
O21 0.00115 -0.00151 0.00113
O22 -0.00019 -0.00062 0.00086
O23 -0.00008 0.00004 -0.00153
O24 0.00024 0.00297 0.00354
Na1 -0.00060 -0.00106 0.00069
Na2 -0.00136 -0.00007 0.00048
Na3 -0.00150 0.00121 -0.00033
P1 0.00515 -0.00005 0.00003
V1 0.00105 0.00070 -0.00340
V2 0.10063 -0.01642 0.07254
As1 0.00185 0.00239 0.00469
Nb1 -0.00041 0.00000 -0.00295
Nb2 -0.00341 -0.00098 -0.00437
Cs1 0.00103 0.00031 -0.00141
Cs2 -0.00012 -0.00322 0.00298
Cs3 -0.00071 0.00092 0.00134
Cs4 -0.00033 -0.00025 -0.00048
Cs5 0.00218 0.00278 0.00744
Cs6 -0.00020 0.00044 -0.00188
Cs7 0.00008 0.00013 -0.00028
Cs8 -0.00084 0.00029 0.00149
Cs9 0.00011 0.00026 -0.00202
Cs10 0.00164 -0.00579 0.00865
Cs11 -0.00011 0.00055 -0.00168
Cs12 0.00099 -0.00221 0.00056
Cs13 0.00180 -0.00137 -0.00081
Cs14 -0.00075 0.00043 -0.00204
Cs15 0.00000 -0.00056 0.00161

O15 moved by -0.00408 -0.00006 -0.01444
O1 0.00000 0.00014 -0.00470
O2 -0.00264 -0.00029 -0.00241
O3 -0.00136 0.00076 0.00112
O4 0.00237 0.00381 -0.00187
O5 -0.00023 0.00060 -0.00076
O6 -0.00050 0.00037 0.00391
O7 -0.00050 -0.00345 -0.00248
O8 0.00078 0.01362 0.00441
O9 0.00073 -0.00190 -0.00325
O10 -0.00010 0.00079 -0.00122
O11 -0.02314 0.00352 0.00356
O12 0.00249 0.00022 0.00191
O13 -0.00169 0.00110 -0.00568
O14 0.00113 0.00041 0.00022
O15 0.11066 -0.02724 0.06525
O16 -0.00023 -0.00032 -0.00346
O17 0.00234 -0.00040 -0.00180
O18 0.01167 -0.01114 0.02291
O19 0.00059 0.00030 -0.00121
O20 -0.00100 -0.00253 0.00286
O21 -0.00071 -0.00282 -0.00048
O22 -0.00092 -0.00101 -0.00004
O23 -0.00114 0.00103 0.00210
O24 -0.00300 0.00221 0.00105
Na1 0.00089 0.00001 -0.00060
Na2 0.00073 0.00113 0.00070
Na3 0.00171 -0.00057 0.00015
P1 -0.00237 -0.00066 0.00230
V1 -0.00198 0.00027 0.00134
V2 -0.10121 0.01378 -0.07134
As1 0.00348 0.00041 -0.00382
Nb1 0.00227 0.00050 0.00329
Nb2 0.00279 0.00046 0.00481
Cs1 0.00130 0.00014 0.00192
Cs2 -0.00111 0.00347 -0.00458
Cs3 0.00084 0.00042 -0.00114
Cs4 -0.00015 -0.00040 0.00225
Cs5 -0.00129 -0.00376 -0.00811
Cs6 0.00144 -0.00023 0.00034
Cs7 -0.00086 0.00016 0.00020
Cs8 -0.00081 0.00038 -0.00216
Cs9 0.00019 -0.00029 0.00093
Cs10 -0.00234 0.00537 -0.00731
Cs11 -0.00034 0.00081 0.00173
Cs12 -0.00102 0.00279 0.00057
Cs13 -0.00019 -0.00120 0.00016
Cs14 -0.00007 0.00020 0.00198
Cs15 0.00253 -0.00105 -0.00352

O16 moved by 0.01500 0.00001 0.00000
O1 -0.00247 0.00031 -0.00149
O2 -0.00183 0.00028 0.00069
O3 -0.00181 -0.00159 -0.00350
O4 0.00401 0.00134 -0.00157
O5 -0.00007 0.00045 0.00037
O6 -0.00264 -0.00004 0.00162
O7 -0.00044 -0.00275 -0.00106
O8 0.00068 -0.00138 0.00006
O9 0.00332 0.00099 -0.00263
O10 -0.00247 0.00074 0.00204
O11 0.00187 0.00122 0.00369
O12 0.00186 0.00048 0.00298
O13 0.00452 -0.01759 0.05145
O14 0.00196 -0.00029 -0.00288
O15 -0.00136 0.00002 0.00079
O16 -0.44933 -0.03684 -0.05575
O17 0.00390 -0.00084 0.00092
O18 0.00320 0.00159 0.00372
O19 0.00087 0.00083 -0.00034
O20 -0.00140 -0.00274 0.00011
O21 0.00773 0.05383 -0.00584
O22 -0.00114 -0.00096 -0.00053
O23 -0.00122 0.00065 -0.00029
O24 0.02576 -0.02676 -0.03556
Na1 -0.00472 0.00094 0.00065
Na2 -0.00033 0.00068 0.00060
Na3 -0.00006 0.00024 -0.00028
P1 -0.00042 -0.00075 -0.00027
V1 -0.00300 -0.00028 0.00213
V2 -0.00176 -0.00017 -0.00405
As1 0.00622 0.00162 0.00193
Nb1 0.00183 0.00009 0.00009
Nb2 0.38830 0.02760 0.04830
Cs1 -0.00249 0.00204 -0.00109
Cs2 -0.00052 -0.00004 -0.00134
Cs3 -0.00397 0.00020 0.00206
Cs4 -0.00381 -0.00099 -0.00067
Cs5 0.00045 -0.00030 -0.00082
Cs6 0.00175 -0.00072 -0.00090
Cs7 -0.00065 0.00014 0.00007
Cs8 -0.00151 0.00024 -0.00076
Cs9 0.00572 0.00201 -0.00010
Cs10 0.00422 -0.00069 -0.00067
Cs11 0.00461 0.00026 0.00247
Cs12 0.00333 0.00198 0.00006
Cs13 0.01070 -0.00398 -0.00411
Cs14 0.00088 -0.00024 -0.00228
Cs15 0.00177 -0.00092 0.00202

O16 moved by -0.01500 -0.00001 0.00000
O1 -0.00236 -0.00242 -0.00166
O2 -0.00104 0.00040 -0.00085
O3 0.00113 0.00074 0.00116
O4 -0.00140 0.00455 -0.00052
O5 0.00029 -0.00048 -0.00040
O6 0.00179 -0.00068 -0.00186
O7 0.00062 -0.00238 -0.00163
O8 -0.00140 0.00113 -0.00013
O9 -0.00369 -0.00343 -0.00208
O10 0.00335 0.00116 0.00167
O11 -0.00024 0.00055 -0.00032
O12 -0.00162 -0.00042 0.00080
O13 -0.00679 0.01803 -0.05515
O14 -0.00119 -0.00040 0.00778
O15 -0.00120 0.00064 -0.00256
O16 0.42358 0.03456 0.05063
O17 -0.00169 -0.00017 -0.00109
O18 -0.00298 0.00132 -0.00465
O19 -0.00071 -0.00010 -0.00003
O20 -0.00053 -0.00183 0.00102
O21 -0.00754 -0.05693 0.00628
O22 0.00001 -0.00068 0.00133
O23 -0.00005 0.00045 0.00086
O24 -0.02837 0.03129 0.03928
Na1 0.00502 -0.00192 -0.00054
Na2 -0.00029 0.00040 0.00060
Na3 0.00029 0.00039 0.00012
P1 0.00297 0.00006 0.00267
V1 0.00205 0.00127 -0.00417
V2 0.00071 -0.00264 0.00431
As1 -0.00078 0.00116 -0.00108
Nb1 0.00003 0.00040 0.00028
Nb2 -0.35860 -0.02515 -0.04298
Cs1 0.00480 -0.00155 0.00155
Cs2 -0.00079 0.00011 -0.00017
Cs3 0.00412 0.00107 -0.00182
Cs4 0.00331 0.00030 0.00239
Cs5 0.00034 -0.00035 0.00049
Cs6 -0.00043 0.00088 -0.00064
Cs7 -0.00012 0.00016 -0.00014
Cs8 -0.00016 0.00042 0.00007
Cs9 -0.00542 -0.00198 -0.00094
Cs10 -0.00500 0.00063 0.00156
Cs11 -0.00510 0.00105 -0.00230
Cs12 -0.00342 -0.00136 0.00095
Cs13 -0.01066 0.00148 0.00361
Cs14 -0.00168 0.00087 0.00222
Cs15 0.00084 -0.00069 -0.00392

O16 moved by 0.00045 0.01499 -0.00001
O1 -0.00098 0.00386 -0.00217
O2 -0.00143 0.00050 0.00014
O3 -0.00112 0.00031 -0.00079
O4 0.00111 0.00581 -0.00199
O5 0.00020 0.00012 0.00022
O6 -0.00095 0.00207 0.00075
O7 -0.00040 -0.00196 -0.00146
O8 -0.00063 -0.00148 -0.00067
O9 0.00085 0.00014 -0.00223
O10 0.00129 0.00324 0.00265
O11 0.00098 0.00081 0.00206
O12 0.00081 0.00212 0.00168
O13 -0.00634 -0.00700 0.00594
O14 -0.00031 -0.00238 0.00359
O15 -0.00075 -0.00148 -0.00025
O16 -0.04638 -0.04917 -0.01503
O17 0.00137 -0.00074 0.00011
O18 0.00067 0.00026 0.00034
O19 0.00106 -0.00109 -0.00109
O20 -0.00102 -0.00227 0.00081
O21 0.02109 -0.00670 0.00417
O22 -0.00058 -0.00090 0.00048
O23 -0.00083 0.00119 0.00023
O24 -0.00774 -0.00910 -0.00830
Na1 -0.00046 -0.00029 0.00007
Na2 -0.00030 0.00061 0.00063
Na3 0.00012 0.00033 -0.00019
P1 -0.00116 -0.00520 0.00181
V1 -0.00063 0.00206 -0.00180
V2 -0.00108 0.00049 -0.00050
As1 0.00352 0.00048 -0.00025
Nb1 0.00112 -0.00065 -0.00062
Nb2 0.03848 0.06176 0.00502
Cs1 0.00083 0.00035 0.00036
Cs2 -0.00067 0.00006 -0.00066
Cs3 -0.00023 0.00029 0.00077
Cs4 -0.00054 -0.00045 0.00031
Cs5 0.00040 -0.00028 -0.00059
Cs6 0.00186 -0.00315 -0.00039
Cs7 -0.00036 -0.00027 -0.00026
Cs8 -0.00106 -0.00014 -0.00055
Cs9 -0.00029 0.00174 0.00049
Cs10 -0.00065 0.00502 0.00333
Cs11 -0.00078 0.00117 0.00219
Cs12 0.00123 -0.00087 0.00304
Cs13 -0.00052 0.00010 -0.00018
Cs14 -0.00033 0.00086 -0.00033
Cs15 0.00156 -0.00024 -0.00085

O16 moved by -0.00045 -0.01499 0.00001
O1 -0.00398 -0.00601 -0.00098
O2 -0.00141 0.00017 -0.00033
O3 0.00050 -0.00116 -0.00151
O4 0.00139 0.00003 -0.00009
O5 0.00003 -0.00016 -0.00025
O6 0.00018 -0.00282 -0.00107
O7 0.00060 -0.00316 -0.00124
O8 -0.00012 0.00122 0.00061
O9 -0.00132 -0.00246 -0.00245
O10 -0.00031 -0.00132 0.00109
O11 0.00065 0.00096 0.00129
O12 -0.00068 -0.00206 0.00215
O13 0.00435 0.00810 -0.01121
O14 0.00102 0.00167 0.00132
O15 -0.00189 0.00218 -0.00158
O16 0.05096 0.05076 0.01551
O17 0.00080 -0.00027 -0.00032
O18 -0.00053 0.00266 -0.00115
O19 -0.00094 0.00185 0.00073
O20 -0.00088 -0.00229 0.00032
O21 -0.02032 0.00202 -0.00345
O22 -0.00055 -0.00073 0.00031
O23 -0.00040 -0.00011 0.00035
O24 0.00486 0.01460 0.01311
Na1 0.00081 -0.00077 -0.00001
Na2 -0.00032 0.00046 0.00057
Na3 0.00011 0.00031 0.00003
P1 0.00398 0.00447 0.00051
V1 -0.00028 -0.00109 -0.00023
V2 0.00015 -0.00327 0.00073
As1 0.00180 0.00231 0.00109
Nb1 0.00070 0.00115 0.00097
Nb2 -0.04127 -0.06313 -0.00476
Cs1 0.00153 0.00007 0.00017
Cs2 -0.00065 0.00001 -0.00083
Cs3 0.00042 0.00104 -0.00062
Cs4 0.00007 -0.00017 0.00149
Cs5 0.00039 -0.00038 0.00029
Cs6 -0.00064 0.00339 -0.00115
Cs7 -0.00041 0.00056 0.00019
Cs8 -0.00058 0.00080 -0.00012
Cs9 0.00054 -0.00158 -0.00141
Cs10 -0.00015 -0.00527 -0.00264
Cs11 0.00031 0.00009 -0.00207
Cs12 -0.00131 0.00153 -0.00205
Cs13 0.00232 -0.00269 -0.00050
Cs14 -0.00050 -0.00022 0.00030
Cs15 0.00101 -0.00137 -0.00108

O16 moved by 0.00408 0.00006 0.01444
O1 -0.00268 -0.00013 -0.00602
O2 -0.00085 0.00023 0.00128
O3 -0.00209 -0.00056 -0.00175
O4 0.00205 0.00337 -0.00377
O5 -0.00016 -0.00043 0.00168
O6 -0.00304 0.00013 0.00340
O7 0.00018 -0.00230 0.00025
O8 0.00074 -0.00112 0.00093
O9 0.00106 -0.00134 -0.00460
O10 0.00177 0.00102 0.00442
O11 0.00222 0.00168 0.00514
O12 0.00213 0.00037 -0.00141
O13 0.01922 -0.00235 0.00829
O14 -0.00135 -0.00093 0.00451
O15 0.00053 -0.00020 0.00247
O16 -0.17004 -0.02267 -0.06727
O17 0.00089 -0.00041 0.00118
O18 0.00271 0.00126 0.00152
O19 -0.00036 0.00057 0.00120
O20 -0.00170 -0.00276 0.00198
O21 0.00039 0.02129 -0.00667
O22 0.00012 -0.00014 0.00266
O23 -0.00155 0.00099 0.00105
O24 -0.00283 -0.01479 -0.02567
Na1 -0.00197 0.00002 0.00110
Na2 -0.00047 0.00063 -0.00071
Na3 -0.00015 0.00039 -0.00134
P1 0.00050 -0.00073 0.00645
V1 -0.00020 0.00022 -0.00409
V2 -0.00393 -0.00072 -0.00469
As1 0.00678 0.00142 -0.00081
Nb1 0.00051 0.00048 -0.00337
Nb2 0.14951 0.01052 0.07917
Cs1 -0.00002 0.00112 -0.00035
Cs2 -0.00046 -0.00005 -0.00266
Cs3 -0.00143 0.00066 0.00164
Cs4 -0.00153 -0.00095 0.00034
Cs5 0.00052 -0.00034 -0.00208
Cs6 0.00103 -0.00030 0.00115
Cs7 -0.00022 0.00009 -0.00129
Cs8 -0.00166 0.00023 -0.00157
Cs9 0.00108 0.00147 0.00339
Cs10 0.00049 0.00278 0.00541
Cs11 0.00214 0.00224 0.00163
Cs12 0.00020 0.00257 0.00077
Cs13 -0.00023 -0.00174 0.00098
Cs14 -0.00037 0.00006 -0.00253
Cs15 0.00255 -0.00098 -0.00133

O16 moved by -0.00408 -0.00006 -0.01444
O1 -0.00225 -0.00199 0.00290
O2 -0.00200 0.00044 -0.00147
O3 0.00147 -0.00030 -0.00054
O4 0.00047 0.00247 0.00171
O5 0.00039 0.00041 -0.00173
O6 0.00226 -0.00087 -0.00372
O7 0.00001 -0.00283 -0.00296
O8 -0.00149 0.00088 -0.00100
O9 -0.00150 -0.00099 -0.00007
O10 -0.00082 0.00088 -0.00072
O11 -0.00061 0.00008 -0.00181
O12 -0.00199 -0.00031 0.00528
O13 -0.02071 0.00327 -0.01334
O14 0.00207 0.00023 0.00038
O15 -0.00319 0.00089 -0.00433
O16 0.16951 0.02347 0.06874
O17 0.00129 -0.00060 -0.00139
O18 -0.00258 0.00165 -0.00236
O19 0.00049 0.00018 -0.00158
O20 -0.00020 -0.00181 -0.00085
O21 -0.00008 -0.02581 0.00735
O22 -0.00126 -0.00150 -0.00188
O23 0.00031 0.00009 -0.00048
O24 -0.00008 0.01987 0.03028
Na1 0.00231 -0.00107 -0.00105
Na2 -0.00014 0.00044 0.00192
Na3 0.00039 0.00024 0.00119
P1 0.00224 0.00001 -0.00419
V1 -0.00072 0.00076 0.00207
V2 0.00302 -0.00208 0.00497
As1 -0.00146 0.00137 0.00165
Nb1 0.00132 0.00002 0.00376
Nb2 -0.14711 -0.01056 -0.07987
Cs1 0.00237 -0.00067 0.00087
Cs2 -0.00085 0.00012 0.00118
Cs3 0.00161 0.00065 -0.00151
Cs4 0.00105 0.00031 0.00145
Cs5 0.00026 -0.00032 0.00179
Cs6 0.00023 0.00051 -0.00271
Cs7 -0.00055 0.00021 0.00122
Cs8 0.00002 0.00043 0.00090
Cs9 -0.00081 -0.00137 -0.00438
Cs10 -0.00128 -0.00306 -0.00469
Cs11 -0.00261 -0.00098 -0.00144
Cs12 -0.00028 -0.00196 0.00021
Cs13 0.00193 -0.00084 -0.00165
Cs14 -0.00046 0.00058 0.00249
Cs15 0.00000 -0.00062 -0.00058

O17 moved by 0.01500 0.00001 0.00000
O1 -0.00363 -0.00116 -0.00300
O2 -0.00143 -0.00157 0.00036
O3 -0.00095 -0.00047 -0.00046
O4 -0.00051 0.00265 -0.00027
O5 0.00403 -0.00253 -0.00088
O6 -0.00342 -0.00045 -0.00218
O7 0.00463 -0.00140 -0.00150
O8 0.00061 0.00018 -0.00047
O9 -0.00138 -0.00145 -0.00180
O10 0.00321 0.00015 0.00405
O11 0.00477 0.00082 0.00151
O12 -0.00015 -0.00002 0.00150
O13 0.00185 0.00146 0.00395
O14 0.02039 0.01995 -0.04797
O15 -0.00006 0.00025 -0.00257
O16 0.00416 0.00062 -0.00102
O17 -0.45600 0.07166 0.02015
O18 0.00077 0.00168 -0.00162
O19 0.00040 -0.05464 -0.00065
O20 -0.00284 -0.00332 0.00304
O21 0.00106 -0.00273 0.00069
O22 0.02586 0.01849 0.04279
O23 -0.00243 0.00188 0.00196
O24 -0.00207 0.00301 0.00350
Na1 0.00009 -0.00039 0.00003
Na2 -0.00568 0.00293 -0.00268
Na3 -0.00465 -0.00159 -0.00212
P1 0.00313 0.00010 0.00179
V1 0.39741 -0.05573 -0.01511
V2 -0.00301 -0.00193 0.00123
As1 0.00747 0.00145 -0.00091
Nb1 -0.00356 0.00299 -0.00168
Nb2 -0.00295 0.00031 -0.00324
Cs1 0.00665 -0.00164 0.00004
Cs2 0.00420 0.00047 0.00042
Cs3 0.00000 0.00056 -0.00012
Cs4 0.00519 -0.00076 -0.00122
Cs5 0.00507 -0.00143 -0.00033
Cs6 -0.00005 0.00030 -0.00105
Cs7 0.00067 0.00069 -0.00119
Cs8 -0.00186 0.00040 -0.00004
Cs9 -0.00264 -0.00259 0.00150
Cs10 -0.00034 0.00004 0.00105
Cs11 -0.00385 0.00279 0.00320
Cs12 -0.00004 0.00027 0.00126
Cs13 0.00193 -0.00098 0.00126
Cs14 -0.00202 0.00084 0.00182
Cs15 0.00200 -0.00026 -0.00300

O17 moved by -0.01500 -0.00001 0.00000
O1 -0.00132 -0.00097 -0.00017
O2 -0.00133 0.00220 -0.00052
O3 0.00029 -0.00038 -0.00185
O4 0.00301 0.00320 -0.00180
O5 -0.00375 0.00258 0.00085
O6 0.00257 -0.00029 0.00185
O7 -0.00437 -0.00381 -0.00119
O8 -0.00132 -0.00041 0.00040
O9 0.00093 -0.00090 -0.00288
O10 -0.00222 0.00175 -0.00032
O11 -0.00308 0.00094 0.00194
O12 0.00031 0.00008 0.00232
O13 -0.00374 -0.00058 -0.00885
O14 -0.01967 -0.02010 0.05166
O15 -0.00251 0.00043 0.00071
O16 -0.00143 0.00021 0.00097
O17 0.42608 -0.06595 -0.01862
O18 -0.00060 0.00123 0.00077
O19 -0.00076 0.05409 0.00032
O20 0.00090 -0.00125 -0.00189
O21 -0.00060 -0.00160 -0.00003
O22 -0.02676 -0.01960 -0.04093
O23 0.00115 -0.00078 -0.00138
O24 -0.00074 0.00218 0.00110
Na1 0.00023 -0.00063 0.00004
Na2 0.00505 -0.00180 0.00381
Na3 0.00487 0.00218 0.00191
P1 -0.00037 -0.00082 0.00054
V1 -0.36512 0.05019 0.01154
V2 0.00197 -0.00089 -0.00103
As1 -0.00203 0.00134 0.00174
Nb1 0.00524 -0.00250 0.00206
Nb2 0.00235 -0.00084 0.00373
Cs1 -0.00433 0.00201 0.00041
Cs2 -0.00553 -0.00032 -0.00181
Cs3 0.00016 0.00075 0.00028
Cs4 -0.00573 0.00020 0.00285
Cs5 -0.00427 0.00070 0.00010
Cs6 0.00129 -0.00009 -0.00049
Cs7 -0.00138 -0.00035 0.00111
Cs8 0.00019 0.00026 -0.00063
Cs9 0.00293 0.00251 -0.00253
Cs10 -0.00043 -0.00003 -0.00006
Cs11 0.00338 -0.00138 -0.00308
Cs12 -0.00004 0.00027 -0.00017
Cs13 -0.00032 -0.00159 -0.00191
Cs14 0.00028 -0.00022 -0.00192
Cs15 0.00060 -0.00134 0.00108

O17 moved by 0.00045 0.01499 -0.00001
O1 -0.00225 -0.00042 -0.00136
O2 -0.00309 0.00583 -0.00002
O3 -0.00030 -0.00020 -0.00135
O4 0.00256 0.00432 -0.00239
O5 -0.00100 0.00082 -0.00027
O6 -0.00040 0.00248 -0.00065
O7 -0.00005 0.00017 -0.00058
O8 -0.00104 -0.00126 0.00054
O9 -0.00094 -0.00019 -0.00095
O10 -0.00015 0.00260 0.00163
O11 0.00062 0.00012 0.00095
O12 0.00005 0.00066 0.00190
O13 -0.00063 -0.00147 -0.00141
O14 0.00797 -0.01210 0.01232
O15 -0.00130 -0.00125 -0.00106
O16 0.00109 0.00019 0.00016
O17 0.05737 -0.07290 0.00150
O18 -0.00002 0.00133 -0.00033
O19 -0.02682 0.00003 0.00145
O20 -0.00145 -0.00110 -0.00026
O21 -0.00092 -0.00341 -0.00066
O22 0.00641 -0.01264 -0.01024
O23 0.00003 0.00142 0.00068
O24 -0.00130 0.00248 0.00213
Na1 0.00014 -0.00052 -0.00001
Na2 0.00060 0.00032 0.00133
Na3 0.00067 0.00079 0.00008
P1 0.00134 -0.00309 0.00113
V1 -0.04609 0.08154 0.00094
V2 -0.00014 0.00022 0.00036
As1 0.00255 -0.00040 0.00087
Nb1 0.00349 -0.00520 -0.00003
Nb2 0.00024 0.00139 -0.00019
Cs1 -0.00036 0.00077 -0.00229
Cs2 -0.00023 0.00262 0.00090
Cs3 0.00007 0.00064 0.00028
Cs4 0.00044 0.00312 -0.00005
Cs5 0.00066 0.00421 -0.00224
Cs6 0.00066 -0.00061 -0.00069
Cs7 -0.00171 -0.00276 -0.00032
Cs8 -0.00084 -0.00030 -0.00023
Cs9 0.00029 0.00031 -0.00060
Cs10 -0.00039 -0.00001 0.00066
Cs11 0.00050 0.00014 -0.00083
Cs12 -0.00001 0.00021 0.00015
Cs13 0.00062 -0.00067 -0.00052
Cs14 0.00180 0.00208 0.00012
Cs15 0.00129 -0.00040 -0.00051

O17 moved by -0.00045 -0.01499 0.00001
O1 -0.00266 -0.00171 -0.00177
O2 0.00019 -0.00511 -0.00016
O3 -0.00034 -0.00065 -0.00096
O4 0.00000 0.00153 0.00030
O5 0.00119 -0.00088 0.00024
O6 -0.00038 -0.00322 0.00038
O7 0.00020 -0.00527 -0.00211
O8 0.00029 0.00099 -0.00060
O9 0.00053 -0.00215 -0.00376
O10 0.00106 -0.00069 0.00208
O11 0.00098 0.00165 0.00239
O12 0.00012 -0.00060 0.00193
O13 -0.00133 0.00234 -0.00345
O14 -0.00737 0.01113 -0.00711
O15 -0.00135 0.00194 -0.00075
O16 0.00160 0.00064 -0.00017
O17 -0.05353 0.07120 -0.00193
O18 0.00018 0.00159 -0.00051
O19 0.02754 0.00089 -0.00184
O20 -0.00044 -0.00344 0.00138
O21 0.00132 -0.00095 0.00130
O22 -0.00767 0.01075 0.01079
O23 -0.00126 -0.00036 -0.00012
O24 -0.00150 0.00271 0.00246
Na1 0.00017 -0.00051 0.00008
Na2 -0.00117 0.00072 -0.00011
Na3 -0.00040 -0.00013 -0.00021
P1 0.00136 0.00237 0.00120
V1 0.04322 -0.07942 -0.00290
V2 -0.00078 -0.00300 -0.00011
As1 0.00277 0.00318 -0.00003
Nb1 -0.00156 0.00567 0.00039
Nb2 -0.00078 -0.00188 0.00067
Cs1 0.00267 -0.00050 0.00269
Cs2 -0.00112 -0.00243 -0.00222
Cs3 0.00009 0.00067 -0.00011
Cs4 -0.00096 -0.00357 0.00163
Cs5 0.00004 -0.00511 0.00221
Cs6 0.00060 0.00081 -0.00084
Cs7 0.00091 0.00303 0.00025
Cs8 -0.00080 0.00096 -0.00045
Cs9 0.00003 -0.00031 -0.00050
Cs10 -0.00038 0.00001 0.00030
Cs11 -0.00093 0.00119 0.00087
Cs12 -0.00006 0.00034 0.00091
Cs13 0.00095 -0.00190 -0.00015
Cs14 -0.00250 -0.00144 -0.00017
Cs15 0.00128 -0.00122 -0.00138

O17 moved by 0.00408 0.00006 0.01444
O1 -0.00328 -0.00134 -0.00092
O2 -0.00198 -0.00013 -0.00402
O3 0.00031 -0.00015 0.00097
O4 -0.00046 0.00204 0.00140
O5 0.00089 0.00023 -0.00214
O6 0.00079 0.00022 0.00214
O7 0.00063 -0.00288 -0.00323
O8 -0.00097 -0.00010 0.00093
O9 -0.00127 -0.00089 -0.00052
O10 0.00197 0.00017 -0.00096
O11 0.00094 0.00100 0.00170
O12 -0.00008 -0.00011 0.00425
O13 0.00248 0.00061 0.00289
O14 -0.01775 0.01033 -0.01987
O15 -0.00271 0.00029 0.00084
O16 0.00307 0.00064 0.00073
O17 -0.09939 0.01867 -0.06089
O18 -0.00055 0.00082 0.00171
O19 0.00010 -0.01164 -0.00412
O20 -0.00026 -0.00284 0.00131
O21 0.00098 -0.00257 0.00203
O22 0.02297 -0.00334 -0.00359
O23 0.00026 0.00098 0.00130
O24 -0.00224 0.00358 0.00483
Na1 0.00017 -0.00047 -0.00107
Na2 -0.00196 0.00121 0.00057
Na3 -0.00086 -0.00021 -0.00013
P1 0.00306 0.00029 -0.00176
V1 0.09105 -0.01135 0.07001
V2 0.00134 -0.00105 -0.00190
As1 0.00089 0.00101 -0.00179
Nb1 -0.00010 0.00104 0.00512
Nb2 -0.00202 -0.00025 -0.00489
Cs1 0.00212 -0.00098 0.00116
Cs2 0.00127 0.00204 0.00519
Cs3 0.00018 0.00064 -0.00148
Cs4 0.00000 -0.00175 0.00436
Cs5 0.00052 -0.00417 0.00404
Cs6 -0.00001 0.00037 -0.00200
Cs7 -0.00057 0.00011 0.00125
Cs8 -0.00043 0.00036 -0.00085
Cs9 -0.00021 -0.00021 -0.00024
Cs10 -0.00036 0.00001 -0.00086
Cs11 -0.00078 0.00072 0.00079
Cs12 -0.00007 0.00028 -0.00101
Cs13 0.00155 -0.00138 -0.00151
Cs14 0.00000 0.00065 0.00307
Cs15 0.00081 -0.00060 -0.00280

O17 moved by -0.00408 -0.00006 -0.01444
O1 -0.00163 -0.00079 -0.00221
O2 -0.00087 0.00080 0.00386
O3 -0.00095 -0.00071 -0.00329
O4 0.00303 0.00382 -0.00350
O5 -0.00069 -0.00026 0.00210
O6 -0.00157 -0.00094 -0.00242
O7 -0.00047 -0.00223 0.00054
O8 0.00023 -0.00016 -0.00099
O9 0.00086 -0.00146 -0.00418
O10 -0.00106 0.00175 0.00472
O11 0.00066 0.00076 0.00164
O12 0.00024 0.00017 -0.00043
O13 -0.00450 0.00025 -0.00783
O14 0.01849 -0.01101 0.02500
O15 0.00008 0.00040 -0.00266
O16 -0.00039 0.00018 -0.00075
O17 0.10231 -0.02023 0.06165
O18 0.00071 0.00209 -0.00256
O19 -0.00003 0.01280 0.00375
O20 -0.00164 -0.00171 -0.00020
O21 -0.00057 -0.00176 -0.00139
O22 -0.02368 0.00159 0.00403
O23 -0.00149 0.00009 -0.00074
O24 -0.00056 0.00160 -0.00025
Na1 0.00014 -0.00055 0.00114
Na2 0.00139 -0.00014 0.00066
Na3 0.00113 0.00085 -0.00001
P1 -0.00036 -0.00102 0.00411
V1 -0.09289 0.01228 -0.07286
V2 -0.00228 -0.00172 0.00215
As1 0.00444 0.00177 0.00266
Nb1 0.00197 -0.00056 -0.00479
Nb2 0.00149 -0.00026 0.00542
Cs1 0.00017 0.00136 -0.00074
Cs2 -0.00265 -0.00171 -0.00637
Cs3 -0.00001 0.00068 0.00165
Cs4 -0.00053 0.00140 -0.00288
Cs5 0.00019 0.00332 -0.00423
Cs6 0.00128 -0.00016 0.00047
Cs7 -0.00021 0.00018 -0.00132
Cs8 -0.00122 0.00030 0.00018
Cs9 0.00052 0.00020 -0.00086
Cs10 -0.00040 0.00000 0.00183
Cs11 0.00035 0.00062 -0.00077
Cs12 0.00000 0.00026 0.00208
Cs13 0.00002 -0.00119 0.00085
Cs14 -0.00078 -0.00002 -0.00311
Cs15 0.00176 -0.00101 0.00090

O18 moved by 0.01500 0.00001 0.00000
O1 -0.00405 -0.00134 -0.00108
O2 -0.00131 0.00039 -0.00098
O3 0.00305 0.00109 0.00078
O4 0.00052 0.00280 -0.00150
O5 0.00008 0.00090 -0.00116
O6 0.00185 -0.00041 0.00027
O7 0.00013 -0.00346 -0.00235
O8 -0.01104 0.02256 0.00567
O9 -0.00128 0.00007 -0.00333
O10 0.00029 0.00086 0.00002
O11 -0.02302 -0.01545 -0.00692
O12 -0.00255 0.00087 0.00196
O13 -0.00114 0.00101 -0.00513
O14 0.00055 0.00001 0.00088
O15 0.02264 0.00525 -0.02002
O16 0.00442 0.00092 0.00186
O17 0.00178 -0.00063 -0.00094
O18 -0.12841 -0.06915 0.13687
O19 0.00004 0.00035 -0.00065
O20 -0.00051 -0.00120 0.00226
O21 0.00064 -0.00400 0.00021
O22 -0.00146 -0.00107 0.00029
O23 -0.00037 0.00058 0.00174
O24 0.00785 0.00110 -0.00572
Na1 0.00578 0.00133 -0.00132
Na2 0.00134 0.00110 0.00064
Na3 0.00240 -0.00009 0.00000
P1 0.00416 -0.00107 0.00142
V1 -0.00109 0.00038 0.00035
V2 0.12593 0.04979 -0.10766
As1 -0.00095 -0.00005 -0.00242
Nb1 0.00073 0.00026 0.00220
Nb2 -0.00558 0.00306 0.00499
Cs1 0.00120 0.00005 0.00129
Cs2 -0.00248 -0.00082 0.00045
Cs3 0.00196 0.00335 -0.00081
Cs4 -0.00028 -0.00021 0.00182
Cs5 -0.00113 0.00078 0.00102
Cs6 -0.00027 -0.00011 -0.00031
Cs7 -0.00044 0.00006 0.00010
Cs8 0.00083 -0.00115 -0.00163
Cs9 0.00023 0.00015 -0.00008
Cs10 0.00044 0.00284 -0.00278
Cs11 -0.00015 0.00055 0.00061
Cs12 -0.00169 -0.00141 -0.00146
Cs13 0.00363 -0.00062 0.00214
Cs14 -0.00054 0.00027 0.00158
Cs15 -0.00270 -0.00059 -0.00314

O18 moved by -0.01500 -0.00001 0.00000
O1 -0.00088 -0.00078 -0.00207
O2 -0.00156 0.00029 0.00080
O3 -0.00370 -0.00197 -0.00309
O4 0.00202 0.00306 -0.00059
O5 0.00015 -0.00094 0.00113
O6 -0.00268 -0.00034 -0.00056
O7 0.00006 -0.00167 -0.00034
O8 0.01028 -0.02293 -0.00559
O9 0.00086 -0.00242 -0.00137
O10 0.00066 0.00105 0.00373
O11 0.02458 0.01705 0.01044
O12 0.00273 -0.00079 0.00185
O13 -0.00081 -0.00014 0.00028
O14 0.00018 -0.00071 0.00401
O15 -0.02515 -0.00430 0.01756
O16 -0.00175 -0.00010 -0.00189
O17 0.00040 -0.00038 0.00075
O18 0.12866 0.07075 -0.13402
O19 0.00009 0.00039 0.00029
O20 -0.00140 -0.00339 -0.00114
O21 -0.00021 -0.00033 0.00044
O22 0.00033 -0.00057 0.00048
O23 -0.00087 0.00050 -0.00118
O24 -0.01075 0.00410 0.01044
Na1 -0.00568 -0.00273 0.00161
Na2 -0.00197 -0.00004 0.00056
Na3 -0.00219 0.00073 -0.00016
P1 -0.00144 0.00035 0.00092
V1 0.00017 0.00060 -0.00238
V2 -0.12665 -0.05079 0.10430
As1 0.00634 0.00287 0.00328
Nb1 0.00112 0.00024 -0.00185
Nb2 0.00505 -0.00362 -0.00456
Cs1 0.00114 0.00041 -0.00078
Cs2 0.00119 0.00089 -0.00194
Cs3 -0.00187 -0.00199 0.00101
Cs4 -0.00020 -0.00043 -0.00004
Cs5 0.00194 -0.00144 -0.00132
Cs6 0.00153 0.00032 -0.00124
Cs7 -0.00034 0.00024 -0.00017
Cs8 -0.00250 0.00180 0.00095
Cs9 0.00007 -0.00018 -0.00100
Cs10 -0.00095 -0.00293 0.00378
Cs11 -0.00029 0.00081 -0.00055
Cs12 0.00164 0.00196 0.00254
Cs13 -0.00206 -0.00196 -0.00281
Cs14 -0.00029 0.00036 -0.00164
Cs15 0.00505 -0.00100 0.00115

O18 moved by 0.00045 0.01499 -0.00001
O1 -0.00372 0.00001 -0.00288
O2 -0.00149 0.00046 -0.00079
O3 0.00113 0.00333 0.00103
O4 0.00204 0.00539 -0.00222
O5 0.00017 0.00123 -0.00081
O6 -0.00042 0.00090 0.00157
O7 0.00015 -0.00346 -0.00184
O8 0.00732 0.01936 -0.01987
O9 -0.00055 0.00011 -0.00521
O10 0.00027 0.00095 0.00019
O11 -0.01797 -0.01957 -0.00646
O12 -0.00083 0.00674 -0.00164
O13 -0.00116 0.00065 -0.00415
O14 0.00072 0.00009 0.00099
O15 0.02112 -0.01241 0.00558
O16 0.00157 -0.00077 -0.00020
O17 0.00134 -0.00064 -0.00084
O18 -0.07428 -0.11910 0.13605
O19 0.00010 -0.00009 -0.00072
O20 -0.00037 -0.00253 0.00202
O21 -0.00048 -0.00381 0.00138
O22 -0.00160 -0.00109 -0.00105
O23 -0.00132 0.00281 0.00099
O24 0.00174 -0.00078 -0.00046
Na1 0.00229 0.00720 -0.00207
Na2 0.00062 0.00167 0.00095
Na3 0.00189 -0.00105 0.00153
P1 0.00266 -0.00413 0.00661
V1 -0.00050 0.00094 0.00094
V2 0.05585 0.12130 -0.10579
As1 0.00197 -0.00129 -0.00360
Nb1 0.00088 0.00003 0.00163
Nb2 -0.00093 0.00268 0.00252
Cs1 0.00116 0.00029 0.00130
Cs2 -0.00203 -0.00133 0.00059
Cs3 0.00330 -0.00242 -0.00369
Cs4 -0.00028 -0.00044 0.00160
Cs5 -0.00011 0.00095 0.00014
Cs6 0.00035 -0.00090 -0.00012
Cs7 -0.00048 -0.00003 0.00014
Cs8 -0.00042 -0.00548 -0.00375
Cs9 0.00026 -0.00023 0.00000
Cs10 0.00218 0.00189 -0.00002
Cs11 -0.00014 0.00086 0.00104
Cs12 -0.00171 -0.00241 -0.00154
Cs13 0.00115 0.00188 0.00270
Cs14 -0.00054 0.00029 0.00149
Cs15 -0.00086 0.00186 -0.00324

O18 moved by -0.00045 -0.01499 0.00001
O1 -0.00119 -0.00214 -0.00025
O2 -0.00137 0.00021 0.00061
O3 -0.00180 -0.00421 -0.00336
O4 0.00049 0.00043 0.00017
O5 0.00006 -0.00127 0.00076
O6 -0.00038 -0.00164 -0.00188
O7 0.00004 -0.00166 -0.00085
O8 -0.00777 -0.01950 0.01917
O9 0.00011 -0.00245 0.00056
O10 0.00067 0.00096 0.00355
O11 0.01945 0.02130 0.01000
O12 0.00102 -0.00676 0.00554
O13 -0.00080 0.00023 -0.00072
O14 0.00000 -0.00079 0.00392
O15 -0.02385 0.01311 -0.00725
O16 0.00113 0.00160 0.00017
O17 0.00084 -0.00036 0.00066
O18 0.07335 0.12280 -0.13400
O19 0.00003 0.00085 0.00036
O20 -0.00155 -0.00202 -0.00091
O21 0.00091 -0.00054 -0.00073
O22 0.00048 -0.00055 0.00186
O23 0.00008 -0.00175 -0.00044
O24 -0.00453 0.00600 0.00505
Na1 -0.00255 -0.00896 0.00260
Na2 -0.00124 -0.00062 0.00024
Na3 -0.00166 0.00172 -0.00170
P1 0.00005 0.00343 -0.00438
V1 -0.00043 0.00003 -0.00299
V2 -0.05516 -0.12423 0.10286
As1 0.00341 0.00409 0.00448
Nb1 0.00095 0.00046 -0.00127
Nb2 0.00036 -0.00318 -0.00203
Cs1 0.00118 0.00016 -0.00079
Cs2 0.00073 0.00142 -0.00210
Cs3 -0.00317 0.00389 0.00387
Cs4 -0.00020 -0.00020 0.00017
Cs5 0.00090 -0.00163 -0.00045
Cs6 0.00091 0.00112 -0.00143
Cs7 -0.00030 0.00033 -0.00021
Cs8 -0.00124 0.00616 0.00312
Cs9 0.00004 0.00021 -0.00109
Cs10 -0.00290 -0.00198 0.00103
Cs11 -0.00031 0.00050 -0.00098
Cs12 0.00163 0.00298 0.00262
Cs13 0.00044 -0.00448 -0.00333
Cs14 -0.00028 0.00034 -0.00156
Cs15 0.00343 -0.00350 0.00135

O18 moved by 0.00408 0.00006 0.01444
O1 -0.00051 -0.00189 -0.00145
O2 -0.00172 0.00027 0.00212
O3 -0.00093 -0.00116 -0.00643
O4 0.00153 0.00307 -0.00060
O5 -0.00029 -0.00211 0.00280
O6 -0.00080 -0.00106 -0.00334
O7 -0.00017 -0.00043 0.00133
O8 0.00510 -0.03634 -0.01030
O9 0.00022 -0.00520 -0.00047
O10 0.00110 0.00126 0.00682
O11 0.00406 0.00184 0.03622
O12 0.00098 -0.00376 0.00001
O13 -0.00132 -0.00049 0.00224
O14 -0.00033 -0.00162 0.00922
O15 -0.03751 0.01334 -0.01712
O16 0.00627 0.00114 0.00130
O17 0.00013 -0.00042 0.00213
O18 0.09155 0.10483 -0.26710
O19 0.00012 0.00055 0.00168
O20 -0.00012 -0.00046 -0.00102
O21 -0.00011 0.00076 -0.00040
O22 0.00212 0.00006 0.00512
O23 0.00009 -0.00117 -0.00199
O24 -0.00768 0.00335 0.00275
Na1 0.00248 0.00090 0.00490
Na2 -0.00262 -0.00114 -0.00207
Na3 -0.00291 0.00292 -0.00275
P1 -0.00211 0.00316 0.00186
V1 -0.00009 0.00043 -0.00816
V2 -0.06398 -0.07850 0.24030
As1 0.00287 0.00229 0.00709
Nb1 0.00182 0.00016 -0.00561
Nb2 -0.00016 -0.00311 -0.00353
Cs1 0.00139 0.00078 -0.00273
Cs2 0.00167 0.00213 -0.00312
Cs3 -0.00006 -0.00086 0.00657
Cs4 0.00031 -0.00082 -0.00177
Cs5 0.00221 -0.00258 -0.00264
Cs6 0.00115 0.00073 -0.00129
Cs7 -0.00045 0.00020 -0.00121
Cs8 -0.00079 0.00063 0.00236
Cs9 -0.00071 -0.00050 -0.00238
Cs10 -0.00248 0.00066 0.00599
Cs11 -0.00080 0.00116 -0.00256
Cs12 -0.00054 -0.00043 0.00512
Cs13 -0.00065 -0.00150 0.00059
Cs14 -0.00007 0.00036 -0.00375
Cs15 0.00278 -0.00154 0.00525

O18 moved by -0.00408 -0.00006 -0.01444
O1 -0.00443 -0.00024 -0.00172
O2 -0.00114 0.00041 -0.00229
O3 0.00032 0.00033 0.00412
O4 0.00101 0.00281 -0.00151
O5 0.00051 0.00209 -0.00282
O6 0.00002 0.00033 0.00305
O7 0.00036 -0.00472 -0.00402
O8 -0.00602 0.03641 0.01052
O9 -0.00065 0.00280 -0.00424
O10 -0.00015 0.00065 -0.00307
O11 -0.00229 0.00002 -0.03361
O12 -0.00084 0.00383 0.00374
O13 -0.00065 0.00136 -0.00713
O14 0.00105 0.00092 -0.00427
O15 0.03526 -0.01301 0.01572
O16 -0.00348 -0.00032 -0.00132
O17 0.00205 -0.00059 -0.00231
O18 -0.09879 -0.10815 0.27593
O19 0.00002 0.00018 -0.00203
O20 -0.00177 -0.00408 0.00217
O21 0.00053 -0.00510 0.00103
O22 -0.00324 -0.00169 -0.00429
O23 -0.00133 0.00225 0.00257
O24 0.00490 0.00181 0.00176
Na1 -0.00227 -0.00205 -0.00473
Na2 0.00203 0.00223 0.00324
Na3 0.00316 -0.00230 0.00256
P1 0.00482 -0.00385 0.00056
V1 -0.00083 0.00056 0.00607
V2 0.07030 0.08196 -0.25017
As1 0.00246 0.00048 -0.00627
Nb1 0.00002 0.00034 0.00595
Nb2 -0.00044 0.00262 0.00407
Cs1 0.00095 -0.00032 0.00323
Cs2 -0.00299 -0.00207 0.00161
Cs3 0.00020 0.00223 -0.00635
Cs4 -0.00078 0.00017 0.00353
Cs5 -0.00143 0.00193 0.00231
Cs6 0.00010 -0.00052 -0.00023
Cs7 -0.00033 0.00010 0.00113
Cs8 -0.00085 -0.00004 -0.00307
Cs9 0.00100 0.00045 0.00130
Cs10 0.00182 -0.00071 -0.00495
Cs11 0.00035 0.00021 0.00262
Cs12 0.00048 0.00098 -0.00403
Cs13 0.00222 -0.00098 -0.00079
Cs14 -0.00076 0.00027 0.00370
Cs15 -0.00043 -0.00006 -0.00725

O19 moved by 0.01500 0.00001 0.00000
O1 -0.00368 -0.00204 -0.00270
O2 0.00265 0.00156 -0.00020
O3 -0.00044 -0.00055 -0.00075
O4 0.00069 0.00277 -0.00075
O5 0.00000 -0.00076 0.00079
O6 -0.00125 -0.00020 -0.00055
O7 0.00971 -0.00870 -0.00075
O8 -0.00026 -0.00027 -0.00001
O9 -0.00161 -0.00069 -0.00143
O10 0.00221 0.00057 0.00036
O11 0.00198 0.00155 0.00287
O12 -0.00028 0.00017 0.00198
O13 0.00156 -0.00039 -0.00175
O14 -0.01075 0.00702 0.01173
O15 -0.00039 -0.00032 -0.00171
O16 0.00214 0.00140 -0.00068
O17 0.00176 -0.02741 -0.00009
O18 0.00006 0.00149 -0.00036
O19 -0.08175 0.06043 -0.01262
O20 -0.00273 -0.00307 0.00220
O21 0.00040 -0.00206 0.00042
O22 -0.01428 0.01014 -0.00874
O23 -0.00084 0.00014 0.00058
O24 -0.00125 0.00257 0.00220
Na1 0.00014 -0.00058 -0.00008
Na2 0.00761 0.00061 0.00420
Na3 0.00043 0.00064 -0.00023
P1 0.00350 -0.00077 0.00113
V1 0.08176 -0.05071 0.00076
V2 -0.00165 -0.00131 -0.00032
As1 0.00388 0.00208 -0.00023
Nb1 -0.00549 0.00524 0.00206
Nb2 -0.00168 -0.00059 -0.00009
Cs1 0.00744 0.00140 0.00364
Cs2 -0.00092 0.00082 -0.00026
Cs3 0.00007 0.00072 0.00005
Cs4 -0.00087 0.00028 0.00030
Cs5 0.00115 -0.00134 0.00142
Cs6 -0.00007 0.00006 -0.00088
Cs7 0.00175 0.00169 -0.00020
Cs8 -0.00134 0.00041 -0.00073
Cs9 0.00047 0.00050 -0.00044
Cs10 -0.00038 -0.00007 0.00094
Cs11 0.00236 0.00143 -0.00015
Cs12 -0.00004 0.00034 0.00067
Cs13 0.00132 -0.00138 -0.00057
Cs14 -0.00470 -0.00187 -0.00008
Cs15 0.00162 -0.00103 -0.00089

O19 moved by -0.01500 -0.00001 0.00000
O1 -0.00125 -0.00011 -0.00045
O2 -0.00547 -0.00092 0.00003
O3 -0.00020 -0.00030 -0.00156
O4 0.00185 0.00306 -0.00132
O5 0.00019 0.00069 -0.00080
O6 0.00045 -0.00055 0.00026
O7 -0.00938 0.00347 -0.00191
O8 -0.00048 0.00002 -0.00005
O9 0.00119 -0.00167 -0.00328
O10 -0.00128 0.00131 0.00334
O11 -0.00036 0.00024 0.00049
O12 0.00044 -0.00011 0.00184
O13 -0.00351 0.00130 -0.00313
O14 0.01124 -0.00787 -0.00653
O15 -0.00224 0.00101 -0.00011
O16 0.00056 -0.00055 0.00065
O17 0.00061 0.02700 -0.00010
O18 0.00010 0.00143 -0.00048
O19 0.08106 -0.05821 0.01194
O20 0.00082 -0.00149 -0.00108
O21 0.00002 -0.00227 0.00023
O22 0.01289 -0.01189 0.00936
O23 -0.00040 0.00092 -0.00002
O24 -0.00155 0.00261 0.00238
Na1 0.00018 -0.00045 0.00015
Na2 -0.00775 0.00045 -0.00238
Na3 -0.00016 0.00000 0.00010
P1 -0.00077 0.00008 0.00121
V1 -0.08171 0.05002 -0.00287
V2 0.00070 -0.00148 0.00055
As1 0.00147 0.00072 0.00108
Nb1 0.00731 -0.00464 -0.00168
Nb2 0.00111 0.00007 0.00059
Cs1 -0.00543 -0.00107 -0.00347
Cs2 -0.00041 -0.00073 -0.00122
Cs3 0.00009 0.00060 0.00012
Cs4 0.00036 -0.00090 0.00146
Cs5 -0.00052 0.00065 -0.00161
Cs6 0.00133 0.00016 -0.00065
Cs7 -0.00252 -0.00129 0.00012
Cs8 -0.00031 0.00026 0.00005
Cs9 -0.00015 -0.00050 -0.00066
Cs10 -0.00039 0.00007 0.00004
Cs11 -0.00270 -0.00010 0.00007
Cs12 -0.00003 0.00022 0.00040
Cs13 0.00026 -0.00121 -0.00011
Cs14 0.00384 0.00245 0.00003
Cs15 0.00095 -0.00059 -0.00100

O19 moved by 0.00045 0.01499 -0.00001
O1 -0.00230 0.00088 -0.00117
O2 0.00221 0.00437 -0.00048
O3 -0.00028 0.00016 -0.00301
O4 0.00170 0.00503 -0.00207
O5 -0.00058 0.00583 -0.00207
O6 0.00095 0.00115 -0.00065
O7 -0.00719 -0.00087 -0.00182
O8 -0.00056 0.00050 0.00044
O9 -0.00073 -0.00026 -0.00032
O10 -0.00001 0.00423 0.00456
O11 0.00295 -0.00108 0.00363
O12 0.00004 0.00069 0.00202
O13 -0.00063 -0.00413 -0.00222
O14 0.01843 0.01991 -0.04610
O15 -0.00081 -0.00082 -0.00098
O16 0.00185 -0.00105 0.00005
O17 -0.05390 -0.00036 0.00259
O18 0.00006 0.00098 -0.00022
O19 0.06020 -0.44563 0.00618
O20 0.00013 0.00001 -0.00703
O21 -0.00002 -0.00270 -0.00048
O22 0.02230 0.02301 0.04186
O23 -0.00053 0.00426 -0.00033
O24 -0.00175 0.00218 0.00280
Na1 0.00027 0.00007 -0.00007
Na2 0.00209 0.01100 0.00467
Na3 -0.00234 -0.00365 -0.00204
P1 0.00119 -0.00357 0.00061
V1 -0.04511 0.38809 -0.00155
V2 -0.00146 -0.00162 -0.00138
As1 0.00042 -0.00350 0.00469
Nb1 0.00227 -0.00745 -0.00061
Nb2 0.00006 0.00147 -0.00058
Cs1 0.00031 0.00622 -0.00013
Cs2 0.00097 -0.00399 -0.00352
Cs3 0.00022 0.00012 0.00016
Cs4 0.00236 -0.00503 0.00410
Cs5 -0.00200 0.00528 0.00077
Cs6 0.00061 -0.00089 -0.00127
Cs7 -0.00002 -0.00438 0.00065
Cs8 -0.00029 -0.00021 0.00055
Cs9 -0.00202 -0.00442 0.00147
Cs10 -0.00048 0.00048 0.00034
Cs11 -0.00081 0.00607 -0.00148
Cs12 -0.00012 -0.00015 0.00050
Cs13 0.00112 0.00018 0.00112
Cs14 -0.00023 0.00269 0.00027
Cs15 0.00150 0.00081 -0.00242

O19 moved by -0.00045 -0.01499 0.00001
O1 -0.00262 -0.00297 -0.00196
O2 -0.00514 -0.00364 0.00029
O3 -0.00036 -0.00100 0.00070
O4 0.00084 0.00085 -0.00003
O5 0.00088 -0.00581 0.00200
O6 -0.00174 -0.00185 0.00036
O7 0.00729 -0.00412 -0.00085
O8 -0.00017 -0.00076 -0.00049
O9 0.00029 -0.00206 -0.00434
O10 0.00096 -0.00227 -0.00083
O11 -0.00132 0.00280 -0.00028
O12 0.00013 -0.00062 0.00181
O13 -0.00132 0.00495 -0.00264
O14 -0.01722 -0.02051 0.04982
O15 -0.00181 0.00148 -0.00085
O16 0.00087 0.00186 -0.00007
O17 0.05475 -0.00111 -0.00271
O18 0.00011 0.00192 -0.00062
O19 -0.05401 0.41498 -0.00620
O20 -0.00202 -0.00447 0.00810
O21 0.00044 -0.00166 0.00111
O22 -0.02280 -0.02456 -0.04002
O23 -0.00072 -0.00312 0.00095
O24 -0.00107 0.00301 0.00181
Na1 0.00004 -0.00109 0.00013
Na2 -0.00258 -0.00994 -0.00333
Na3 0.00253 0.00427 0.00184
P1 0.00152 0.00280 0.00171
V1 0.03827 -0.35488 -0.00087
V2 0.00050 -0.00115 0.00162
As1 0.00493 0.00619 -0.00383
Nb1 -0.00043 0.00778 0.00098
Nb2 -0.00063 -0.00194 0.00104
Cs1 0.00193 -0.00578 0.00058
Cs2 -0.00224 0.00404 0.00197
Cs3 -0.00006 0.00119 0.00000
Cs4 -0.00280 0.00435 -0.00227
Cs5 0.00270 -0.00594 -0.00101
Cs6 0.00065 0.00108 -0.00028
Cs7 -0.00074 0.00400 -0.00063
Cs8 -0.00137 0.00085 -0.00122
Cs9 0.00229 0.00435 -0.00250
Cs10 -0.00028 -0.00047 0.00063
Cs11 0.00044 -0.00475 0.00141
Cs12 0.00005 0.00070 0.00057
Cs13 0.00046 -0.00273 -0.00178
Cs14 -0.00051 -0.00197 -0.00031
Cs15 0.00108 -0.00240 0.00051

O19 moved by 0.00408 0.00006 0.01444
O1 -0.00228 -0.00018 -0.00003
O2 -0.00086 0.00081 -0.00250
O3 -0.00014 -0.00070 0.00227
O4 0.00133 0.00351 -0.00020
O5 0.00098 0.00020 -0.00081
O6 -0.00149 -0.00125 0.00130
O7 0.00454 -0.00626 -0.00435
O8 -0.00036 0.00032 0.00048
O9 -0.00083 0.00008 0.00027
O10 0.00055 0.00242 -0.00265
O11 0.00192 0.00247 0.00341
O12 0.00021 0.00036 0.00442
O13 0.00005 -0.00269 -0.00026
O14 0.00310 -0.02094 -0.00725
O15 -0.00151 0.00069 0.00002
O16 0.00142 -0.00019 0.00124
O17 0.00082 -0.00631 -0.00388
O18 -0.00038 0.00095 0.00158
O19 -0.03439 0.02234 -0.08022
O20 -0.00224 -0.00681 0.00699
O21 -0.00004 -0.00290 0.00102
O22 -0.01011 0.02413 -0.01294
O23 -0.00058 -0.00096 0.00120
O24 -0.00200 0.00323 0.00440
Na1 0.00001 -0.00052 -0.00123
Na2 0.00605 0.00148 0.01194
Na3 -0.00034 0.00034 -0.00016
P1 0.00166 -0.00231 -0.00205
V1 0.02419 -0.01868 0.07485
V2 -0.00047 -0.00190 -0.00231
As1 0.00451 0.00485 -0.00422
Nb1 -0.00147 0.00226 0.00639
Nb2 0.00013 0.00071 -0.00324
Cs1 0.00755 0.00225 0.00658
Cs2 -0.00018 -0.00007 -0.00061
Cs3 0.00007 0.00071 -0.00119
Cs4 -0.00054 -0.00003 0.00129
Cs5 0.00228 -0.00051 0.00104
Cs6 0.00052 -0.00047 -0.00197
Cs7 0.00028 0.00092 0.00241
Cs8 -0.00126 0.00085 -0.00127
Cs9 0.00038 0.00004 -0.00031
Cs10 -0.00026 -0.00001 -0.00102
Cs11 -0.00111 -0.00033 0.00476
Cs12 -0.00004 0.00031 -0.00059
Cs13 0.00078 -0.00069 -0.00165
Cs14 -0.00174 -0.00004 0.00210
Cs15 0.00128 -0.00157 -0.00303

O19 moved by -0.00408 -0.00006 -0.01444
O1 -0.00265 -0.00197 -0.00312
O2 -0.00199 -0.00017 0.00233
O3 -0.00050 -0.00016 -0.00456
O4 0.00121 0.00232 -0.00186
O5 -0.00077 -0.00026 0.00079
O6 0.00066 0.00050 -0.00160
O7 -0.00433 0.00112 0.00164
O8 -0.00037 -0.00057 -0.00055
O9 0.00041 -0.00245 -0.00499
O10 0.00038 -0.00055 0.00640
O11 -0.00029 -0.00068 -0.00005
O12 -0.00005 -0.00031 -0.00061
O13 -0.00201 0.00362 -0.00462
O14 -0.00240 0.02050 0.01255
O15 -0.00112 0.00000 -0.00185
O16 0.00128 0.00103 -0.00127
O17 0.00185 0.00528 0.00371
O18 0.00054 0.00196 -0.00243
O19 0.03308 -0.01927 0.07885
O20 0.00031 0.00216 -0.00575
O21 0.00047 -0.00143 -0.00037
O22 0.00889 -0.02550 0.01350
O23 -0.00067 0.00201 -0.00063
O24 -0.00081 0.00196 0.00019
Na1 0.00030 -0.00050 0.00129
Na2 -0.00561 -0.00039 -0.00959
Na3 0.00060 0.00030 0.00002
P1 0.00106 0.00164 0.00440
V1 -0.02482 0.01699 -0.07678
V2 -0.00049 -0.00089 0.00255
As1 0.00089 -0.00201 0.00504
Nb1 0.00331 -0.00171 -0.00606
Nb2 -0.00069 -0.00124 0.00374
Cs1 -0.00566 -0.00195 -0.00638
Cs2 -0.00115 0.00016 -0.00085
Cs3 0.00009 0.00061 0.00135
Cs4 0.00004 -0.00058 0.00045
Cs5 -0.00150 -0.00019 -0.00129
Cs6 0.00074 0.00070 0.00044
Cs7 -0.00106 -0.00053 -0.00249
Cs8 -0.00041 -0.00019 0.00060
Cs9 -0.00006 -0.00005 -0.00079
Cs10 -0.00050 0.00001 0.00200
Cs11 0.00087 0.00163 -0.00493
Cs12 -0.00003 0.00025 0.00166
Cs13 0.00080 -0.00190 0.00098
Cs14 0.00091 0.00065 -0.00215
Cs15 0.00129 -0.00006 0.00112

O20 moved by 0.01500 0.00001 0.00000
O1 -0.00201 -0.00104 -0.00185
O2 0.00063 0.00103 0.00148
O3 -0.01362 -0.00287 -0.00012
O4 0.00135 0.00281 -0.00103
O5 0.00104 -0.00050 -0.00128
O6 0.02237 0.01976 -0.02028
O7 0.00434 -0.00309 -0.00383
O8 0.00011 -0.00076 0.00052
O9 -0.00017 -0.00117 -0.00223
O10 0.00047 0.00086 0.00094
O11 0.00498 0.00417 0.00329
O12 0.00061 -0.00021 0.00321
O13 -0.00101 0.00053 -0.00283
O14 0.00035 -0.00037 0.00226
O15 0.00174 -0.00099 -0.00170
O16 0.00092 0.00036 -0.00067
O17 -0.00077 -0.00095 0.00114
O18 0.00052 0.00203 0.00033
O19 -0.00171 0.00150 -0.00101
O20 -0.11889 -0.10048 0.10150
O21 0.00006 -0.00206 0.00009
O22 -0.00161 -0.00046 -0.00039
O23 -0.01355 -0.00024 0.00299
O24 -0.00170 0.00256 0.00266
Na1 0.00044 -0.00045 -0.00141
Na2 0.00888 0.00716 -0.00615
Na3 0.00044 0.00104 -0.00023
P1 0.00077 -0.00030 0.00072
V1 0.00196 -0.00011 -0.00066
V2 -0.00462 -0.00245 -0.00220
As1 0.10536 0.07422 -0.07479
Nb1 -0.00273 0.00151 0.00196
Nb2 0.00035 -0.00048 0.00055
Cs1 0.00120 0.00013 0.00002
Cs2 -0.00140 -0.00142 -0.00194
Cs3 0.00049 0.00075 -0.00035
Cs4 -0.00022 -0.00024 0.00102
Cs5 0.00423 -0.00055 -0.00027
Cs6 0.00073 0.00013 -0.00036
Cs7 0.00221 0.00101 0.00084
Cs8 -0.00337 0.00133 -0.00149
Cs9 0.00017 0.00001 -0.00019
Cs10 -0.00137 0.00117 0.00206
Cs11 -0.00021 0.00062 0.00046
Cs12 -0.00066 -0.00061 0.00143
Cs13 0.00064 -0.00133 -0.00030
Cs14 -0.00117 0.00038 0.00008
Cs15 0.00349 -0.00204 -0.00197

O20 moved by -0.01500 -0.00001 0.00000
O1 -0.00291 -0.00109 -0.00130
O2 -0.00346 -0.00037 -0.00167
O3 0.01303 0.00213 -0.00245
O4 0.00118 0.00303 -0.00105
O5 -0.00082 0.00045 0.00123
O6 -0.02380 -0.02105 0.02055
O7 -0.00413 -0.00206 0.00108
O8 -0.00087 0.00049 -0.00057
O9 -0.00026 -0.00118 -0.00246
O10 0.00047 0.00104 0.00275
O11 -0.00334 -0.00235 0.00010
O12 -0.00046 0.00026 0.00065
O13 -0.00095 0.00035 -0.00206
O14 0.00038 -0.00033 0.00265
O15 -0.00435 0.00169 -0.00011
O16 0.00179 0.00047 0.00065
O17 0.00298 -0.00005 -0.00135
O18 -0.00038 0.00088 -0.00114
O19 0.00184 -0.00076 0.00065
O20 0.11669 0.09767 -0.10212
O21 0.00038 -0.00227 0.00055
O22 0.00048 -0.00116 0.00120
O23 0.01235 0.00157 -0.00252
O24 -0.00110 0.00261 0.00191
Na1 -0.00008 -0.00057 0.00147
Na2 -0.00920 -0.00559 0.00684
Na3 -0.00016 -0.00041 0.00006
P1 0.00196 -0.00042 0.00159
V1 -0.00291 0.00109 -0.00138
V2 0.00366 -0.00037 0.00239
As1 -0.09942 -0.07358 0.07781
Nb1 0.00455 -0.00098 -0.00154
Nb2 -0.00093 -0.00003 -0.00005
Cs1 0.00114 0.00032 0.00051
Cs2 0.00006 0.00150 0.00044
Cs3 -0.00029 0.00055 0.00053
Cs4 -0.00026 -0.00040 0.00076
Cs5 -0.00385 0.00004 -0.00018
Cs6 0.00052 0.00008 -0.00116
Cs7 -0.00296 -0.00068 -0.00089
Cs8 0.00203 -0.00073 0.00086
Cs9 0.00013 -0.00004 -0.00089
Cs10 0.00059 -0.00117 -0.00111
Cs11 -0.00023 0.00075 -0.00039
Cs12 0.00057 0.00117 -0.00037
Cs13 0.00094 -0.00124 -0.00036
Cs14 0.00035 0.00025 -0.00011
Cs15 -0.00090 0.00039 0.00002

O20 moved by 0.00045 0.01499 -0.00001
O1 -0.00255 -0.00129 -0.00211
O2 -0.00005 -0.00075 0.00013
O3 -0.00214 -0.01143 -0.01021
O4 0.00116 0.00287 -0.00167
O5 -0.00154 -0.00053 0.00167
O6 0.01501 -0.00420 -0.00736
O7 0.00116 -0.00618 -0.00371
O8 -0.00157 0.00483 -0.00010
O9 -0.00007 -0.00174 -0.00288
O10 0.00024 0.00078 0.00127
O11 0.00528 0.00448 0.00443
O12 -0.00010 -0.00030 0.00110
O13 -0.00106 0.00056 -0.00292
O14 0.00106 0.00095 0.00047
O15 -0.00305 0.00126 -0.00017
O16 0.00088 0.00043 -0.00040
O17 -0.00001 0.00068 -0.00036
O18 0.00120 0.00118 0.00119
O19 -0.00078 0.00266 -0.00466
O20 -0.10065 -0.24606 0.17731
O21 0.00054 -0.00097 -0.00023
O22 -0.00069 0.00292 -0.00069
O23 0.00274 0.03912 -0.01725
O24 -0.00182 0.00200 0.00472
Na1 0.00046 0.00117 -0.00090
Na2 0.00736 0.01140 -0.00733
Na3 0.00261 -0.00359 -0.00181
P1 0.00137 0.00019 0.00228
V1 0.00043 -0.00366 0.00184
V2 -0.00178 -0.00642 -0.00328
As1 0.07657 0.19550 -0.13390
Nb1 0.00083 0.00411 0.00030
Nb2 0.00049 -0.00169 -0.00020
Cs1 0.00125 0.00065 0.00094
Cs2 -0.00259 -0.00294 -0.00232
Cs3 0.00128 -0.00116 0.00219
Cs4 -0.00029 -0.00073 0.00116
Cs5 0.00050 0.00253 -0.00096
Cs6 0.00056 0.00018 0.00020
Cs7 -0.00037 0.00579 0.00259
Cs8 -0.00193 0.00377 -0.00165
Cs9 0.00019 -0.00042 -0.00032
Cs10 -0.00036 0.00197 0.00017
Cs11 -0.00034 0.00113 0.00065
Cs12 -0.00074 -0.00125 0.00156
Cs13 0.00072 -0.00147 -0.00027
Cs14 -0.00061 -0.00053 0.00054
Cs15 0.00123 0.00410 0.00098

O20 moved by -0.00045 -0.01499 0.00001
O1 -0.00238 -0.00083 -0.00104
O2 -0.00279 0.00143 -0.00030
O3 0.00155 0.01082 0.00772
O4 0.00138 0.00299 -0.00041
O5 0.00176 0.00052 -0.00170
O6 -0.01594 0.00366 0.00713
O7 -0.00098 0.00104 0.00103
O8 0.00085 -0.00505 0.00004
O9 -0.00036 -0.00061 -0.00182
O10 0.00070 0.00113 0.00246
O11 -0.00361 -0.00272 -0.00108
O12 0.00026 0.00037 0.00271
O13 -0.00089 0.00031 -0.00194
O14 -0.00033 -0.00164 0.00442
O15 0.00040 -0.00059 -0.00166
O16 0.00182 0.00039 0.00037
O17 0.00217 -0.00169 0.00017
O18 -0.00101 0.00172 -0.00201
O19 0.00091 -0.00194 0.00428
O20 0.10455 0.24970 -0.18780
O21 -0.00012 -0.00336 0.00088
O22 -0.00046 -0.00455 0.00141
O23 -0.00404 -0.03940 0.01842
O24 -0.00100 0.00317 -0.00007
Na1 -0.00013 -0.00217 0.00097
Na2 -0.00737 -0.00986 0.00786
Na3 -0.00241 0.00421 0.00169
P1 0.00135 -0.00092 0.00007
V1 -0.00133 0.00465 -0.00382
V2 0.00081 0.00363 0.00350
As1 -0.07746 -0.20086 0.14648
Nb1 0.00101 -0.00363 0.00005
Nb2 -0.00104 0.00117 0.00066
Cs1 0.00109 -0.00020 -0.00043
Cs2 0.00130 0.00298 0.00083
Cs3 -0.00113 0.00243 -0.00205
Cs4 -0.00020 0.00008 0.00061
Cs5 0.00024 -0.00315 0.00062
Cs6 0.00070 0.00003 -0.00173
Cs7 -0.00041 -0.00559 -0.00285
Cs8 0.00029 -0.00311 0.00098
Cs9 0.00011 0.00039 -0.00076
Cs10 -0.00041 -0.00193 0.00081
Cs11 -0.00011 0.00024 -0.00059
Cs12 0.00068 0.00178 -0.00050
Cs13 0.00086 -0.00110 -0.00039
Cs14 -0.00021 0.00117 -0.00059
Cs15 0.00132 -0.00517 -0.00262

O20 moved by 0.00408 0.00006 0.01444
O1 -0.00216 -0.00122 0.00061
O2 0.00136 0.00107 0.00041
O3 -0.00827 -0.01819 0.03566
O4 0.00143 0.00219 0.00123
O5 -0.00175 0.00115 -0.00201
O6 -0.00832 -0.00124 -0.01168
O7 -0.00198 -0.00130 -0.00014
O8 0.00041 -0.00190 -0.00125
O9 -0.00014 -0.00049 -0.00016
O10 0.00029 0.00104 0.00591
O11 -0.00002 -0.00080 -0.00321
O12 0.00141 -0.00018 0.00481
O13 -0.00028 -0.00040 0.00137
O14 -0.00060 -0.00098 0.00580
O15 -0.00120 -0.00023 -0.00321
O16 0.00079 0.00065 0.00133
O17 0.00294 -0.00148 0.00033
O18 0.00184 0.00297 -0.00229
O19 0.00116 -0.00661 0.00550
O20 0.06692 0.14613 -0.22063
O21 -0.00021 -0.00299 0.00218
O22 -0.00137 -0.00176 -0.00220
O23 -0.00279 -0.00931 -0.01069
O24 -0.00231 0.00508 0.00530
Na1 -0.00258 -0.00285 -0.00258
Na2 -0.00448 -0.00460 0.01009
Na3 -0.00016 0.00022 0.00300
P1 0.00102 -0.00018 -0.00322
V1 -0.00132 0.00650 -0.00260
V2 -0.00125 -0.00019 0.00480
As1 -0.04444 -0.11403 0.17997
Nb1 0.00155 -0.00179 -0.00214
Nb2 0.00083 -0.00063 -0.00457
Cs1 0.00036 0.00052 -0.00230
Cs2 -0.00090 0.00005 0.00242
Cs3 -0.00160 0.00306 -0.00134
Cs4 -0.00086 -0.00030 -0.00122
Cs5 0.00102 -0.00081 0.00392
Cs6 0.00116 0.00059 -0.00427
Cs7 -0.00023 0.00112 0.00591
Cs8 -0.00043 -0.00047 0.00395
Cs9 0.00047 0.00025 -0.00269
Cs10 0.00145 -0.00143 -0.00024
Cs11 0.00033 0.00063 -0.00238
Cs12 0.00089 0.00129 -0.00012
Cs13 0.00054 -0.00139 -0.00169
Cs14 -0.00015 0.00064 -0.00051
Cs15 0.00165 0.00254 0.00485

O20 moved by -0.00408 -0.00006 -0.01444
O1 -0.00277 -0.00091 -0.00377
O2 -0.00423 -0.00039 -0.00058
O3 0.00741 0.01682 -0.03663
O4 0.00111 0.00367 -0.00333
O5 0.00199 -0.00119 0.00201
O6 0.00762 0.00061 0.01119
O7 0.00219 -0.00382 -0.00254
O8 -0.00115 0.00166 0.00119
O9 -0.00029 -0.00186 -0.00455
O10 0.00065 0.00087 -0.00218
O11 0.00162 0.00255 0.00659
O12 -0.00123 0.00024 -0.00101
O13 -0.00167 0.00128 -0.00625
O14 0.00132 0.00027 -0.00089
O15 -0.00142 0.00092 0.00140
O16 0.00190 0.00018 -0.00138
O17 -0.00078 0.00048 -0.00052
O18 -0.00168 -0.00005 0.00142
O19 -0.00103 0.00742 -0.00591
O20 -0.06423 -0.14345 0.21676
O21 0.00063 -0.00136 -0.00155
O22 0.00025 0.00012 0.00304
O23 0.00153 0.01050 0.01107
O24 -0.00050 0.00012 -0.00072
Na1 0.00288 0.00180 0.00264
Na2 0.00418 0.00598 -0.00907
Na3 0.00040 0.00040 -0.00319
P1 0.00170 -0.00053 0.00558
V1 0.00040 -0.00554 0.00055
V2 0.00030 -0.00261 -0.00455
As1 0.04514 0.10967 -0.17445
Nb1 0.00028 0.00228 0.00248
Nb2 -0.00139 0.00012 0.00508
Cs1 0.00199 -0.00007 0.00282
Cs2 -0.00041 0.00001 -0.00396
Cs3 0.00175 -0.00172 0.00153
Cs4 0.00038 -0.00034 0.00300
Cs5 -0.00040 0.00023 -0.00431
Cs6 0.00011 -0.00037 0.00272
Cs7 -0.00054 -0.00110 -0.00640
Cs8 -0.00115 0.00110 -0.00461
Cs9 -0.00018 -0.00028 0.00163
Cs10 -0.00221 0.00144 0.00124
Cs11 -0.00078 0.00073 0.00245
Cs12 -0.00095 -0.00075 0.00122
Cs13 0.00104 -0.00118 0.00104
Cs14 -0.00068 0.00000 0.00046
Cs15 0.00090 -0.00402 -0.00672

O21 moved by 0.01500 0.00001 0.00000
O1 0.00125 -0.00132 -0.00089
O2 -0.00233 0.00127 0.00049
O3 -0.00148 0.00103 -0.00178
O4 0.00715 0.00630 -0.00079
O5 -0.00004 -0.00020 -0.00027
O6 -0.00146 -0.00054 0.00046
O7 -0.00003 -0.00223 -0.00158
O8 0.00246 -0.00174 -0.00125
O9 0.00032 -0.00051 -0.00220
O10 -0.00152 0.00091 0.00120
O11 0.00063 0.00080 0.00117
O12 0.00247 0.00139 0.00201
O13 -0.01017 -0.00136 -0.01714
O14 0.00246 0.00051 0.00144
O15 0.00000 0.00026 -0.00031
O16 0.00914 0.02067 -0.00196
O17 0.00192 -0.00166 0.00048
O18 0.00050 0.00074 -0.00087
O19 0.00025 0.00013 -0.00050
O20 -0.00111 -0.00194 0.00018
O21 -0.07108 -0.09573 0.01819
O22 -0.00056 -0.00098 0.00020
O23 -0.00189 0.00133 -0.00100
O24 -0.01768 0.00101 0.01765
Na1 0.00079 -0.00131 -0.00009
Na2 -0.00031 0.00045 0.00078
Na3 0.00009 0.00048 0.00045
P1 -0.00410 -0.00457 0.00147
V1 -0.00163 0.00087 -0.00030
V2 -0.00182 -0.00011 0.00029
As1 0.00458 0.00033 0.00111
Nb1 0.00230 -0.00029 0.00065
Nb2 0.07629 0.07418 -0.00704
Cs1 0.00165 -0.00035 0.00033
Cs2 -0.00062 0.00007 -0.00101
Cs3 0.00504 0.00154 -0.00368
Cs4 0.00097 0.00017 -0.00131
Cs5 0.00038 -0.00038 -0.00010
Cs6 0.00243 -0.00172 -0.00077
Cs7 -0.00070 0.00013 0.00023
Cs8 -0.00135 -0.00002 0.00001
Cs9 0.00201 -0.00013 -0.00121
Cs10 -0.00089 -0.00066 -0.00031
Cs11 -0.00089 0.00017 0.00060
Cs12 -0.00071 0.00164 -0.00188
Cs13 -0.00434 0.00124 -0.00048
Cs14 -0.00013 0.00046 0.00072
Cs15 0.00181 -0.00042 -0.00133

O21 moved by -0.01500 -0.00001 0.00000
O1 -0.00615 -0.00077 -0.00225
O2 -0.00053 -0.00058 -0.00066
O3 0.00083 -0.00185 -0.00051
O4 -0.00455 -0.00038 -0.00130
O5 0.00027 0.00016 0.00023
O6 0.00066 -0.00019 -0.00075
O7 0.00022 -0.00289 -0.00112
O8 -0.00318 0.00145 0.00117
O9 -0.00078 -0.00181 -0.00248
O10 0.00247 0.00101 0.00251
O11 0.00100 0.00097 0.00219
O12 -0.00230 -0.00131 0.00181
O13 0.00808 0.00234 0.01196
O14 -0.00174 -0.00124 0.00349
O15 -0.00262 0.00041 -0.00151
O16 -0.00616 -0.02030 0.00201
O17 0.00026 0.00063 -0.00067
O18 -0.00035 0.00216 0.00003
O19 -0.00012 0.00060 0.00013
O20 -0.00080 -0.00261 0.00096
O21 0.07034 0.09105 -0.01730
O22 -0.00056 -0.00066 0.00060
O23 0.00063 -0.00023 0.00156
O24 0.01468 0.00430 -0.01294
Na1 -0.00044 0.00026 0.00015
Na2 -0.00031 0.00062 0.00043
Na3 0.00015 0.00015 -0.00060
P1 0.00681 0.00376 0.00088
V1 0.00071 0.00013 -0.00176
V2 0.00086 -0.00265 -0.00006
As1 0.00078 0.00244 -0.00028
Nb1 -0.00046 0.00077 -0.00028
Nb2 -0.07565 -0.07419 0.00757
Cs1 0.00071 0.00078 0.00020
Cs2 -0.00069 0.00000 -0.00049
Cs3 -0.00468 -0.00015 0.00357
Cs4 -0.00136 -0.00078 0.00315
Cs5 0.00040 -0.00028 -0.00021
Cs6 -0.00118 0.00180 -0.00078
Cs7 -0.00006 0.00016 -0.00031
Cs8 -0.00030 0.00067 -0.00068
Cs9 -0.00191 0.00015 0.00028
Cs10 0.00011 0.00065 0.00127
Cs11 0.00042 0.00117 -0.00052
Cs12 0.00055 -0.00106 0.00287
Cs13 0.00590 -0.00378 -0.00018
Cs14 -0.00070 0.00019 -0.00074
Cs15 0.00076 -0.00118 -0.00061

O21 moved by 0.00045 0.01499 -0.00001
O1 -0.00499 0.00254 -0.00131
O2 -0.00067 0.00123 -0.00003
O3 -0.00042 0.00285 -0.00350
O4 0.00465 0.00478 -0.00133
O5 -0.00024 -0.00134 0.00028
O6 -0.00101 0.00059 -0.00036
O7 -0.00038 -0.00042 -0.00143
O8 0.00090 -0.00479 -0.00255
O9 -0.00031 0.00411 -0.00142
O10 -0.00036 0.00309 0.00732
O11 0.00046 0.00081 0.00120
O12 0.00058 0.00286 0.00097
O13 -0.01392 0.01185 -0.05402
O14 0.00038 -0.00310 0.00289
O15 -0.00052 -0.00041 -0.00043
O16 0.05632 -0.00475 0.00865
O17 0.00056 -0.00174 -0.00034
O18 -0.00173 -0.00013 0.00312
O19 0.00018 -0.00014 -0.00097
O20 -0.00086 -0.00108 -0.00033
O21 -0.09134 -0.40109 0.03357
O22 -0.00029 -0.00122 0.00045
O23 -0.00121 0.00103 -0.00107
O24 -0.02663 0.03278 0.03852
Na1 0.00198 -0.00523 -0.00061
Na2 -0.00030 0.00007 0.00075
Na3 0.00013 0.00089 0.00038
P1 0.00261 -0.00670 0.00215
V1 -0.00052 0.00131 -0.00127
V2 -0.00026 0.00347 -0.00185
As1 0.00366 0.00011 0.00262
Nb1 0.00077 -0.00121 -0.00303
Nb2 0.07110 0.34498 -0.02830
Cs1 0.00296 -0.00360 0.00147
Cs2 -0.00067 0.00053 -0.00046
Cs3 -0.00020 0.00375 0.00189
Cs4 -0.00023 0.00543 -0.00175
Cs5 0.00038 -0.00074 0.00001
Cs6 0.00025 0.00517 0.00130
Cs7 -0.00039 -0.00023 -0.00003
Cs8 -0.00101 -0.00045 0.00019
Cs9 0.00232 0.00570 -0.00139
Cs10 -0.00159 -0.00457 -0.00144
Cs11 -0.00156 -0.00329 0.00139
Cs12 0.00170 0.00380 0.00173
Cs13 -0.00059 0.00089 -0.00012
Cs14 -0.00105 0.00155 0.00237
Cs15 0.00139 -0.00004 -0.00385

O21 moved by -0.00045 -0.01499 0.00001
O1 0.00001 -0.00473 -0.00184
O2 -0.00217 -0.00058 -0.00016
O3 -0.00021 -0.00376 0.00114
O4 -0.00213 0.00098 -0.00073
O5 0.00046 0.00131 -0.00031
O6 0.00021 -0.00135 0.00007
O7 0.00057 -0.00472 -0.00126
O8 -0.00165 0.00460 0.00253
O9 -0.00006 -0.00650 -0.00329
O10 0.00129 -0.00124 -0.00357
O11 0.00118 0.00096 0.00218
O12 -0.00043 -0.00287 0.00282
O13 0.01232 -0.01085 0.05026
O14 0.00034 0.00244 0.00199
O15 -0.00212 0.00111 -0.00140
O16 -0.05485 0.00606 -0.00894
O17 0.00163 0.00075 0.00014
O18 0.00191 0.00307 -0.00399
O19 -0.00005 0.00092 0.00062
O20 -0.00105 -0.00349 0.00146
O21 0.09958 0.42348 -0.03603
O22 -0.00084 -0.00042 0.00035
O23 -0.00002 0.00002 0.00167
O24 0.02440 -0.02789 -0.03473
Na1 -0.00171 0.00421 0.00072
Na2 -0.00032 0.00101 0.00045
Na3 0.00011 -0.00026 -0.00055
P1 0.00013 0.00613 0.00022
V1 -0.00040 -0.00037 -0.00075
V2 -0.00068 -0.00633 0.00209
As1 0.00170 0.00273 -0.00175
Nb1 0.00104 0.00173 0.00338
Nb2 -0.07933 -0.37360 0.03179
Cs1 -0.00067 0.00407 -0.00101
Cs2 -0.00064 -0.00046 -0.00105
Cs3 0.00044 -0.00240 -0.00183
Cs4 -0.00020 -0.00605 0.00364
Cs5 0.00040 0.00008 -0.00032
Cs6 0.00106 -0.00380 -0.00276
Cs7 -0.00038 0.00054 -0.00004
Cs8 -0.00064 0.00112 -0.00087
Cs9 -0.00208 -0.00571 0.00034
Cs10 0.00087 0.00460 0.00247
Cs11 0.00116 0.00467 -0.00137
Cs12 -0.00183 -0.00321 -0.00072
Cs13 0.00227 -0.00353 -0.00054
Cs14 0.00024 -0.00093 -0.00244
Cs15 0.00119 -0.00161 0.00195

O21 moved by 0.00408 0.00006 0.01444
O1 -0.00189 -0.00083 -0.00439
O2 -0.00162 0.00134 0.00177
O3 -0.00024 -0.00187 -0.00023
O4 0.00276 0.00503 -0.00562
O5 -0.00045 -0.00084 0.00182
O6 -0.00047 -0.00126 0.00133
O7 -0.00025 -0.00148 -0.00002
O8 -0.00088 0.00284 0.00299
O9 0.00038 -0.00164 -0.00423
O10 -0.00008 0.00310 0.00471
O11 0.00156 0.00164 0.00406
O12 0.00007 -0.00160 -0.00216
O13 -0.00908 -0.01767 -0.01369
O14 0.00053 -0.00246 0.00459
O15 -0.00135 0.00107 0.00017
O16 -0.00198 0.00977 -0.00582
O17 0.00166 -0.00178 0.00168
O18 0.00007 0.00227 -0.00120
O19 0.00021 -0.00047 0.00040
O20 -0.00122 -0.00271 0.00239
O21 -0.00272 0.00269 -0.04665
O22 0.00029 -0.00021 0.00284
O23 -0.00048 -0.00005 0.00234
O24 0.00428 0.01031 -0.00867
Na1 0.00021 -0.00019 0.00081
Na2 -0.00035 0.00059 -0.00056
Na3 0.00003 0.00035 -0.00155
P1 -0.00003 -0.00212 0.00744
V1 -0.00142 0.00145 -0.00421
V2 -0.00098 -0.00457 -0.00130
As1 0.00285 0.00284 -0.00223
Nb1 0.00194 -0.00064 -0.00394
Nb2 0.01430 -0.00549 0.06165
Cs1 0.00097 0.00021 0.00025
Cs2 -0.00060 -0.00001 -0.00278
Cs3 -0.00366 0.00035 0.00635
Cs4 -0.00088 -0.00039 0.00136
Cs5 0.00039 -0.00039 -0.00153
Cs6 0.00105 0.00112 0.00204
Cs7 -0.00059 -0.00019 -0.00135
Cs8 -0.00082 0.00091 -0.00161
Cs9 -0.00033 0.00036 0.00292
Cs10 -0.00058 0.00003 0.00106
Cs11 -0.00007 0.00076 0.00054
Cs12 -0.00150 0.00155 0.00021
Cs13 -0.00037 -0.00065 0.00207
Cs14 -0.00010 0.00076 -0.00145
Cs15 0.00144 -0.00190 -0.00257

O21 moved by -0.00408 -0.00006 -0.01444
O1 -0.00302 -0.00128 0.00126
O2 -0.00124 -0.00064 -0.00194
O3 -0.00040 0.00105 -0.00206
O4 -0.00021 0.00084 0.00353
O5 0.00067 0.00081 -0.00186
O6 -0.00033 0.00054 -0.00162
O7 0.00044 -0.00364 -0.00268
O8 0.00013 -0.00314 -0.00308
O9 -0.00083 -0.00067 -0.00045
O10 0.00100 -0.00116 -0.00099
O11 0.00007 0.00013 -0.00070
O12 0.00009 0.00171 0.00601
O13 0.00698 0.01831 0.00852
O14 0.00022 0.00174 0.00031
O15 -0.00128 -0.00040 -0.00199
O16 0.00512 -0.00900 0.00596
O17 0.00053 0.00075 -0.00187
O18 0.00007 0.00062 0.00040
O19 -0.00008 0.00120 -0.00077
O20 -0.00069 -0.00185 -0.00125
O21 0.00228 -0.00940 0.04746
O22 -0.00142 -0.00143 -0.00204
O23 -0.00076 0.00115 -0.00177
O24 -0.00725 -0.00507 0.01368
Na1 0.00014 -0.00087 -0.00077
Na2 -0.00027 0.00049 0.00177
Na3 0.00021 0.00029 0.00139
P1 0.00275 0.00135 -0.00515
V1 0.00048 -0.00045 0.00217
V2 0.00004 0.00183 0.00151
As1 0.00250 -0.00008 0.00307
Nb1 -0.00009 0.00111 0.00429
Nb2 -0.01434 0.00757 -0.06167
Cs1 0.00138 0.00022 0.00029
Cs2 -0.00072 0.00009 0.00128
Cs3 0.00404 0.00101 -0.00633
Cs4 0.00058 -0.00020 0.00070
Cs5 0.00040 -0.00027 0.00123
Cs6 0.00019 -0.00106 -0.00360
Cs7 -0.00019 0.00048 0.00128
Cs8 -0.00083 -0.00027 0.00094
Cs9 0.00058 -0.00036 -0.00395
Cs10 -0.00020 -0.00006 -0.00012
Cs11 -0.00040 0.00058 -0.00045
Cs12 0.00132 -0.00098 0.00075
Cs13 0.00194 -0.00190 -0.00273
Cs14 -0.00072 -0.00011 0.00141
Cs15 0.00113 0.00032 0.00065

O22 moved by 0.01500 0.00001 0.00000
O1 -0.00230 -0.00120 -0.00053
O2 0.00181 -0.00005 -0.00007
O3 -0.00052 -0.00017 -0.00051
O4 0.00118 0.00260 0.00009
O5 0.00579 0.00698 -0.00299
O6 -0.00161 -0.00028 -0.00068
O7 0.00046 -0.00394 -0.00216
O8 0.00093 0.00213 0.00070
O9 -0.00038 -0.00084 -0.00126
O10 0.00013 0.00083 -0.00145
O11 0.01080 -0.00086 0.01203
O12 0.00021 0.00000 0.00355
O13 -0.00003 -0.00020 -0.00298
O14 -0.02144 -0.01856 0.01740
O15 0.00269 -0.00008 -0.00166
O16 0.00077 0.00042 0.00086
O17 0.02730 0.00562 0.01638
O18 -0.00082 0.00044 0.00263
O19 -0.01348 0.02337 -0.00619
O20 -0.00200 -0.00236 0.00001
O21 0.00021 -0.00189 0.00122
O22 -0.14865 -0.07805 -0.14939
O23 -0.00267 0.00253 0.00151
O24 -0.00171 0.00297 0.00376
Na1 0.00021 -0.00027 -0.00078
Na2 0.00337 0.00641 0.00134
Na3 0.00900 0.00385 0.00439
P1 0.00143 -0.00038 -0.00093
V1 0.13864 0.05800 0.11026
V2 -0.00584 -0.00402 -0.00696
As1 0.00426 -0.00017 0.00008
Nb1 -0.00350 -0.00239 0.00482
Nb2 0.00035 -0.00083 -0.00116
Cs1 -0.00085 -0.00108 -0.00120
Cs2 -0.00174 0.00270 0.00311
Cs3 0.00024 0.00038 -0.00117
Cs4 -0.00198 0.00117 -0.00052
Cs5 -0.00201 -0.00195 0.00210
Cs6 0.00061 0.00016 -0.00136
Cs7 0.00227 -0.00275 0.00161
Cs8 -0.00144 0.00034 -0.00071
Cs9 0.00100 0.00067 -0.00050
Cs10 -0.00045 0.00031 -0.00028
Cs11 0.00119 0.00006 -0.00053
Cs12 -0.00021 0.00006 -0.00011
Cs13 0.00057 -0.00149 -0.00196
Cs14 -0.00505 0.00190 0.00281
Cs15 0.00326 -0.00017 -0.00260

O22 moved by -0.01500 -0.00001 0.00000
O1 -0.00263 -0.00093 -0.00262
O2 -0.00462 0.00072 -0.00011
O3 -0.00012 -0.00069 -0.00180
O4 0.00136 0.00325 -0.00217
O5 -0.00552 -0.00691 0.00293
O6 0.00082 -0.00046 0.00038
O7 -0.00027 -0.00122 -0.00053
O8 -0.00166 -0.00236 -0.00075
O9 -0.00005 -0.00150 -0.00343
O10 0.00081 0.00108 0.00515
O11 -0.00909 0.00259 -0.00854
O12 -0.00005 0.00006 0.00028
O13 -0.00192 0.00107 -0.00194
O14 0.02231 0.01809 -0.01242
O15 -0.00527 0.00076 -0.00017
O16 0.00193 0.00041 -0.00089
O17 -0.02532 -0.00691 -0.01718
O18 0.00097 0.00246 -0.00345
O19 0.01370 -0.02255 0.00603
O20 0.00009 -0.00219 0.00111
O21 0.00021 -0.00245 -0.00057
O22 0.14769 0.07835 0.15456
O23 0.00142 -0.00146 -0.00096
O24 -0.00110 0.00221 0.00083
Na1 0.00011 -0.00075 0.00085
Na2 -0.00384 -0.00547 -0.00009
Na3 -0.00820 -0.00270 -0.00398
P1 0.00129 -0.00034 0.00325
V1 -0.14054 -0.05939 -0.11700
V2 0.00485 0.00121 0.00714
As1 0.00109 0.00296 0.00078
Nb1 0.00530 0.00286 -0.00442
Nb2 -0.00091 0.00032 0.00166
Cs1 0.00317 0.00154 0.00171
Cs2 0.00025 -0.00257 -0.00457
Cs3 -0.00008 0.00094 0.00134
Cs4 0.00148 -0.00182 0.00230
Cs5 0.00277 0.00130 -0.00240
Cs6 0.00064 0.00005 -0.00018
Cs7 -0.00302 0.00305 -0.00168
Cs8 -0.00021 0.00032 0.00003
Cs9 -0.00069 -0.00069 -0.00058
Cs10 -0.00032 -0.00030 0.00125
Cs11 -0.00161 0.00130 0.00058
Cs12 0.00013 0.00049 0.00118
Cs13 0.00101 -0.00108 0.00129
Cs14 0.00437 -0.00127 -0.00291
Cs15 -0.00068 -0.00145 0.00072

O22 moved by 0.00045 0.01499 -0.00001
O1 -0.00224 -0.00100 -0.00062
O2 -0.00227 0.00169 -0.00139
O3 -0.00015 0.00118 0.00055
O4 0.00127 0.00279 -0.00023
O5 0.00622 0.00476 -0.00361
O6 -0.00149 0.00137 0.00012
O7 -0.00105 0.00091 -0.00078
O8 0.00013 -0.00221 0.00162
O9 -0.00036 -0.00070 -0.00141
O10 0.00037 0.00095 -0.00139
O11 -0.00052 -0.00084 -0.00005
O12 0.00024 0.00015 0.00331
O13 -0.00054 -0.00010 -0.00130
O14 -0.01689 -0.02094 0.01328
O15 -0.00122 -0.00055 -0.00072
O16 0.00120 0.00033 0.00076
O17 0.02097 -0.01259 -0.00742
O18 -0.00020 0.00116 0.00065
O19 0.01051 0.02440 0.02190
O20 -0.00064 0.00146 -0.00053
O21 0.00005 -0.00256 0.00103
O22 -0.08241 -0.12773 -0.13286
O23 -0.00198 0.00646 0.00523
O24 -0.00165 0.00307 0.00324
Na1 0.00005 -0.00066 -0.00058
Na2 0.00340 0.00073 0.00405
Na3 0.00381 0.00742 0.00309
P1 0.00131 -0.00072 -0.00057
V1 0.05953 0.12517 0.09636
V2 -0.00040 0.00131 -0.00016
As1 0.00418 -0.00519 -0.00046
Nb1 -0.00093 -0.00502 0.00466
Nb2 -0.00004 0.00001 -0.00153
Cs1 -0.00003 -0.00126 -0.00068
Cs2 0.00241 0.00160 -0.00138
Cs3 -0.00007 0.00078 -0.00120
Cs4 -0.00058 0.00098 0.00092
Cs5 -0.00145 -0.00206 0.00168
Cs6 0.00063 0.00003 -0.00133
Cs7 0.00104 -0.00686 0.00132
Cs8 -0.00111 -0.00056 -0.00073
Cs9 0.00044 0.00080 -0.00012
Cs10 -0.00031 -0.00012 -0.00014
Cs11 0.00096 -0.00068 -0.00122
Cs12 0.00006 0.00034 -0.00044
Cs13 0.00065 -0.00134 -0.00148
Cs14 -0.00229 0.00285 0.00194
Cs15 0.00142 0.00089 -0.00133

O22 moved by -0.00045 -0.01499 0.00001
O1 -0.00269 -0.00113 -0.00252
O2 -0.00062 -0.00101 0.00120
O3 -0.00048 -0.00202 -0.00283
O4 0.00127 0.00306 -0.00184
O5 -0.00592 -0.00476 0.00355
O6 0.00067 -0.00210 -0.00040
O7 0.00124 -0.00601 -0.00191
O8 -0.00087 0.00193 -0.00167
O9 -0.00007 -0.00164 -0.00327
O10 0.00057 0.00096 0.00509
O11 0.00214 0.00261 0.00339
O12 -0.00007 -0.00009 0.00053
O13 -0.00141 0.00098 -0.00356
O14 0.01777 0.02025 -0.00826
O15 -0.00141 0.00123 -0.00111
O16 0.00151 0.00049 -0.00078
O17 -0.01863 0.01157 0.00734
O18 0.00036 0.00175 -0.00149
O19 -0.01069 -0.02387 -0.02291
O20 -0.00128 -0.00599 0.00168
O21 0.00038 -0.00179 -0.00038
O22 0.08253 0.12612 0.13664
O23 0.00072 -0.00534 -0.00459
O24 -0.00116 0.00212 0.00137
Na1 0.00027 -0.00037 0.00064
Na2 -0.00380 -0.00020 -0.00276
Na3 -0.00320 -0.00660 -0.00293
P1 0.00141 0.00000 0.00289
V1 -0.06229 -0.12385 -0.10145
V2 -0.00054 -0.00408 0.00040
As1 0.00121 0.00793 0.00126
Nb1 0.00274 0.00548 -0.00425
Nb2 -0.00053 -0.00052 0.00200
Cs1 0.00236 0.00169 0.00119
Cs2 -0.00375 -0.00147 -0.00009
Cs3 0.00023 0.00054 0.00136
Cs4 0.00010 -0.00159 0.00085
Cs5 0.00224 0.00138 -0.00197
Cs6 0.00062 0.00018 -0.00021
Cs7 -0.00180 0.00724 -0.00142
Cs8 -0.00055 0.00121 0.00005
Cs9 -0.00013 -0.00082 -0.00096
Cs10 -0.00045 0.00013 0.00111
Cs11 -0.00140 0.00202 0.00128
Cs12 -0.00013 0.00021 0.00151
Cs13 0.00094 -0.00124 0.00081
Cs14 0.00147 -0.00220 -0.00198
Cs15 0.00116 -0.00251 -0.00055

O22 moved by 0.00408 0.00006 0.01444
O1 -0.00193 -0.00134 0.00173
O2 0.00033 0.00069 -0.00299
O3 -0.00041 0.00034 0.00200
O4 0.00121 0.00199 0.00223
O5 0.00419 0.00510 -0.00650
O6 -0.00300 0.00098 -0.00012
O7 -0.00063 -0.00233 -0.00433
O8 0.00095 0.00218 0.00176
O9 -0.00056 -0.00019 0.00066
O10 -0.00014 0.00058 -0.00255
O11 0.01358 -0.00167 0.00926
O12 0.00049 0.00005 0.00650
O13 0.00049 -0.00092 0.00203
O14 -0.01114 -0.01178 0.04212
O15 0.00014 -0.00078 -0.00077
O16 0.00031 0.00052 0.00274
O17 0.04811 -0.01001 -0.01047
O18 -0.00025 -0.00021 0.00513
O19 -0.01205 0.04594 -0.01235
O20 -0.00200 -0.00328 -0.00201
O21 0.00002 -0.00204 0.00306
O22 -0.18160 -0.14262 -0.32188
O23 -0.00293 0.00843 0.00444
O24 -0.00289 0.00436 0.00945
Na1 -0.00037 0.00016 -0.00257
Na2 0.00003 0.00825 0.00948
Na3 0.00448 0.00259 0.00845
P1 0.00136 -0.00042 -0.00492
V1 0.14163 0.10780 0.28068
V2 -0.00491 -0.00318 -0.00795
As1 0.00638 -0.00415 -0.00137
Nb1 -0.00172 -0.00270 0.00737
Nb2 0.00145 -0.00161 -0.00744
Cs1 -0.00207 -0.00265 -0.00258
Cs2 0.00250 0.00007 0.00494
Cs3 -0.00015 -0.00002 -0.00349
Cs4 -0.00294 0.00289 -0.00210
Cs5 0.00056 0.00005 0.00576
Cs6 0.00072 0.00027 -0.00298
Cs7 0.00121 -0.00452 0.00554
Cs8 -0.00167 0.00011 -0.00040
Cs9 0.00205 0.00259 -0.00298
Cs10 0.00005 0.00069 -0.00208
Cs11 0.00245 -0.00184 -0.00312
Cs12 0.00006 -0.00022 -0.00207
Cs13 0.00028 -0.00174 -0.00434
Cs14 -0.00428 0.00145 0.00620
Cs15 0.00265 0.00207 -0.00713

O22 moved by -0.00408 -0.00006 -0.01444
O1 -0.00300 -0.00079 -0.00489
O2 -0.00319 -0.00003 0.00283
O3 -0.00023 -0.00120 -0.00432
O4 0.00133 0.00387 -0.00431
O5 -0.00406 -0.00522 0.00649
O6 0.00221 -0.00173 -0.00018
O7 0.00082 -0.00281 0.00164
O8 -0.00168 -0.00241 -0.00184
O9 0.00013 -0.00217 -0.00536
O10 0.00109 0.00133 0.00637
O11 -0.01193 0.00341 -0.00597
O12 -0.00032 0.00001 -0.00269
O13 -0.00245 0.00180 -0.00688
O14 0.01215 0.01136 -0.03811
O15 -0.00276 0.00148 -0.00107
O16 0.00242 0.00030 -0.00278
O17 -0.04690 0.00937 0.01075
O18 0.00043 0.00313 -0.00600
O19 0.01272 -0.04605 0.01264
O20 0.00010 -0.00128 0.00310
O21 0.00041 -0.00230 -0.00242
O22 0.19223 0.15215 0.34146
O23 0.00168 -0.00736 -0.00391
O24 0.00008 0.00082 -0.00484
Na1 0.00068 -0.00117 0.00264
Na2 -0.00052 -0.00743 -0.00820
Na3 -0.00331 -0.00123 -0.00791
P1 0.00136 -0.00030 0.00727
V1 -0.15525 -0.11833 -0.30264
V2 0.00395 0.00038 0.00825
As1 -0.00101 0.00697 0.00226
Nb1 0.00360 0.00326 -0.00711
Nb2 -0.00203 0.00111 0.00792
Cs1 0.00445 0.00316 0.00311
Cs2 -0.00389 0.00003 -0.00638
Cs3 0.00031 0.00133 0.00367
Cs4 0.00248 -0.00357 0.00388
Cs5 0.00020 -0.00073 -0.00607
Cs6 0.00053 -0.00006 0.00144
Cs7 -0.00201 0.00498 -0.00562
Cs8 0.00002 0.00055 -0.00026
Cs9 -0.00177 -0.00265 0.00189
Cs10 -0.00081 -0.00068 0.00306
Cs11 -0.00293 0.00323 0.00318
Cs12 -0.00013 0.00077 0.00316
Cs13 0.00132 -0.00083 0.00371
Cs14 0.00360 -0.00086 -0.00630
Cs15 -0.00008 -0.00370 0.00535

O23 moved by 0.01500 0.00001 0.00000
O1 -0.00159 -0.00091 -0.00192
O2 0.00029 -0.00027 0.00154
O3 -0.01286 0.00158 -0.00136
O4 0.00219 0.00367 -0.00038
O5 0.00351 0.00078 -0.00299
O6 0.02259 -0.03008 -0.00727
O7 0.00039 -0.00222 -0.00156
O8 0.00665 -0.00621 0.00112
O9 -0.00015 -0.00103 -0.00227
O10 0.00052 0.00099 0.00156
O11 0.00136 0.00028 0.00104
O12 0.00135 0.00056 0.00248
O13 -0.00100 0.00041 -0.00244
O14 0.00029 -0.00043 0.00263
O15 0.00303 -0.00012 -0.00158
O16 0.00077 0.00022 -0.00081
O17 -0.00069 0.00019 0.00131
O18 0.00032 0.00075 0.00026
O19 -0.00015 0.00047 -0.00007
O20 -0.01390 0.00137 0.00199
O21 -0.00104 -0.00273 0.00083
O22 -0.00262 -0.00211 -0.00141
O23 -0.11453 0.13149 0.03444
O24 -0.00183 0.00226 0.00228
Na1 0.00050 -0.00051 -0.00011
Na2 0.00001 0.00045 0.00077
Na3 0.00868 -0.00341 -0.00416
P1 0.00009 -0.00119 0.00109
V1 0.00167 0.00059 -0.00051
V2 -0.00497 0.00378 0.00018
As1 0.10218 -0.09507 -0.02613
Nb1 -0.00187 -0.00093 0.00092
Nb2 0.00081 0.00035 0.00042
Cs1 0.00118 0.00017 0.00008
Cs2 0.00126 -0.00120 -0.00159
Cs3 0.00249 -0.00039 0.00043
Cs4 -0.00024 -0.00026 0.00055
Cs5 -0.00024 0.00098 -0.00163
Cs6 0.00098 -0.00014 -0.00061
Cs7 0.00230 -0.00044 0.00054
Cs8 -0.00690 -0.00195 -0.00111
Cs9 0.00011 0.00001 -0.00037
Cs10 -0.00109 0.00130 0.00179
Cs11 -0.00024 0.00064 0.00012
Cs12 -0.00216 -0.00100 0.00331
Cs13 0.00039 -0.00098 -0.00051
Cs14 -0.00101 0.00043 0.00004
Cs15 0.00317 -0.00025 -0.00090

O23 moved by -0.01500 -0.00001 0.00000
O1 -0.00334 -0.00122 -0.00122
O2 -0.00313 0.00095 -0.00173
O3 0.01225 -0.00262 -0.00110
O4 0.00035 0.00218 -0.00170
O5 -0.00328 -0.00079 0.00291
O6 -0.02407 0.03014 0.00718
O7 -0.00021 -0.00290 -0.00114
O8 -0.00733 0.00587 -0.00115
O9 -0.00028 -0.00131 -0.00242
O10 0.00042 0.00092 0.00214
O11 0.00025 0.00148 0.00231
O12 -0.00120 -0.00049 0.00137
O13 -0.00096 0.00047 -0.00244
O14 0.00043 -0.00027 0.00228
O15 -0.00563 0.00079 -0.00023
O16 0.00194 0.00061 0.00078
O17 0.00290 -0.00121 -0.00151
O18 -0.00018 0.00216 -0.00107
O19 0.00029 0.00026 -0.00028
O20 0.01201 -0.00623 -0.00080
O21 0.00147 -0.00161 -0.00018
O22 0.00147 0.00047 0.00221
O23 0.11267 -0.13233 -0.03403
O24 -0.00097 0.00290 0.00229
Na1 -0.00014 -0.00051 0.00018
Na2 -0.00059 0.00064 0.00042
Na3 -0.00795 0.00352 0.00353
P1 0.00264 0.00046 0.00123
V1 -0.00261 0.00041 -0.00154
V2 0.00401 -0.00651 0.00003
As1 -0.09599 0.10013 0.02759
Nb1 0.00370 0.00140 -0.00052
Nb2 -0.00139 -0.00084 0.00009
Cs1 0.00115 0.00028 0.00044
Cs2 -0.00284 0.00119 -0.00003
Cs3 -0.00228 0.00165 -0.00019
Cs4 -0.00025 -0.00039 0.00123
Cs5 0.00099 -0.00164 0.00133
Cs6 0.00027 0.00034 -0.00091
Cs7 -0.00306 0.00072 -0.00063
Cs8 0.00534 0.00261 0.00042
Cs9 0.00018 -0.00004 -0.00071
Cs10 0.00030 -0.00129 -0.00083
Cs11 -0.00021 0.00072 -0.00006
Cs12 0.00208 0.00156 -0.00226
Cs13 0.00119 -0.00159 -0.00016
Cs14 0.00019 0.00021 -0.00008
Cs15 -0.00060 -0.00134 -0.00101

O23 moved by 0.00045 0.01499 -0.00001
O1 -0.00291 -0.00169 -0.00091
O2 -0.00161 -0.00089 -0.00014
O3 -0.00082 0.01171 0.02024
O4 0.00036 0.00134 -0.00142
O5 -0.00068 -0.00289 0.00212
O6 -0.02035 0.00061 0.00323
O7 0.00075 -0.00363 -0.00300
O8 -0.00498 0.00301 -0.00160
O9 0.00002 -0.00125 -0.00178
O10 0.00044 0.00074 0.00259
O11 0.00071 0.00388 0.00264
O12 0.00016 -0.00163 0.00342
O13 -0.00085 0.00057 -0.00192
O14 -0.00010 -0.00078 0.00377
O15 -0.00180 0.00294 -0.00129
O16 0.00143 0.00106 0.00040
O17 0.00235 0.00037 0.00003
O18 0.00014 0.00371 -0.00219
O19 -0.00033 0.00407 -0.00164
O20 -0.00229 0.03782 -0.00981
O21 0.00097 -0.00170 -0.00051
O22 0.00136 0.00498 0.00792
O23 0.13396 -0.40043 -0.09459
O24 -0.00139 0.00505 0.00280
Na1 -0.00195 -0.00266 -0.00130
Na2 -0.00263 -0.00279 0.00315
Na3 -0.00336 0.00659 0.00247
P1 0.00199 0.00135 -0.00051
V1 -0.00262 -0.00371 -0.00499
V2 0.00068 -0.00737 0.00102
As1 -0.09819 0.33795 0.07299
Nb1 0.00097 0.00322 -0.00005
Nb2 -0.00056 -0.00174 -0.00021
Cs1 0.00103 0.00000 0.00015
Cs2 -0.00204 0.00271 -0.00098
Cs3 -0.00038 0.00486 0.00118
Cs4 -0.00037 -0.00005 0.00061
Cs5 0.00253 -0.00297 0.00186
Cs6 0.00069 0.00101 -0.00253
Cs7 -0.00041 0.00445 0.00119
Cs8 -0.00209 0.00303 -0.00036
Cs9 0.00030 0.00024 -0.00073
Cs10 0.00113 -0.00223 -0.00080
Cs11 -0.00008 0.00044 -0.00025
Cs12 -0.00083 0.00252 0.00136
Cs13 0.00100 -0.00187 -0.00024
Cs14 -0.00025 -0.00043 -0.00059
Cs15 0.00092 -0.00962 -0.00076

O23 moved by -0.00045 -0.01499 0.00001
O1 -0.00202 -0.00044 -0.00224
O2 -0.00123 0.00155 -0.00003
O3 0.00014 -0.01230 -0.02197
O4 0.00217 0.00450 -0.00066
O5 0.00087 0.00286 -0.00212
O6 0.01920 -0.00147 -0.00348
O7 -0.00056 -0.00153 0.00029
O8 0.00424 -0.00318 0.00153
O9 -0.00045 -0.00110 -0.00291
O10 0.00049 0.00117 0.00115
O11 0.00096 -0.00211 0.00073
O12 0.00001 0.00169 0.00040
O13 -0.00109 0.00031 -0.00294
O14 0.00083 0.00008 0.00113
O15 -0.00086 -0.00225 -0.00054
O16 0.00126 -0.00023 -0.00042
O17 -0.00020 -0.00137 -0.00022
O18 0.00005 -0.00080 0.00135
O19 0.00046 -0.00334 0.00126
O20 0.00033 -0.04099 0.01046
O21 -0.00053 -0.00263 0.00115
O22 -0.00250 -0.00663 -0.00720
O23 -0.12350 0.37326 0.08693
O24 -0.00143 0.00015 0.00183
Na1 0.00225 0.00163 0.00136
Na2 0.00198 0.00386 -0.00191
Na3 0.00403 -0.00625 -0.00295
P1 0.00074 -0.00206 0.00284
V1 0.00172 0.00468 0.00298
V2 -0.00165 0.00453 -0.00080
As1 0.09187 -0.30811 -0.06365
Nb1 0.00087 -0.00269 0.00039
Nb2 0.00000 0.00120 0.00067
Cs1 0.00131 0.00045 0.00036
Cs2 0.00068 -0.00269 -0.00055
Cs3 0.00054 -0.00355 -0.00099
Cs4 -0.00012 -0.00059 0.00117
Cs5 -0.00171 0.00232 -0.00215
Cs6 0.00056 -0.00079 0.00098
Cs7 -0.00038 -0.00412 -0.00130
Cs8 0.00047 -0.00231 -0.00031
Cs9 0.00000 -0.00028 -0.00035
Cs10 -0.00187 0.00224 0.00176
Cs11 -0.00037 0.00093 0.00031
Cs12 0.00075 -0.00199 -0.00027
Cs13 0.00058 -0.00070 -0.00042
Cs14 -0.00057 0.00106 0.00054
Cs15 0.00166 0.00791 -0.00117

O23 moved by 0.00408 0.00006 0.01444
O1 -0.00147 -0.00082 -0.00011
O2 0.00068 -0.00057 0.00106
O3 -0.00631 0.02691 0.00708
O4 0.00250 0.00380 0.00179
O5 -0.00235 -0.00117 0.00159
O6 0.00033 -0.00465 -0.01402
O7 -0.00039 -0.00362 -0.00182
O8 0.00230 -0.00223 -0.00325
O9 -0.00024 -0.00038 -0.00072
O10 0.00048 0.00105 0.00558
O11 -0.00048 0.00036 -0.00159
O12 0.00184 0.00116 0.00356
O13 -0.00042 -0.00036 0.00097
O14 -0.00054 -0.00101 0.00566
O15 0.00002 0.00068 -0.00296
O16 0.00064 0.00032 0.00068
O17 0.00221 0.00002 0.00086
O18 0.00156 0.00191 -0.00294
O19 0.00029 -0.00021 0.00069
O20 -0.00180 -0.01843 -0.01058
O21 -0.00137 -0.00361 0.00287
O22 0.00007 0.00353 0.00376
O23 0.00158 -0.05257 -0.07538
O24 -0.00225 0.00419 0.00408
Na1 -0.00174 -0.00207 -0.00076
Na2 0.00065 0.00119 0.00114
Na3 -0.00128 0.00155 0.00608
P1 0.00005 -0.00177 -0.00169
V1 -0.00178 -0.00033 -0.00531
V2 -0.00194 0.00007 0.00481
As1 0.00310 0.04298 0.07434
Nb1 0.00131 0.00240 -0.00295
Nb2 0.00123 0.00086 -0.00369
Cs1 0.00065 0.00052 -0.00161
Cs2 -0.00086 -0.00029 0.00204
Cs3 0.00203 -0.00001 0.00640
Cs4 -0.00058 -0.00030 -0.00129
Cs5 -0.00057 0.00019 0.00075
Cs6 0.00129 0.00003 -0.00365
Cs7 -0.00054 0.00169 -0.00229
Cs8 -0.00189 0.00001 0.00322
Cs9 0.00019 0.00015 -0.00240
Cs10 0.00061 -0.00066 0.00084
Cs11 0.00008 0.00074 -0.00180
Cs12 0.00119 0.00063 0.00090
Cs13 0.00028 -0.00080 -0.00149
Cs14 -0.00026 -0.00025 -0.00085
Cs15 0.00190 -0.00092 0.00244

O23 moved by -0.00408 -0.00006 -0.01444
O1 -0.00344 -0.00130 -0.00305
O2 -0.00356 0.00125 -0.00122
O3 0.00557 -0.02721 -0.00920
O4 0.00005 0.00208 -0.00386
O5 0.00259 0.00114 -0.00162
O6 -0.00094 0.00376 0.01373
O7 0.00059 -0.00149 -0.00085
O8 -0.00305 0.00200 0.00317
O9 -0.00019 -0.00196 -0.00398
O10 0.00047 0.00086 -0.00186
O11 0.00210 0.00139 0.00496
O12 -0.00166 -0.00108 0.00024
O13 -0.00153 0.00124 -0.00584
O14 0.00126 0.00030 -0.00075
O15 -0.00263 -0.00001 0.00114
O16 0.00206 0.00050 -0.00073
O17 -0.00004 -0.00104 -0.00104
O18 -0.00139 0.00099 0.00207
O19 -0.00016 0.00096 -0.00103
O20 -0.00006 0.01373 0.01186
O21 0.00177 -0.00074 -0.00221
O22 -0.00120 -0.00520 -0.00296
O23 -0.00357 0.05516 0.07641
O24 -0.00056 0.00099 0.00050
Na1 0.00207 0.00104 0.00084
Na2 -0.00124 -0.00009 0.00003
Na3 0.00164 -0.00102 -0.00627
P1 0.00266 0.00103 0.00405
V1 0.00087 0.00132 0.00326
V2 0.00098 -0.00286 -0.00456
As1 0.00259 -0.04168 -0.07459
Nb1 0.00051 -0.00193 0.00329
Nb2 -0.00179 -0.00135 0.00418
Cs1 0.00169 -0.00007 0.00212
Cs2 -0.00060 0.00028 -0.00363
Cs3 -0.00159 0.00115 -0.00566
Cs4 0.00010 -0.00034 0.00307
Cs5 0.00134 -0.00083 -0.00109
Cs6 -0.00002 0.00018 0.00212
Cs7 -0.00023 -0.00138 0.00202
Cs8 0.00025 0.00065 -0.00388
Cs9 0.00011 -0.00018 0.00132
Cs10 -0.00138 0.00069 0.00016
Cs11 -0.00053 0.00062 0.00187
Cs12 -0.00127 -0.00010 0.00021
Cs13 0.00129 -0.00176 0.00083
Cs14 -0.00057 0.00089 0.00080
Cs15 0.00067 -0.00068 -0.00433

O24 moved by 0.01500 0.00001 0.00000
O1 0.00139 -0.00158 -0.00123
O2 -0.00162 0.00031 -0.00072
O3 -0.00289 -0.00164 -0.00238
O4 0.00185 0.00176 -0.00006
O5 0.00031 0.00015 -0.00094
O6 -0.00169 -0.00016 0.00020
O7 0.00017 -0.00271 -0.00221
O8 -0.00005 0.00235 -0.00002
O9 0.00448 -0.00722 0.00010
O10 0.00014 0.00079 0.00064
O11 0.00002 0.00016 -0.00093
O12 0.00324 -0.00132 0.00192
O13 -0.01589 0.01590 -0.02401
O14 0.00109 0.00005 0.00267
O15 0.00198 -0.00061 -0.00015
O16 0.02841 -0.00657 -0.00888
O17 0.00042 -0.00039 -0.00078
O18 0.00942 0.00432 -0.00965
O19 0.00022 0.00003 -0.00084
O20 -0.00126 -0.00268 -0.00028
O21 -0.01592 -0.02718 0.01090
O22 -0.00087 -0.00106 -0.00105
O23 -0.00105 0.00058 -0.00046
O24 -0.14907 0.11707 0.13539
Na1 0.01291 -0.00841 -0.00485
Na2 -0.00032 0.00062 0.00146
Na3 0.00019 0.00011 0.00076
P1 -0.00455 0.00493 0.00187
V1 0.00020 0.00093 0.00001
V2 -0.00484 -0.00422 0.00623
As1 0.00451 0.00154 0.00185
Nb1 0.00097 0.00020 0.00194
Nb2 0.13147 -0.08332 -0.10473
Cs1 0.00219 -0.00003 -0.00089
Cs2 -0.00071 -0.00017 -0.00012
Cs3 0.00083 -0.00236 -0.00005
Cs4 0.00110 -0.00018 0.00109
Cs5 0.00043 -0.00013 0.00051
Cs6 0.00345 0.00295 -0.00227
Cs7 -0.00038 0.00018 0.00053
Cs8 -0.00140 0.00055 0.00026
Cs9 -0.00177 0.00120 0.00007
Cs10 -0.00233 -0.00276 -0.00267
Cs11 -0.00194 -0.00020 0.00077
Cs12 -0.00152 0.00137 -0.00113
Cs13 -0.00456 -0.00256 -0.00156
Cs14 -0.00076 0.00056 0.00171
Cs15 0.00404 -0.00126 0.00201

O24 moved by -0.01500 -0.00001 0.00000
O1 -0.00629 -0.00056 -0.00192
O2 -0.00123 0.00036 0.00054
O3 0.00225 0.00081 0.00010
O4 0.00069 0.00409 -0.00202
O5 -0.00009 -0.00018 0.00091
O6 0.00090 -0.00058 -0.00049
O7 0.00002 -0.00242 -0.00049
O8 -0.00069 -0.00258 -0.00004
O9 -0.00488 0.00481 -0.00477
O10 0.00081 0.00112 0.00307
O11 0.00158 0.00160 0.00427
O12 -0.00307 0.00136 0.00190
O13 0.01401 -0.01518 0.01913
O14 -0.00036 -0.00076 0.00226
O15 -0.00457 0.00129 -0.00167
O16 -0.02571 0.00769 0.00922
O17 0.00175 -0.00062 0.00059
O18 -0.00918 -0.00138 0.00869
O19 -0.00008 0.00072 0.00048
O20 -0.00065 -0.00188 0.00142
O21 0.01642 0.02287 -0.01041
O22 -0.00026 -0.00058 0.00186
O23 -0.00020 0.00051 0.00104
O24 0.14611 -0.11440 -0.13460
Na1 -0.01183 0.00651 0.00442
Na2 -0.00030 0.00046 -0.00026
Na3 0.00005 0.00053 -0.00092
P1 0.00723 -0.00562 0.00048
V1 -0.00111 0.00006 -0.00207
V2 0.00386 0.00140 -0.00593
As1 0.00084 0.00123 -0.00103
Nb1 0.00086 0.00029 -0.00157
Nb2 -0.13294 0.08604 0.10930
Cs1 0.00017 0.00047 0.00140
Cs2 -0.00060 0.00024 -0.00138
Cs3 -0.00062 0.00368 0.00020
Cs4 -0.00156 -0.00046 0.00069
Cs5 0.00035 -0.00053 -0.00082
Cs6 -0.00218 -0.00276 0.00074
Cs7 -0.00039 0.00012 -0.00061
Cs8 -0.00025 0.00011 -0.00093
Cs9 0.00205 -0.00124 -0.00114
Cs10 0.00141 0.00274 0.00362
Cs11 0.00147 0.00157 -0.00071
Cs12 0.00143 -0.00082 0.00220
Cs13 0.00629 0.00004 0.00097
Cs14 -0.00007 0.00008 -0.00175
Cs15 -0.00144 -0.00035 -0.00394

O24 moved by 0.00045 0.01499 -0.00001
O1 -0.00285 0.00083 -0.00294
O2 -0.00167 0.00048 0.00073
O3 0.00122 0.00635 0.00654
O4 0.00154 0.00665 -0.00233
O5 0.00003 0.00027 0.00072
O6 0.00126 0.00051 0.00124
O7 0.00011 -0.00285 -0.00057
O8 -0.00018 -0.00119 -0.00061
O9 -0.00524 0.00177 -0.00506
O10 0.00111 0.00163 0.00096
O11 0.00102 0.00091 0.00294
O12 -0.00075 0.00343 0.00115
O13 0.01317 -0.02053 0.02139
O14 -0.00022 -0.00091 0.00406
O15 -0.00109 -0.00059 -0.00053
O16 -0.02686 -0.01082 -0.01012
O17 0.00149 -0.00063 0.00079
O18 -0.00116 -0.00180 0.00056
O19 0.00005 -0.00005 0.00046
O20 -0.00099 -0.00287 0.00312
O21 -0.00206 0.02748 0.00917
O22 -0.00019 -0.00036 0.00209
O23 -0.00096 0.00299 0.00200
O24 0.11144 -0.16220 -0.14837
Na1 -0.00627 0.00966 0.00377
Na2 -0.00019 0.00082 -0.00023
Na3 0.00031 0.00020 -0.00073
P1 0.00341 -0.00648 0.00219
V1 -0.00077 0.00085 -0.00314
V2 -0.00047 0.00004 -0.00134
As1 0.00043 -0.00066 -0.00680
Nb1 0.00121 0.00025 -0.00070
Nb2 -0.08384 0.15298 0.11989
Cs1 0.00084 0.00137 0.00144
Cs2 -0.00078 -0.00015 -0.00144
Cs3 -0.00290 -0.00400 0.00376
Cs4 -0.00114 -0.00183 -0.00008
Cs5 0.00025 -0.00011 -0.00117
Cs6 -0.00127 -0.00588 0.00154
Cs7 -0.00042 0.00000 -0.00084
Cs8 -0.00051 -0.00025 -0.00119
Cs9 0.00120 -0.00256 -0.00117
Cs10 -0.00338 0.00227 0.00067
Cs11 0.00006 0.00243 0.00046
Cs12 0.00108 -0.00209 0.00232
Cs13 0.00395 0.00216 0.00147
Cs14 -0.00006 0.00007 -0.00180
Cs15 0.00107 0.00234 -0.00427

O24 moved by -0.00045 -0.01499 0.00001
O1 -0.00210 -0.00296 -0.00021
O2 -0.00117 0.00019 -0.00091
O3 -0.00186 -0.00726 -0.00894
O4 0.00100 -0.00082 0.00025
O5 0.00019 -0.00031 -0.00075
O6 -0.00207 -0.00124 -0.00154
O7 0.00008 -0.00227 -0.00212
O8 -0.00056 0.00092 0.00055
O9 0.00485 -0.00411 0.00038
O10 -0.00018 0.00028 0.00281
O11 0.00060 0.00086 0.00044
O12 0.00092 -0.00338 0.00266
O13 -0.01491 0.02123 -0.02618
O14 0.00094 0.00020 0.00084
O15 -0.00154 0.00128 -0.00129
O16 0.02947 0.01156 0.00993
O17 0.00070 -0.00038 -0.00098
O18 0.00127 0.00471 -0.00136
O19 0.00008 0.00080 -0.00082
O20 -0.00092 -0.00168 -0.00200
O21 0.00224 -0.03175 -0.00817
O22 -0.00094 -0.00128 -0.00128
O23 -0.00029 -0.00193 -0.00144
O24 -0.11100 0.16622 0.14770
Na1 0.00732 -0.01118 -0.00408
Na2 -0.00043 0.00025 0.00143
Na3 -0.00008 0.00044 0.00057
P1 -0.00068 0.00579 0.00015
V1 -0.00016 0.00012 0.00110
V2 -0.00047 -0.00281 0.00155
As1 0.00495 0.00344 0.00769
Nb1 0.00062 0.00025 0.00104
Nb2 0.07943 -0.15135 -0.11407
Cs1 0.00150 -0.00094 -0.00093
Cs2 -0.00053 0.00022 -0.00007
Cs3 0.00304 0.00535 -0.00357
Cs4 0.00065 0.00121 0.00185
Cs5 0.00054 -0.00055 0.00085
Cs6 0.00251 0.00593 -0.00302
Cs7 -0.00035 0.00030 0.00076
Cs8 -0.00114 0.00090 0.00052
Cs9 -0.00089 0.00254 0.00009
Cs10 0.00258 -0.00234 0.00028
Cs11 -0.00050 -0.00108 -0.00040
Cs12 -0.00114 0.00266 -0.00124
Cs13 -0.00231 -0.00474 -0.00211
Cs14 -0.00076 0.00056 0.00175
Cs15 0.00150 -0.00397 0.00230

O24 moved by 0.00408 0.00006 0.01444
O1 -0.00232 -0.00062 -0.00481
O2 -0.00105 0.00024 0.00199
O3 0.00067 0.00570 0.00138
O4 0.00178 0.00418 -0.00384
O5 -0.00051 -0.00061 0.00215
O6 0.00144 0.00034 0.00054
O7 -0.00017 -0.00200 0.00072
O8 -0.00066 -0.00287 -0.00035
O9 0.00156 -0.00409 -0.00521
O10 0.00089 0.00124 0.00519
O11 -0.00019 0.00131 0.00470
O12 -0.00007 0.00106 -0.00358
O13 -0.00442 0.00231 0.02237
O14 -0.00082 -0.00143 0.00651
O15 0.00131 -0.00029 0.00004
O16 -0.02748 -0.01091 -0.02038
O17 0.00206 -0.00067 0.00193
O18 -0.00518 -0.00021 -0.00017
O19 0.00002 0.00075 0.00176
O20 -0.00068 -0.00012 0.00325
O21 0.01058 0.02596 -0.01226
O22 0.00075 -0.00002 0.00672
O23 -0.00075 0.00104 0.00188
O24 0.09121 -0.11540 -0.18608
Na1 0.00134 -0.00072 0.00573
Na2 0.00041 0.00015 -0.00212
Na3 0.00085 0.00106 -0.00216
P1 0.00028 0.00030 0.00959
V1 -0.00174 -0.00021 -0.00718
V2 -0.00030 0.00117 -0.00235
As1 -0.00002 -0.00056 -0.00326
Nb1 0.00125 0.00032 -0.00442
Nb2 -0.07002 0.09490 0.18091
Cs1 -0.00077 0.00227 -0.00317
Cs2 -0.00119 0.00054 -0.00276
Cs3 0.00087 0.00245 0.00435
Cs4 -0.00150 -0.00151 -0.00133
Cs5 -0.00024 -0.00073 -0.00267
Cs6 0.00068 -0.00213 0.00324
Cs7 -0.00042 0.00001 -0.00180
Cs8 -0.00030 -0.00028 -0.00102
Cs9 0.00167 -0.00208 -0.00191
Cs10 -0.00378 -0.00136 0.00438
Cs11 0.00096 0.00207 -0.00139
Cs12 -0.00056 0.00073 0.00374
Cs13 0.00288 -0.00022 0.00399
Cs14 0.00009 0.00001 -0.00307
Cs15 0.00161 -0.00118 0.00025

O24 moved by -0.00408 -0.00006 -0.01444
O1 -0.00261 -0.00151 0.00168
O2 -0.00180 0.00043 -0.00218
O3 -0.00130 -0.00660 -0.00365
O4 0.00076 0.00168 0.00177
O5 0.00074 0.00059 -0.00221
O6 -0.00225 -0.00108 -0.00082
O7 0.00037 -0.00314 -0.00343
O8 -0.00007 0.00263 0.00030
O9 -0.00202 0.00176 0.00052
O10 0.00005 0.00066 -0.00151
O11 0.00185 0.00046 -0.00134
O12 0.00022 -0.00100 0.00744
O13 0.00220 -0.00118 -0.02711
O14 0.00155 0.00074 -0.00165
O15 -0.00400 0.00098 -0.00186
O16 0.03004 0.01151 0.02015
O17 0.00012 -0.00034 -0.00214
O18 0.00533 0.00310 -0.00059
O19 0.00011 -0.00002 -0.00214
O20 -0.00123 -0.00449 -0.00212
O21 -0.01004 -0.03027 0.01280
O22 -0.00190 -0.00162 -0.00600
O23 -0.00050 0.00006 -0.00130
O24 -0.08933 0.11606 0.18791
Na1 -0.00101 -0.00030 -0.00566
Na2 -0.00104 0.00093 0.00335
Na3 -0.00063 -0.00044 0.00202
P1 0.00247 -0.00105 -0.00731
V1 0.00083 0.00120 0.00521
V2 -0.00064 -0.00397 0.00254
As1 0.00539 0.00337 0.00407
Nb1 0.00058 0.00017 0.00482
Nb2 0.06504 -0.09096 -0.17695
Cs1 0.00310 -0.00180 0.00369
Cs2 -0.00011 -0.00048 0.00128
Cs3 -0.00069 -0.00111 -0.00425
Cs4 0.00102 0.00086 0.00312
Cs5 0.00104 0.00008 0.00239
Cs6 0.00055 0.00227 -0.00478
Cs7 -0.00034 0.00029 0.00174
Cs8 -0.00135 0.00094 0.00033
Cs9 -0.00138 0.00204 0.00084
Cs10 0.00295 0.00133 -0.00349
Cs11 -0.00141 -0.00070 0.00147
Cs12 0.00050 -0.00019 -0.00269
Cs13 -0.00115 -0.00230 -0.00460
Cs14 -0.00091 0.00063 0.00303
Cs15 0.00095 -0.00033 -0.00267

Na1 moved by 0.01500 0.00001 0.00000
O1 -0.00618 -0.00043 -0.00366
O2 -0.00148 0.00037 -0.00007
O3 0.00565 0.00166 0.00016
O4 0.00204 0.00588 -0.00360
O5 0.00014 -0.00013 0.00051
O6 -0.00365 -0.00058 -0.00119
O7 0.00008 -0.00233 -0.00096
O8 0.00006 -0.00229 0.00016
O9 0.00330 -0.00088 -0.00650
O10 0.00029 0.00086 0.00303
O11 0.00236 0.00132 0.00393
O12 0.00981 -0.00673 0.00190
O13 -0.00027 -0.00008 0.00061
O14 0.00037 -0.00033 0.00193
O15 -0.00500 0.00061 -0.00064
O16 -0.00353 -0.00008 -0.00087
O17 0.00102 -0.00052 -0.00006
O18 0.00593 0.00390 0.00029
O19 0.00004 0.00049 -0.00032
O20 -0.00069 -0.00200 -0.00233
O21 0.00083 -0.00033 0.00018
O22 -0.00052 -0.00093 -0.00016
O23 -0.00030 -0.00157 -0.00178
O24 0.01058 -0.00415 0.00029
Na1 -0.05786 0.01322 0.00325
Na2 -0.00094 0.00039 0.00068
Na3 -0.00067 0.00046 -0.00016
P1 0.00849 -0.01111 0.01432
V1 -0.00035 0.00044 -0.00050
V2 0.00326 0.00235 -0.00645
As1 0.00689 0.00412 0.00779
Nb1 0.00097 0.00016 -0.00065
Nb2 0.00555 -0.00565 -0.00618
Cs1 0.00056 0.00043 0.00032
Cs2 -0.00002 0.00021 -0.00085
Cs3 -0.00235 0.00103 0.00016
Cs4 -0.00077 -0.00037 0.00085
Cs5 0.00102 -0.00057 -0.00025
Cs6 0.00397 0.00465 -0.00644
Cs7 -0.00040 0.00022 0.00025
Cs8 -0.00140 -0.00134 -0.00398
Cs9 0.00091 -0.00028 -0.00042
Cs10 0.00727 0.00032 0.00035
Cs11 0.00050 0.00089 0.00026
Cs12 0.00150 -0.00015 0.00063
Cs13 0.00088 0.00282 0.00302
Cs14 -0.00035 0.00032 -0.00040
Cs15 0.00246 -0.00437 0.00358

Na1 moved by -0.01500 -0.00001 0.00000
O1 0.00129 -0.00168 0.00051
O2 -0.00138 0.00030 -0.00011
O3 -0.00679 -0.00293 -0.00286
O4 0.00050 -0.00003 0.00153
O5 0.00009 0.00010 -0.00055
O6 0.00283 -0.00014 0.00090
O7 0.00011 -0.00280 -0.00174
O8 -0.00080 0.00205 -0.00023
O9 -0.00364 -0.00151 0.00186
O10 0.00065 0.00105 0.00069
O11 -0.00075 0.00044 -0.00058
O12 -0.00911 0.00607 0.00206
O13 -0.00168 0.00095 -0.00547
O14 0.00035 -0.00037 0.00298
O15 0.00240 0.00006 -0.00117
O16 0.00622 0.00089 0.00082
O17 0.00116 -0.00049 -0.00013
O18 -0.00553 -0.00059 -0.00138
O19 0.00009 0.00026 -0.00004
O20 -0.00122 -0.00257 0.00348
O21 -0.00040 -0.00399 0.00047
O22 -0.00062 -0.00071 0.00096
O23 -0.00095 0.00266 0.00235
O24 -0.01416 0.01019 0.00479
Na1 0.05865 -0.01421 -0.00337
Na2 0.00032 0.00068 0.00053
Na3 0.00090 0.00017 0.00001
P1 -0.00583 0.01026 -0.01193
V1 -0.00057 0.00054 -0.00154
V2 -0.00424 -0.00513 0.00671
As1 -0.00155 -0.00137 -0.00695
Nb1 0.00087 0.00033 0.00102
Nb2 -0.00612 0.00517 0.00668
Cs1 0.00178 0.00002 0.00019
Cs2 -0.00129 -0.00014 -0.00065
Cs3 0.00252 0.00030 0.00001
Cs4 0.00029 -0.00028 0.00092
Cs5 -0.00023 -0.00008 -0.00006
Cs6 -0.00272 -0.00450 0.00498
Cs7 -0.00036 0.00008 -0.00032
Cs8 -0.00028 0.00199 0.00330
Cs9 -0.00061 0.00025 -0.00066
Cs10 -0.00799 -0.00031 0.00061
Cs11 -0.00095 0.00047 -0.00019
Cs12 -0.00157 0.00070 0.00045
Cs13 0.00065 -0.00539 -0.00368
Cs14 -0.00047 0.00032 0.00035
Cs15 0.00015 0.00280 -0.00553

Na1 moved by 0.00045 0.01499 -0.00001
O1 0.00019 -0.00111 0.00096
O2 -0.00126 0.00026 -0.00010
O3 0.00176 0.00482 -0.00046
O4 0.00123 -0.00006 0.00197
O5 0.00012 -0.00052 -0.00012
O6 -0.00243 -0.00078 -0.00176
O7 0.00008 -0.00210 -0.00147
O8 0.00022 -0.00545 -0.00026
O9 0.00033 0.00432 0.00156
O10 0.00039 0.00077 0.00272
O11 0.00175 0.00214 0.00458
O12 -0.00586 0.01113 0.00246
O13 -0.00112 0.00141 -0.00505
O14 0.00026 -0.00043 0.00197
O15 -0.00421 0.00104 -0.00068
O16 0.00262 0.00060 0.00012
O17 0.00121 -0.00051 -0.00009
O18 0.00258 0.00993 0.00029
O19 0.00000 0.00096 -0.00018
O20 -0.00089 -0.00060 -0.00196
O21 -0.00054 -0.00680 0.00090
O22 -0.00033 -0.00098 0.00100
O23 -0.00061 -0.00168 -0.00139
O24 -0.00884 0.01327 0.00426
Na1 0.01191 -0.06365 0.00143
Na2 -0.00052 -0.00018 0.00038
Na3 -0.00023 0.00118 -0.00032
P1 -0.00783 0.00517 -0.01422
V1 -0.00075 -0.00010 -0.00112
V2 0.00414 0.00436 -0.00826
As1 0.00528 0.00377 0.00764
Nb1 0.00075 0.00027 0.00005
Nb2 -0.00468 0.00556 0.00613
Cs1 0.00132 -0.00045 0.00012
Cs2 -0.00041 0.00081 -0.00089
Cs3 0.00051 0.00773 0.00044
Cs4 -0.00019 0.00036 0.00084
Cs5 0.00058 -0.00109 -0.00030
Cs6 0.00493 0.00149 -0.00530
Cs7 -0.00032 0.00027 0.00020
Cs8 -0.00249 0.00073 0.00377
Cs9 0.00010 0.00098 -0.00073
Cs10 -0.00021 -0.00289 0.00067
Cs11 -0.00030 -0.00013 -0.00013
Cs12 -0.00029 0.00213 0.00074
Cs13 0.00493 0.00308 0.00555
Cs14 -0.00040 0.00037 -0.00013
Cs15 -0.00245 0.00051 -0.00580

Na1 moved by -0.00045 -0.01499 0.00001
O1 -0.00510 -0.00103 -0.00410
O2 -0.00159 0.00041 -0.00007
O3 -0.00276 -0.00594 -0.00212
O4 0.00128 0.00588 -0.00406
O5 0.00010 0.00049 0.00008
O6 0.00162 0.00005 0.00145
O7 0.00011 -0.00303 -0.00123
O8 -0.00097 0.00520 0.00020
O9 -0.00074 -0.00672 -0.00624
O10 0.00055 0.00114 0.00101
O11 -0.00014 -0.00037 -0.00122
O12 0.00685 -0.01190 0.00153
O13 -0.00082 -0.00055 0.00019
O14 0.00046 -0.00027 0.00293
O15 0.00158 -0.00035 -0.00115
O16 0.00006 0.00023 -0.00015
O17 0.00097 -0.00050 -0.00010
O18 -0.00183 -0.00625 -0.00161
O19 0.00013 -0.00020 -0.00018
O20 -0.00102 -0.00396 0.00309
O21 0.00099 0.00248 -0.00027
O22 -0.00081 -0.00066 -0.00021
O23 -0.00063 0.00275 0.00196
O24 0.00532 -0.00759 0.00071
Na1 -0.01205 0.06250 -0.00125
Na2 -0.00009 0.00125 0.00082
Na3 0.00047 -0.00055 0.00016
P1 0.01070 -0.00584 0.01661
V1 -0.00017 0.00107 -0.00092
V2 -0.00505 -0.00713 0.00848
As1 0.00006 -0.00098 -0.00677
Nb1 0.00108 0.00022 0.00031
Nb2 0.00409 -0.00608 -0.00565
Cs1 0.00102 0.00090 0.00039
Cs2 -0.00090 -0.00074 -0.00060
Cs3 -0.00036 -0.00648 -0.00029
Cs4 -0.00029 -0.00100 0.00094
Cs5 0.00021 0.00043 -0.00001
Cs6 -0.00370 -0.00124 0.00380
Cs7 -0.00045 0.00003 -0.00028
Cs8 0.00084 -0.00004 -0.00446
Cs9 0.00020 -0.00101 -0.00035
Cs10 -0.00057 0.00288 0.00031
Cs11 -0.00015 0.00149 0.00019
Cs12 0.00022 -0.00158 0.00033
Cs13 -0.00328 -0.00563 -0.00611
Cs14 -0.00042 0.00026 0.00008
Cs15 0.00498 -0.00214 0.00384

Na1 moved by 0.00408 0.00006 0.01444
O1 -0.00619 0.00078 -0.00023
O2 -0.00151 0.00050 -0.00138
O3 0.00227 0.00081 0.00509
O4 0.00077 0.00676 -0.00025
O5 0.00056 0.00047 -0.00166
O6 -0.00273 -0.00077 -0.00069
O7 0.00036 -0.00307 -0.00288
O8 -0.00024 0.00071 0.00047
O9 -0.00259 0.00246 -0.00144
O10 0.00027 0.00100 -0.00095
O11 0.00134 0.00154 0.00038
O12 0.00232 -0.00073 0.01112
O13 -0.00047 0.00003 -0.00324
O14 0.00085 0.00017 -0.00006
O15 -0.00085 0.00016 -0.00061
O16 0.00059 0.00030 0.00067
O17 0.00107 -0.00056 -0.00119
O18 0.00028 -0.00005 0.00501
O19 -0.00005 0.00032 -0.00145
O20 -0.00226 -0.00304 -0.00244
O21 0.00027 -0.00231 0.00111
O22 -0.00133 -0.00141 -0.00213
O23 -0.00067 -0.00132 -0.00105
O24 -0.00251 0.00458 0.00861
Na1 -0.01246 0.00444 -0.03940
Na2 -0.00039 0.00024 0.00222
Na3 -0.00001 0.00034 0.00090
P1 0.01574 -0.01896 -0.00035
V1 -0.00020 0.00069 0.00216
V2 -0.00264 -0.00371 0.00215
As1 0.00766 0.00544 0.00632
Nb1 0.00040 0.00015 0.00369
Nb2 -0.00184 0.00139 0.00071
Cs1 0.00088 0.00038 0.00280
Cs2 -0.00056 0.00013 0.00022
Cs3 -0.00045 0.00115 -0.00301
Cs4 -0.00046 -0.00049 0.00212
Cs5 0.00054 -0.00044 0.00115
Cs6 -0.00404 -0.00319 -0.00029
Cs7 -0.00026 0.00029 0.00120
Cs8 -0.00405 0.00363 0.00270
Cs9 0.00053 -0.00034 0.00032
Cs10 0.00151 0.00018 -0.00261
Cs11 0.00028 0.00097 0.00144
Cs12 0.00033 0.00011 -0.00141
Cs13 0.00456 0.00604 0.00229
Cs14 -0.00052 0.00040 0.00108
Cs15 0.00593 -0.00626 0.00282

Na1 moved by -0.00408 -0.00006 -0.01444
O1 0.00125 -0.00290 -0.00290
O2 -0.00134 0.00017 0.00120
O3 -0.00336 -0.00204 -0.00771
O4 0.00176 -0.00090 -0.00181
O5 -0.00033 -0.00050 0.00163
O6 0.00191 0.00004 0.00037
O7 -0.00017 -0.00206 0.00018
O8 -0.00050 -0.00094 -0.00054
O9 0.00247 -0.00502 -0.00258
O10 0.00067 0.00091 0.00468
O11 0.00026 0.00020 0.00295
O12 -0.00219 0.00083 -0.00726
O13 -0.00146 0.00083 -0.00159
O14 -0.00013 -0.00087 0.00497
O15 -0.00175 0.00052 -0.00122
O16 0.00208 0.00052 -0.00070
O17 0.00112 -0.00046 0.00100
O18 -0.00004 0.00306 -0.00589
O19 0.00018 0.00043 0.00109
O20 0.00038 -0.00149 0.00358
O21 0.00017 -0.00200 -0.00046
O22 0.00020 -0.00022 0.00293
O23 -0.00057 0.00240 0.00160
O24 -0.00026 0.00057 -0.00406
Na1 0.01276 -0.00489 0.03912
Na2 -0.00022 0.00084 -0.00102
Na3 0.00025 0.00029 -0.00105
P1 -0.01285 0.01803 0.00269
V1 -0.00072 0.00029 -0.00420
V2 0.00167 0.00091 -0.00182
As1 -0.00237 -0.00273 -0.00541
Nb1 0.00143 0.00034 -0.00333
Nb2 0.00130 -0.00192 -0.00029
Cs1 0.00145 0.00007 -0.00227
Cs2 -0.00076 -0.00006 -0.00172
Cs3 0.00062 0.00018 0.00318
Cs4 -0.00003 -0.00015 -0.00034
Cs5 0.00025 -0.00021 -0.00146
Cs6 0.00526 0.00339 -0.00129
Cs7 -0.00051 0.00000 -0.00127
Cs8 0.00244 -0.00302 -0.00339
Cs9 -0.00023 0.00031 -0.00140
Cs10 -0.00229 -0.00018 0.00358
Cs11 -0.00073 0.00039 -0.00138
Cs12 -0.00040 0.00045 0.00248
Cs13 -0.00294 -0.00850 -0.00294
Cs14 -0.00031 0.00023 -0.00113
Cs15 -0.00343 0.00476 -0.00477

Na2 moved by 0.01500 0.00001 0.00000
O1 -0.00252 -0.00106 -0.00178
O2 -0.00627 0.00035 -0.00059
O3 -0.00013 -0.00105 0.00181
O4 0.00135 0.00304 -0.00126
O5 0.00195 0.00145 -0.00098
O6 -0.00282 -0.00109 0.00070
O7 0.01531 -0.00681 -0.00849
O8 -0.00011 -0.00277 -0.00051
O9 -0.00012 -0.00127 -0.00265
O10 0.00102 0.00129 0.00548
O11 0.01004 0.00499 0.00385
O12 0.00013 0.00012 0.00112
O13 -0.00124 0.00061 -0.00160
O14 0.00216 0.00142 -0.00172
O15 -0.00608 0.00112 -0.00066
O16 0.00133 0.00043 -0.00018
O17 -0.00429 0.00054 -0.00031
O18 0.00173 0.00233 -0.00331
O19 0.00751 0.00251 0.00340
O20 0.00793 0.00457 -0.00627
O21 0.00022 -0.00216 0.00028
O22 0.00299 0.00270 -0.00037
O23 -0.00032 -0.00178 0.00120
O24 -0.00141 0.00271 0.00305
Na1 -0.00047 -0.00071 0.00012
Na2 -0.06666 -0.00291 0.00253
Na3 -0.00207 0.00094 -0.00021
P1 0.00133 -0.00038 0.00182
V1 0.00866 -0.01292 0.01242
V2 0.00511 0.00222 0.00826
As1 0.00629 0.00587 -0.00451
Nb1 0.00578 -0.00790 -0.00412
Nb2 -0.00018 -0.00037 -0.00029
Cs1 0.00231 0.00061 0.00073
Cs2 0.00093 -0.00023 -0.00107
Cs3 -0.00055 0.00085 0.00021
Cs4 0.00053 -0.00078 0.00104
Cs5 0.00763 -0.00037 -0.00036
Cs6 0.00072 0.00018 -0.00105
Cs7 -0.00069 0.00374 0.00136
Cs8 -0.00034 -0.00261 0.00283
Cs9 -0.00042 -0.00038 -0.00045
Cs10 0.00022 -0.00028 0.00060
Cs11 -0.00133 0.00116 0.00010
Cs12 0.00046 0.00047 0.00072
Cs13 0.00082 -0.00121 0.00019
Cs14 0.00253 0.00547 -0.00528
Cs15 0.00105 -0.00274 -0.00574

Na2 moved by -0.01500 -0.00001 0.00000
O1 -0.00240 -0.00107 -0.00137
O2 0.00342 0.00033 0.00043
O3 -0.00051 0.00019 -0.00411
O4 0.00119 0.00282 -0.00081
O5 -0.00173 -0.00149 0.00096
O6 0.00199 0.00035 -0.00099
O7 -0.01411 0.00094 0.00503
O8 -0.00063 0.00252 0.00045
O9 -0.00031 -0.00108 -0.00204
O10 -0.00008 0.00062 -0.00176
O11 -0.00783 -0.00270 0.00008
O12 0.00004 -0.00006 0.00270
O13 -0.00071 0.00027 -0.00326
O14 -0.00144 -0.00212 0.00663
O15 0.00346 -0.00045 -0.00117
O16 0.00137 0.00040 0.00015
O17 0.00644 -0.00155 0.00014
O18 -0.00158 0.00058 0.00247
O19 -0.00785 -0.00172 -0.00436
O20 -0.01015 -0.00962 0.00790
O21 0.00021 -0.00218 0.00037
O22 -0.00423 -0.00428 0.00112
O23 -0.00092 0.00285 -0.00062
O24 -0.00139 0.00247 0.00154
Na1 0.00079 -0.00032 -0.00006
Na2 0.06535 0.00445 -0.00076
Na3 0.00229 -0.00032 0.00005
P1 0.00139 -0.00034 0.00052
V1 -0.00957 0.01403 -0.01466
V2 -0.00605 -0.00499 -0.00800
As1 -0.00092 -0.00308 0.00535
Nb1 -0.00394 0.00838 0.00445
Nb2 -0.00039 -0.00014 0.00077
Cs1 0.00002 -0.00016 -0.00022
Cs2 -0.00224 0.00031 -0.00043
Cs3 0.00071 0.00047 -0.00004
Cs4 -0.00101 0.00014 0.00074
Cs5 -0.00687 -0.00030 0.00006
Cs6 0.00054 0.00003 -0.00049
Cs7 -0.00004 -0.00345 -0.00143
Cs8 -0.00134 0.00325 -0.00349
Cs9 0.00071 0.00035 -0.00062
Cs10 -0.00099 0.00029 0.00038
Cs11 0.00088 0.00020 -0.00002
Cs12 -0.00052 0.00008 0.00035
Cs13 0.00076 -0.00136 -0.00085
Cs14 -0.00336 -0.00476 0.00516
Cs15 0.00156 0.00113 0.00383

Na2 moved by 0.00045 0.01499 -0.00001
O1 -0.00234 -0.00109 -0.00137
O2 -0.00033 0.00001 -0.00018
O3 -0.00034 -0.00092 0.00198
O4 0.00122 0.00269 -0.00078
O5 0.00019 -0.00399 0.00041
O6 -0.00233 -0.00158 0.00087
O7 -0.00566 0.00346 0.00201
O8 -0.00014 -0.00402 -0.00007
O9 -0.00025 -0.00093 -0.00215
O10 0.00039 0.00043 -0.00071
O11 0.00504 0.00845 0.00334
O12 0.00022 -0.00003 0.00293
O13 -0.00106 0.00069 -0.00153
O14 0.00008 -0.00151 0.00525
O15 -0.00355 0.00098 -0.00093
O16 0.00149 0.00049 0.00004
O17 0.00330 -0.00075 -0.00007
O18 0.00070 0.00261 -0.00242
O19 0.00040 0.01095 0.00088
O20 0.00541 0.00814 -0.00668
O21 0.00012 -0.00264 0.00040
O22 0.00538 -0.00015 0.00679
O23 -0.00071 -0.00286 0.00101
O24 -0.00132 0.00288 0.00190
Na1 -0.00001 -0.00123 -0.00023
Na2 -0.00595 -0.05023 0.00388
Na3 0.00064 0.00544 0.00094
P1 0.00130 -0.00034 0.00041
V1 -0.01330 -0.00235 -0.01700
V2 0.00338 0.00209 0.00626
As1 0.00599 0.00754 -0.00539
Nb1 -0.00328 0.00725 0.00407
Nb2 -0.00050 0.00016 -0.00007
Cs1 0.00097 -0.00056 0.00038
Cs2 -0.00079 0.00163 -0.00052
Cs3 -0.00010 0.00139 -0.00005
Cs4 -0.00037 0.00047 0.00075
Cs5 0.00093 -0.00248 -0.00008
Cs6 0.00062 0.00011 -0.00084
Cs7 0.00325 0.00684 0.00312
Cs8 -0.00394 0.00277 -0.00451
Cs9 0.00035 0.00066 -0.00061
Cs10 -0.00025 -0.00073 0.00035
Cs11 0.00004 -0.00027 0.00035
Cs12 0.00008 0.00089 0.00043
Cs13 0.00080 -0.00132 -0.00033
Cs14 0.00484 0.00274 -0.00499
Cs15 -0.00059 -0.00184 0.00284

Na2 moved by -0.00045 -0.01499 0.00001
O1 -0.00258 -0.00104 -0.00178
O2 -0.00249 0.00066 0.00001
O3 -0.00029 0.00006 -0.00427
O4 0.00132 0.00316 -0.00129
O5 -0.00001 0.00394 -0.00040
O6 0.00150 0.00083 -0.00115
O7 0.00624 -0.00873 -0.00496
O8 -0.00060 0.00379 0.00001
O9 -0.00018 -0.00142 -0.00254
O10 0.00054 0.00148 0.00442
O11 -0.00301 -0.00646 0.00036
O12 -0.00006 0.00009 0.00089
O13 -0.00089 0.00019 -0.00333
O14 0.00065 0.00081 -0.00034
O15 0.00093 -0.00029 -0.00089
O16 0.00121 0.00034 -0.00006
O17 -0.00112 -0.00026 -0.00012
O18 -0.00054 0.00029 0.00159
O19 -0.00022 -0.01011 -0.00116
O20 -0.00787 -0.01316 0.00843
O21 0.00030 -0.00170 0.00025
O22 -0.00670 -0.00093 -0.00608
O23 -0.00053 0.00393 -0.00045
O24 -0.00148 0.00231 0.00270
Na1 0.00033 0.00020 0.00029
Na2 0.00534 0.05112 -0.00323
Na3 -0.00039 -0.00473 -0.00106
P1 0.00143 -0.00038 0.00192
V1 0.01225 0.00324 0.01484
V2 -0.00432 -0.00489 -0.00603
As1 -0.00067 -0.00471 0.00623
Nb1 0.00516 -0.00667 -0.00374
Nb2 -0.00006 -0.00067 0.00055
Cs1 0.00137 0.00101 0.00014
Cs2 -0.00052 -0.00156 -0.00097
Cs3 0.00026 -0.00007 0.00022
Cs4 -0.00012 -0.00111 0.00102
Cs5 -0.00013 0.00182 -0.00022
Cs6 0.00064 0.00011 -0.00070
Cs7 -0.00409 -0.00663 -0.00324
Cs8 0.00232 -0.00211 0.00388
Cs9 -0.00005 -0.00069 -0.00048
Cs10 -0.00052 0.00074 0.00062
Cs11 -0.00049 0.00164 -0.00028
Cs12 -0.00014 -0.00034 0.00064
Cs13 0.00078 -0.00125 -0.00034
Cs14 -0.00559 -0.00211 0.00488
Cs15 0.00317 0.00019 -0.00475

Na2 moved by 0.00408 0.00006 0.01444
O1 -0.00295 -0.00117 -0.00336
O2 -0.00078 0.00020 0.00091
O3 0.00020 0.00043 -0.00256
O4 0.00128 0.00330 -0.00260
O5 0.00012 -0.00048 0.00263
O6 0.00088 0.00034 -0.00026
O7 -0.00254 -0.00110 0.00629
O8 -0.00047 -0.00300 -0.00016
O9 -0.00005 -0.00166 -0.00399
O10 0.00064 0.00078 0.00079
O11 0.00799 0.00545 0.00954
O12 -0.00019 0.00013 -0.00089
O13 -0.00126 0.00122 -0.00540
O14 0.00095 0.00176 -0.00160
O15 -0.00456 0.00086 -0.00041
O16 0.00134 0.00045 -0.00137
O17 -0.00348 0.00057 0.00067
O18 0.00056 0.00202 -0.00387
O19 0.00479 0.00477 0.01014
O20 -0.00484 -0.00755 0.01006
O21 0.00038 -0.00203 -0.00090
O22 0.00110 0.00339 0.00882
O23 -0.00037 0.00232 0.00104
O24 -0.00058 0.00180 -0.00046
Na1 0.00006 -0.00079 0.00166
Na2 -0.01632 0.00237 -0.06138
Na3 -0.00068 0.00151 -0.00279
P1 0.00167 -0.00023 0.00452
V1 0.01339 -0.01874 0.00721
V2 0.00534 0.00293 0.00797
As1 0.00028 -0.00249 0.00335
Nb1 -0.00116 0.00350 -0.00006
Nb2 -0.00077 -0.00002 0.00408
Cs1 0.00189 0.00054 0.00161
Cs2 0.00000 -0.00012 -0.00323
Cs3 -0.00018 0.00087 0.00146
Cs4 0.00002 -0.00074 0.00205
Cs5 0.00210 -0.00035 -0.00357
Cs6 0.00050 0.00007 0.00046
Cs7 0.00084 0.00357 -0.00159
Cs8 0.00231 -0.00441 0.00203
Cs9 0.00001 -0.00043 0.00066
Cs10 -0.00028 -0.00028 0.00184
Cs11 -0.00083 0.00133 0.00360
Cs12 0.00021 0.00042 0.00165
Cs13 0.00098 -0.00121 0.00122
Cs14 -0.00444 -0.00282 0.00012
Cs15 -0.00307 0.00260 0.00410

Na2 moved by -0.00408 -0.00006 -0.01444
O1 -0.00198 -0.00096 0.00021
O2 -0.00205 0.00047 -0.00108
O3 -0.00082 -0.00128 0.00027
O4 0.00127 0.00255 0.00052
O5 0.00010 0.00044 -0.00265
O6 -0.00171 -0.00109 -0.00001
O7 0.00280 -0.00409 -0.00896
O8 -0.00027 0.00276 0.00010
O9 -0.00038 -0.00069 -0.00071
O10 0.00029 0.00113 0.00290
O11 -0.00555 -0.00304 -0.00562
O12 0.00035 -0.00007 0.00471
O13 -0.00070 -0.00035 0.00053
O14 -0.00021 -0.00247 0.00651
O15 0.00194 -0.00018 -0.00141
O16 0.00136 0.00038 0.00134
O17 0.00567 -0.00158 -0.00086
O18 -0.00042 0.00086 0.00304
O19 -0.00573 -0.00397 -0.01169
O20 0.00269 0.00275 -0.00878
O21 0.00005 -0.00231 0.00155
O22 -0.00227 -0.00504 -0.00809
O23 -0.00087 -0.00126 -0.00045
O24 -0.00222 0.00338 0.00505
Na1 0.00026 -0.00025 -0.00159
Na2 0.01646 -0.00191 0.06314
Na3 0.00091 -0.00088 0.00262
P1 0.00105 -0.00049 -0.00218
V1 -0.01459 0.01994 -0.00937
V2 -0.00625 -0.00568 -0.00776
As1 0.00506 0.00530 -0.00256
Nb1 0.00298 -0.00296 0.00045
Nb2 0.00021 -0.00048 -0.00359
Cs1 0.00044 -0.00009 -0.00110
Cs2 -0.00131 0.00019 0.00172
Cs3 0.00034 0.00044 -0.00129
Cs4 -0.00050 0.00010 -0.00027
Cs5 -0.00130 -0.00031 0.00325
Cs6 0.00076 0.00014 -0.00200
Cs7 -0.00160 -0.00328 0.00155
Cs8 -0.00392 0.00499 -0.00269
Cs9 0.00029 0.00040 -0.00174
Cs10 -0.00048 0.00029 -0.00086
Cs11 0.00039 0.00003 -0.00358
Cs12 -0.00028 0.00013 -0.00058
Cs13 0.00060 -0.00135 -0.00188
Cs14 0.00364 0.00347 -0.00012
Cs15 0.00557 -0.00416 -0.00596

Na3 moved by 0.01500 0.00001 0.00000
O1 -0.00250 -0.00105 -0.00183
O2 -0.00512 0.00051 -0.00022
O3 -0.00010 0.00146 0.00145
O4 0.00140 0.00309 -0.00124
O5 0.00794 0.00201 -0.00411
O6 -0.00371 0.00080 0.00018
O7 0.00107 -0.00375 -0.00138
O8 0.00681 0.00220 0.00287
O9 -0.00013 -0.00121 -0.00264
O10 0.00086 0.00091 0.00442
O11 0.00481 0.00397 0.00139
O12 0.00020 0.00016 0.00122
O13 -0.00118 0.00054 -0.00186
O14 0.00167 0.00056 -0.00078
O15 -0.00648 0.00144 -0.00113
O16 0.00118 0.00042 -0.00025
O17 -0.00367 0.00018 0.00022
O18 0.00237 0.00316 -0.00423
O19 0.00036 -0.00207 -0.00074
O20 -0.00066 0.00021 0.00018
O21 0.00018 -0.00216 0.00024
O22 0.00774 0.00218 0.00171
O23 0.00742 -0.00314 -0.00334
O24 -0.00133 0.00279 0.00305
Na1 -0.00062 -0.00084 0.00012
Na2 -0.00248 0.00112 0.00039
Na3 -0.05454 -0.00141 -0.00495
P1 0.00131 -0.00047 0.00183
V1 0.00524 0.00424 0.00715
V2 0.00758 -0.01514 0.01307
As1 0.00714 -0.00584 -0.00238
Nb1 0.00464 0.00519 -0.00436
Nb2 -0.00006 -0.00035 -0.00012
Cs1 0.00182 0.00049 0.00050
Cs2 0.00660 0.00016 -0.00103
Cs3 -0.00144 0.00104 -0.00035
Cs4 0.00034 -0.00064 0.00106
Cs5 0.00202 -0.00065 -0.00051
Cs6 0.00072 0.00016 -0.00103
Cs7 0.00075 -0.00389 0.00332
Cs8 -0.00127 0.00321 0.00116
Cs9 -0.00030 -0.00028 -0.00044
Cs10 0.00032 -0.00041 0.00070
Cs11 -0.00073 0.00090 0.00028
Cs12 0.00086 0.00064 0.00091
Cs13 0.00080 -0.00120 0.00026
Cs14 -0.00019 -0.00201 -0.00429
Cs15 0.00234 0.00267 -0.00443

Na3 moved by -0.01500 -0.00001 0.00000
O1 -0.00242 -0.00108 -0.00132
O2 0.00230 0.00015 0.00005
O3 -0.00054 -0.00230 -0.00376
O4 0.00114 0.00277 -0.00084
O5 -0.00749 -0.00171 0.00364
O6 0.00289 -0.00153 -0.00048
O7 -0.00088 -0.00137 -0.00131
O8 -0.00709 -0.00250 -0.00238
O9 -0.00031 -0.00114 -0.00205
O10 0.00007 0.00100 -0.00071
O11 -0.00307 -0.00226 0.00202
O12 -0.00003 -0.00010 0.00261
O13 -0.00077 0.00034 -0.00301
O14 -0.00095 -0.00126 0.00568
O15 0.00388 -0.00075 -0.00071
O16 0.00152 0.00041 0.00022
O17 0.00584 -0.00118 -0.00039
O18 -0.00221 -0.00025 0.00339
O19 -0.00023 0.00282 0.00038
O20 -0.00126 -0.00478 0.00095
O21 0.00024 -0.00218 0.00041
O22 -0.00945 -0.00433 -0.00150
O23 -0.00920 0.00476 0.00437
O24 -0.00147 0.00240 0.00154
Na1 0.00094 -0.00019 -0.00006
Na2 0.00188 -0.00003 0.00081
Na3 0.05511 0.00194 0.00460
P1 0.00141 -0.00025 0.00050
V1 -0.00617 -0.00329 -0.00921
V2 -0.00856 0.01222 -0.01265
As1 -0.00180 0.00862 0.00326
Nb1 -0.00282 -0.00470 0.00472
Nb2 -0.00051 -0.00016 0.00061
Cs1 0.00052 -0.00004 0.00001
Cs2 -0.00790 -0.00008 -0.00047
Cs3 0.00161 0.00027 0.00049
Cs4 -0.00083 0.00000 0.00072
Cs5 -0.00123 -0.00001 0.00021
Cs6 0.00054 0.00005 -0.00051
Cs7 -0.00148 0.00422 -0.00342
Cs8 -0.00041 -0.00255 -0.00184
Cs9 0.00060 0.00025 -0.00063
Cs10 -0.00109 0.00042 0.00027
Cs11 0.00029 0.00046 -0.00022
Cs12 -0.00094 -0.00009 0.00017
Cs13 0.00078 -0.00137 -0.00092
Cs14 -0.00067 0.00265 0.00423
Cs15 0.00025 -0.00432 0.00255

Na3 moved by 0.00045 0.01499 -0.00001
O1 -0.00261 -0.00116 -0.00163
O2 -0.00256 0.00015 -0.00007
O3 -0.00030 -0.00228 -0.00306
O4 0.00125 0.00300 -0.00118
O5 0.00319 0.00661 -0.00417
O6 0.00120 -0.00163 -0.00056
O7 0.00070 -0.00642 -0.00200
O8 0.00006 0.01050 0.00060
O9 -0.00019 -0.00146 -0.00244
O10 0.00061 0.00095 0.00458
O11 0.00673 0.00183 0.00800
O12 -0.00009 -0.00004 0.00109
O13 -0.00084 0.00026 -0.00289
O14 0.00090 0.00074 0.00022
O15 0.00133 -0.00005 -0.00078
O16 0.00127 0.00043 0.00008
O17 -0.00094 0.00003 -0.00011
O18 -0.00026 0.00013 0.00230
O19 0.00040 -0.00368 -0.00025
O20 -0.00020 -0.00612 0.00026
O21 0.00038 -0.00160 0.00031
O22 0.00277 0.00609 0.00131
O23 -0.00401 0.00708 0.00259
O24 -0.00161 0.00248 0.00315
Na1 0.00028 0.00033 0.00002
Na2 0.00024 0.00559 0.00162
Na3 -0.00309 -0.04708 0.00467
P1 0.00147 -0.00016 0.00168
V1 0.00331 0.00425 0.00517
V2 -0.01345 -0.00368 -0.01598
As1 -0.00116 0.00860 0.00378
Nb1 0.00456 0.00656 -0.00474
Nb2 -0.00007 -0.00090 0.00002
Cs1 0.00131 0.00094 0.00018
Cs2 -0.00050 -0.00208 -0.00067
Cs3 0.00033 -0.00050 0.00113
Cs4 -0.00007 -0.00098 0.00081
Cs5 0.00010 0.00127 0.00010
Cs6 0.00063 0.00018 -0.00080
Cs7 -0.00498 0.00361 -0.00461
Cs8 0.00234 0.00570 0.00307
Cs9 -0.00008 -0.00056 -0.00077
Cs10 -0.00043 0.00086 0.00038
Cs11 -0.00040 0.00130 0.00003
Cs12 -0.00027 -0.00041 0.00065
Cs13 0.00078 -0.00134 -0.00054
Cs14 -0.00265 0.00069 0.00411
Cs15 0.00463 0.00187 -0.00461

Na3 moved by -0.00045 -0.01499 0.00001
O1 -0.00232 -0.00097 -0.00152
O2 -0.00027 0.00052 -0.00010
O3 -0.00033 0.00146 0.00076
O4 0.00129 0.00286 -0.00091
O5 -0.00262 -0.00641 0.00366
O6 -0.00203 0.00093 0.00026
O7 -0.00053 0.00131 -0.00067
O8 -0.00085 -0.01084 -0.00072
O9 -0.00025 -0.00089 -0.00225
O10 0.00033 0.00096 -0.00087
O11 -0.00488 -0.00067 -0.00454
O12 0.00026 0.00010 0.00272
O13 -0.00111 0.00062 -0.00197
O14 -0.00017 -0.00144 0.00468
O15 -0.00396 0.00073 -0.00104
O16 0.00143 0.00040 -0.00011
O17 0.00311 -0.00104 -0.00008
O18 0.00042 0.00277 -0.00315
O19 -0.00026 0.00441 -0.00011
O20 -0.00167 0.00157 0.00085
O21 0.00005 -0.00274 0.00034
O22 -0.00427 -0.00793 -0.00084
O23 0.00241 -0.00573 -0.00174
O24 -0.00119 0.00270 0.00143
Na1 0.00004 -0.00137 0.00005
Na2 -0.00087 -0.00459 -0.00046
Na3 0.00350 0.04809 -0.00447
P1 0.00125 -0.00056 0.00066
V1 -0.00424 -0.00326 -0.00719
V2 0.01263 0.00097 0.01634
As1 0.00646 -0.00590 -0.00288
Nb1 -0.00272 -0.00611 0.00509
Nb2 -0.00050 0.00039 0.00047
Cs1 0.00102 -0.00049 0.00034
Cs2 -0.00081 0.00214 -0.00083
Cs3 -0.00017 0.00180 -0.00098
Cs4 -0.00042 0.00034 0.00097
Cs5 0.00068 -0.00192 -0.00041
Cs6 0.00063 0.00004 -0.00074
Cs7 0.00416 -0.00331 0.00448
Cs8 -0.00394 -0.00498 -0.00369
Cs9 0.00038 0.00053 -0.00031
Cs10 -0.00033 -0.00086 0.00060
Cs11 -0.00005 0.00006 0.00003
Cs12 0.00020 0.00095 0.00043
Cs13 0.00080 -0.00122 -0.00012
Cs14 0.00184 -0.00002 -0.00417
Cs15 -0.00210 -0.00348 0.00274

Na3 moved by 0.00408 0.00006 0.01444
O1 -0.00295 -0.00100 -0.00321
O2 -0.00027 0.00052 0.00079
O3 0.00011 -0.00095 -0.00127
O4 0.00109 0.00317 -0.00285
O5 -0.00163 -0.00217 0.00990
O6 0.00063 -0.00123 0.00046
O7 0.00008 -0.00081 0.00074
O8 0.00426 0.00424 0.00947
O9 0.00004 -0.00161 -0.00386
O10 0.00028 0.00088 -0.00097
O11 0.00261 0.00483 0.01040
O12 -0.00028 -0.00022 -0.00046
O13 -0.00129 0.00101 -0.00579
O14 0.00104 0.00051 -0.00127
O15 -0.00611 0.00165 -0.00025
O16 0.00112 0.00031 -0.00129
O17 -0.00215 -0.00012 0.00047
O18 0.00077 0.00347 -0.00413
O19 -0.00001 -0.00217 -0.00037
O20 -0.00101 -0.00329 0.00360
O21 0.00071 -0.00173 -0.00132
O22 0.00542 0.00256 0.00758
O23 -0.00211 0.00225 0.00647
O24 -0.00058 0.00200 0.00019
Na1 -0.00013 -0.00083 0.00105
Na2 -0.00103 0.00168 -0.00211
Na3 -0.01975 0.00441 -0.06148
P1 0.00167 -0.00015 0.00432
V1 0.00524 0.00468 0.00709
V2 0.01297 -0.02111 0.00801
As1 0.00140 0.00500 -0.00023
Nb1 -0.00245 -0.00481 0.00329
Nb2 -0.00055 -0.00041 0.00399
Cs1 0.00141 0.00028 0.00145
Cs2 0.00125 0.00009 -0.00426
Cs3 -0.00083 0.00178 0.00530
Cs4 -0.00011 -0.00055 0.00232
Cs5 0.00100 -0.00058 -0.00265
Cs6 0.00047 0.00013 0.00051
Cs7 0.00391 -0.00604 0.00154
Cs8 0.00041 0.00381 -0.00114
Cs9 0.00019 -0.00036 0.00112
Cs10 -0.00012 -0.00039 0.00156
Cs11 -0.00037 0.00090 0.00149
Cs12 0.00048 0.00062 0.00184
Cs13 0.00097 -0.00127 0.00127
Cs14 -0.00434 0.00425 0.00364
Cs15 -0.00143 -0.00332 -0.00089

Na3 moved by -0.00408 -0.00006 -0.01444
O1 -0.00198 -0.00113 0.00007
O2 -0.00256 0.00016 -0.00097
O3 -0.00074 0.00011 -0.00101
O4 0.00145 0.00268 0.00077
O5 0.00222 0.00248 -0.01029
O6 -0.00145 0.00051 -0.00075
O7 0.00011 -0.00430 -0.00343
O8 -0.00402 -0.00456 -0.00848
O9 -0.00047 -0.00074 -0.00084
O10 0.00066 0.00102 0.00468
O11 -0.00094 -0.00305 -0.00697
O12 0.00044 0.00028 0.00429
O13 -0.00066 -0.00014 0.00093
O14 -0.00030 -0.00119 0.00617
O15 0.00348 -0.00097 -0.00157
O16 0.00159 0.00051 0.00126
O17 0.00433 -0.00089 -0.00067
O18 -0.00063 -0.00055 0.00329
O19 0.00014 0.00291 0.00001
O20 -0.00090 -0.00126 -0.00247
O21 -0.00028 -0.00261 0.00196
O22 -0.00735 -0.00482 -0.00737
O23 0.00078 -0.00109 -0.00587
O24 -0.00223 0.00319 0.00441
Na1 0.00045 -0.00020 -0.00099
Na2 0.00041 -0.00060 0.00333
Na3 0.01928 -0.00332 0.06102
P1 0.00105 -0.00057 -0.00199
V1 -0.00620 -0.00374 -0.00912
V2 -0.01365 0.01810 -0.00766
As1 0.00396 -0.00227 0.00106
Nb1 0.00428 0.00529 -0.00291
Nb2 -0.00001 -0.00011 -0.00351
Cs1 0.00092 0.00017 -0.00093
Cs2 -0.00257 -0.00002 0.00277
Cs3 0.00098 -0.00045 -0.00506
Cs4 -0.00038 -0.00009 -0.00054
Cs5 -0.00021 -0.00008 0.00235
Cs6 0.00078 0.00008 -0.00205
Cs7 -0.00473 0.00644 -0.00162
Cs8 -0.00206 -0.00313 0.00043
Cs9 0.00011 0.00033 -0.00220
Cs10 -0.00064 0.00040 -0.00059
Cs11 -0.00008 0.00046 -0.00142
Cs12 -0.00055 -0.00007 -0.00077
Cs13 0.00061 -0.00130 -0.00193
Cs14 0.00358 -0.00366 -0.00371
Cs15 0.00399 0.00171 -0.00105

P1 moved by 0.01500 0.00001 0.00000
O1 0.45548 0.02547 0.07583
O2 -0.00368 -0.00008 0.00123
O3 -0.00369 0.00006 -0.00237
O4 0.14865 0.11430 -0.04857
O5 0.00009 0.00003 -0.00055
O6 -0.00217 0.00000 0.00159
O7 -0.00058 -0.00260 -0.00190
O8 0.00141 -0.00088 -0.00042
O9 0.17984 -0.13168 -0.06336
O10 -0.00407 0.00144 -0.00151
O11 0.00087 0.00098 0.00138
O12 0.10321 -0.00276 0.03936
O13 -0.00518 0.00082 -0.00302
O14 0.00463 0.00041 0.00144
O15 0.00283 -0.00149 0.00185
O16 -0.00033 -0.00211 -0.00044
O17 0.00284 -0.00057 0.00119
O18 0.00288 0.00268 -0.00482
O19 0.00220 0.00014 -0.00047
O20 -0.00156 -0.00226 0.00039
O21 -0.00524 -0.00073 0.00041
O22 -0.00050 -0.00087 0.00038
O23 -0.00190 0.00121 -0.00070
O24 -0.00729 0.00479 0.00281
Na1 0.00732 -0.00989 0.01280
Na2 -0.00034 0.00047 0.00093
Na3 0.00007 0.00043 0.00025
P1 -0.92876 0.00166 -0.01116
V1 -0.00266 0.00067 -0.00055
V2 -0.00537 -0.00142 0.00235
As1 0.00607 0.00079 0.00066
Nb1 0.00414 0.00045 0.00211
Nb2 0.00856 -0.00162 -0.00081
Cs1 0.00355 -0.00206 -0.00650
Cs2 -0.00063 0.00003 -0.00133
Cs3 0.00629 0.00761 0.00939
Cs4 0.00314 0.00216 -0.00410
Cs5 0.00040 -0.00040 -0.00093
Cs6 0.02932 0.00118 -0.00134
Cs7 -0.00108 0.00023 0.00002
Cs8 -0.00142 0.00017 0.00116
Cs9 -0.00054 -0.01456 0.00990
Cs10 0.00361 0.01168 -0.01184
Cs11 -0.00125 0.00837 0.00859
Cs12 0.00185 -0.00964 -0.00945
Cs13 -0.00414 -0.00233 0.00052
Cs14 0.00063 0.00026 0.00035
Cs15 0.00253 -0.00062 -0.00075

P1 moved by -0.01500 -0.00001 0.00000
O1 -0.41106 -0.02383 -0.06712
O2 0.00083 0.00075 -0.00140
O3 0.00305 -0.00090 0.00013
O4 -0.14537 -0.11234 0.04831
O5 0.00014 -0.00006 0.00051
O6 0.00138 -0.00073 -0.00186
O7 0.00077 -0.00254 -0.00080
O8 -0.00215 0.00063 0.00037
O9 -0.18260 0.13800 0.06298
O10 0.00501 0.00047 0.00520
O11 0.00076 0.00079 0.00200
O12 -0.10181 0.00280 -0.03249
O13 0.00323 0.00005 -0.00190
O14 -0.00390 -0.00111 0.00347
O15 -0.00543 0.00216 -0.00365
O16 0.00307 0.00293 0.00039
O17 -0.00066 -0.00044 -0.00138
O18 -0.00272 0.00024 0.00397
O19 -0.00207 0.00061 0.00011
O20 -0.00036 -0.00231 0.00077
O21 0.00568 -0.00354 0.00022
O22 -0.00063 -0.00076 0.00042
O23 0.00065 -0.00011 0.00129
O24 0.00449 0.00035 0.00178
Na1 -0.00700 0.00906 -0.01291
Na2 -0.00028 0.00060 0.00027
Na3 0.00017 0.00021 -0.00042
P1 0.88264 -0.01098 -0.00730
V1 0.00175 0.00030 -0.00150
V2 0.00439 -0.00138 -0.00212
As1 -0.00071 0.00199 0.00012
Nb1 -0.00230 0.00006 -0.00173
Nb2 -0.00915 0.00109 0.00135
Cs1 -0.00121 0.00252 0.00706
Cs2 -0.00069 0.00004 -0.00018
Cs3 -0.00615 -0.00643 -0.00934
Cs4 -0.00362 -0.00283 0.00592
Cs5 0.00038 -0.00026 0.00061
Cs6 -0.02833 -0.00096 -0.00016
Cs7 0.00032 0.00007 -0.00010
Cs8 -0.00023 0.00049 -0.00186
Cs9 0.00085 0.01444 -0.01088
Cs10 -0.00434 -0.01153 0.01269
Cs11 0.00081 -0.00695 -0.00846
Cs12 -0.00191 0.01006 0.01041
Cs13 0.00573 -0.00023 -0.00118
Cs14 -0.00146 0.00037 -0.00040
Cs15 0.00005 -0.00099 -0.00117

P1 moved by 0.00045 0.01499 -0.00001
O1 0.03314 0.09937 0.00638
O2 -0.00134 0.00293 -0.00018
O3 -0.00054 0.00217 0.00033
O4 0.11041 0.34739 -0.10430
O5 0.00034 0.00037 -0.00002
O6 -0.00060 0.00107 0.00020
O7 0.00007 -0.00133 -0.00184
O8 0.00069 -0.00284 -0.00150
O9 -0.13829 0.31269 0.10348
O10 0.00109 0.00598 0.00244
O11 0.00101 0.00078 0.00201
O12 0.00067 0.09939 0.00068
O13 -0.00008 -0.00446 -0.00167
O14 0.00018 -0.00459 0.00463
O15 -0.00121 -0.00076 -0.00050
O16 0.00085 -0.00449 -0.00029
O17 0.00162 -0.00325 0.00051
O18 -0.00055 -0.00228 0.00334
O19 -0.00029 -0.00280 -0.00210
O20 -0.00091 -0.00173 0.00074
O21 -0.00411 -0.00843 -0.00029
O22 -0.00058 -0.00118 0.00035
O23 -0.00148 0.00229 -0.00096
O24 0.00371 -0.00364 0.00154
Na1 -0.01043 0.00504 -0.01590
Na2 -0.00033 0.00055 0.00074
Na3 0.00000 0.00053 0.00017
P1 -0.00127 -0.89622 -0.00245
V1 -0.00047 0.00451 -0.00205
V2 -0.00020 0.00204 -0.00157
As1 0.00326 -0.00103 -0.00076
Nb1 0.00057 -0.00303 -0.00054
Nb2 -0.00212 0.01090 0.00224
Cs1 -0.00129 0.00073 0.00797
Cs2 -0.00056 0.00017 -0.00076
Cs3 0.00822 0.00522 0.01240
Cs4 0.00381 0.00295 -0.00650
Cs5 0.00044 -0.00030 0.00031
Cs6 0.00063 -0.00758 -0.00066
Cs7 -0.00035 -0.00083 -0.00044
Cs8 -0.00101 -0.00029 -0.00077
Cs9 -0.01222 0.00433 -0.01004
Cs10 0.00880 0.00508 -0.00932
Cs11 0.00541 0.00375 0.00728
Cs12 -0.00851 0.00437 0.00941
Cs13 0.00285 0.02438 -0.00025
Cs14 -0.00039 0.00178 -0.00014
Cs15 0.00141 0.00018 -0.00134

P1 moved by -0.00045 -0.01499 0.00001
O1 -0.04167 -0.10237 -0.01005
O2 -0.00152 -0.00226 0.00002
O3 -0.00011 -0.00303 -0.00263
O4 -0.12385 -0.37346 0.11818
O5 -0.00012 -0.00041 0.00000
O6 -0.00020 -0.00180 -0.00047
O7 0.00011 -0.00379 -0.00085
O8 -0.00143 0.00258 0.00147
O9 0.12153 -0.29395 -0.09568
O10 -0.00017 -0.00408 0.00128
O11 0.00063 0.00100 0.00139
O12 -0.00029 -0.09954 0.00708
O13 -0.00189 0.00535 -0.00327
O14 0.00055 0.00390 0.00024
O15 -0.00143 0.00145 -0.00131
O16 0.00176 0.00531 0.00024
O17 0.00059 0.00224 -0.00069
O18 0.00070 0.00516 -0.00410
O19 0.00043 0.00356 0.00175
O20 -0.00100 -0.00284 0.00041
O21 0.00454 0.00407 0.00092
O22 -0.00055 -0.00046 0.00046
O23 0.00024 -0.00121 0.00156
O24 -0.00648 0.00882 0.00304
Na1 0.01052 -0.00604 0.01575
Na2 -0.00029 0.00051 0.00045
Na3 0.00023 0.00011 -0.00034
P1 0.03977 0.90746 -0.02692
V1 -0.00048 -0.00355 0.00001
V2 -0.00074 -0.00482 0.00173
As1 0.00211 0.00383 0.00159
Nb1 0.00129 0.00353 0.00089
Nb2 0.00161 -0.01140 -0.00168
Cs1 0.00358 -0.00028 -0.00739
Cs2 -0.00075 -0.00009 -0.00075
Cs3 -0.00821 -0.00395 -0.01236
Cs4 -0.00436 -0.00361 0.00834
Cs5 0.00035 -0.00036 -0.00063
Cs6 0.00065 0.00779 -0.00086
Cs7 -0.00043 0.00112 0.00035
Cs8 -0.00065 0.00095 0.00006
Cs9 0.01265 -0.00440 0.00913
Cs10 -0.00941 -0.00505 0.01016
Cs11 -0.00580 -0.00238 -0.00711
Cs12 0.00858 -0.00385 -0.00847
Cs13 -0.00131 -0.02688 -0.00036
Cs14 -0.00042 -0.00115 0.00008
Cs15 0.00116 -0.00179 -0.00059

P1 moved by 0.00408 0.00006 0.01444
O1 0.19003 0.01237 0.12988
O2 -0.00170 0.00047 -0.00344
O3 -0.00688 -0.00065 -0.00400
O4 -0.00610 -0.07302 0.12877
O5 0.00100 0.00131 -0.00516
O6 0.00048 -0.00048 -0.00313
O7 0.00031 -0.00386 -0.00612
O8 0.00039 -0.00482 -0.00263
O9 -0.01469 0.06502 0.12739
O10 -0.00222 0.00047 -0.00587
O11 -0.00087 0.00063 -0.00333
O12 0.06364 -0.00854 0.39942
O13 -0.00067 -0.00152 0.00124
O14 0.00319 0.00192 -0.00357
O15 0.00153 -0.00025 -0.00179
O16 -0.00053 0.00038 0.00560
O17 0.00217 -0.00059 -0.00285
O18 0.00107 0.00705 -0.00103
O19 0.00061 -0.00024 -0.00349
O20 -0.00153 -0.00120 -0.00377
O21 -0.00101 -0.00089 0.00656
O22 -0.00256 -0.00244 -0.00514
O23 -0.00103 -0.00088 -0.00284
O24 -0.00231 0.00415 0.01069
Na1 0.01458 -0.01813 -0.00163
Na2 0.00031 -0.00023 0.00387
Na3 0.00075 0.00082 0.00299
P1 -0.24818 0.00870 -0.81355
V1 -0.00106 0.00122 0.00673
V2 -0.00264 0.00085 0.00524
As1 0.00283 0.00214 0.00729
Nb1 0.00034 0.00027 0.01073
Nb2 0.00162 -0.00063 -0.00912
Cs1 -0.00221 0.00304 0.00656
Cs2 -0.00121 0.00064 0.00270
Cs3 0.01168 0.01512 -0.00077
Cs4 -0.00302 -0.00290 0.00504
Cs5 -0.00012 -0.00076 0.00348
Cs6 0.00762 0.00011 -0.00738
Cs7 -0.00025 0.00041 0.00364
Cs8 0.00026 -0.00027 0.01493
Cs9 0.00948 -0.01383 0.00921
Cs10 -0.01072 -0.00687 -0.00411
Cs11 0.00521 0.00877 0.00908
Cs12 -0.00992 0.00876 -0.00332
Cs13 0.00057 -0.00083 -0.00570
Cs14 -0.00014 0.00034 0.00283
Cs15 0.00194 -0.00122 -0.00010

P1 moved by -0.00408 -0.00006 -0.01444
O1 -0.18604 -0.01385 -0.13388
O2 -0.00114 0.00021 0.00326
O3 0.00629 -0.00020 0.00173
O4 0.00827 0.07889 -0.13258
O5 -0.00078 -0.00134 0.00511
O6 -0.00126 -0.00025 0.00284
O7 -0.00012 -0.00127 0.00340
O8 -0.00114 0.00458 0.00257
O9 0.01420 -0.06781 -0.13392
O10 0.00313 0.00144 0.00957
O11 0.00250 0.00114 0.00667
O12 -0.06830 0.00955 -0.44502
O13 -0.00129 0.00238 -0.00607
O14 -0.00245 -0.00261 0.00846
O15 -0.00418 0.00093 -0.00004
O16 0.00323 0.00045 -0.00560
O17 0.00002 -0.00042 0.00266
O18 -0.00092 -0.00416 0.00020
O19 -0.00047 0.00097 0.00311
O20 -0.00038 -0.00337 0.00490
O21 0.00143 -0.00346 -0.00590
O22 0.00142 0.00081 0.00591
O23 -0.00021 0.00197 0.00341
O24 -0.00050 0.00105 -0.00610
Na1 -0.01452 0.01742 0.00157
Na2 -0.00092 0.00130 -0.00266
Na3 -0.00051 -0.00018 -0.00314
P1 0.24732 -0.01064 0.86970
V1 0.00013 -0.00023 -0.00875
V2 0.00171 -0.00365 -0.00501
As1 0.00252 0.00063 -0.00648
Nb1 0.00150 0.00022 -0.01033
Nb2 -0.00217 0.00011 0.00955
Cs1 0.00450 -0.00255 -0.00603
Cs2 -0.00011 -0.00057 -0.00418
Cs3 -0.01164 -0.01395 0.00088
Cs4 0.00251 0.00224 -0.00326
Cs5 0.00091 0.00010 -0.00378
Cs6 -0.00633 0.00010 0.00584
Cs7 -0.00052 -0.00011 -0.00369
Cs8 -0.00191 0.00093 -0.01569
Cs9 -0.00900 0.01357 -0.01020
Cs10 0.00997 0.00688 0.00514
Cs11 -0.00555 -0.00727 -0.00893
Cs12 0.00987 -0.00823 0.00444
Cs13 0.00100 -0.00173 0.00502
Cs14 -0.00068 0.00030 -0.00288
Cs15 0.00062 -0.00038 -0.00181

V1 moved by 0.01500 0.00001 0.00000
O1 -0.00120 -0.00098 -0.00024
O2 -0.00521 0.00222 -0.00048
O3 0.00041 -0.00044 -0.00176
O4 0.00317 0.00300 -0.00203
O5 -0.00486 -0.00204 0.00094
O6 0.00298 -0.00052 0.00220
O7 -0.00473 -0.00072 -0.00143
O8 -0.00158 -0.00099 0.00018
O9 0.00135 -0.00119 -0.00370
O10 -0.00257 0.00118 0.00097
O11 -0.00464 0.00105 -0.00143
O12 0.00035 -0.00003 0.00184
O13 -0.00550 0.00044 -0.00686
O14 0.11183 0.04162 -0.09666
O15 -0.00393 0.00090 0.00138
O16 -0.00114 0.00032 0.00096
O17 0.36537 -0.05329 -0.01113
O18 -0.00053 0.00145 0.00011
O19 0.08087 -0.04358 0.00247
O20 0.00146 -0.00149 -0.00098
O21 -0.00095 -0.00220 -0.00033
O22 0.13935 0.05784 0.11807
O23 0.00150 -0.00168 -0.00167
O24 -0.00076 0.00227 0.00079
Na1 0.00027 -0.00081 0.00027
Na2 0.00876 -0.01261 0.01269
Na3 0.00578 0.00395 0.00426
P1 -0.00084 -0.00029 0.00118
V1 -0.74513 0.00287 -0.01295
V2 0.00393 -0.00029 0.00097
As1 -0.00249 0.00228 0.00138
Nb1 0.00948 -0.00060 -0.00016
Nb2 0.00220 -0.00029 0.00326
Cs1 0.00456 0.01231 0.01085
Cs2 -0.00067 -0.00761 -0.01124
Cs3 0.00015 0.00091 0.00054
Cs4 0.00187 -0.00969 0.01343
Cs5 0.00389 0.01003 -0.01157
Cs6 0.00146 -0.00004 -0.00023
Cs7 -0.00345 0.00170 0.00041
Cs8 0.00042 0.00031 -0.00053
Cs9 0.00351 0.00428 -0.00448
Cs10 -0.00044 -0.00018 0.00001
Cs11 0.00489 -0.00649 -0.00828
Cs12 -0.00002 0.00040 -0.00010
Cs13 -0.00047 -0.00174 -0.00126
Cs14 0.03122 0.00007 -0.00110
Cs15 0.00010 -0.00170 0.00146

V1 moved by -0.01500 -0.00001 0.00000
O1 -0.00373 -0.00116 -0.00292
O2 0.00231 -0.00159 0.00032
O3 -0.00106 -0.00041 -0.00052
O4 -0.00065 0.00286 -0.00005
O5 0.00514 0.00189 -0.00099
O6 -0.00385 -0.00021 -0.00253
O7 0.00498 -0.00432 -0.00127
O8 0.00086 0.00072 -0.00026
O9 -0.00180 -0.00116 -0.00099
O10 0.00356 0.00072 0.00282
O11 0.00627 0.00072 0.00468
O12 -0.00019 0.00010 0.00197
O13 0.00359 0.00046 0.00216
O14 -0.11252 -0.04009 0.09809
O15 0.00131 -0.00021 -0.00324
O16 0.00390 0.00051 -0.00100
O17 -0.39716 0.05911 0.01243
O18 0.00072 0.00148 -0.00101
O19 -0.08257 0.04426 -0.00262
O20 -0.00340 -0.00310 0.00218
O21 0.00139 -0.00216 0.00098
O22 -0.13980 -0.05590 -0.11091
O23 -0.00278 0.00280 0.00228
O24 -0.00207 0.00292 0.00383
Na1 0.00005 -0.00023 -0.00021
Na2 -0.00947 0.01348 -0.01131
Na3 -0.00563 -0.00327 -0.00438
P1 0.00357 -0.00043 0.00117
V1 0.78063 -0.01428 0.00612
V2 -0.00490 -0.00249 -0.00065
As1 0.00796 0.00050 -0.00057
Nb1 -0.00768 0.00113 0.00045
Nb2 -0.00280 -0.00020 -0.00287
Cs1 -0.00213 -0.01203 -0.01048
Cs2 -0.00060 0.00784 0.00994
Cs3 0.00001 0.00041 -0.00038
Cs4 -0.00232 0.00924 -0.01189
Cs5 -0.00303 -0.01088 0.01146
Cs6 -0.00021 0.00025 -0.00131
Cs7 0.00268 -0.00137 -0.00050
Cs8 -0.00209 0.00035 -0.00013
Cs9 -0.00326 -0.00434 0.00341
Cs10 -0.00032 0.00019 0.00097
Cs11 -0.00539 0.00779 0.00829
Cs12 -0.00005 0.00015 0.00118
Cs13 0.00206 -0.00081 0.00063
Cs14 -0.03198 0.00054 0.00105
Cs15 0.00248 0.00010 -0.00340

V1 moved by 0.00045 0.01499 -0.00001
O1 -0.00271 -0.00333 -0.00208
O2 -0.00184 -0.00531 0.00043
O3 -0.00029 -0.00118 0.00023
O4 0.00089 0.00049 0.00018
O5 -0.00217 -0.00560 0.00222
O6 -0.00095 -0.00236 0.00059
O7 0.00687 -0.00798 -0.00151
O8 -0.00027 -0.00034 -0.00065
O9 0.00058 -0.00251 -0.00501
O10 0.00012 -0.00277 0.00019
O11 -0.00210 0.00344 0.00010
O12 0.00010 -0.00082 0.00159
O13 -0.00180 0.00531 -0.00401
O14 0.04531 0.11462 -0.10440
O15 -0.00211 0.00204 -0.00042
O16 0.00051 0.00200 -0.00005
O17 -0.04021 0.07882 0.00188
O18 -0.00004 0.00191 -0.00044
O19 -0.04490 0.35546 -0.00563
O20 -0.00147 -0.00638 0.00688
O21 0.00055 -0.00133 0.00119
O22 0.06370 0.12315 0.10607
O23 -0.00047 -0.00371 -0.00066
O24 -0.00095 0.00293 0.00141
Na1 0.00011 -0.00110 0.00026
Na2 -0.01335 -0.00219 -0.01515
Na3 0.00407 0.00402 0.00335
P1 0.00148 0.00365 0.00184
V1 -0.02040 -0.70800 0.00484
V2 0.00092 -0.00165 0.00122
As1 0.00372 0.00730 -0.00267
Nb1 0.00040 0.01043 0.00024
Nb2 -0.00033 -0.00250 0.00194
Cs1 0.01489 0.00548 0.01375
Cs2 -0.00727 0.00542 0.00701
Cs3 0.00001 0.00119 0.00016
Cs4 -0.00937 0.00773 -0.00842
Cs5 0.01116 0.00114 -0.01079
Cs6 0.00074 0.00122 -0.00013
Cs7 -0.00047 0.02305 -0.00066
Cs8 -0.00101 0.00115 -0.00112
Cs9 0.00419 0.00555 -0.00490
Cs10 -0.00034 -0.00045 0.00062
Cs11 -0.00737 0.00203 0.01194
Cs12 0.00001 0.00070 0.00062
Cs13 0.00035 -0.00304 -0.00158
Cs14 0.00068 -0.00497 -0.00057
Cs15 0.00086 -0.00280 0.00015

V1 moved by -0.00045 -0.01499 0.00001
O1 -0.00222 0.00122 -0.00107
O2 -0.00089 0.00602 -0.00062
O3 -0.00035 0.00032 -0.00259
O4 0.00165 0.00539 -0.00226
O5 0.00235 0.00567 -0.00229
O6 0.00018 0.00164 -0.00089
O7 -0.00681 0.00286 -0.00119
O8 -0.00047 0.00013 0.00059
O9 -0.00103 0.00017 0.00036
O10 0.00082 0.00472 0.00361
O11 0.00380 -0.00171 0.00334
O12 0.00006 0.00089 0.00224
O13 -0.00014 -0.00451 -0.00087
O14 -0.04237 -0.11672 0.10533
O15 -0.00051 -0.00137 -0.00140
O16 0.00221 -0.00119 0.00001
O17 0.04259 -0.08191 -0.00199
O18 0.00021 0.00099 -0.00040
O19 0.05134 -0.38787 0.00576
O20 -0.00042 0.00184 -0.00591
O21 -0.00012 -0.00299 -0.00054
O22 -0.06179 -0.12573 -0.10093
O23 -0.00077 0.00483 0.00118
O24 -0.00186 0.00224 0.00320
Na1 0.00021 0.00008 -0.00019
Na2 0.01306 0.00338 0.01669
Na3 -0.00380 -0.00348 -0.00349
P1 0.00124 -0.00440 0.00048
V1 0.00770 0.74655 -0.00776
V2 -0.00190 -0.00118 -0.00103
As1 0.00158 -0.00457 0.00363
Nb1 0.00143 -0.01004 0.00009
Nb2 -0.00024 0.00199 -0.00145
Cs1 -0.01279 -0.00499 -0.01348
Cs2 0.00588 -0.00541 -0.00844
Cs3 0.00016 0.00010 0.00001
Cs4 0.00879 -0.00840 0.01011
Cs5 -0.01053 -0.00170 0.01062
Cs6 0.00052 -0.00101 -0.00142
Cs7 -0.00028 -0.02279 0.00065
Cs8 -0.00063 -0.00050 0.00046
Cs9 -0.00391 -0.00565 0.00383
Cs10 -0.00043 0.00047 0.00035
Cs11 0.00709 -0.00065 -0.01211
Cs12 -0.00008 -0.00016 0.00046
Cs13 0.00124 0.00049 0.00095
Cs14 -0.00148 0.00563 0.00050
Cs15 0.00172 0.00122 -0.00208

V1 moved by 0.00408 0.00006 0.01444
O1 -0.00306 0.00030 -0.00574
O2 -0.00164 0.00069 0.00476
O3 -0.00064 -0.00109 -0.00626
O4 0.00113 0.00503 -0.00531
O5 -0.00562 -0.00588 0.00576
O6 0.00182 -0.00087 -0.00209
O7 -0.00185 0.00002 0.00246
O8 -0.00083 -0.00173 -0.00248
O9 -0.00014 -0.00245 -0.00526
O10 0.00176 0.00272 0.01187
O11 -0.00751 0.00102 -0.00535
O12 -0.00038 0.00026 -0.00409
O13 -0.00274 0.00047 -0.00498
O14 -0.05538 -0.07981 0.27847
O15 -0.00109 0.00092 -0.00291
O16 0.00368 -0.00045 -0.00368
O17 0.09124 -0.01247 0.07229
O18 0.00122 0.00330 -0.00776
O19 0.02431 -0.00989 0.07593
O20 0.00006 0.00064 -0.00148
O21 0.00060 -0.00245 -0.00324
O22 0.15377 0.11335 0.30256
O23 0.00048 -0.00398 -0.00467
O24 -0.00021 0.00043 -0.00462
Na1 0.00069 -0.00071 0.00314
Na2 0.01532 -0.01898 0.00849
Na3 0.00967 0.00712 0.00702
P1 0.00123 -0.00132 0.00880
V1 -0.22820 -0.00550 -0.75987
V2 0.00121 -0.00044 0.00882
As1 -0.00049 0.00408 0.00646
Nb1 0.00453 0.00109 -0.01270
Nb2 -0.00257 0.00208 0.00758
Cs1 0.01097 0.01350 0.00489
Cs2 -0.01014 0.00623 0.00198
Cs3 0.00029 0.00087 0.00426
Cs4 0.01098 -0.01260 0.00787
Cs5 -0.00828 -0.00608 0.00057
Cs6 0.00048 -0.00043 0.00143
Cs7 -0.00167 0.00366 -0.00531
Cs8 -0.00010 0.00022 0.00104
Cs9 -0.00534 -0.00747 0.00384
Cs10 -0.00082 -0.00034 0.00386
Cs11 -0.00750 0.00952 0.00349
Cs12 -0.00013 0.00049 0.00415
Cs13 0.00177 -0.00003 0.00679
Cs14 0.00827 -0.00036 -0.00889
Cs15 0.00090 -0.00274 0.00815

V1 moved by -0.00408 -0.00006 -0.01444
O1 -0.00188 -0.00244 0.00257
O2 -0.00125 -0.00001 -0.00495
O3 0.00001 0.00023 0.00396
O4 0.00141 0.00080 0.00322
O5 0.00580 0.00580 -0.00572
O6 -0.00257 0.00012 0.00184
O7 0.00210 -0.00519 -0.00512
O8 0.00007 0.00144 0.00242
O9 -0.00029 0.00012 0.00054
O10 -0.00082 -0.00084 -0.00820
O11 0.00897 0.00079 0.00865
O12 0.00054 -0.00020 0.00790
O13 0.00080 0.00043 0.00004
O14 0.06476 0.08745 -0.28894
O15 -0.00157 -0.00022 0.00111
O16 -0.00101 0.00129 0.00365
O17 -0.08977 0.01287 -0.07139
O18 -0.00107 -0.00039 0.00693
O19 -0.02325 0.01196 -0.07603
O20 -0.00195 -0.00519 0.00269
O21 -0.00017 -0.00190 0.00388
O22 -0.14150 -0.10299 -0.28125
O23 -0.00169 0.00496 0.00522
O24 -0.00257 0.00475 0.00916
Na1 -0.00037 -0.00033 -0.00307
Na2 -0.01560 0.01956 -0.00726
Na3 -0.00920 -0.00630 -0.00707
P1 0.00151 0.00062 -0.00644
V1 0.20471 -0.01646 0.75130
V2 -0.00208 -0.00231 -0.00855
As1 0.00579 -0.00122 -0.00564
Nb1 -0.00267 -0.00054 0.01309
Nb2 0.00200 -0.00258 -0.00702
Cs1 -0.00872 -0.01318 -0.00431
Cs2 0.00870 -0.00607 -0.00353
Cs3 -0.00013 0.00045 -0.00408
Cs4 -0.01164 0.01218 -0.00611
Cs5 0.00903 0.00539 -0.00101
Cs6 0.00077 0.00064 -0.00295
Cs7 0.00088 -0.00321 0.00517
Cs8 -0.00154 0.00044 -0.00173
Cs9 0.00572 0.00753 -0.00495
Cs10 0.00005 0.00034 -0.00288
Cs11 0.00716 -0.00826 -0.00338
Cs12 0.00006 0.00007 -0.00307
Cs13 -0.00019 -0.00256 -0.00750
Cs14 -0.00896 0.00096 0.00880
Cs15 0.00165 0.00109 -0.00994

V2 moved by 0.01500 0.00001 0.00000
O1 0.00087 -0.00032 -0.00375
O2 0.00282 0.00021 0.00346
O3 -0.00389 -0.00040 -0.00199
O4 0.00259 0.00367 -0.00056
O5 0.00163 0.00179 -0.00126
O6 -0.00447 0.00085 -0.00024
O7 0.00223 -0.00649 -0.00413
O8 0.08069 -0.03862 0.00267
O9 0.00062 -0.00260 -0.00158
O10 0.00054 0.00100 0.00150
O11 0.13521 0.04923 0.11160
O12 0.00355 -0.00097 0.00316
O13 -0.00114 0.00027 -0.00359
O14 0.00003 -0.00037 0.00327
O15 0.39461 -0.05875 -0.00290
O16 0.00013 -0.00017 -0.00329
O17 -0.00140 -0.00010 0.00251
O18 0.12639 0.05159 -0.10344
O19 -0.00112 -0.00057 0.00017
O20 -0.00512 -0.00342 0.00095
O21 -0.00113 -0.00193 0.00017
O22 -0.00592 -0.00059 -0.00265
O23 -0.00515 0.00183 0.00003
O24 -0.00575 0.00272 0.00364
Na1 0.00395 0.00396 -0.00327
Na2 0.00531 0.00421 0.00501
Na3 0.00824 -0.01287 0.01144
P1 -0.00356 0.00006 0.00026
V1 0.00397 0.00176 -0.00060
V2 -0.78964 0.01100 -0.00657
As1 0.01093 0.00117 0.00050
Nb1 -0.00424 0.00154 0.00074
Nb2 0.00414 -0.00086 0.00171
Cs1 0.00112 0.00050 -0.00054
Cs2 0.00471 0.01109 -0.01294
Cs3 0.00593 -0.00804 -0.00731
Cs4 -0.00025 -0.00059 0.00043
Cs5 0.00168 -0.00894 -0.01171
Cs6 0.00172 -0.00006 -0.00045
Cs7 0.00107 0.00005 -0.00022
Cs8 -0.00389 0.00223 -0.00037
Cs9 0.00004 -0.00041 -0.00002
Cs10 -0.00003 -0.01152 0.01349
Cs11 -0.00028 0.00100 0.00051
Cs12 0.00119 0.00917 0.00818
Cs13 -0.00088 -0.00189 -0.00379
Cs14 -0.00220 -0.00021 0.00277
Cs15 0.03417 -0.00027 -0.00098

V2 moved by -0.01500 -0.00001 0.00000
O1 -0.00574 -0.00179 0.00058
O2 -0.00558 0.00046 -0.00358
O3 0.00321 -0.00041 -0.00035
O4 -0.00004 0.00218 -0.00150
O5 -0.00139 -0.00177 0.00115
O6 0.00367 -0.00155 -0.00006
O7 -0.00202 0.00130 0.00138
O8 -0.07950 0.03790 -0.00277
O9 -0.00104 0.00024 -0.00309
O10 0.00040 0.00091 0.00220
O11 -0.13402 -0.05065 -0.11418
O12 -0.00334 0.00102 0.00072
O13 -0.00081 0.00060 -0.00132
O14 0.00068 -0.00034 0.00168
O15 -0.36350 0.05248 0.00078
O16 0.00260 0.00098 0.00323
O17 0.00358 -0.00091 -0.00266
O18 -0.12615 -0.05187 0.10776
O19 0.00123 0.00132 -0.00052
O20 0.00316 -0.00108 0.00021
O21 0.00154 -0.00244 0.00048
O22 0.00477 -0.00105 0.00354
O23 0.00383 -0.00076 0.00054
O24 0.00294 0.00246 0.00083
Na1 -0.00355 -0.00501 0.00336
Na2 -0.00584 -0.00317 -0.00385
Na3 -0.00791 0.01369 -0.01175
P1 0.00620 -0.00077 0.00202
V1 -0.00487 -0.00080 -0.00152
V2 0.75345 -0.00011 0.00814
As1 -0.00552 0.00157 0.00038
Nb1 0.00597 -0.00105 -0.00033
Nb2 -0.00470 0.00041 -0.00114
Cs1 0.00121 -0.00005 0.00104
Cs2 -0.00605 -0.01081 0.01123
Cs3 -0.00570 0.00944 0.00753
Cs4 -0.00023 -0.00005 0.00134
Cs5 -0.00092 0.00811 0.01118
Cs6 -0.00045 0.00027 -0.00108
Cs7 -0.00182 0.00024 0.00014
Cs8 0.00224 -0.00161 -0.00030
Cs9 0.00025 0.00038 -0.00106
Cs10 -0.00080 0.01131 -0.01230
Cs11 -0.00017 0.00036 -0.00045
Cs12 -0.00134 -0.00847 -0.00701
Cs13 0.00245 -0.00068 0.00309
Cs14 0.00136 0.00084 -0.00278
Cs15 -0.03173 -0.00137 -0.00090

V2 moved by 0.00045 0.01499 -0.00001
O1 -0.00274 -0.00291 -0.00218
O2 -0.00167 -0.00102 0.00053
O3 -0.00056 -0.00486 -0.00213
O4 0.00064 0.00175 -0.00259
O5 -0.00069 -0.00353 0.00753
O6 -0.00035 -0.00593 -0.00013
O7 0.00086 -0.00752 -0.00391
O8 -0.03861 0.40168 -0.00776
O9 0.00041 -0.00373 -0.00275
O10 0.00050 0.00075 0.00278
O11 0.05511 0.11923 0.09928
O12 -0.00018 -0.00548 -0.00004
O13 -0.00102 0.00045 -0.00298
O14 0.00041 0.00011 0.00260
O15 -0.04924 0.08333 -0.00026
O16 0.00256 0.00225 0.00025
O17 0.00049 0.00114 0.00047
O18 0.05275 0.12457 -0.09937
O19 0.00012 0.00009 -0.00072
O20 -0.00210 -0.00735 0.00216
O21 0.00145 0.00274 -0.00341
O22 -0.00338 0.00198 -0.00085
O23 0.00444 -0.00554 0.00038
O24 -0.00438 0.00410 0.00584
Na1 0.00399 0.00530 -0.00353
Na2 0.00344 0.00407 0.00417
Na3 -0.01349 -0.00205 -0.01640
P1 0.00120 0.00310 0.00355
V1 0.00078 0.00028 -0.00033
V2 -0.01261 -0.76245 0.01369
As1 0.00270 0.01133 0.00071
Nb1 0.00171 0.00645 -0.00220
Nb2 0.00016 -0.00624 -0.00086
Cs1 0.00123 0.00073 0.00030
Cs2 0.01091 0.00199 -0.01149
Cs3 -0.01040 0.00410 0.01397
Cs4 -0.00012 -0.00085 0.00093
Cs5 -0.00662 0.00531 0.00763
Cs6 0.00060 0.00149 -0.00029
Cs7 -0.00057 0.00120 -0.00091
Cs8 -0.00072 0.02417 -0.00124
Cs9 -0.00003 -0.00061 -0.00003
Cs10 -0.00985 0.00981 -0.00941
Cs11 -0.00035 0.00121 0.00004
Cs12 0.00923 0.00471 0.01159
Cs13 0.00018 -0.00334 -0.00319
Cs14 -0.00113 -0.00135 0.00151
Cs15 0.00497 -0.00478 -0.00093

V2 moved by -0.00045 -0.01499 0.00001
O1 -0.00222 0.00076 -0.00100
O2 -0.00122 0.00168 -0.00071
O3 -0.00005 0.00395 -0.00020
O4 0.00189 0.00411 0.00045
O5 0.00091 0.00348 -0.00742
O6 -0.00051 0.00514 -0.00016
O7 -0.00066 0.00236 0.00126
O8 0.03297 -0.36739 0.00686
O9 -0.00083 0.00133 -0.00198
O10 0.00044 0.00116 0.00098
O11 -0.05598 -0.11610 -0.09957
O12 0.00033 0.00551 0.00371
O13 -0.00093 0.00042 -0.00190
O14 0.00032 -0.00080 0.00231
O15 0.04656 -0.08039 -0.00153
O16 0.00016 -0.00141 -0.00026
O17 0.00169 -0.00214 -0.00066
O18 -0.05542 -0.12102 0.10317
O19 0.00002 0.00062 0.00036
O20 0.00022 0.00270 -0.00099
O21 -0.00100 -0.00699 0.00400
O22 0.00216 -0.00358 0.00157
O23 -0.00559 0.00659 0.00021
O24 0.00151 0.00108 -0.00117
Na1 -0.00371 -0.00624 0.00363
Na2 -0.00408 -0.00291 -0.00298
Na3 0.01339 0.00258 0.01590
P1 0.00154 -0.00379 -0.00106
V1 -0.00168 0.00074 -0.00167
V2 0.02207 0.72082 -0.01362
As1 0.00266 -0.00842 0.00012
Nb1 0.00018 -0.00591 0.00247
Nb2 -0.00071 0.00562 0.00131
Cs1 0.00111 -0.00027 0.00021
Cs2 -0.01205 -0.00200 0.00984
Cs3 0.01035 -0.00279 -0.01355
Cs4 -0.00036 0.00019 0.00085
Cs5 0.00748 -0.00590 -0.00799
Cs6 0.00065 -0.00126 -0.00124
Cs7 -0.00021 -0.00090 0.00082
Cs8 -0.00095 -0.02348 0.00053
Cs9 0.00032 0.00056 -0.00104
Cs10 0.00921 -0.00974 0.01047
Cs11 -0.00011 0.00017 0.00003
Cs12 -0.00913 -0.00418 -0.01032
Cs13 0.00139 0.00076 0.00250
Cs14 0.00030 0.00198 -0.00153
Cs15 -0.00242 0.00320 -0.00098

V2 moved by 0.00408 0.00006 0.01444
O1 -0.00326 -0.00045 -0.00457
O2 0.00167 0.00035 -0.00059
O3 0.00051 0.00104 0.00504
O4 0.00162 0.00355 -0.00375
O5 0.00084 0.00446 -0.00199
O6 -0.00152 0.00018 0.00525
O7 0.00193 -0.00999 -0.00718
O8 0.02315 -0.01190 0.07458
O9 0.00010 0.00011 -0.00553
O10 -0.00040 0.00055 -0.00511
O11 0.14262 0.10007 0.30280
O12 0.00014 0.00268 0.00035
O13 -0.00137 0.00180 -0.01114
O14 0.00131 0.00158 -0.00452
O15 0.09738 -0.01407 0.07111
O16 -0.00304 -0.00021 -0.00460
O17 0.00151 -0.00021 -0.00173
O18 -0.07160 -0.08501 0.25023
O19 -0.00066 -0.00130 -0.00239
O20 -0.00427 -0.00579 0.00595
O21 0.00002 -0.00401 -0.00115
O22 -0.00874 -0.00083 -0.00660
O23 -0.00177 0.00176 0.00486
O24 0.00326 0.00108 -0.00137
Na1 -0.00517 -0.00719 0.00291
Na2 0.00893 0.00714 0.00740
Na3 0.01448 -0.01898 0.00740
P1 0.00220 -0.00190 0.00541
V1 0.00148 0.00189 0.00755
V2 -0.20627 0.02121 -0.72557
As1 0.00488 0.00158 -0.01017
Nb1 -0.00314 0.00278 0.00732
Nb2 0.00152 0.00175 0.00912
Cs1 0.00109 0.00013 0.00368
Cs2 -0.00844 -0.00496 -0.00138
Cs3 -0.00590 0.00847 0.00040
Cs4 -0.00059 -0.00047 0.00428
Cs5 -0.00904 0.00563 0.00140
Cs6 0.00048 -0.00037 0.00124
Cs7 0.00033 0.00005 0.00050
Cs8 -0.00188 0.00262 -0.00726
Cs9 0.00078 -0.00030 0.00270
Cs10 0.01099 -0.01446 0.00809
Cs11 0.00011 0.00083 0.00388
Cs12 0.00634 0.01033 0.00423
Cs13 0.00062 -0.00009 0.00950
Cs14 -0.00190 -0.00052 0.00999
Cs15 0.00869 -0.00072 -0.01048

V2 moved by -0.00408 -0.00006 -0.01444
O1 -0.00167 -0.00168 0.00147
O2 -0.00459 0.00033 0.00036
O3 -0.00116 -0.00188 -0.00733
O4 0.00092 0.00229 0.00171
O5 -0.00062 -0.00454 0.00189
O6 0.00074 -0.00090 -0.00554
O7 -0.00179 0.00503 0.00456
O8 -0.02473 0.01020 -0.07521
O9 -0.00054 -0.00241 0.00087
O10 0.00134 0.00136 0.00885
O11 -0.15474 -0.11017 -0.32224
O12 0.00003 -0.00260 0.00355
O13 -0.00058 -0.00093 0.00635
O14 -0.00058 -0.00229 0.00944
O15 -0.09868 0.01333 -0.07436
O16 0.00567 0.00104 0.00456
O17 0.00069 -0.00082 0.00151
O18 0.06345 0.08055 -0.24046
O19 0.00082 0.00209 0.00203
O20 0.00239 0.00127 -0.00489
O21 0.00040 -0.00038 0.00185
O22 0.00777 -0.00084 0.00746
O23 0.00048 -0.00064 -0.00432
O24 -0.00606 0.00413 0.00602
Na1 0.00541 0.00606 -0.00286
Na2 -0.00978 -0.00626 -0.00630
Na3 -0.01457 0.02012 -0.00759
P1 0.00054 0.00115 -0.00317
V1 -0.00248 -0.00094 -0.00963
V2 0.22724 -0.00200 0.74007
As1 0.00046 0.00113 0.01104
Nb1 0.00505 -0.00236 -0.00695
Nb2 -0.00205 -0.00222 -0.00870
Cs1 0.00125 0.00030 -0.00317
Cs2 0.00715 0.00505 0.00003
Cs3 0.00602 -0.00710 -0.00035
Cs4 0.00010 -0.00016 -0.00251
Cs5 0.00996 -0.00636 -0.00163
Cs6 0.00077 0.00058 -0.00280
Cs7 -0.00112 0.00024 -0.00054
Cs8 0.00025 -0.00210 0.00664
Cs9 -0.00048 0.00028 -0.00379
Cs10 -0.01159 0.01426 -0.00712
Cs11 -0.00056 0.00052 -0.00383
Cs12 -0.00634 -0.00967 -0.00319
Cs13 0.00095 -0.00248 -0.01012
Cs14 0.00111 0.00118 -0.01018
Cs15 -0.00624 -0.00086 0.00860

As1 moved by 0.01500 0.00001 0.00000
O1 -0.00421 -0.00140 0.00000
O2 -0.00393 0.00015 -0.00442
O3 0.09812 0.03193 0.09597
O4 -0.00039 0.00219 -0.00129
O5 -0.00309 -0.00037 0.00138
O6 0.37355 0.00021 0.00353
O7 -0.00223 -0.00241 -0.00087
O8 -0.00524 0.00088 0.00013
O9 -0.00135 -0.00090 -0.00222
O10 0.00021 0.00106 0.00057
O11 -0.00264 -0.00024 0.00053
O12 -0.00441 -0.00032 0.00184
O13 -0.00092 0.00030 -0.00270
O14 0.00032 -0.00029 0.00288
O15 -0.00590 0.00288 -0.00048
O16 0.00484 0.00117 0.00327
O17 0.00583 -0.00076 -0.00328
O18 -0.00355 0.00084 0.00082
O19 0.00127 -0.00191 0.00136
O20 0.10109 0.07276 -0.07632
O21 0.00211 -0.00125 -0.00004
O22 0.00102 0.00061 0.00377
O23 0.09798 -0.09841 -0.02736
O24 0.00044 0.00028 -0.00101
Na1 0.00437 0.00199 0.00407
Na2 0.00329 0.00379 -0.00294
Na3 0.00458 -0.00366 -0.00267
P1 0.00475 0.00011 0.00040
V1 -0.00567 0.00171 -0.00280
V2 0.00774 -0.00163 0.00009
As1 -0.70843 -0.00435 -0.00037
Nb1 0.00666 0.00067 0.00139
Nb2 -0.00524 0.00029 0.00113
Cs1 0.00101 0.00035 0.00083
Cs2 0.00058 0.01018 0.00672
Cs3 0.00500 -0.00607 0.00838
Cs4 -0.00034 -0.00047 0.00130
Cs5 0.00203 -0.00952 0.00968
Cs6 -0.00085 -0.00034 0.00091
Cs7 -0.00461 -0.00079 -0.00381
Cs8 0.03209 0.00027 -0.00021
Cs9 0.00014 -0.00007 -0.00126
Cs10 0.00190 -0.00743 -0.00885
Cs11 -0.00016 0.00080 -0.00047
Cs12 0.00259 0.00686 -0.00731
Cs13 0.00195 -0.00154 -0.00047
Cs14 0.00055 0.00014 0.00032
Cs15 -0.00282 0.00160 -0.00006

As1 moved by -0.01500 -0.00001 0.00000
O1 -0.00072 -0.00072 -0.00318
O2 0.00107 0.00052 0.00426
O3 -0.09974 -0.03209 -0.09601
O4 0.00293 0.00367 -0.00081
O5 0.00332 0.00035 -0.00138
O6 -0.41486 -0.00107 -0.00437
O7 0.00243 -0.00272 -0.00180
O8 0.00449 -0.00108 -0.00021
O9 0.00093 -0.00145 -0.00249
O10 0.00073 0.00085 0.00318
O11 0.00428 0.00199 0.00284
O12 0.00457 0.00039 0.00192
O13 -0.00103 0.00057 -0.00217
O14 0.00040 -0.00041 0.00202
O15 0.00325 -0.00221 -0.00135
O16 -0.00216 -0.00035 -0.00332
O17 -0.00368 -0.00025 0.00310
O18 0.00373 0.00206 -0.00167
O19 -0.00115 0.00267 -0.00174
O20 -0.10367 -0.07511 0.07518
O21 -0.00168 -0.00309 0.00068
O22 -0.00215 -0.00226 -0.00300
O23 -0.10018 0.09712 0.02730
O24 -0.00324 0.00492 0.00563
Na1 -0.00406 -0.00298 -0.00395
Na2 -0.00392 -0.00266 0.00410
Na3 -0.00435 0.00423 0.00248
P1 -0.00203 -0.00083 0.00199
V1 0.00478 -0.00074 0.00078
V2 -0.00871 -0.00118 0.00014
As1 0.75654 0.00676 0.00236
Nb1 -0.00483 -0.00017 -0.00106
Nb2 0.00470 -0.00080 -0.00065
Cs1 0.00133 0.00010 -0.00032
Cs2 -0.00188 -0.01018 -0.00827
Cs3 -0.00487 0.00732 -0.00814
Cs4 -0.00015 -0.00018 0.00047
Cs5 -0.00123 0.00891 -0.01005
Cs6 0.00211 0.00056 -0.00244
Cs7 0.00382 0.00110 0.00378
Cs8 -0.03328 0.00040 -0.00048
Cs9 0.00016 0.00003 0.00019
Cs10 -0.00267 0.00749 0.00989
Cs11 -0.00029 0.00056 0.00054
Cs12 -0.00266 -0.00636 0.00844
Cs13 -0.00037 -0.00103 -0.00018
Cs14 -0.00138 0.00050 -0.00037
Cs15 0.00537 -0.00325 -0.00185

As1 moved by 0.00045 0.01499 -0.00001
O1 -0.00188 0.00005 -0.00189
O2 -0.00191 0.00254 -0.00076
O3 0.03366 0.08758 0.08042
O4 0.00212 0.00483 -0.00014
O5 0.00222 0.00344 -0.00447
O6 0.01210 0.06355 -0.00033
O7 -0.00182 0.00059 0.00182
O8 0.00438 -0.00815 0.00149
O9 -0.00076 -0.00070 -0.00258
O10 0.00059 0.00134 0.00080
O11 -0.00173 -0.00358 -0.00058
O12 -0.00068 0.00266 0.00117
O13 -0.00100 0.00009 -0.00259
O14 0.00050 -0.00040 0.00225
O15 0.00138 -0.00382 -0.00065
O16 0.00169 -0.00049 0.00005
O17 0.00128 -0.00230 -0.00059
O18 -0.00150 -0.00121 0.00097
O19 0.00077 -0.00454 0.00325
O20 0.07919 0.20001 -0.14557
O21 -0.00078 -0.00343 0.00212
O22 -0.00209 -0.00729 -0.00479
O23 -0.08959 0.30986 0.06557
O24 -0.00119 0.00047 0.00009
Na1 0.00304 0.00184 0.00364
Na2 0.00429 0.00663 -0.00488
Na3 -0.00695 0.00763 0.00560
P1 0.00087 -0.00275 0.00210
V1 0.00028 0.00642 0.00139
V2 -0.00045 0.00849 0.00037
As1 -0.03510 -0.69256 0.00002
Nb1 0.00139 -0.00583 0.00112
Nb2 -0.00070 0.00278 0.00087
Cs1 0.00127 0.00027 0.00005
Cs2 0.00941 0.00659 0.00679
Cs3 -0.00665 0.00265 -0.01280
Cs4 -0.00019 -0.00044 0.00102
Cs5 -0.00865 0.00427 -0.00651
Cs6 0.00037 -0.00111 0.00073
Cs7 -0.00069 -0.00788 0.00364
Cs8 0.00187 -0.00726 0.00003
Cs9 0.00002 -0.00011 -0.00066
Cs10 -0.00601 0.00262 0.00533
Cs11 -0.00033 0.00075 0.00002
Cs12 0.00459 0.00129 -0.00485
Cs13 0.00066 -0.00041 -0.00050
Cs14 -0.00038 0.00156 0.00036
Cs15 0.00311 0.02332 0.00207

As1 moved by -0.00045 -0.01499 0.00001
O1 -0.00305 -0.00218 -0.00126
O2 -0.00094 -0.00188 0.00059
O3 -0.03383 -0.08952 -0.08169
O4 0.00041 0.00101 -0.00195
O5 -0.00198 -0.00349 0.00443
O6 -0.01020 -0.06424 -0.00003
O7 0.00204 -0.00571 -0.00452
O8 -0.00511 0.00788 -0.00154
O9 0.00033 -0.00165 -0.00212
O10 0.00035 0.00056 0.00292
O11 0.00335 0.00536 0.00397
O12 0.00085 -0.00262 0.00266
O13 -0.00095 0.00079 -0.00230
O14 0.00022 -0.00031 0.00266
O15 -0.00393 0.00451 -0.00118
O16 0.00102 0.00132 -0.00008
O17 0.00088 0.00130 0.00041
O18 0.00163 0.00412 -0.00182
O19 -0.00066 0.00532 -0.00363
O20 -0.07477 -0.19635 0.13491
O21 0.00121 -0.00092 -0.00149
O22 0.00095 0.00565 0.00562
O23 0.10015 -0.33620 -0.07353
O24 -0.00161 0.00471 0.00444
Na1 -0.00268 -0.00289 -0.00353
Na2 -0.00486 -0.00554 0.00600
Na3 0.00724 -0.00706 -0.00582
P1 0.00186 0.00204 0.00023
V1 -0.00119 -0.00547 -0.00346
V2 -0.00054 -0.01127 -0.00015
As1 0.01919 0.71539 0.02023
Nb1 0.00043 0.00634 -0.00075
Nb2 0.00011 -0.00328 -0.00034
Cs1 0.00107 0.00017 0.00046
Cs2 -0.01081 -0.00657 -0.00840
Cs3 0.00688 -0.00131 0.01304
Cs4 -0.00029 -0.00020 0.00076
Cs5 0.00938 -0.00494 0.00612
Cs6 0.00089 0.00133 -0.00227
Cs7 -0.00008 0.00822 -0.00365
Cs8 -0.00362 0.00791 -0.00071
Cs9 0.00028 0.00008 -0.00041
Cs10 0.00520 -0.00264 -0.00430
Cs11 -0.00011 0.00060 0.00005
Cs12 -0.00471 -0.00072 0.00599
Cs13 0.00093 -0.00217 -0.00015
Cs14 -0.00044 -0.00092 -0.00041
Cs15 -0.00048 -0.02464 -0.00397

As1 moved by 0.00408 0.00006 0.01444
O1 -0.00301 -0.00060 -0.00475
O2 -0.00597 0.00014 -0.00403
O3 0.12628 0.09254 0.35737
O4 0.00077 0.00448 -0.00425
O5 0.00221 -0.00034 -0.00070
O6 0.11130 -0.00018 0.06537
O7 0.00153 -0.00348 -0.00370
O8 -0.00139 0.00005 0.00436
O9 -0.00109 -0.00202 -0.00580
O10 0.00027 0.00089 -0.00686
O11 0.00383 0.00434 0.00745
O12 -0.00527 0.00122 -0.00134
O13 -0.00211 0.00160 -0.00896
O14 0.00192 0.00093 -0.00297
O15 -0.00339 0.00042 0.00370
O16 0.00375 -0.00008 -0.00075
O17 0.00111 -0.00011 -0.00283
O18 -0.00365 -0.00252 0.00740
O19 -0.00024 0.00383 -0.00421
O20 -0.04392 -0.11041 0.17556
O21 0.00140 0.00018 -0.00262
O22 -0.00048 -0.00126 -0.00044
O23 -0.00004 0.04233 0.07519
O24 0.00048 -0.00506 -0.00263
Na1 0.00843 0.00693 0.00501
Na2 -0.00403 -0.00399 0.00394
Na3 -0.00140 0.00254 -0.00064
P1 0.00254 -0.00137 0.00776
V1 -0.00093 -0.00220 0.00430
V2 0.00181 -0.00115 -0.01051
As1 -0.20562 -0.02286 -0.69852
Nb1 0.00206 0.00106 0.00752
Nb2 -0.00390 0.00055 0.00779
Cs1 0.00207 -0.00006 0.00446
Cs2 0.00522 0.00798 0.00158
Cs3 0.00955 -0.01383 0.00467
Cs4 0.00043 -0.00055 0.00461
Cs5 0.00988 -0.00934 0.00552
Cs6 -0.00089 -0.00122 0.00990
Cs7 -0.00292 0.00510 0.01566
Cs8 0.00593 0.00074 -0.00967
Cs9 -0.00019 -0.00062 0.00257
Cs10 -0.00833 0.00502 -0.00036
Cs11 -0.00084 0.00093 0.00367
Cs12 -0.00445 -0.00300 -0.00178
Cs13 0.00149 -0.00096 0.00129
Cs14 -0.00043 0.00029 0.00186
Cs15 0.00024 0.00303 -0.01020

As1 moved by -0.00408 -0.00006 -0.01444
O1 -0.00192 -0.00153 0.00161
O2 0.00319 0.00054 0.00389
O3 -0.11483 -0.08222 -0.32783
O4 0.00176 0.00136 0.00217
O5 -0.00200 0.00032 0.00064
O6 -0.11289 -0.00046 -0.06414
O7 -0.00133 -0.00167 0.00098
O8 0.00065 -0.00030 -0.00441
O9 0.00067 -0.00033 0.00112
O10 0.00067 0.00101 0.01060
O11 -0.00217 -0.00256 -0.00410
O12 0.00542 -0.00117 0.00518
O13 0.00017 -0.00073 0.00411
O14 -0.00120 -0.00163 0.00789
O15 0.00076 0.00026 -0.00554
O16 -0.00105 0.00090 0.00073
O17 0.00107 -0.00090 0.00264
O18 0.00382 0.00544 -0.00823
O19 0.00036 -0.00312 0.00386
O20 0.04672 0.11314 -0.17915
O21 -0.00095 -0.00449 0.00326
O22 -0.00066 -0.00036 0.00119
O23 -0.00146 -0.03983 -0.07348
O24 -0.00330 0.01026 0.00725
Na1 -0.00806 -0.00790 -0.00487
Na2 0.00346 0.00511 -0.00274
Na3 0.00166 -0.00194 0.00050
P1 0.00018 0.00066 -0.00544
V1 0.00002 0.00320 -0.00633
V2 -0.00278 -0.00165 0.01074
As1 0.19518 0.00578 0.66978
Nb1 -0.00027 -0.00055 -0.00715
Nb2 0.00333 -0.00108 -0.00733
Cs1 0.00026 0.00051 -0.00396
Cs2 -0.00660 -0.00802 -0.00306
Cs3 -0.00928 0.01501 -0.00444
Cs4 -0.00091 -0.00009 -0.00284
Cs5 -0.00920 0.00883 -0.00586
Cs6 0.00215 0.00145 -0.01141
Cs7 0.00224 -0.00486 -0.01600
Cs8 -0.00767 -0.00008 0.00898
Cs9 0.00049 0.00059 -0.00366
Cs10 0.00755 -0.00499 0.00130
Cs11 0.00040 0.00044 -0.00362
Cs12 0.00436 0.00352 0.00282
Cs13 0.00010 -0.00161 -0.00196
Cs14 -0.00040 0.00035 -0.00191
Cs15 0.00232 -0.00469 0.00827

Nb1 moved by 0.01500 0.00001 0.00000
O1 -0.00430 -0.00111 -0.00265
O2 0.38776 -0.01948 0.04269
O3 -0.00142 -0.00059 -0.00129
O4 -0.00056 0.00238 0.00041
O5 0.11590 0.09775 -0.07020
O6 -0.00316 -0.00070 -0.00324
O7 0.09345 -0.09359 -0.03544
O8 0.00101 -0.00189 0.00154
O9 -0.00209 0.00005 -0.00002
O10 0.06967 0.00481 0.05314
O11 0.00267 0.00237 0.00600
O12 -0.00030 0.00006 0.00370
O13 0.00343 -0.00055 -0.00194
O14 -0.00298 -0.00059 0.00298
O15 0.00350 -0.00001 -0.00368
O16 0.00225 0.00060 -0.00070
O17 -0.00330 0.00216 0.00007
O18 -0.00012 0.00143 0.00058
O19 -0.00635 0.00184 -0.00085
O20 -0.00461 -0.00228 0.00220
O21 0.00160 -0.00236 0.00099
O22 -0.00499 -0.00249 -0.00113
O23 -0.00342 0.00068 0.00145
O24 -0.00134 0.00289 0.00262
Na1 0.00021 -0.00069 -0.00051
Na2 0.00461 -0.00382 -0.00290
Na3 0.00389 0.00383 -0.00463
P1 0.00460 -0.00082 -0.00035
V1 0.00814 -0.00025 0.00028
V2 -0.00564 -0.00047 -0.00273
As1 0.00845 0.00170 0.00007
Nb1 -0.71321 0.00593 0.00741
Nb2 -0.00220 -0.00050 -0.00082
Cs1 0.00540 0.01213 -0.01079
Cs2 0.00009 -0.00927 0.00927
Cs3 0.00026 0.00080 -0.00059
Cs4 0.00202 -0.00921 -0.00973
Cs5 0.00227 0.01194 0.00965
Cs6 -0.00066 -0.00009 -0.00031
Cs7 0.03653 -0.00135 0.00033
Cs8 -0.00391 0.00003 -0.00427
Cs9 0.00416 0.00342 0.00497
Cs10 -0.00054 -0.00010 0.00077
Cs11 0.00416 -0.00464 0.00669
Cs12 -0.00025 0.00037 0.00094
Cs13 0.00172 -0.00126 -0.00097
Cs14 -0.00464 0.00184 0.00189
Cs15 0.00225 -0.00099 -0.00086

Nb1 moved by -0.01500 -0.00001 0.00000
O1 -0.00066 -0.00102 -0.00051
O2 -0.36032 0.01806 -0.03855
O3 0.00076 -0.00027 -0.00110
O4 0.00308 0.00347 -0.00247
O5 -0.11567 -0.10232 0.07373
O6 0.00236 -0.00004 0.00288
O7 -0.09196 0.09114 0.03423
O8 -0.00172 0.00161 -0.00158
O9 0.00164 -0.00238 -0.00464
O10 -0.06694 -0.00318 -0.04973
O11 -0.00103 -0.00055 -0.00253
O12 0.00046 0.00000 0.00014
O13 -0.00530 0.00141 -0.00292
O14 0.00364 -0.00011 0.00202
O15 -0.00602 0.00069 0.00179
O16 0.00045 0.00023 0.00066
O17 0.00551 -0.00314 -0.00024
O18 0.00027 0.00149 -0.00141
O19 0.00644 -0.00124 0.00051
O20 0.00267 -0.00233 -0.00117
O21 -0.00115 -0.00201 -0.00035
O22 0.00381 0.00091 0.00190
O23 0.00214 0.00041 -0.00095
O24 -0.00146 0.00230 0.00196
Na1 0.00011 -0.00035 0.00058
Na2 -0.00510 0.00492 0.00411
Na3 -0.00357 -0.00323 0.00450
P1 -0.00184 0.00009 0.00267
V1 -0.00901 0.00128 -0.00237
V2 0.00458 -0.00231 0.00291
As1 -0.00304 0.00109 0.00090
Nb1 0.68170 -0.00128 -0.01602
Nb2 0.00163 0.00000 0.00131
Cs1 -0.00315 -0.01150 0.01111
Cs2 -0.00147 0.00917 -0.01058
Cs3 -0.00010 0.00051 0.00077
Cs4 -0.00260 0.00846 0.01134
Cs5 -0.00159 -0.01240 -0.00980
Cs6 0.00189 0.00029 -0.00117
Cs7 -0.03730 0.00167 -0.00037
Cs8 0.00225 0.00064 0.00353
Cs9 -0.00377 -0.00342 -0.00607
Cs10 -0.00023 0.00010 0.00022
Cs11 -0.00453 0.00601 -0.00667
Cs12 0.00018 0.00018 0.00015
Cs13 -0.00013 -0.00131 0.00030
Cs14 0.00381 -0.00122 -0.00194
Cs15 0.00034 -0.00062 -0.00103

Nb1 moved by 0.00045 0.01499 -0.00001
O1 -0.00260 0.00049 -0.00136
O2 -0.00730 0.06155 -0.00117
O3 -0.00023 0.00051 -0.00140
O4 0.00185 0.00463 -0.00228
O5 0.09825 0.22103 -0.11668
O6 -0.00068 0.00255 -0.00060
O7 -0.09917 0.32727 0.09789
O8 0.00011 -0.00519 0.00351
O9 -0.00083 0.00036 -0.00049
O10 0.00615 0.06476 0.02282
O11 -0.00052 -0.00609 -0.00341
O12 -0.00001 0.00076 0.00172
O13 -0.00085 -0.00291 -0.00086
O14 -0.00017 -0.00308 0.00345
O15 -0.00137 -0.00157 -0.00121
O16 0.00123 -0.00048 0.00024
O17 0.00365 -0.00596 0.00000
O18 0.00010 0.00125 -0.00053
O19 0.00486 -0.00732 0.00051
O20 0.00019 0.00158 -0.00187
O21 -0.00028 -0.00366 -0.00042
O22 -0.00327 -0.00605 -0.00198
O23 -0.00187 0.00353 0.00289
O24 -0.00145 0.00261 0.00239
Na1 0.00007 -0.00050 -0.00005
Na2 -0.00842 0.00765 0.00620
Na3 0.00512 0.00660 -0.00682
P1 0.00166 -0.00367 0.00113
V1 -0.00107 0.01074 0.00002
V2 0.00070 0.00479 0.00239
As1 0.00326 -0.00471 0.00116
Nb1 -0.00660 -0.71557 -0.00542
Nb2 0.00001 0.00178 -0.00066
Cs1 0.01070 0.00514 -0.00880
Cs2 -0.00919 0.00540 -0.00948
Cs3 0.00000 0.00055 -0.00017
Cs4 -0.00771 0.00522 0.00987
Cs5 0.01280 0.00695 0.01011
Cs6 0.00046 -0.00073 -0.00056
Cs7 0.00311 -0.00814 -0.00023
Cs8 -0.00113 -0.00512 0.00187
Cs9 0.00376 0.00184 0.00481
Cs10 -0.00033 -0.00005 0.00062
Cs11 -0.00515 0.00368 -0.00827
Cs12 0.00005 0.00019 0.00024
Cs13 0.00067 -0.00045 -0.00046
Cs14 0.00013 0.02747 0.00191
Cs15 0.00131 0.00026 -0.00055

Nb1 moved by -0.00045 -0.01499 0.00001
O1 -0.00236 -0.00261 -0.00182
O2 0.00373 -0.06040 0.00185
O3 -0.00041 -0.00136 -0.00095
O4 0.00069 0.00123 0.00017
O5 -0.10629 -0.23111 0.12645
O6 -0.00012 -0.00327 0.00031
O7 0.09026 -0.31193 -0.09158
O8 -0.00085 0.00490 -0.00361
O9 0.00040 -0.00269 -0.00420
O10 -0.00614 -0.06219 -0.01864
O11 0.00211 0.00778 0.00655
O12 0.00016 -0.00069 0.00206
O13 -0.00114 0.00378 -0.00388
O14 0.00090 0.00232 0.00159
O15 -0.00132 0.00225 -0.00063
O16 0.00148 0.00130 -0.00029
O17 -0.00158 0.00493 -0.00016
O18 0.00009 0.00169 -0.00040
O19 -0.00464 0.00810 -0.00083
O20 -0.00208 -0.00609 0.00299
O21 0.00070 -0.00074 0.00104
O22 0.00224 0.00441 0.00279
O23 0.00063 -0.00246 -0.00232
O24 -0.00136 0.00259 0.00218
Na1 0.00024 -0.00055 0.00014
Na2 0.00756 -0.00650 -0.00484
Na3 -0.00500 -0.00598 0.00679
P1 0.00108 0.00293 0.00127
V1 0.00015 -0.00974 -0.00218
V2 -0.00158 -0.00755 -0.00199
As1 0.00208 0.00747 -0.00028
Nb1 0.02754 0.70451 -0.01451
Nb2 -0.00059 -0.00223 0.00112
Cs1 -0.00829 -0.00479 0.00922
Cs2 0.00799 -0.00525 0.00803
Cs3 0.00015 0.00077 0.00037
Cs4 0.00726 -0.00576 -0.00815
Cs5 -0.01182 -0.00766 -0.01029
Cs6 0.00078 0.00092 -0.00088
Cs7 -0.00402 0.00844 0.00008
Cs8 -0.00051 0.00576 -0.00249
Cs9 -0.00345 -0.00178 -0.00591
Cs10 -0.00043 0.00004 0.00038
Cs11 0.00465 -0.00240 0.00819
Cs12 -0.00011 0.00037 0.00086
Cs13 0.00091 -0.00212 -0.00019
Cs14 -0.00093 -0.02686 -0.00203
Cs15 0.00125 -0.00187 -0.00134

Nb1 moved by 0.00408 0.00006 0.01444
O1 -0.00573 -0.00035 -0.00702
O2 0.14449 -0.00797 0.07604
O3 -0.00106 -0.00123 -0.00794
O4 0.00048 0.00432 -0.00543
O5 -0.03577 -0.08495 0.12184
O6 -0.00321 -0.00076 -0.00501
O7 -0.01091 0.06640 0.08301
O8 0.00003 0.00260 -0.00406
O9 -0.00004 -0.00113 -0.00511
O10 0.06473 0.01717 0.35377
O11 0.00085 -0.00085 -0.00082
O12 -0.00096 0.00047 -0.00674
O13 -0.00011 0.00195 -0.00256
O14 -0.00283 -0.00423 0.01364
O15 -0.00108 0.00066 -0.00446
O16 0.00150 -0.00030 -0.00372
O17 -0.00188 0.00005 0.00540
O18 0.00197 0.00277 -0.00645
O19 0.00011 -0.00002 0.00532
O20 -0.00027 -0.00220 -0.00172
O21 0.00103 -0.00528 -0.00371
O22 0.00263 0.00283 0.00594
O23 -0.00070 0.00037 -0.00265
O24 0.00029 0.00177 -0.00269
Na1 -0.00063 -0.00065 0.00361
Na2 -0.00311 0.00324 0.00051
Na3 -0.00322 -0.00329 0.00296
P1 0.00405 -0.00122 0.01074
V1 0.00158 0.00037 -0.01338
V2 -0.00136 -0.00340 0.00630
As1 0.00544 0.00232 0.00724
Nb1 -0.17551 0.00475 -0.66299
Nb2 -0.00186 0.00246 0.00562
Cs1 -0.00719 -0.00567 -0.00386
Cs2 0.00798 -0.01043 0.00746
Cs3 -0.00077 0.00070 0.00449
Cs4 -0.00979 0.00841 -0.00075
Cs5 0.00958 0.01177 0.00597
Cs6 -0.00179 -0.00135 0.00916
Cs7 0.00546 0.00035 -0.00637
Cs8 -0.00298 0.00185 0.01418
Cs9 0.00965 0.00877 0.00539
Cs10 0.00016 -0.00019 0.00477
Cs11 0.00781 -0.01034 0.00244
Cs12 0.00057 0.00026 0.00512
Cs13 0.00140 -0.00098 0.00198
Cs14 -0.00041 0.00073 -0.00698
Cs15 0.00143 -0.00066 0.00155

Nb1 moved by -0.00408 -0.00006 -0.01444
O1 0.00088 -0.00180 0.00394
O2 -0.14306 0.00809 -0.07837
O3 0.00043 0.00039 0.00574
O4 0.00210 0.00153 0.00338
O5 0.03340 0.08120 -0.12173
O6 0.00236 0.00002 0.00475
O7 0.01012 -0.07032 -0.08737
O8 -0.00076 -0.00281 0.00402
O9 -0.00038 -0.00125 0.00040
O10 -0.06806 -0.01717 -0.37923
O11 0.00083 0.00264 0.00432
O12 0.00115 -0.00041 0.01061
O13 -0.00189 -0.00107 -0.00243
O14 0.00361 0.00360 -0.00895
O15 -0.00153 0.00002 0.00267
O16 0.00119 0.00114 0.00372
O17 0.00409 -0.00107 -0.00561
O18 -0.00182 0.00012 0.00568
O19 -0.00004 0.00084 -0.00576
O20 -0.00167 -0.00238 0.00296
O21 -0.00062 0.00104 0.00440
O22 -0.00385 -0.00453 -0.00516
O23 -0.00056 0.00074 0.00330
O24 -0.00311 0.00340 0.00732
Na1 0.00096 -0.00037 -0.00357
Na2 0.00255 -0.00221 0.00058
Na3 0.00346 0.00393 -0.00322
P1 -0.00141 0.00052 -0.00846
V1 -0.00249 0.00056 0.01151
V2 0.00038 0.00058 -0.00619
As1 -0.00004 0.00046 -0.00654
Nb1 0.18093 0.00076 0.69621
Nb2 0.00134 -0.00303 -0.00511
Cs1 0.00959 0.00616 0.00456
Cs2 -0.00921 0.01037 -0.00897
Cs3 0.00094 0.00059 -0.00436
Cs4 0.00943 -0.00918 0.00267
Cs5 -0.00875 -0.01233 -0.00633
Cs6 0.00311 0.00159 -0.01087
Cs7 -0.00617 -0.00005 0.00632
Cs8 0.00128 -0.00117 -0.01478
Cs9 -0.00956 -0.00902 -0.00654
Cs10 -0.00093 0.00022 -0.00384
Cs11 -0.00843 0.01195 -0.00234
Cs12 -0.00064 0.00027 -0.00410
Cs13 0.00016 -0.00160 -0.00265
Cs14 -0.00042 -0.00010 0.00699
Cs15 0.00115 -0.00095 -0.00350

Nb2 moved by 0.01500 0.00001 0.00000
O1 -0.00695 -0.00185 -0.00269
O2 -0.00033 0.00013 -0.00092
O3 0.00215 0.00101 0.00189
O4 -0.00387 0.00297 -0.00097
O5 0.00029 -0.00048 0.00016
O6 0.00282 -0.00054 -0.00228
O7 0.00070 -0.00244 -0.00107
O8 -0.00195 -0.00007 -0.00004
O9 -0.00583 0.00200 -0.00209
O10 0.00488 0.00126 0.00285
O11 -0.00006 0.00082 0.00109
O12 -0.00395 0.00010 0.00180
O13 0.07066 -0.01952 0.05695
O14 -0.00349 -0.00105 0.00663
O15 -0.00354 0.00102 -0.00348
O16 0.35974 0.02771 0.04624
O17 -0.00152 0.00008 -0.00117
O18 -0.00523 0.00096 0.00131
O19 -0.00132 0.00077 0.00063
O20 -0.00032 -0.00154 0.00154
O21 0.07532 0.07147 -0.00687
O22 0.00005 -0.00059 0.00201
O23 0.00047 0.00023 0.00154
O24 0.13111 -0.08520 -0.10759
Na1 0.00596 -0.00511 -0.00325
Na2 -0.00020 0.00031 0.00006
Na3 0.00034 0.00053 -0.00043
P1 0.01022 -0.00250 0.00062
V1 0.00201 0.00035 -0.00405
V2 0.00394 -0.00107 0.00065
As1 -0.00225 0.00114 -0.00191
Nb1 -0.00100 0.00060 -0.00095
Nb2 -0.68498 0.00279 0.01315
Cs1 0.00494 -0.00357 0.00486
Cs2 -0.00082 0.00024 -0.00032
Cs3 0.00620 0.00641 -0.00664
Cs4 0.00508 0.00520 0.00877
Cs5 0.00026 -0.00045 0.00019
Cs6 -0.00350 0.00025 0.00003
Cs7 0.00007 0.00014 -0.00058
Cs8 0.00020 0.00035 -0.00019
Cs9 0.00326 -0.01339 -0.00949
Cs10 0.00027 0.00931 0.01089
Cs11 0.00316 0.00861 -0.01008
Cs12 0.00128 -0.00733 0.00790
Cs13 0.03793 -0.00030 -0.00003
Cs14 -0.00180 0.00069 0.00050
Cs15 -0.00040 -0.00057 -0.00515

Nb2 moved by -0.01500 -0.00001 0.00000
O1 0.00199 -0.00025 -0.00045
O2 -0.00252 0.00054 0.00076
O3 -0.00281 -0.00190 -0.00425
O4 0.00645 0.00283 -0.00112
O5 -0.00007 0.00046 -0.00018
O6 -0.00367 -0.00018 0.00203
O7 -0.00052 -0.00270 -0.00161
O8 0.00123 -0.00023 -0.00002
O9 0.00545 -0.00425 -0.00262
O10 -0.00401 0.00063 0.00088
O11 0.00172 0.00096 0.00235
O12 0.00414 -0.00002 0.00205
O13 -0.07426 0.01961 -0.06089
O14 0.00425 0.00035 -0.00188
O15 0.00090 -0.00034 0.00171
O16 -0.38713 -0.02988 -0.05117
O17 0.00377 -0.00110 0.00099
O18 0.00540 0.00193 -0.00198
O19 0.00147 0.00000 -0.00100
O20 -0.00160 -0.00303 -0.00041
O21 -0.07659 -0.07446 0.00686
O22 -0.00121 -0.00105 -0.00124
O23 -0.00173 0.00086 -0.00098
O24 -0.13326 0.08613 0.10669
Na1 -0.00572 0.00402 0.00327
Na2 -0.00041 0.00076 0.00114
Na3 -0.00011 0.00010 0.00026
P1 -0.00749 0.00175 0.00166
V1 -0.00299 0.00060 0.00210
V2 -0.00490 -0.00167 -0.00056
As1 0.00769 0.00165 0.00278
Nb1 0.00283 -0.00010 0.00130
Nb2 0.71714 0.00340 -0.00255
Cs1 -0.00270 0.00404 -0.00434
Cs2 -0.00049 -0.00017 -0.00120
Cs3 -0.00610 -0.00504 0.00678
Cs4 -0.00564 -0.00580 -0.00694
Cs5 0.00053 -0.00021 -0.00051
Cs6 0.00476 -0.00006 -0.00155
Cs7 -0.00084 0.00016 0.00051
Cs8 -0.00187 0.00031 -0.00050
Cs9 -0.00283 0.01351 0.00853
Cs10 -0.00097 -0.00949 -0.01010
Cs11 -0.00355 -0.00739 0.01032
Cs12 -0.00128 0.00800 -0.00693
Cs13 -0.03640 -0.00228 -0.00063
Cs14 0.00100 -0.00007 -0.00061
Cs15 0.00296 -0.00104 0.00326

Nb2 moved by 0.00045 0.01499 -0.00001
O1 -0.00220 -0.00775 -0.00122
O2 -0.00157 -0.00116 -0.00060
O3 -0.00024 -0.00534 -0.00227
O4 -0.00123 -0.00298 0.00061
O5 0.00028 0.00091 -0.00052
O6 -0.00073 -0.00214 -0.00016
O7 0.00058 -0.00463 -0.00140
O8 -0.00123 0.00548 0.00280
O9 0.00328 -0.00748 -0.00335
O10 -0.00002 -0.00378 -0.00147
O11 0.00132 0.00099 0.00175
O12 -0.00012 -0.00499 0.00207
O13 -0.01780 0.08696 -0.08290
O14 0.00119 0.00412 -0.00025
O15 -0.00231 0.00199 -0.00148
O16 0.03896 0.06371 0.00448
O17 0.00160 0.00114 -0.00028
O18 0.00327 0.00427 -0.00434
O19 -0.00030 0.00209 0.00095
O20 -0.00116 -0.00370 0.00030
O21 0.08053 0.37106 -0.03054
O22 -0.00113 -0.00052 -0.00080
O23 0.00001 -0.00095 0.00134
O24 -0.07957 0.15364 0.11552
Na1 -0.00503 0.00536 0.00313
Na2 -0.00042 0.00096 0.00085
Na3 0.00003 -0.00033 -0.00023
P1 0.00025 0.01081 0.00110
V1 -0.00044 -0.00175 0.00133
V2 -0.00098 -0.00734 0.00241
As1 0.00305 0.00441 0.00097
Nb1 0.00061 0.00229 0.00311
Nb2 -0.02863 -0.71743 -0.00837
Cs1 -0.00309 0.00493 -0.00461
Cs2 -0.00059 -0.00048 -0.00085
Cs3 0.00780 0.00266 -0.01039
Cs4 0.00663 0.00035 0.01204
Cs5 0.00049 0.00004 0.00008
Cs6 0.00240 0.02986 -0.00187
Cs7 -0.00038 0.00084 0.00045
Cs8 -0.00081 0.00146 -0.00070
Cs9 -0.01305 0.00571 0.00998
Cs10 0.00779 0.00754 0.00902
Cs11 0.00735 0.00689 -0.00740
Cs12 -0.00739 0.00382 -0.00868
Cs13 0.00143 -0.00748 -0.00112
Cs14 0.00016 -0.00135 -0.00143
Cs15 0.00144 -0.00281 0.00299

Nb2 moved by -0.00045 -0.01499 0.00001
O1 -0.00265 0.00556 -0.00193
O2 -0.00131 0.00182 0.00043
O3 -0.00038 0.00447 0.00008
O4 0.00371 0.00883 -0.00269
O5 -0.00005 -0.00090 0.00048
O6 -0.00005 0.00140 -0.00011
O7 -0.00038 -0.00055 -0.00130
O8 0.00046 -0.00564 -0.00281
O9 -0.00374 0.00504 -0.00137
O10 0.00098 0.00565 0.00503
O11 0.00032 0.00078 0.00163
O12 0.00027 0.00501 0.00178
O13 0.01716 -0.08485 0.08018
O14 -0.00047 -0.00476 0.00516
O15 -0.00033 -0.00131 -0.00035
O16 -0.03592 -0.06130 -0.00491
O17 0.00061 -0.00213 0.00010
O18 -0.00308 -0.00135 0.00342
O19 0.00044 -0.00136 -0.00130
O20 -0.00075 -0.00090 0.00088
O21 -0.07234 -0.34744 0.02819
O22 -0.00001 -0.00110 0.00160
O23 -0.00125 0.00205 -0.00072
O24 0.08178 -0.15059 -0.11746
Na1 0.00543 -0.00633 -0.00312
Na2 -0.00020 0.00013 0.00035
Na3 0.00021 0.00095 0.00006
P1 0.00243 -0.01145 0.00121
V1 -0.00050 0.00274 -0.00337
V2 0.00002 0.00445 -0.00213
As1 0.00227 -0.00161 -0.00024
Nb1 0.00123 -0.00177 -0.00265
Nb2 0.01363 0.68832 0.01668
Cs1 0.00541 -0.00440 0.00514
Cs2 -0.00072 0.00053 -0.00066
Cs3 -0.00746 -0.00137 0.01034
Cs4 -0.00699 -0.00108 -0.01007
Cs5 0.00029 -0.00068 -0.00039
Cs6 -0.00115 -0.02961 0.00035
Cs7 -0.00039 -0.00054 -0.00052
Cs8 -0.00083 -0.00079 0.00000
Cs9 0.01316 -0.00586 -0.01092
Cs10 -0.00863 -0.00745 -0.00811
Cs11 -0.00785 -0.00545 0.00752
Cs12 0.00720 -0.00333 0.00962
Cs13 0.00024 0.00489 0.00048
Cs14 -0.00096 0.00196 0.00132
Cs15 0.00113 0.00121 -0.00488

Nb2 moved by 0.00408 0.00006 0.01444
O1 -0.00272 -0.00227 0.00468
O2 -0.00097 0.00098 -0.00419
O3 -0.00044 -0.00318 -0.00504
O4 0.00014 0.00115 0.00514
O5 0.00097 -0.00053 -0.00389
O6 -0.00025 -0.00058 -0.00433
O7 0.00064 -0.00171 -0.00502
O8 -0.00066 0.00131 -0.00236
O9 -0.00045 -0.00112 0.00503
O10 0.00185 0.00141 0.00074
O11 -0.00086 -0.00066 -0.00666
O12 -0.00078 -0.00027 0.00799
O13 0.07884 -0.08825 0.34464
O14 0.00096 -0.00030 0.00198
O15 -0.00428 0.00083 -0.00554
O16 0.14435 0.01130 0.08112
O17 -0.00304 -0.00066 -0.00463
O18 0.00326 0.00339 -0.00514
O19 -0.00065 -0.00029 -0.00336
O20 -0.00049 -0.00250 -0.00410
O21 0.01427 -0.01001 0.06267
O22 -0.00175 -0.00243 -0.00647
O23 -0.00017 0.00002 -0.00337
O24 -0.06622 0.09286 0.17923
Na1 -0.00446 0.00411 0.00140
Na2 -0.00079 0.00019 0.00445
Na3 -0.00018 0.00017 0.00369
P1 0.00273 0.00100 -0.00800
V1 0.00321 0.00200 0.00460
V2 0.00208 -0.00240 0.00886
As1 0.00220 0.00189 0.00715
Nb1 -0.00064 -0.00048 0.00552
Nb2 -0.18638 -0.00723 -0.69644
Cs1 0.00975 -0.00844 0.00554
Cs2 -0.00045 0.00008 0.00363
Cs3 -0.00459 -0.00449 0.00175
Cs4 0.00917 0.01027 0.00581
Cs5 0.00081 -0.00029 0.00456
Cs6 0.00019 0.00075 -0.00819
Cs7 -0.00008 0.00018 0.00266
Cs8 -0.00068 0.00048 0.00252
Cs9 -0.00773 0.00639 -0.00469
Cs10 0.00863 0.01177 0.00839
Cs11 -0.00868 -0.00505 -0.00208
Cs12 0.00658 -0.00950 0.00696
Cs13 0.01090 -0.00179 -0.00799
Cs14 -0.00304 0.00205 0.01078
Cs15 -0.00006 -0.00030 0.00999

Nb2 moved by -0.00408 -0.00006 -0.01444
O1 -0.00222 0.00016 -0.00783
O2 -0.00186 -0.00030 0.00398
O3 -0.00022 0.00234 0.00264
O4 0.00242 0.00472 -0.00719
O5 -0.00074 0.00045 0.00384
O6 -0.00057 -0.00015 0.00401
O7 -0.00044 -0.00336 0.00230
O8 -0.00005 -0.00160 0.00225
O9 0.00003 -0.00124 -0.00965
O10 -0.00085 0.00052 0.00309
O11 0.00246 0.00241 0.00993
O12 0.00097 0.00035 -0.00419
O13 -0.07538 0.08029 -0.32465
O14 -0.00027 -0.00045 0.00303
O15 0.00171 -0.00015 0.00371
O16 -0.14635 -0.01167 -0.07956
O17 0.00510 -0.00036 0.00438
O18 -0.00306 -0.00046 0.00420
O19 0.00076 0.00104 0.00298
O20 -0.00141 -0.00204 0.00519
O21 -0.01354 0.00494 -0.06087
O22 0.00063 0.00078 0.00724
O23 -0.00109 0.00106 0.00389
O24 0.06862 -0.09345 -0.17855
Na1 0.00479 -0.00517 -0.00129
Na2 0.00017 0.00087 -0.00322
Na3 0.00041 0.00048 -0.00381
P1 0.00000 -0.00175 0.01039
V1 -0.00404 -0.00101 -0.00667
V2 -0.00307 -0.00036 -0.00853
As1 0.00318 0.00088 -0.00621
Nb1 0.00244 0.00096 -0.00521
Nb2 0.17947 0.02339 0.67323
Cs1 -0.00724 0.00869 -0.00498
Cs2 -0.00086 0.00000 -0.00510
Cs3 0.00473 0.00581 -0.00147
Cs4 -0.00949 -0.01069 -0.00406
Cs5 -0.00002 -0.00038 -0.00483
Cs6 0.00105 -0.00063 0.00660
Cs7 -0.00068 0.00011 -0.00272
Cs8 -0.00098 0.00017 -0.00317
Cs9 0.00803 -0.00641 0.00345
Cs10 -0.00948 -0.01191 -0.00741
Cs11 0.00812 0.00633 0.00203
Cs12 -0.00669 0.01014 -0.00588
Cs13 -0.00929 -0.00073 0.00730
Cs14 0.00215 -0.00137 -0.01065
Cs15 0.00266 -0.00133 -0.01193

Cs1 moved by 0.01500 0.00001 0.00000
O1 -0.00409 -0.00050 -0.00080
O2 0.00323 0.00147 -0.00097
O3 -0.00031 -0.00055 -0.00204
O4 0.00126 0.00436 -0.00015
O5 -0.00144 -0.00143 0.00151
O6 -0.00028 -0.00043 -0.00039
O7 -0.00200 -0.00349 0.00060
O8 -0.00033 -0.00021 -0.00007
O9 0.00319 -0.00210 -0.00649
O10 -0.00070 -0.00031 0.00347
O11 0.00060 0.00095 0.00192
O12 -0.00014 0.00023 0.00322
O13 0.00693 -0.00704 -0.00057
O14 -0.00163 -0.00320 0.00287
O15 -0.00126 0.00036 -0.00107
O16 -0.00229 0.00017 -0.00022
O17 0.00661 -0.00219 -0.00062
O18 0.00011 0.00145 -0.00021
O19 0.00670 -0.00057 0.00505
O20 -0.00092 -0.00220 -0.00029
O21 0.00068 -0.00037 -0.00003
O22 -0.00258 -0.00196 -0.00243
O23 -0.00061 0.00040 -0.00026
O24 -0.00040 0.00223 0.00001
Na1 -0.00045 -0.00035 -0.00009
Na2 0.00084 0.00030 0.00104
Na3 0.00077 0.00044 -0.00001
P1 0.00371 -0.00286 -0.00298
V1 0.00286 0.01433 0.00827
V2 -0.00052 -0.00134 0.00005
As1 0.00252 0.00150 0.00141
Nb1 0.00523 0.00956 -0.00973
Nb2 0.00354 -0.00459 0.00797
Cs1 -0.04323 -0.00284 -0.00768
Cs2 -0.00120 0.00033 -0.00055
Cs3 -0.00033 0.00057 0.00028
Cs4 -0.00236 -0.00011 0.00044
Cs5 -0.00123 -0.00055 -0.00015
Cs6 0.00247 0.00343 0.00481
Cs7 0.00115 -0.00181 0.00197
Cs8 -0.00079 0.00033 -0.00058
Cs9 0.00151 -0.00007 -0.00070
Cs10 0.00003 0.00019 0.00060
Cs11 0.01071 0.00090 -0.00162
Cs12 0.00028 0.00008 0.00071
Cs13 0.00098 0.00057 -0.00263
Cs14 0.00194 -0.00231 -0.00248
Cs15 0.00127 -0.00085 -0.00039

Cs1 moved by -0.01500 -0.00001 0.00000
O1 -0.00081 -0.00162 -0.00233
O2 -0.00614 -0.00084 0.00084
O3 -0.00033 -0.00030 -0.00027
O4 0.00130 0.00149 -0.00194
O5 0.00166 0.00140 -0.00155
O6 -0.00052 -0.00031 0.00010
O7 0.00216 -0.00162 -0.00330
O8 -0.00041 -0.00004 0.00001
O9 -0.00358 -0.00029 0.00164
O10 0.00149 0.00212 0.00026
O11 0.00102 0.00082 0.00143
O12 0.00032 -0.00018 0.00059
O13 -0.00918 0.00835 -0.00454
O14 0.00236 0.00247 0.00204
O15 -0.00137 0.00033 -0.00075
O16 0.00500 0.00065 0.00020
O17 -0.00437 0.00118 0.00044
O18 0.00005 0.00147 -0.00064
O19 -0.00618 0.00143 -0.00505
O20 -0.00099 -0.00236 0.00142
O21 -0.00026 -0.00398 0.00067
O22 0.00144 0.00032 0.00320
O23 -0.00064 0.00069 0.00083
O24 -0.00241 0.00296 0.00460
Na1 0.00077 -0.00069 0.00016
Na2 -0.00145 0.00077 0.00018
Na3 -0.00053 0.00019 -0.00015
P1 -0.00105 0.00216 0.00531
V1 -0.00383 -0.01318 -0.01020
V2 -0.00043 -0.00145 0.00019
As1 0.00284 0.00129 -0.00056
Nb1 -0.00333 -0.00918 0.01020
Nb2 -0.00411 0.00413 -0.00755
Cs1 0.04544 0.00283 0.00815
Cs2 -0.00012 -0.00025 -0.00095
Cs3 0.00049 0.00075 -0.00011
Cs4 0.00188 -0.00051 0.00134
Cs5 0.00202 -0.00011 -0.00019
Cs6 -0.00119 -0.00326 -0.00643
Cs7 -0.00193 0.00208 -0.00202
Cs8 -0.00086 0.00033 -0.00010
Cs9 -0.00121 0.00003 -0.00038
Cs10 -0.00080 -0.00018 0.00037
Cs11 -0.01098 0.00047 0.00162
Cs12 -0.00035 0.00047 0.00036
Cs13 0.00058 -0.00313 0.00196
Cs14 -0.00277 0.00299 0.00247
Cs15 0.00130 -0.00075 -0.00152

Cs1 moved by 0.00045 0.01499 -0.00001
O1 -0.00164 -0.00111 -0.00187
O2 -0.00222 0.00336 -0.00169
O3 -0.00033 -0.00034 -0.00131
O4 0.00217 0.00144 -0.00288
O5 -0.00106 -0.00350 0.00180
O6 -0.00047 -0.00033 0.00000
O7 -0.00125 0.00105 -0.00015
O8 -0.00032 -0.00063 0.00013
O9 -0.00062 0.00047 -0.00148
O10 -0.00214 0.00018 0.00163
O11 0.00063 0.00110 0.00137
O12 0.00027 0.00000 0.00074
O13 -0.00895 0.01028 -0.00471
O14 -0.00168 -0.00274 0.00187
O15 -0.00144 0.00038 -0.00079
O16 0.00304 0.00049 0.00040
O17 -0.00057 0.00025 -0.00073
O18 -0.00010 0.00153 0.00021
O19 0.00151 0.00635 0.00182
O20 -0.00105 -0.00185 0.00087
O21 -0.00033 -0.00593 0.00049
O22 -0.00194 -0.00228 -0.00233
O23 -0.00068 0.00032 0.00059
O24 -0.00162 0.00375 0.00441
Na1 0.00035 -0.00119 0.00014
Na2 0.00011 -0.00027 0.00083
Na3 0.00040 0.00103 -0.00010
P1 -0.00087 0.00021 0.00459
V1 0.01188 0.00575 0.00973
V2 -0.00020 -0.00090 -0.00005
As1 0.00280 0.00144 0.00012
Nb1 0.01278 0.00514 -0.00954
Nb2 -0.00400 0.00440 -0.00740
Cs1 -0.00269 -0.04048 0.00269
Cs2 -0.00097 0.00108 -0.00086
Cs3 0.00026 0.00117 0.00007
Cs4 -0.00003 0.00861 0.00098
Cs5 0.00004 -0.00225 0.00033
Cs6 0.00384 0.00122 0.00447
Cs7 -0.00240 0.00132 -0.00200
Cs8 -0.00083 0.00027 -0.00065
Cs9 0.00020 0.00158 -0.00047
Cs10 -0.00052 -0.00054 0.00042
Cs11 -0.00002 -0.00197 -0.00007
Cs12 -0.00019 0.00073 0.00046
Cs13 0.00267 0.00003 -0.00346
Cs14 -0.00308 0.00222 0.00242
Cs15 0.00127 -0.00090 -0.00104

Cs1 moved by -0.00045 -0.01499 0.00001
O1 -0.00326 -0.00105 -0.00128
O2 -0.00070 -0.00291 0.00172
O3 -0.00031 -0.00051 -0.00101
O4 0.00035 0.00437 0.00083
O5 0.00130 0.00349 -0.00186
O6 -0.00033 -0.00040 -0.00029
O7 0.00144 -0.00621 -0.00254
O8 -0.00042 0.00038 -0.00019
O9 0.00022 -0.00284 -0.00326
O10 0.00306 0.00165 0.00212
O11 0.00100 0.00067 0.00198
O12 -0.00010 0.00003 0.00307
O13 0.00654 -0.00905 -0.00042
O14 0.00240 0.00207 0.00302
O15 -0.00119 0.00030 -0.00103
O16 -0.00033 0.00034 -0.00043
O17 0.00275 -0.00102 0.00071
O18 0.00026 0.00139 -0.00106
O19 -0.00134 -0.00552 -0.00210
O20 -0.00086 -0.00272 0.00026
O21 0.00077 0.00159 0.00018
O22 0.00081 0.00065 0.00311
O23 -0.00057 0.00077 -0.00002
O24 -0.00119 0.00145 0.00019
Na1 -0.00003 0.00015 -0.00006
Na2 -0.00073 0.00134 0.00037
Na3 -0.00017 -0.00039 -0.00005
P1 0.00356 -0.00079 -0.00224
V1 -0.01263 -0.00481 -0.01162
V2 -0.00075 -0.00189 0.00029
As1 0.00256 0.00135 0.00073
Nb1 -0.01111 -0.00464 0.01004
Nb2 0.00339 -0.00489 0.00782
Cs1 0.00560 0.04060 -0.00250
Cs2 -0.00033 -0.00101 -0.00063
Cs3 -0.00010 0.00014 0.00010
Cs4 -0.00046 -0.00934 0.00076
Cs5 0.00076 0.00159 -0.00067
Cs6 -0.00261 -0.00098 -0.00607
Cs7 0.00166 -0.00101 0.00195
Cs8 -0.00082 0.00039 -0.00002
Cs9 0.00009 -0.00161 -0.00062
Cs10 -0.00024 0.00055 0.00056
Cs11 -0.00048 0.00332 0.00013
Cs12 0.00012 -0.00018 0.00061
Cs13 -0.00106 -0.00261 0.00275
Cs14 0.00221 -0.00158 -0.00244
Cs15 0.00131 -0.00071 -0.00088

Cs1 moved by 0.00408 0.00006 0.01444
O1 -0.00002 -0.00239 -0.00183
O2 0.00163 -0.00167 0.00430
O3 -0.00087 -0.00081 -0.00450
O4 0.00227 -0.00028 -0.00151
O5 -0.00007 0.00086 -0.00076
O6 -0.00071 -0.00004 -0.00232
O7 0.00141 -0.00165 -0.00162
O8 -0.00016 -0.00032 -0.00125
O9 -0.00212 -0.00097 0.00481
O10 0.00080 0.00040 0.01007
O11 0.00016 0.00005 -0.00074
O12 0.00075 -0.00089 -0.00160
O13 0.00425 -0.00462 0.00176
O14 -0.00215 -0.00330 0.00907
O15 -0.00060 -0.00009 -0.00282
O16 -0.00091 0.00048 -0.00033
O17 0.00244 -0.00333 0.00082
O18 0.00108 0.00243 -0.00363
O19 0.00547 -0.00024 0.00690
O20 -0.00119 -0.00159 -0.00216
O21 0.00041 -0.00050 0.00018
O22 -0.00252 -0.00200 -0.00283
O23 -0.00079 0.00041 -0.00168
O24 -0.00221 0.00365 -0.00143
Na1 0.00006 -0.00061 0.00251
Na2 0.00047 0.00057 0.00195
Na3 0.00053 0.00027 0.00106
P1 -0.00450 0.00652 0.00814
V1 0.01083 0.01720 0.00318
V2 -0.00125 -0.00131 0.00374
As1 0.00319 0.00121 0.00475
Nb1 -0.00841 -0.00553 -0.00384
Nb2 0.00513 -0.00620 0.00637
Cs1 -0.01872 0.00187 -0.05163
Cs2 -0.00100 0.00017 0.00086
Cs3 -0.00008 0.00075 0.00188
Cs4 -0.00109 0.00006 -0.00303
Cs5 -0.00082 0.00050 0.00843
Cs6 0.00725 0.00657 0.00707
Cs7 0.00228 -0.00255 0.00184
Cs8 -0.00091 0.00015 0.00131
Cs9 0.00040 0.00047 -0.00263
Cs10 -0.00037 -0.00010 0.00230
Cs11 0.00259 0.00038 -0.00434
Cs12 0.00005 0.00034 0.00204
Cs13 -0.00208 -0.00481 0.00175
Cs14 -0.00139 0.00116 -0.00153
Cs15 0.00147 -0.00078 0.00096

Cs1 moved by -0.00408 -0.00006 -0.01444
O1 -0.00492 0.00027 -0.00132
O2 -0.00453 0.00213 -0.00428
O3 0.00023 -0.00004 0.00220
O4 0.00026 0.00616 -0.00058
O5 0.00028 -0.00090 0.00074
O6 -0.00009 -0.00069 0.00203
O7 -0.00123 -0.00348 -0.00104
O8 -0.00058 0.00006 0.00119
O9 0.00196 -0.00151 -0.00999
O10 0.00009 0.00145 -0.00632
O11 0.00147 0.00171 0.00410
O12 -0.00059 0.00095 0.00542
O13 -0.00648 0.00582 -0.00678
O14 0.00287 0.00259 -0.00410
O15 -0.00202 0.00077 0.00099
O16 0.00361 0.00035 0.00029
O17 -0.00017 0.00236 -0.00091
O18 -0.00092 0.00048 0.00279
O19 -0.00488 0.00114 -0.00689
O20 -0.00073 -0.00297 0.00329
O21 0.00002 -0.00383 0.00046
O22 0.00137 0.00036 0.00362
O23 -0.00046 0.00068 0.00225
O24 -0.00055 0.00149 0.00605
Na1 0.00026 -0.00043 -0.00246
Na2 -0.00107 0.00050 -0.00074
Na3 -0.00029 0.00036 -0.00122
P1 0.00728 -0.00730 -0.00585
V1 -0.01160 -0.01593 -0.00521
V2 0.00029 -0.00148 -0.00351
As1 0.00217 0.00157 -0.00390
Nb1 0.01025 0.00606 0.00406
Nb2 -0.00577 0.00578 -0.00585
Cs1 0.02064 -0.00168 0.05221
Cs2 -0.00032 -0.00010 -0.00236
Cs3 0.00024 0.00056 -0.00171
Cs4 0.00060 -0.00068 0.00482
Cs5 0.00157 -0.00113 -0.00853
Cs6 -0.00619 -0.00656 -0.00885
Cs7 -0.00301 0.00279 -0.00190
Cs8 -0.00075 0.00050 -0.00199
Cs9 -0.00010 -0.00050 0.00156
Cs10 -0.00039 0.00010 -0.00133
Cs11 -0.00305 0.00097 0.00441
Cs12 -0.00012 0.00020 -0.00097
Cs13 0.00369 0.00229 -0.00241
Cs14 0.00059 -0.00054 0.00145
Cs15 0.00110 -0.00082 -0.00287

Cs2 moved by 0.01500 0.00001 0.00000
O1 -0.00242 -0.00108 -0.00137
O2 0.00376 0.00037 -0.00006
O3 -0.00079 -0.00169 -0.00313
O4 0.00117 0.00279 -0.00086
O5 -0.00208 0.00277 -0.00353
O6 0.00277 -0.00082 -0.00024
O7 -0.00084 -0.00147 -0.00145
O8 0.00059 -0.00206 0.00102
O9 -0.00029 -0.00114 -0.00209
O10 0.00007 0.00108 -0.00026
O11 -0.00196 -0.00107 0.00192
O12 0.00000 -0.00008 0.00257
O13 -0.00081 0.00037 -0.00279
O14 -0.00071 -0.00077 0.00484
O15 0.00297 0.00010 -0.00160
O16 0.00149 0.00040 0.00015
O17 0.00599 -0.00021 0.00058
O18 -0.00175 0.00013 0.00251
O19 -0.00019 0.00198 0.00039
O20 -0.00168 -0.00422 0.00052
O21 0.00025 -0.00219 0.00038
O22 -0.00146 0.00227 0.00397
O23 0.00159 -0.00083 -0.00035
O24 -0.00146 0.00246 0.00175
Na1 0.00079 -0.00029 -0.00004
Na2 0.00128 0.00035 0.00084
Na3 0.00736 0.00024 -0.00014
P1 0.00139 -0.00027 0.00059
V1 -0.00053 -0.00613 -0.01082
V2 0.00490 0.00986 -0.00948
As1 0.00389 0.01154 0.00621
Nb1 0.00174 -0.00832 0.00888
Nb2 -0.00045 -0.00018 0.00051
Cs1 0.00063 -0.00008 0.00006
Cs2 -0.03497 -0.00628 0.00425
Cs3 0.00116 0.00029 0.00021
Cs4 -0.00093 0.00001 0.00072
Cs5 -0.00160 0.00028 0.00013
Cs6 0.00056 0.00006 -0.00054
Cs7 0.00546 0.00554 -0.00508
Cs8 0.00150 -0.00239 -0.00196
Cs9 0.00053 0.00019 -0.00061
Cs10 -0.00100 0.00044 0.00031
Cs11 0.00019 0.00052 -0.00016
Cs12 -0.00141 -0.00010 -0.00026
Cs13 0.00078 -0.00136 -0.00078
Cs14 0.00135 0.00236 0.00265
Cs15 0.00319 -0.00351 0.00169

Cs2 moved by -0.01500 -0.00001 0.00000
O1 -0.00251 -0.00105 -0.00178
O2 -0.00666 0.00029 -0.00011
O3 0.00016 0.00083 0.00081
O4 0.00137 0.00306 -0.00122
O5 0.00211 -0.00277 0.00344
O6 -0.00354 0.00005 -0.00006
O7 0.00103 -0.00366 -0.00125
O8 -0.00159 0.00178 -0.00089
O9 -0.00014 -0.00121 -0.00260
O10 0.00087 0.00083 0.00399
O11 0.00357 0.00285 0.00143
O12 0.00016 0.00014 0.00125
O13 -0.00114 0.00051 -0.00208
O14 0.00144 0.00006 0.00007
O15 -0.00562 0.00061 -0.00020
O16 0.00122 0.00043 -0.00018
O17 -0.00374 -0.00081 -0.00074
O18 0.00192 0.00278 -0.00338
O19 0.00033 -0.00123 -0.00075
O20 -0.00022 -0.00037 0.00061
O21 0.00018 -0.00215 0.00027
O22 0.00053 -0.00395 -0.00320
O23 -0.00251 0.00202 0.00106
O24 -0.00135 0.00272 0.00284
Na1 -0.00047 -0.00075 0.00011
Na2 -0.00189 0.00072 0.00036
Na3 -0.00714 0.00037 -0.00001
P1 0.00133 -0.00045 0.00175
V1 -0.00047 0.00704 0.00868
V2 -0.00586 -0.01278 0.00985
As1 0.00143 -0.00864 -0.00530
Nb1 0.00017 0.00890 -0.00859
Nb2 -0.00012 -0.00032 -0.00002
Cs1 0.00171 0.00053 0.00046
Cs2 0.03350 0.00621 -0.00591
Cs3 -0.00100 0.00102 -0.00003
Cs4 0.00045 -0.00065 0.00107
Cs5 0.00239 -0.00092 -0.00043
Cs6 0.00070 0.00015 -0.00100
Cs7 -0.00613 -0.00510 0.00486
Cs8 -0.00316 0.00310 0.00130
Cs9 -0.00023 -0.00023 -0.00047
Cs10 0.00024 -0.00044 0.00067
Cs11 -0.00064 0.00084 0.00023
Cs12 0.00135 0.00065 0.00131
Cs13 0.00080 -0.00121 0.00012
Cs14 -0.00218 -0.00175 -0.00274
Cs15 -0.00061 0.00185 -0.00356

Cs2 moved by 0.00045 0.01499 -0.00001
O1 -0.00253 -0.00115 -0.00174
O2 -0.00010 0.00328 -0.00174
O3 -0.00182 -0.00155 -0.00306
O4 0.00132 0.00306 -0.00122
O5 0.00207 0.00360 0.00012
O6 -0.00018 0.00378 0.00215
O7 0.00080 -0.00607 -0.00177
O8 -0.00147 0.00530 0.00022
O9 -0.00018 -0.00145 -0.00251
O10 0.00093 0.00102 0.00456
O11 -0.00104 -0.00087 0.00220
O12 0.00004 -0.00003 0.00116
O13 -0.00093 0.00031 -0.00289
O14 0.00137 0.00074 -0.00024
O15 -0.00209 0.00440 -0.00403
O16 0.00128 0.00044 -0.00007
O17 0.00166 0.00193 0.00164
O18 -0.00083 0.00007 0.00209
O19 0.00083 -0.00363 -0.00048
O20 -0.00245 -0.00525 0.00100
O21 0.00025 -0.00168 0.00027
O22 0.00204 0.00070 -0.00025
O23 -0.00175 0.00327 0.00031
O24 -0.00161 0.00241 0.00287
Na1 0.00036 0.00026 0.00008
Na2 -0.00053 0.00214 0.00052
Na3 0.00046 -0.00179 -0.00005
P1 0.00136 -0.00023 0.00178
V1 -0.00815 0.00595 0.00719
V2 0.01058 0.00064 -0.00843
As1 0.01296 0.00797 0.00606
Nb1 -0.00833 0.00557 -0.00782
Nb2 -0.00008 -0.00076 0.00024
Cs1 0.00144 0.00125 0.00030
Cs2 -0.00795 -0.04816 0.00373
Cs3 0.00041 -0.00013 0.00026
Cs4 0.00005 -0.00151 0.00097
Cs5 0.00045 0.00994 0.00021
Cs6 0.00066 0.00015 -0.00071
Cs7 0.00512 0.00219 -0.00386
Cs8 -0.00367 0.00250 0.00141
Cs9 -0.00012 -0.00058 -0.00054
Cs10 -0.00068 0.00128 0.00046
Cs11 -0.00048 0.00131 0.00014
Cs12 -0.00040 -0.00144 0.00153
Cs13 0.00077 -0.00131 -0.00043
Cs14 0.00144 0.00064 0.00179
Cs15 -0.00124 0.00138 -0.00336

Cs2 moved by -0.00045 -0.01499 0.00001
O1 -0.00239 -0.00098 -0.00141
O2 -0.00279 -0.00235 0.00128
O3 0.00118 0.00070 0.00075
O4 0.00122 0.00280 -0.00086
O5 -0.00186 -0.00357 -0.00020
O6 -0.00053 -0.00414 -0.00217
O7 -0.00060 0.00095 -0.00091
O8 0.00072 -0.00561 -0.00026
O9 -0.00025 -0.00090 -0.00219
O10 0.00001 0.00089 -0.00083
O11 0.00268 0.00262 0.00115
O12 0.00012 0.00009 0.00266
O13 -0.00102 0.00056 -0.00198
O14 -0.00064 -0.00145 0.00515
O15 -0.00063 -0.00401 0.00251
O16 0.00142 0.00038 0.00004
O17 0.00058 -0.00311 -0.00204
O18 0.00099 0.00285 -0.00294
O19 -0.00070 0.00436 0.00013
O20 0.00050 0.00069 0.00013
O21 0.00018 -0.00266 0.00038
O22 -0.00316 -0.00239 0.00100
O23 0.00052 -0.00212 0.00030
O24 -0.00119 0.00277 0.00172
Na1 -0.00004 -0.00129 -0.00001
Na2 -0.00008 -0.00106 0.00068
Na3 -0.00022 0.00244 -0.00011
P1 0.00137 -0.00049 0.00056
V1 0.00729 -0.00495 -0.00932
V2 -0.01164 -0.00337 0.00875
As1 -0.00745 -0.00518 -0.00510
Nb1 0.01008 -0.00512 0.00810
Nb2 -0.00048 0.00026 0.00025
Cs1 0.00090 -0.00080 0.00021
Cs2 0.00655 0.04811 -0.00526
Cs3 -0.00025 0.00144 -0.00009
Cs4 -0.00053 0.00087 0.00082
Cs5 0.00033 -0.01072 -0.00055
Cs6 0.00060 0.00006 -0.00083
Cs7 -0.00581 -0.00191 0.00373
Cs8 0.00196 -0.00183 -0.00206
Cs9 0.00042 0.00055 -0.00053
Cs10 -0.00009 -0.00127 0.00052
Cs11 0.00003 0.00005 -0.00007
Cs12 0.00033 0.00197 -0.00049
Cs13 0.00081 -0.00126 -0.00023
Cs14 -0.00227 0.00001 -0.00184
Cs15 0.00385 -0.00298 0.00148

Cs2 moved by 0.00408 0.00006 0.01444
O1 -0.00245 -0.00120 -0.00352
O2 -0.00108 -0.00027 0.00373
O3 -0.00152 -0.00151 -0.00275
O4 0.00167 0.00345 -0.00308
O5 -0.00329 0.00053 0.00216
O6 0.00022 0.00042 0.00325
O7 -0.00084 0.00021 0.00069
O8 0.00112 0.00008 0.00154
O9 0.00024 -0.00174 -0.00403
O10 -0.00044 0.00127 -0.00197
O11 0.00234 0.00206 0.00750
O12 0.00034 -0.00033 -0.00047
O13 -0.00167 0.00102 -0.00599
O14 0.00135 -0.00005 -0.00003
O15 -0.00006 -0.00103 0.00271
O16 0.00082 0.00051 -0.00173
O17 0.00352 0.00092 0.00538
O18 0.00072 0.00235 -0.00229
O19 0.00046 -0.00185 -0.00003
O20 -0.00230 -0.00430 0.00408
O21 -0.00003 -0.00188 -0.00162
O22 0.00287 -0.00071 0.00595
O23 -0.00074 0.00003 0.00320
O24 -0.00081 0.00188 -0.00003
Na1 0.00024 -0.00059 0.00101
Na2 -0.00019 0.00072 -0.00172
Na3 0.00182 0.00038 -0.00353
P1 0.00082 -0.00031 0.00460
V1 -0.01064 0.00644 0.00199
V2 -0.01061 -0.00822 0.00004
As1 0.01029 0.01130 0.00226
Nb1 0.01057 -0.01069 0.00804
Nb2 0.00010 -0.00035 0.00455
Cs1 0.00122 0.00003 0.00176
Cs2 -0.00510 0.00222 -0.04631
Cs3 0.00022 0.00077 0.00177
Cs4 -0.00021 -0.00050 0.00484
Cs5 0.00002 0.00021 -0.00431
Cs6 0.00067 0.00006 0.00087
Cs7 -0.00379 -0.00218 -0.00147
Cs8 -0.00200 0.00136 -0.00206
Cs9 0.00030 -0.00025 0.00111
Cs10 -0.00049 -0.00002 0.00188
Cs11 -0.00022 0.00079 0.00146
Cs12 -0.00075 0.00105 0.00759
Cs13 0.00072 -0.00124 0.00113
Cs14 0.00251 0.00295 0.00167
Cs15 0.00407 -0.00387 0.00021

Cs2 moved by -0.00408 -0.00006 -0.01444
O1 -0.00248 -0.00093 0.00038
O2 -0.00184 0.00119 -0.00415
O3 0.00088 0.00065 0.00045
O4 0.00087 0.00239 0.00101
O5 0.00347 -0.00050 -0.00230
O6 -0.00096 -0.00097 -0.00341
O7 0.00104 -0.00535 -0.00340
O8 -0.00189 -0.00037 -0.00154
O9 -0.00068 -0.00061 -0.00066
O10 0.00138 0.00063 0.00569
O11 -0.00073 -0.00031 -0.00414
O12 -0.00017 0.00038 0.00431
O13 -0.00028 -0.00014 0.00114
O14 -0.00063 -0.00064 0.00493
O15 -0.00265 0.00156 -0.00438
O16 0.00188 0.00032 0.00170
O17 -0.00127 -0.00222 -0.00593
O18 -0.00057 0.00056 0.00148
O19 -0.00033 0.00261 -0.00034
O20 0.00039 -0.00027 -0.00294
O21 0.00046 -0.00245 0.00227
O22 -0.00401 -0.00096 -0.00523
O23 -0.00034 0.00115 -0.00252
O24 -0.00200 0.00331 0.00464
Na1 0.00009 -0.00045 -0.00095
Na2 -0.00043 0.00036 0.00293
Na3 -0.00158 0.00026 0.00338
P1 0.00190 -0.00039 -0.00228
V1 0.00982 -0.00552 -0.00399
V2 0.00964 0.00544 0.00012
As1 -0.00487 -0.00842 -0.00142
Nb1 -0.00890 0.01138 -0.00775
Nb2 -0.00066 -0.00017 -0.00408
Cs1 0.00112 0.00042 -0.00125
Cs2 0.00378 -0.00234 0.04511
Cs3 -0.00005 0.00055 -0.00162
Cs4 -0.00027 -0.00013 -0.00311
Cs5 0.00077 -0.00084 0.00403
Cs6 0.00058 0.00016 -0.00241
Cs7 0.00301 0.00247 0.00145
Cs8 0.00036 -0.00072 0.00136
Cs9 0.00000 0.00022 -0.00219
Cs10 -0.00027 0.00003 -0.00092
Cs11 -0.00023 0.00057 -0.00140
Cs12 0.00065 -0.00049 -0.00638
Cs13 0.00086 -0.00133 -0.00180
Cs14 -0.00339 -0.00236 -0.00174
Cs15 -0.00146 0.00221 -0.00212

Cs3 moved by 0.01500 0.00001 0.00000
O1 -0.00588 -0.00182 -0.00326
O2 -0.00162 0.00038 0.00002
O3 0.00229 -0.00254 -0.00096
O4 0.00413 0.00463 -0.00138
O5 0.00017 -0.00023 0.00062
O6 -0.00307 0.00014 -0.00082
O7 0.00008 -0.00230 -0.00081
O8 0.00639 -0.00081 -0.00735
O9 0.00094 -0.00365 -0.00470
O10 0.00034 0.00087 0.00283
O11 0.00232 0.00198 0.00433
O12 0.00551 0.00578 0.00268
O13 -0.00051 -0.00019 0.00015
O14 0.00036 -0.00035 0.00219
O15 -0.00534 0.00116 -0.00058
O16 -0.00269 0.00022 -0.00046
O17 0.00101 -0.00051 0.00002
O18 0.00203 0.00463 -0.00113
O19 0.00006 0.00051 -0.00019
O20 -0.00057 -0.00109 -0.00129
O21 0.00496 -0.00267 -0.00489
O22 -0.00041 -0.00097 0.00011
O23 0.00173 0.00004 0.00144
O24 -0.00070 -0.00039 0.00293
Na1 -0.00228 -0.00001 0.00016
Na2 -0.00094 0.00038 0.00051
Na3 -0.00141 0.00062 -0.00058
P1 0.00758 0.00772 0.01155
V1 -0.00039 0.00042 -0.00082
V2 0.00534 -0.01201 -0.00773
As1 0.00765 -0.00550 0.00880
Nb1 0.00110 0.00017 -0.00075
Nb2 0.00587 0.00714 -0.00632
Cs1 0.00076 0.00042 0.00021
Cs2 0.00043 0.00033 -0.00092
Cs3 -0.05240 0.00116 0.00546
Cs4 -0.00097 -0.00048 0.00063
Cs5 0.00098 -0.00061 -0.00033
Cs6 0.00176 -0.00408 -0.00493
Cs7 -0.00041 0.00016 0.00031
Cs8 -0.00075 0.00317 -0.00386
Cs9 0.00118 -0.00031 -0.00037
Cs10 0.00145 0.00004 0.00074
Cs11 0.00022 0.00087 0.00002
Cs12 0.01025 -0.00018 0.00144
Cs13 0.00161 -0.00639 0.00500
Cs14 -0.00033 0.00030 -0.00051
Cs15 0.00221 0.00380 0.00280

Cs3 moved by -0.01500 -0.00001 0.00000
O1 0.00097 -0.00032 0.00010
O2 -0.00124 0.00030 -0.00020
O3 -0.00297 0.00181 -0.00139
O4 -0.00150 0.00130 -0.00060
O5 0.00006 0.00020 -0.00066
O6 0.00224 -0.00089 0.00055
O7 0.00012 -0.00283 -0.00188
O8 -0.00684 0.00042 0.00689
O9 -0.00137 0.00129 -0.00001
O10 0.00060 0.00104 0.00089
O11 -0.00069 -0.00021 -0.00096
O12 -0.00508 -0.00536 0.00125
O13 -0.00144 0.00107 -0.00503
O14 0.00036 -0.00035 0.00272
O15 0.00272 -0.00047 -0.00123
O16 0.00540 0.00062 0.00041
O17 0.00117 -0.00050 -0.00022
O18 -0.00179 -0.00173 0.00025
O19 0.00007 0.00024 -0.00017
O20 -0.00135 -0.00347 0.00242
O21 -0.00476 -0.00174 0.00586
O22 -0.00073 -0.00067 0.00068
O23 -0.00304 0.00109 -0.00098
O24 -0.00215 0.00559 0.00169
Na1 0.00259 -0.00103 -0.00010
Na2 0.00032 0.00069 0.00070
Na3 0.00163 0.00002 0.00045
P1 -0.00487 -0.00835 -0.00911
V1 -0.00053 0.00056 -0.00122
V2 -0.00629 0.00910 0.00786
As1 -0.00222 0.00832 -0.00802
Nb1 0.00074 0.00033 0.00112
Nb2 -0.00643 -0.00774 0.00689
Cs1 0.00158 0.00003 0.00031
Cs2 -0.00174 -0.00026 -0.00059
Cs3 0.05218 -0.00015 -0.00529
Cs4 0.00049 -0.00016 0.00114
Cs5 -0.00019 -0.00005 0.00002
Cs6 -0.00047 0.00434 0.00343
Cs7 -0.00036 0.00014 -0.00038
Cs8 -0.00093 -0.00249 0.00316
Cs9 -0.00088 0.00028 -0.00070
Cs10 -0.00221 -0.00002 0.00023
Cs11 -0.00067 0.00050 0.00004
Cs12 -0.01028 0.00073 -0.00036
Cs13 -0.00008 0.00380 -0.00564
Cs14 -0.00049 0.00034 0.00046
Cs15 0.00039 -0.00545 -0.00474

Cs3 moved by 0.00045 0.01499 -0.00001
O1 -0.00478 -0.00145 -0.00382
O2 -0.00155 0.00042 -0.00004
O3 -0.00193 0.00742 -0.00133
O4 0.00264 0.00753 -0.00220
O5 0.00009 0.00050 0.00004
O6 0.00145 -0.00008 0.00146
O7 0.00008 -0.00293 -0.00112
O8 -0.00101 0.00434 0.00052
O9 -0.00019 -0.00434 -0.00525
O10 0.00053 0.00112 0.00126
O11 0.00042 -0.00052 -0.00076
O12 0.00463 0.00876 0.00222
O13 -0.00092 -0.00044 -0.00048
O14 0.00045 -0.00027 0.00279
O15 0.00081 -0.00044 -0.00127
O16 0.00079 0.00004 0.00010
O17 0.00099 -0.00052 -0.00009
O18 0.00282 -0.00177 -0.00279
O19 0.00013 -0.00016 -0.00014
O20 -0.00084 -0.00404 0.00298
O21 0.00121 0.00085 -0.00044
O22 -0.00084 -0.00069 -0.00023
O23 -0.00158 0.00478 -0.00001
O24 -0.00438 -0.00209 0.00501
Na1 0.00045 0.00663 0.00042
Na2 -0.00014 0.00126 0.00076
Na3 0.00046 -0.00083 0.00097
P1 0.00862 0.00425 0.01466
V1 -0.00021 0.00103 -0.00087
V2 -0.00897 0.00202 0.01035
As1 -0.00391 0.00335 -0.01249
Nb1 0.00107 0.00013 0.00016
Nb2 0.00560 0.00185 -0.00689
Cs1 0.00107 0.00075 0.00037
Cs2 -0.00099 -0.00073 -0.00053
Cs3 -0.00097 -0.05403 0.00003
Cs4 -0.00041 -0.00098 0.00078
Cs5 0.00026 0.00039 -0.00008
Cs6 -0.00342 0.00317 0.00485
Cs7 -0.00045 0.00002 -0.00034
Cs8 0.00170 0.00244 -0.00489
Cs9 0.00039 -0.00085 -0.00040
Cs10 -0.00038 0.00230 0.00027
Cs11 -0.00019 0.00132 0.00016
Cs12 0.00061 -0.00264 0.00042
Cs13 -0.00498 0.00580 -0.00947
Cs14 -0.00042 0.00029 0.00009
Cs15 0.00622 0.00698 0.00529

Cs3 moved by -0.00045 -0.01499 0.00001
O1 -0.00016 -0.00067 0.00066
O2 -0.00130 0.00026 -0.00014
O3 0.00100 -0.00768 -0.00117
O4 -0.00006 -0.00163 0.00013
O5 0.00013 -0.00053 -0.00007
O6 -0.00225 -0.00064 -0.00174
O7 0.00011 -0.00219 -0.00158
O8 0.00024 -0.00464 -0.00053
O9 -0.00026 0.00200 0.00052
O10 0.00041 0.00079 0.00247
O11 0.00120 0.00228 0.00414
O12 -0.00401 -0.00820 0.00173
O13 -0.00103 0.00131 -0.00439
O14 0.00027 -0.00043 0.00212
O15 -0.00344 0.00112 -0.00055
O16 0.00191 0.00078 -0.00013
O17 0.00119 -0.00050 -0.00011
O18 -0.00263 0.00451 0.00195
O19 0.00000 0.00091 -0.00022
O20 -0.00106 -0.00051 -0.00183
O21 -0.00077 -0.00522 0.00108
O22 -0.00029 -0.00095 0.00102
O23 0.00032 -0.00366 0.00058
O24 0.00162 0.00725 -0.00046
Na1 -0.00012 -0.00759 -0.00034
Na2 -0.00048 -0.00018 0.00044
Na3 -0.00023 0.00148 -0.00111
P1 -0.00577 -0.00499 -0.01217
V1 -0.00071 -0.00004 -0.00117
V2 0.00815 -0.00476 -0.01026
As1 0.00920 -0.00061 0.01319
Nb1 0.00076 0.00036 0.00019
Nb2 -0.00623 -0.00228 0.00746
Cs1 0.00127 -0.00030 0.00014
Cs2 -0.00032 0.00080 -0.00096
Cs3 0.00083 0.05452 0.00014
Cs4 -0.00007 0.00034 0.00099
Cs5 0.00053 -0.00105 -0.00023
Cs6 0.00459 -0.00292 -0.00627
Cs7 -0.00032 0.00027 0.00027
Cs8 -0.00331 -0.00177 0.00414
Cs9 -0.00009 0.00082 -0.00068
Cs10 -0.00038 -0.00229 0.00070
Cs11 -0.00026 0.00004 -0.00010
Cs12 -0.00068 0.00318 0.00066
Cs13 0.00670 -0.00848 0.00904
Cs14 -0.00040 0.00035 -0.00014
Cs15 -0.00379 -0.00875 -0.00738

Cs3 moved by 0.00408 0.00006 0.01444
O1 -0.00595 -0.00296 -0.00088
O2 -0.00163 0.00032 -0.00168
O3 0.00103 -0.00112 0.00451
O4 0.00179 0.00244 0.00367
O5 0.00099 0.00100 -0.00239
O6 -0.00351 0.00126 0.00051
O7 0.00033 -0.00310 -0.00286
O8 -0.00298 -0.00202 0.00699
O9 -0.00049 -0.00398 -0.00250
O10 0.00021 0.00048 -0.00175
O11 0.00091 0.00006 -0.00020
O12 0.00163 0.00095 0.00943
O13 -0.00088 0.00121 -0.00490
O14 0.00103 0.00075 -0.00078
O15 0.00063 -0.00051 -0.00044
O16 0.00211 0.00097 0.00091
O17 0.00088 -0.00031 -0.00158
O18 -0.00025 -0.00131 0.00609
O19 0.00003 0.00049 -0.00144
O20 -0.00127 0.00007 -0.00125
O21 -0.00206 -0.00040 0.00628
O22 -0.00173 -0.00205 -0.00292
O23 0.00018 0.00154 0.00624
O24 -0.00134 0.00529 0.00681
Na1 -0.00043 -0.00001 -0.00305
Na2 -0.00036 0.00036 0.00192
Na3 -0.00069 0.00141 0.00504
P1 0.01217 0.01360 0.00058
V1 0.00000 0.00053 0.00308
V2 -0.00606 0.00920 0.00042
As1 0.01188 -0.01302 0.00500
Nb1 0.00031 0.00000 0.00454
Nb2 -0.00506 -0.00802 0.00187
Cs1 0.00124 0.00026 0.00199
Cs2 -0.00026 0.00028 0.00087
Cs3 -0.00901 0.00026 -0.06306
Cs4 -0.00046 -0.00074 0.00456
Cs5 0.00048 -0.00040 0.00115
Cs6 -0.00319 0.00489 0.00090
Cs7 -0.00019 0.00010 0.00182
Cs8 -0.00378 -0.00303 0.00086
Cs9 0.00078 -0.00031 0.00105
Cs10 0.00011 0.00026 -0.00214
Cs11 -0.00019 0.00080 0.00137
Cs12 0.00202 0.00004 -0.00362
Cs13 0.00667 -0.01201 0.00639
Cs14 -0.00059 0.00039 0.00150
Cs15 0.00496 0.00601 0.00113

Cs3 moved by -0.00408 -0.00006 -0.01444
O1 0.00101 0.00082 -0.00225
O2 -0.00122 0.00035 0.00150
O3 -0.00171 0.00032 -0.00689
O4 0.00104 0.00361 -0.00527
O5 -0.00077 -0.00103 0.00236
O6 0.00274 -0.00202 -0.00081
O7 -0.00014 -0.00204 0.00016
O8 0.00248 0.00172 -0.00727
O9 0.00005 0.00160 -0.00218
O10 0.00073 0.00142 0.00548
O11 0.00070 0.00170 0.00354
O12 -0.00143 -0.00085 -0.00552
O13 -0.00106 -0.00034 0.00005
O14 -0.00032 -0.00145 0.00569
O15 -0.00325 0.00119 -0.00139
O16 0.00058 -0.00014 -0.00094
O17 0.00131 -0.00069 0.00138
O18 0.00044 0.00421 -0.00696
O19 0.00010 0.00026 0.00108
O20 -0.00064 -0.00466 0.00239
O21 0.00227 -0.00397 -0.00543
O22 0.00060 0.00042 0.00372
O23 -0.00171 -0.00029 -0.00631
O24 -0.00147 -0.00012 -0.00218
Na1 0.00075 -0.00104 0.00311
Na2 -0.00026 0.00071 -0.00071
Na3 0.00095 -0.00081 -0.00527
P1 -0.00929 -0.01410 0.00170
V1 -0.00092 0.00044 -0.00512
V2 0.00513 -0.01201 -0.00010
As1 -0.00666 0.01607 -0.00420
Nb1 0.00152 0.00051 -0.00418
Nb2 0.00447 0.00749 -0.00143
Cs1 0.00109 0.00019 -0.00148
Cs2 -0.00107 -0.00021 -0.00237
Cs3 0.00908 0.00080 0.06333
Cs4 -0.00003 0.00009 -0.00275
Cs5 0.00030 -0.00025 -0.00145
Cs6 0.00440 -0.00463 -0.00245
Cs7 -0.00058 0.00020 -0.00189
Cs8 0.00216 0.00372 -0.00152
Cs9 -0.00048 0.00027 -0.00213
Cs10 -0.00088 -0.00024 0.00311
Cs11 -0.00026 0.00056 -0.00131
Cs12 -0.00211 0.00050 0.00469
Cs13 -0.00494 0.00914 -0.00688
Cs14 -0.00024 0.00024 -0.00155
Cs15 -0.00245 -0.00777 -0.00307

Cs4 moved by 0.01500 0.00001 0.00000
O1 -0.00449 -0.00184 -0.00120
O2 0.00320 0.00034 0.00079
O3 -0.00029 -0.00054 -0.00180
O4 0.00437 0.00406 -0.00397
O5 -0.00163 -0.00004 0.00182
O6 -0.00032 -0.00038 -0.00032
O7 -0.00090 -0.00088 -0.00043
O8 -0.00033 -0.00027 -0.00002
O9 0.00006 -0.00257 -0.00178
O10 0.00262 -0.00037 0.00332
O11 0.00073 0.00096 0.00214
O12 -0.00032 -0.00045 0.00350
O13 -0.00009 -0.00201 -0.00280
O14 0.00181 0.00017 0.00080
O15 -0.00129 0.00034 -0.00101
O16 -0.00222 0.00022 -0.00034
O17 0.00659 0.00002 -0.00137
O18 0.00004 0.00142 0.00016
O19 -0.00054 0.00297 -0.00032
O20 -0.00093 -0.00233 -0.00008
O21 0.00133 -0.00223 -0.00081
O22 -0.00229 -0.00110 -0.00193
O23 -0.00062 0.00042 -0.00007
O24 -0.00007 0.00165 0.00062
Na1 -0.00037 -0.00045 -0.00004
Na2 0.00046 0.00039 0.00066
Na3 0.00071 0.00047 -0.00010
P1 0.00473 0.00363 -0.00270
V1 0.00159 -0.00870 0.01024
V2 -0.00048 -0.00127 -0.00024
As1 0.00258 0.00145 0.00114
Nb1 0.00327 -0.00728 -0.01038
Nb2 0.00509 0.00636 0.00836
Cs1 -0.00096 0.00050 -0.00002
Cs2 -0.00135 0.00035 -0.00053
Cs3 -0.00065 0.00051 0.00007
Cs4 -0.03692 0.01016 0.00501
Cs5 -0.00020 -0.00062 -0.00004
Cs6 0.00058 -0.00264 0.00207
Cs7 0.00095 0.00134 0.00178
Cs8 -0.00081 0.00031 -0.00063
Cs9 0.00938 0.00109 -0.00068
Cs10 -0.00002 0.00014 0.00060
Cs11 0.00129 0.00029 -0.00021
Cs12 0.00046 0.00008 0.00066
Cs13 0.00221 -0.00610 -0.00577
Cs14 0.00280 0.00316 -0.00360
Cs15 0.00128 -0.00084 -0.00051

Cs4 moved by -0.01500 -0.00001 0.00000
O1 -0.00042 -0.00031 -0.00193
O2 -0.00611 0.00038 -0.00094
O3 -0.00034 -0.00031 -0.00050
O4 -0.00171 0.00189 0.00169
O5 0.00184 0.00000 -0.00187
O6 -0.00047 -0.00035 0.00003
O7 0.00109 -0.00426 -0.00227
O8 -0.00041 0.00001 -0.00004
O9 -0.00048 0.00021 -0.00292
O10 -0.00195 0.00252 0.00044
O11 0.00090 0.00080 0.00122
O12 0.00049 0.00052 0.00033
O13 -0.00196 0.00283 -0.00213
O14 -0.00078 -0.00105 0.00416
O15 -0.00134 0.00034 -0.00081
O16 0.00491 0.00062 0.00032
O17 -0.00432 -0.00105 0.00117
O18 0.00012 0.00149 -0.00100
O19 0.00068 -0.00222 -0.00005
O20 -0.00097 -0.00224 0.00122
O21 -0.00100 -0.00214 0.00136
O22 0.00116 -0.00053 0.00272
O23 -0.00063 0.00067 0.00064
O24 -0.00274 0.00353 0.00398
Na1 0.00069 -0.00058 0.00010
Na2 -0.00108 0.00068 0.00055
Na3 -0.00047 0.00016 -0.00005
P1 -0.00203 -0.00434 0.00499
V1 -0.00260 0.00957 -0.01214
V2 -0.00047 -0.00152 0.00047
As1 0.00277 0.00134 -0.00030
Nb1 -0.00135 0.00784 0.01083
Nb2 -0.00564 -0.00696 -0.00796
Cs1 0.00329 -0.00006 0.00054
Cs2 0.00003 -0.00028 -0.00098
Cs3 0.00081 0.00081 0.00010
Cs4 0.03646 -0.01069 -0.00307
Cs5 0.00098 -0.00004 -0.00027
Cs6 0.00070 0.00287 -0.00362
Cs7 -0.00172 -0.00103 -0.00183
Cs8 -0.00085 0.00035 -0.00004
Cs9 -0.00906 -0.00110 -0.00044
Cs10 -0.00074 -0.00013 0.00037
Cs11 -0.00174 0.00108 0.00027
Cs12 -0.00053 0.00047 0.00040
Cs13 -0.00065 0.00348 0.00505
Cs14 -0.00366 -0.00260 0.00362
Cs15 0.00130 -0.00077 -0.00140

Cs4 moved by 0.00045 0.01499 -0.00001
O1 -0.00345 -0.00173 -0.00135
O2 -0.00181 0.00088 -0.00183
O3 -0.00026 -0.00047 -0.00063
O4 0.00188 0.00445 -0.00195
O5 0.00134 0.00293 -0.00162
O6 -0.00032 -0.00035 -0.00009
O7 0.00129 -0.00639 -0.00247
O8 -0.00047 0.00040 -0.00003
O9 -0.00100 -0.00376 -0.00123
O10 0.00066 0.00249 0.00116
O11 0.00105 0.00070 0.00220
O12 -0.00017 -0.00038 0.00340
O13 -0.00264 -0.00017 -0.00479
O14 0.00285 0.00123 0.00218
O15 -0.00118 0.00028 -0.00087
O16 0.00060 0.00028 -0.00049
O17 0.00081 0.00277 -0.00154
O18 0.00019 0.00133 -0.00095
O19 0.00063 -0.00426 -0.00006
O20 -0.00088 -0.00269 0.00055
O21 0.00070 0.00353 0.00003
O22 0.00087 0.00041 0.00325
O23 -0.00056 0.00081 0.00028
O24 -0.00122 0.00104 0.00099
Na1 0.00010 0.00016 -0.00014
Na2 -0.00074 0.00134 0.00030
Na3 -0.00019 -0.00033 -0.00022
P1 0.00396 0.00292 -0.00235
V1 -0.00979 0.00855 -0.01085
V2 -0.00075 -0.00190 0.00003
As1 0.00253 0.00128 0.00025
Nb1 -0.00790 0.00578 0.01154
Nb2 0.00534 0.00052 0.00977
Cs1 0.00131 0.00925 0.00055
Cs2 -0.00035 -0.00116 -0.00103
Cs3 -0.00010 0.00000 -0.00029
Cs4 0.00919 -0.03842 -0.00023
Cs5 0.00079 0.00075 -0.00033
Cs6 -0.00197 0.00346 -0.00534
Cs7 0.00080 0.00030 0.00126
Cs8 -0.00082 0.00039 -0.00019
Cs9 -0.00036 -0.00262 -0.00027
Cs10 -0.00033 0.00057 0.00042
Cs11 -0.00055 0.00256 0.00031
Cs12 0.00013 -0.00020 0.00043
Cs13 -0.00336 0.00276 0.00634
Cs14 0.00285 0.00130 -0.00297
Cs15 0.00130 -0.00070 -0.00106

Cs4 moved by -0.00045 -0.01499 0.00001
O1 -0.00147 -0.00038 -0.00180
O2 -0.00109 -0.00009 0.00173
O3 -0.00038 -0.00038 -0.00168
O4 0.00073 0.00146 -0.00023
O5 -0.00112 -0.00295 0.00158
O6 -0.00048 -0.00038 -0.00020
O7 -0.00109 0.00126 -0.00024
O8 -0.00027 -0.00066 -0.00003
O9 0.00054 0.00143 -0.00342
O10 0.00016 -0.00045 0.00262
O11 0.00057 0.00106 0.00115
O12 0.00034 0.00046 0.00042
O13 0.00057 0.00082 -0.00010
O14 -0.00210 -0.00203 0.00280
O15 -0.00144 0.00041 -0.00095
O16 0.00211 0.00054 0.00046
O17 0.00144 -0.00398 0.00158
O18 -0.00002 0.00159 0.00010
O19 -0.00051 0.00500 -0.00032
O20 -0.00103 -0.00187 0.00058
O21 -0.00032 -0.00793 0.00060
O22 -0.00201 -0.00205 -0.00247
O23 -0.00069 0.00028 0.00029
O24 -0.00158 0.00414 0.00361
Na1 0.00022 -0.00120 0.00020
Na2 0.00013 -0.00026 0.00091
Na3 0.00042 0.00096 0.00007
P1 -0.00124 -0.00374 0.00467
V1 0.00903 -0.00759 0.00894
V2 -0.00020 -0.00089 0.00022
As1 0.00283 0.00151 0.00060
Nb1 0.00962 -0.00529 -0.01104
Nb2 -0.00597 -0.00097 -0.00939
Cs1 0.00104 -0.00872 -0.00002
Cs2 -0.00097 0.00123 -0.00047
Cs3 0.00027 0.00132 0.00048
Cs4 -0.00947 0.03799 0.00173
Cs5 -0.00001 -0.00141 0.00003
Cs6 0.00317 -0.00322 0.00372
Cs7 -0.00156 -0.00002 -0.00132
Cs8 -0.00083 0.00027 -0.00048
Cs9 0.00064 0.00258 -0.00081
Cs10 -0.00043 -0.00057 0.00056
Cs11 0.00011 -0.00119 -0.00025
Cs12 -0.00020 0.00075 0.00065
Cs13 0.00503 -0.00536 -0.00714
Cs14 -0.00372 -0.00065 0.00296
Cs15 0.00127 -0.00091 -0.00085

Cs4 moved by 0.00408 0.00006 0.01444
O1 -0.00056 0.00026 -0.00150
O2 0.00222 -0.00116 0.00153
O3 -0.00082 -0.00056 -0.00401
O4 0.00124 0.00313 0.00184
O5 0.00054 -0.00090 -0.00095
O6 -0.00061 -0.00053 -0.00202
O7 0.00027 -0.00364 -0.00180
O8 0.00009 -0.00034 -0.00158
O9 0.00021 0.00080 -0.00191
O10 0.00167 0.00141 0.00971
O11 0.00001 0.00034 -0.00080
O12 0.00055 0.00109 -0.00062
O13 -0.00113 -0.00314 0.00425
O14 -0.00260 -0.00068 0.00877
O15 -0.00088 0.00051 -0.00243
O16 -0.00108 -0.00016 -0.00024
O17 0.00065 -0.00126 0.00389
O18 0.00097 0.00210 -0.00317
O19 -0.00065 0.00415 0.00035
O20 -0.00082 -0.00204 -0.00175
O21 -0.00171 -0.00471 0.00080
O22 -0.00240 -0.00081 -0.00283
O23 -0.00095 0.00024 -0.00190
O24 -0.00085 0.00140 -0.00044
Na1 -0.00001 -0.00054 0.00125
Na2 0.00004 0.00036 0.00174
Na3 0.00044 0.00028 0.00130
P1 -0.00252 -0.00626 0.00565
V1 0.01235 -0.01136 0.00559
V2 -0.00092 -0.00131 0.00354
As1 0.00305 0.00153 0.00423
Nb1 -0.00864 0.00720 -0.00159
Nb2 0.00867 0.01187 0.00523
Cs1 0.00016 0.00044 -0.00363
Cs2 -0.00101 0.00020 0.00335
Cs3 -0.00036 0.00052 0.00378
Cs4 -0.00629 0.00154 -0.04215
Cs5 0.00013 -0.00049 0.00141
Cs6 0.00334 -0.00513 0.00222
Cs7 0.00198 0.00188 0.00201
Cs8 -0.00086 0.00028 0.00120
Cs9 0.00231 0.00080 -0.00379
Cs10 -0.00029 -0.00003 0.00184
Cs11 0.00048 0.00030 -0.00263
Cs12 0.00015 0.00022 0.00228
Cs13 -0.00395 0.00455 0.00352
Cs14 -0.00299 -0.00162 -0.00031
Cs15 0.00141 -0.00082 0.00080

Cs4 moved by -0.00408 -0.00006 -0.01444
O1 -0.00436 -0.00238 -0.00166
O2 -0.00509 0.00199 -0.00149
O3 0.00018 -0.00030 0.00170
O4 0.00145 0.00282 -0.00412
O5 -0.00032 0.00085 0.00094
O6 -0.00019 -0.00021 0.00173
O7 -0.00009 -0.00148 -0.00088
O8 -0.00083 0.00009 0.00152
O9 -0.00064 -0.00315 -0.00280
O10 -0.00075 0.00053 -0.00595
O11 0.00162 0.00143 0.00417
O12 -0.00039 -0.00103 0.00443
O13 -0.00087 0.00401 -0.00923
O14 0.00335 -0.00010 -0.00378
O15 -0.00175 0.00018 0.00061
O16 0.00381 0.00099 0.00021
O17 0.00161 -0.00007 -0.00376
O18 -0.00080 0.00081 0.00233
O19 0.00079 -0.00338 -0.00071
O20 -0.00109 -0.00253 0.00289
O21 0.00193 0.00033 -0.00049
O22 0.00125 -0.00081 0.00363
O23 -0.00030 0.00084 0.00247
O24 -0.00196 0.00379 0.00504
Na1 0.00034 -0.00049 -0.00119
Na2 -0.00065 0.00071 -0.00054
Na3 -0.00021 0.00036 -0.00146
P1 0.00526 0.00555 -0.00331
V1 -0.01310 0.01211 -0.00757
V2 -0.00004 -0.00149 -0.00330
As1 0.00231 0.00127 -0.00339
Nb1 0.01045 -0.00669 0.00184
Nb2 -0.00940 -0.01259 -0.00480
Cs1 0.00217 -0.00001 0.00413
Cs2 -0.00030 -0.00013 -0.00481
Cs3 0.00053 0.00079 -0.00366
Cs4 0.00581 -0.00167 0.04410
Cs5 0.00065 -0.00017 -0.00172
Cs6 -0.00213 0.00546 -0.00380
Cs7 -0.00271 -0.00155 -0.00207
Cs8 -0.00079 0.00038 -0.00188
Cs9 -0.00204 -0.00083 0.00274
Cs10 -0.00048 0.00003 -0.00087
Cs11 -0.00092 0.00106 0.00270
Cs12 -0.00022 0.00033 -0.00121
Cs13 0.00562 -0.00722 -0.00422
Cs14 0.00216 0.00226 0.00023
Cs15 0.00116 -0.00079 -0.00271

Cs5 moved by 0.01500 0.00001 0.00000
O1 -0.00240 -0.00108 -0.00142
O2 0.00426 -0.00065 -0.00016
O3 -0.00085 0.00024 -0.00381
O4 0.00120 0.00281 -0.00087
O5 -0.00165 -0.00117 0.00033
O6 0.00305 -0.00004 -0.00058
O7 0.00231 -0.00468 -0.00235
O8 -0.00069 0.00179 0.00049
O9 -0.00030 -0.00111 -0.00214
O10 -0.00004 0.00061 -0.00092
O11 -0.00121 0.00397 0.00504
O12 0.00003 -0.00009 0.00263
O13 -0.00078 0.00036 -0.00307
O14 -0.00097 -0.00160 0.00556
O15 0.00311 0.00035 -0.00039
O16 0.00141 0.00042 0.00010
O17 0.00577 -0.00034 -0.00125
O18 -0.00145 0.00100 0.00191
O19 0.00101 -0.00200 0.00148
O20 0.00332 -0.00236 0.00025
O21 0.00020 -0.00218 0.00032
O22 -0.00294 -0.00260 0.00127
O23 -0.00123 0.00268 -0.00054
O24 -0.00136 0.00245 0.00162
Na1 0.00079 -0.00035 0.00001
Na2 0.00696 0.00086 0.00032
Na3 0.00174 -0.00002 0.00010
P1 0.00137 -0.00031 0.00063
V1 0.00298 0.01128 -0.01109
V2 0.00086 -0.00845 -0.01003
As1 0.00428 -0.00772 0.00996
Nb1 0.00287 0.01244 0.00907
Nb2 -0.00042 -0.00015 0.00071
Cs1 -0.00046 -0.00009 -0.00051
Cs2 -0.00265 0.00015 -0.00057
Cs3 0.00067 0.00050 0.00001
Cs4 -0.00083 0.00010 0.00078
Cs5 -0.04154 -0.00501 -0.00115
Cs6 0.00055 0.00004 -0.00048
Cs7 0.00202 -0.00336 -0.00193
Cs8 0.00456 0.00506 -0.00514
Cs9 0.00057 0.00025 -0.00061
Cs10 -0.00124 0.00041 0.00031
Cs11 0.00055 0.00031 -0.00009
Cs12 -0.00051 -0.00001 0.00042
Cs13 0.00077 -0.00135 -0.00071
Cs14 0.00214 -0.00323 0.00349
Cs15 0.00421 0.00175 0.00306

Cs5 moved by -0.01500 -0.00001 0.00000
O1 -0.00252 -0.00106 -0.00173
O2 -0.00717 0.00136 -0.00003
O3 0.00022 -0.00109 0.00149
O4 0.00134 0.00304 -0.00121
O5 0.00187 0.00115 -0.00037
O6 -0.00381 -0.00069 0.00028
O7 -0.00252 -0.00053 -0.00052
O8 -0.00005 -0.00205 -0.00056
O9 -0.00013 -0.00123 -0.00256
O10 0.00098 0.00129 0.00467
O11 0.00265 -0.00217 -0.00168
O12 0.00013 0.00014 0.00119
O13 -0.00117 0.00052 -0.00179
O14 0.00169 0.00090 -0.00063
O15 -0.00583 0.00033 -0.00147
O16 0.00130 0.00041 -0.00013
O17 -0.00357 -0.00069 0.00104
O18 0.00161 0.00191 -0.00275
O19 -0.00066 0.00275 -0.00199
O20 -0.00476 -0.00238 0.00106
O21 0.00022 -0.00216 0.00033
O22 0.00183 0.00095 -0.00046
O23 0.00000 -0.00158 0.00111
O24 -0.00144 0.00274 0.00297
Na1 -0.00047 -0.00068 0.00006
Na2 -0.00754 0.00023 0.00087
Na3 -0.00151 0.00066 -0.00025
P1 0.00135 -0.00040 0.00170
V1 -0.00394 -0.01020 0.00894
V2 -0.00173 0.00575 0.01039
As1 0.00103 0.01040 -0.00901
Nb1 -0.00099 -0.01210 -0.00881
Nb2 -0.00015 -0.00036 -0.00022
Cs1 0.00279 0.00054 0.00106
Cs2 0.00134 -0.00010 -0.00093
Cs3 -0.00051 0.00081 0.00016
Cs4 0.00035 -0.00074 0.00099
Cs5 0.04232 0.00466 0.00095
Cs6 0.00071 0.00017 -0.00107
Cs7 -0.00279 0.00361 0.00183
Cs8 -0.00631 -0.00453 0.00460
Cs9 -0.00027 -0.00028 -0.00048
Cs10 0.00048 -0.00041 0.00064
Cs11 -0.00100 0.00105 0.00015
Cs12 0.00044 0.00056 0.00065
Cs13 0.00081 -0.00122 0.00005
Cs14 -0.00297 0.00394 -0.00360
Cs15 -0.00162 -0.00331 -0.00490

Cs5 moved by 0.00045 0.01499 -0.00001
O1 -0.00237 -0.00106 -0.00149
O2 -0.00228 0.00331 0.00096
O3 0.00108 -0.00011 0.00095
O4 0.00124 0.00274 -0.00094
O5 -0.00067 -0.00349 0.00079
O6 -0.00041 0.00247 -0.00206
O7 -0.00082 0.00246 -0.00060
O8 0.00040 -0.00426 -0.00031
O9 -0.00016 -0.00101 -0.00235
O10 -0.00013 0.00051 -0.00113
O11 0.00384 0.00215 0.00134
O12 0.00018 -0.00002 0.00257
O13 -0.00113 0.00072 -0.00202
O14 -0.00042 -0.00159 0.00516
O15 -0.00124 0.00405 0.00261
O16 0.00138 0.00046 -0.00002
O17 0.00020 0.00433 -0.00389
O18 0.00115 0.00270 -0.00301
O19 -0.00090 0.00597 -0.00005
O20 -0.00111 0.00055 0.00011
O21 0.00016 -0.00258 0.00028
O22 -0.00227 -0.00253 0.00130
O23 0.00066 -0.00209 0.00042
O24 -0.00121 0.00280 0.00181
Na1 -0.00006 -0.00126 -0.00002
Na2 -0.00013 -0.00161 0.00059
Na3 -0.00016 0.00191 -0.00024
P1 0.00129 -0.00032 0.00073
V1 0.01015 0.00189 -0.01029
V2 -0.00899 0.00424 0.00847
As1 -0.00644 0.00603 -0.00612
Nb1 0.01305 0.00756 0.00943
Nb2 -0.00041 0.00011 0.00034
Cs1 0.00090 -0.00169 0.00116
Cs2 -0.00012 0.01041 -0.00038
Cs3 -0.00018 0.00138 0.00008
Cs4 -0.00055 0.00078 0.00079
Cs5 -0.00563 -0.05108 -0.00032
Cs6 0.00062 0.00010 -0.00074
Cs7 -0.00361 0.00288 0.00162
Cs8 0.00384 0.00233 -0.00403
Cs9 0.00042 0.00057 -0.00052
Cs10 -0.00007 -0.00150 0.00039
Cs11 0.00006 0.00000 0.00002
Cs12 0.00022 0.00123 0.00050
Cs13 0.00079 -0.00131 -0.00018
Cs14 -0.00363 0.00198 -0.00294
Cs15 0.00350 -0.00124 0.00126

Cs5 moved by -0.00045 -0.01499 0.00001
O1 -0.00256 -0.00107 -0.00166
O2 -0.00062 -0.00301 -0.00143
O3 -0.00173 -0.00075 -0.00325
O4 0.00130 0.00311 -0.00114
O5 0.00091 0.00345 -0.00081
O6 -0.00032 -0.00345 0.00202
O7 0.00098 -0.00766 -0.00216
O8 -0.00113 0.00402 0.00023
O9 -0.00027 -0.00134 -0.00235
O10 0.00107 0.00139 0.00488
O11 -0.00222 -0.00034 0.00205
O12 -0.00001 0.00007 0.00126
O13 -0.00082 0.00016 -0.00285
O14 0.00115 0.00088 -0.00024
O15 -0.00147 -0.00319 -0.00418
O16 0.00132 0.00037 0.00000
O17 0.00205 -0.00506 0.00339
O18 -0.00098 0.00022 0.00216
O19 0.00104 -0.00517 -0.00034
O20 -0.00076 -0.00515 0.00108
O21 0.00027 -0.00176 0.00037
O22 0.00112 0.00092 -0.00049
O23 -0.00192 0.00316 0.00014
O24 -0.00160 0.00239 0.00279
Na1 0.00039 0.00023 0.00008
Na2 -0.00050 0.00267 0.00062
Na3 0.00039 -0.00128 0.00009
P1 0.00143 -0.00039 0.00161
V1 -0.01097 -0.00098 0.00815
V2 0.00796 -0.00705 -0.00813
As1 0.01190 -0.00320 0.00703
Nb1 -0.01139 -0.00705 -0.00922
Nb2 -0.00016 -0.00062 0.00015
Cs1 0.00143 0.00215 -0.00061
Cs2 -0.00118 -0.01022 -0.00108
Cs3 0.00034 -0.00007 0.00009
Cs4 0.00007 -0.00143 0.00098
Cs5 0.00652 0.05051 0.00012
Cs6 0.00064 0.00011 -0.00080
Cs7 0.00290 -0.00259 -0.00172
Cs8 -0.00558 -0.00167 0.00341
Cs9 -0.00012 -0.00061 -0.00056
Cs10 -0.00069 0.00151 0.00056
Cs11 -0.00051 0.00136 0.00004
Cs12 -0.00029 -0.00068 0.00058
Cs13 0.00079 -0.00126 -0.00049
Cs14 0.00277 -0.00135 0.00285
Cs15 -0.00092 -0.00040 -0.00316

Cs5 moved by 0.00408 0.00006 0.01444
O1 -0.00236 -0.00086 -0.00355
O2 -0.00003 -0.00033 0.00283
O3 -0.00194 0.00020 -0.00350
O4 0.00153 0.00332 -0.00280
O5 -0.00133 -0.00209 0.00327
O6 0.00035 -0.00226 0.00394
O7 -0.00002 -0.00229 0.00203
O8 0.00001 -0.00236 0.00026
O9 0.00059 -0.00203 -0.00472
O10 -0.00050 0.00029 -0.00144
O11 0.00403 0.00131 0.00792
O12 0.00025 0.00014 -0.00086
O13 -0.00201 0.00173 -0.00645
O14 0.00108 0.00071 0.00033
O15 0.00054 0.00414 0.00701
O16 0.00073 0.00001 -0.00174
O17 0.00218 -0.00248 0.00370
O18 0.00079 0.00158 -0.00258
O19 0.00176 0.00058 0.00100
O20 0.00018 -0.00308 0.00463
O21 0.00026 -0.00202 -0.00107
O22 0.00095 0.00039 0.00593
O23 -0.00222 0.00309 0.00138
O24 -0.00076 0.00156 -0.00060
Na1 0.00024 -0.00061 0.00135
Na2 0.00145 0.00068 -0.00283
Na3 0.00021 0.00049 -0.00244
P1 0.00062 0.00012 0.00486
V1 -0.01054 -0.00655 0.00022
V2 -0.01121 0.00458 0.00195
As1 0.01265 -0.00749 0.00602
Nb1 0.01078 0.01305 0.00610
Nb2 0.00002 0.00000 0.00497
Cs1 0.00076 0.00061 0.00842
Cs2 -0.00093 0.00044 -0.00496
Cs3 0.00008 0.00070 0.00141
Cs4 -0.00029 -0.00038 0.00240
Cs5 -0.01200 -0.00196 -0.05454
Cs6 0.00074 0.00004 0.00097
Cs7 -0.00161 0.00083 -0.00233
Cs8 -0.00400 -0.00175 -0.00097
Cs9 0.00031 -0.00021 0.00070
Cs10 -0.00083 -0.00020 0.00516
Cs11 -0.00023 0.00079 0.00169
Cs12 -0.00008 0.00014 0.00198
Cs13 0.00070 -0.00126 0.00120
Cs14 0.00337 -0.00349 0.00164
Cs15 0.00574 0.00210 0.00215

Cs5 moved by -0.00408 -0.00006 -0.01444
O1 -0.00257 -0.00126 0.00040
O2 -0.00289 0.00085 -0.00316
O3 0.00128 -0.00104 0.00120
O4 0.00101 0.00254 0.00072
O5 0.00157 0.00207 -0.00332
O6 -0.00106 0.00125 -0.00399
O7 0.00001 -0.00294 -0.00487
O8 -0.00075 0.00210 -0.00031
O9 -0.00103 -0.00031 0.00003
O10 0.00144 0.00163 0.00515
O11 -0.00240 0.00048 -0.00451
O12 -0.00008 -0.00007 0.00469
O13 0.00006 -0.00086 0.00159
O14 -0.00034 -0.00141 0.00455
O15 -0.00327 -0.00309 -0.00844
O16 0.00197 0.00081 0.00170
O17 0.00007 0.00165 -0.00406
O18 -0.00063 0.00133 0.00175
O19 -0.00160 0.00021 -0.00144
O20 -0.00193 -0.00159 -0.00341
O21 0.00016 -0.00233 0.00172
O22 -0.00207 -0.00202 -0.00515
O23 0.00096 -0.00199 -0.00080
O24 -0.00205 0.00362 0.00519
Na1 0.00008 -0.00042 -0.00129
Na2 -0.00208 0.00039 0.00403
Na3 0.00002 0.00015 0.00228
P1 0.00210 -0.00085 -0.00252
V1 0.00966 0.00754 -0.00219
V2 0.01018 -0.00731 -0.00176
As1 -0.00716 0.01013 -0.00516
Nb1 -0.00907 -0.01276 -0.00576
Nb2 -0.00058 -0.00050 -0.00448
Cs1 0.00161 -0.00018 -0.00810
Cs2 -0.00039 -0.00040 0.00344
Cs3 0.00009 0.00061 -0.00125
Cs4 -0.00019 -0.00026 -0.00061
Cs5 0.01284 0.00146 0.05413
Cs6 0.00052 0.00017 -0.00251
Cs7 0.00082 -0.00052 0.00228
Cs8 0.00235 0.00241 0.00025
Cs9 -0.00001 0.00017 -0.00177
Cs10 0.00005 0.00021 -0.00413
Cs11 -0.00022 0.00058 -0.00162
Cs12 0.00000 0.00041 -0.00091
Cs13 0.00089 -0.00130 -0.00186
Cs14 -0.00426 0.00420 -0.00170
Cs15 -0.00307 -0.00365 -0.00401

Cs6 moved by 0.01500 0.00001 0.00000
O1 -0.00726 -0.00117 -0.00179
O2 -0.00013 0.00047 -0.00042
O3 0.00160 -0.00026 -0.00032
O4 -0.00669 0.00382 -0.00074
O5 -0.00012 -0.00044 0.00042
O6 0.00057 -0.00037 -0.00049
O7 0.00013 -0.00207 -0.00098
O8 -0.00100 0.00006 0.00012
O9 -0.00309 0.00093 -0.00171
O10 0.00291 0.00116 0.00272
O11 0.00078 0.00088 0.00181
O12 -0.00641 0.00052 0.00266
O13 0.00082 -0.00018 -0.00227
O14 -0.00078 -0.00073 0.00323
O15 -0.00214 0.00075 -0.00153
O16 0.00241 0.00163 0.00008
O17 0.00043 -0.00046 -0.00058
O18 -0.00082 0.00120 0.00039
O19 -0.00064 0.00038 -0.00010
O20 -0.00085 -0.00235 0.00107
O21 0.00202 -0.00262 0.00027
O22 -0.00058 -0.00082 0.00050
O23 -0.00027 0.00059 0.00086
O24 0.00142 0.00062 0.00157
Na1 0.00350 0.00373 -0.00581
Na2 -0.00022 0.00053 0.00044
Na3 0.00020 0.00031 -0.00026
P1 0.03024 -0.00125 0.00025
V1 0.00037 0.00057 -0.00140
V2 0.00061 -0.00145 -0.00034
As1 0.00121 0.00118 -0.00071
Nb1 -0.00036 0.00012 -0.00202
Nb2 -0.00438 0.00166 0.00095
Cs1 0.00299 0.00342 0.00676
Cs2 -0.00072 0.00007 -0.00068
Cs3 0.00117 -0.00341 -0.00418
Cs4 -0.00032 -0.00289 0.00376
Cs5 0.00031 -0.00034 -0.00001
Cs6 -0.03135 -0.00215 -0.00079
Cs7 -0.00014 0.00009 -0.00013
Cs8 -0.00052 0.00036 -0.00072
Cs9 0.00376 0.00421 -0.00318
Cs10 0.00378 -0.00424 0.00632
Cs11 0.00345 -0.00305 -0.00414
Cs12 0.00168 0.00191 0.00270
Cs13 0.00218 -0.00069 -0.00034
Cs14 -0.00071 0.00038 -0.00009
Cs15 0.00095 -0.00076 -0.00114

Cs6 moved by -0.01500 -0.00001 0.00000
O1 0.00173 -0.00099 -0.00139
O2 -0.00271 0.00020 0.00024
O3 -0.00223 -0.00059 -0.00202
O4 0.00930 0.00210 -0.00136
O5 0.00034 0.00040 -0.00045
O6 -0.00139 -0.00037 0.00020
O7 0.00006 -0.00305 -0.00171
O8 0.00027 -0.00031 -0.00018
O9 0.00308 -0.00322 -0.00298
O10 -0.00197 0.00074 0.00105
O11 0.00085 0.00088 0.00156
O12 0.00657 -0.00044 0.00127
O13 -0.00277 0.00106 -0.00256
O14 0.00151 0.00003 0.00166
O15 -0.00049 -0.00007 -0.00029
O16 0.00023 -0.00081 -0.00012
O17 0.00176 -0.00056 0.00038
O18 0.00098 0.00170 -0.00122
O19 0.00077 0.00037 -0.00026
O20 -0.00106 -0.00221 0.00005
O21 -0.00158 -0.00171 0.00039
O22 -0.00055 -0.00082 0.00029
O23 -0.00098 0.00048 -0.00030
O24 -0.00420 0.00457 0.00301
Na1 -0.00319 -0.00470 0.00578
Na2 -0.00040 0.00055 0.00076
Na3 0.00003 0.00032 0.00011
P1 -0.02742 0.00050 0.00202
V1 -0.00130 0.00040 -0.00062
V2 -0.00156 -0.00134 0.00057
As1 0.00418 0.00162 0.00161
Nb1 0.00219 0.00037 0.00235
Nb2 0.00388 -0.00216 -0.00048
Cs1 -0.00067 -0.00293 -0.00616
Cs2 -0.00059 0.00000 -0.00082
Cs3 -0.00106 0.00468 0.00431
Cs4 -0.00020 0.00224 -0.00198
Cs5 0.00048 -0.00032 -0.00029
Cs6 0.03275 0.00212 -0.00075
Cs7 -0.00063 0.00021 0.00006
Cs8 -0.00114 0.00030 0.00003
Cs9 -0.00347 -0.00433 0.00216
Cs10 -0.00459 0.00434 -0.00549
Cs11 -0.00394 0.00449 0.00430
Cs12 -0.00174 -0.00139 -0.00166
Cs13 -0.00060 -0.00187 -0.00033
Cs14 -0.00011 0.00026 0.00004
Cs15 0.00162 -0.00085 -0.00077

Cs6 moved by 0.00045 0.01499 -0.00001
O1 -0.00261 0.00224 -0.00162
O2 -0.00095 0.00101 0.00003
O3 -0.00009 0.00183 0.00058
O4 0.00295 0.00621 -0.00170
O5 -0.00006 -0.00030 0.00026
O6 -0.00010 0.00026 0.00015
O7 -0.00007 -0.00183 -0.00124
O8 -0.00007 -0.00130 -0.00075
O9 -0.00179 0.00264 -0.00177
O10 0.00094 0.00360 0.00208
O11 0.00077 0.00080 0.00174
O12 -0.00022 0.00244 0.00210
O13 -0.00039 -0.00550 -0.00181
O14 0.00013 -0.00170 0.00330
O15 -0.00098 -0.00028 -0.00068
O16 0.00062 -0.00279 -0.00019
O17 0.00126 -0.00122 0.00011
O18 -0.00016 0.00045 0.00033
O19 0.00000 -0.00061 -0.00077
O20 -0.00093 -0.00221 0.00108
O21 -0.00152 0.00176 0.00190
O22 -0.00051 -0.00089 0.00056
O23 -0.00085 0.00144 0.00029
O24 0.00155 -0.00332 -0.00082
Na1 0.00486 0.00081 -0.00487
Na2 -0.00023 0.00053 0.00054
Na3 0.00018 0.00039 -0.00007
P1 0.00331 -0.00809 0.00089
V1 -0.00058 0.00160 -0.00155
V2 -0.00060 -0.00002 -0.00036
As1 0.00219 0.00019 -0.00085
Nb1 0.00068 -0.00057 -0.00138
Nb2 -0.00031 0.02953 0.00084
Cs1 0.00458 0.00130 0.00634
Cs2 -0.00070 0.00008 -0.00079
Cs3 -0.00405 0.00370 0.00602
Cs4 -0.00297 0.00301 -0.00372
Cs5 0.00033 -0.00033 -0.00020
Cs6 -0.00248 -0.04217 -0.00077
Cs7 -0.00034 -0.00011 -0.00016
Cs8 -0.00081 0.00002 -0.00044
Cs9 0.00390 0.00236 -0.00291
Cs10 -0.00482 0.00131 -0.00369
Cs11 -0.00314 0.00151 0.00292
Cs12 0.00192 0.00095 0.00273
Cs13 0.00126 0.00063 -0.00028
Cs14 -0.00044 0.00075 0.00007
Cs15 0.00136 -0.00021 -0.00141

Cs6 moved by -0.00045 -0.01499 0.00001
O1 -0.00235 -0.00438 -0.00153
O2 -0.00188 -0.00034 -0.00020
O3 -0.00055 -0.00267 -0.00290
O4 -0.00039 -0.00043 -0.00037
O5 0.00028 0.00025 -0.00028
O6 -0.00071 -0.00100 -0.00044
O7 0.00026 -0.00328 -0.00145
O8 -0.00066 0.00105 0.00069
O9 0.00139 -0.00495 -0.00292
O10 -0.00001 -0.00171 0.00171
O11 0.00086 0.00097 0.00163
O12 0.00038 -0.00239 0.00170
O13 -0.00155 0.00641 -0.00316
O14 0.00059 0.00101 0.00160
O15 -0.00165 0.00097 -0.00114
O16 0.00216 0.00362 0.00017
O17 0.00092 0.00021 -0.00031
O18 0.00032 0.00247 -0.00116
O19 0.00013 0.00137 0.00041
O20 -0.00098 -0.00235 0.00005
O21 0.00189 -0.00729 -0.00132
O22 -0.00062 -0.00075 0.00023
O23 -0.00039 -0.00037 0.00028
O24 -0.00433 0.00879 0.00537
Na1 -0.00450 -0.00189 0.00490
Na2 -0.00038 0.00054 0.00066
Na3 0.00006 0.00025 -0.00008
P1 -0.00056 0.00740 0.00147
V1 -0.00034 -0.00064 -0.00048
V2 -0.00034 -0.00277 0.00058
As1 0.00318 0.00262 0.00174
Nb1 0.00114 0.00107 0.00170
Nb2 -0.00036 -0.03005 -0.00033
Cs1 -0.00221 -0.00089 -0.00578
Cs2 -0.00061 -0.00001 -0.00071
Cs3 0.00430 -0.00240 -0.00597
Cs4 0.00254 -0.00367 0.00559
Cs5 0.00046 -0.00033 -0.00010
Cs6 0.00368 0.04345 -0.00060
Cs7 -0.00043 0.00041 0.00009
Cs8 -0.00084 0.00064 -0.00024
Cs9 -0.00366 -0.00237 0.00187
Cs10 0.00401 -0.00135 0.00463
Cs11 0.00266 -0.00019 -0.00285
Cs12 -0.00202 -0.00038 -0.00169
Cs13 0.00034 -0.00321 -0.00038
Cs14 -0.00039 -0.00011 -0.00011
Cs15 0.00121 -0.00140 -0.00052

Cs6 moved by 0.00408 0.00006 0.01444
O1 -0.00321 -0.00118 0.00184
O2 -0.00311 0.00060 -0.00195
O3 0.00002 -0.00075 -0.00182
O4 -0.00136 0.00258 0.00250
O5 0.00137 0.00197 -0.00255
O6 -0.00201 -0.00073 -0.00289
O7 0.00090 -0.00472 -0.00338
O8 -0.00020 -0.00054 -0.00106
O9 -0.00131 0.00000 0.00119
O10 0.00023 0.00070 0.00053
O11 0.00031 0.00043 -0.00032
O12 0.00013 0.00003 0.00531
O13 0.00055 -0.00248 0.00191
O14 0.00030 0.00000 0.00166
O15 -0.00177 0.00072 -0.00213
O16 0.00150 0.00110 0.00197
O17 0.00064 -0.00042 -0.00138
O18 0.00028 0.00201 -0.00087
O19 -0.00023 -0.00011 -0.00133
O20 -0.00054 -0.00139 -0.00290
O21 0.00070 -0.00032 0.00314
O22 -0.00114 -0.00134 -0.00162
O23 -0.00039 -0.00113 -0.00247
O24 -0.00207 0.00429 0.00648
Na1 -0.00439 -0.00358 0.00054
Na2 -0.00055 0.00047 0.00186
Na3 -0.00011 0.00030 0.00122
P1 0.00862 -0.00052 -0.00552
V1 0.00029 0.00112 0.00091
V2 0.00012 -0.00095 0.00193
As1 0.00390 0.00273 0.01023
Nb1 0.00098 0.00036 0.00953
Nb2 -0.00062 -0.00071 -0.00718
Cs1 0.00719 0.00611 0.00858
Cs2 -0.00045 0.00009 0.00084
Cs3 -0.00363 0.00502 0.00175
Cs4 0.00250 -0.00551 0.00393
Cs5 0.00066 -0.00031 0.00154
Cs6 -0.00813 -0.00084 -0.03581
Cs7 -0.00038 0.00023 0.00122
Cs8 -0.00108 0.00037 0.00095
Cs9 -0.00180 -0.00138 -0.00186
Cs10 0.00651 -0.00523 0.00511
Cs11 -0.00311 0.00278 0.00011
Cs12 0.00220 0.00231 0.00150
Cs13 0.00109 -0.00117 -0.00181
Cs14 -0.00056 0.00026 0.00069
Cs15 0.00122 -0.00136 -0.00007

Cs6 moved by -0.00408 -0.00006 -0.01444
O1 -0.00174 -0.00094 -0.00499
O2 0.00025 0.00008 0.00177
O3 -0.00063 -0.00009 -0.00086
O4 0.00392 0.00326 -0.00457
O5 -0.00114 -0.00199 0.00251
O6 0.00123 0.00000 0.00262
O7 -0.00070 -0.00042 0.00068
O8 -0.00053 0.00029 0.00099
O9 0.00090 -0.00233 -0.00587
O10 0.00062 0.00115 0.00354
O11 0.00132 0.00133 0.00368
O12 0.00004 0.00003 -0.00152
O13 -0.00248 0.00335 -0.00671
O14 0.00041 -0.00071 0.00327
O15 -0.00086 -0.00003 0.00030
O16 0.00117 -0.00027 -0.00201
O17 0.00154 -0.00059 0.00120
O18 -0.00012 0.00091 0.00001
O19 0.00036 0.00085 0.00098
O20 -0.00137 -0.00318 0.00404
O21 -0.00027 -0.00401 -0.00246
O22 0.00001 -0.00029 0.00242
O23 -0.00087 0.00223 0.00306
O24 -0.00073 0.00092 -0.00192
Na1 0.00475 0.00255 -0.00042
Na2 -0.00007 0.00060 -0.00066
Na3 0.00035 0.00034 -0.00138
P1 -0.00592 -0.00020 0.00787
V1 -0.00120 -0.00014 -0.00296
V2 -0.00107 -0.00184 -0.00168
As1 0.00148 0.00005 -0.00951
Nb1 0.00084 0.00014 -0.00907
Nb2 0.00009 0.00023 0.00765
Cs1 -0.00465 -0.00546 -0.00781
Cs2 -0.00086 -0.00003 -0.00234
Cs3 0.00384 -0.00376 -0.00156
Cs4 -0.00293 0.00475 -0.00211
Cs5 0.00013 -0.00035 -0.00185
Cs6 0.00933 0.00084 0.03409
Cs7 -0.00039 0.00007 -0.00130
Cs8 -0.00057 0.00029 -0.00162
Cs9 0.00211 0.00136 0.00074
Cs10 -0.00748 0.00539 -0.00425
Cs11 0.00264 -0.00141 -0.00007
Cs12 -0.00230 -0.00179 -0.00042
Cs13 0.00048 -0.00140 0.00115
Cs14 -0.00026 0.00037 -0.00074
Cs15 0.00135 -0.00024 -0.00183

Cs7 moved by 0.01500 0.00001 0.00000
O1 -0.00210 -0.00114 -0.00127
O2 -0.00104 0.00005 -0.00071
O3 0.00016 -0.00043 -0.00127
O4 0.00171 0.00297 -0.00138
O5 0.00198 -0.00592 0.00453
O6 0.00059 -0.00005 0.00173
O7 -0.00540 -0.00284 -0.00006
O8 -0.00105 0.00045 -0.00028
O9 0.00014 -0.00135 -0.00279
O10 -0.00282 0.00062 0.00290
O11 0.00009 0.00069 0.00096
O12 0.00014 0.00004 0.00150
O13 -0.00186 0.00070 -0.00264
O14 0.00163 -0.00001 0.00195
O15 -0.00252 0.00036 -0.00008
O16 0.00109 0.00045 0.00023
O17 0.00208 -0.00184 -0.00057
O18 0.00003 0.00137 -0.00047
O19 0.00220 0.00069 -0.00010
O20 0.00162 -0.00234 0.00003
O21 -0.00010 -0.00216 0.00021
O22 0.00208 0.00051 0.00132
O23 0.00205 0.00044 -0.00060
O24 -0.00140 0.00256 0.00226
Na1 0.00014 -0.00045 0.00016
Na2 -0.00066 0.00422 0.00195
Na3 0.00121 -0.00430 0.00413
P1 0.00066 -0.00030 0.00150
V1 -0.00349 0.00048 -0.00147
V2 0.00096 -0.00162 0.00047
As1 -0.00149 0.00121 -0.00114
Nb1 0.03792 0.00275 -0.00427
Nb2 0.00017 -0.00027 0.00042
Cs1 0.00272 -0.00183 0.00256
Cs2 0.00510 0.00526 -0.00587
Cs3 0.00005 0.00059 0.00028
Cs4 0.00110 0.00080 0.00293
Cs5 0.00281 -0.00363 -0.00206
Cs6 0.00088 0.00014 -0.00084
Cs7 -0.04964 0.00410 -0.00119
Cs8 0.00073 0.00064 0.00150
Cs9 -0.00012 -0.00074 -0.00247
Cs10 -0.00032 0.00003 0.00036
Cs11 -0.00051 0.00160 -0.00108
Cs12 0.00002 0.00025 0.00032
Cs13 0.00061 -0.00130 -0.00025
Cs14 0.00090 -0.00080 -0.00035
Cs15 0.00097 -0.00074 -0.00097

Cs7 moved by -0.01500 -0.00001 0.00000
O1 -0.00283 -0.00099 -0.00188
O2 -0.00291 0.00073 0.00041
O3 -0.00080 -0.00042 -0.00100
O4 0.00083 0.00288 -0.00069
O5 -0.00105 0.00569 -0.00446
O6 -0.00144 -0.00069 -0.00203
O7 0.00568 -0.00237 -0.00264
O8 0.00031 -0.00070 0.00021
O9 -0.00058 -0.00100 -0.00189
O10 0.00379 0.00128 0.00092
O11 0.00154 0.00107 0.00239
O12 0.00003 0.00002 0.00233
O13 -0.00008 0.00017 -0.00221
O14 -0.00090 -0.00070 0.00292
O15 -0.00010 0.00032 -0.00175
O16 0.00162 0.00038 -0.00026
O17 0.00003 0.00085 0.00038
O18 0.00014 0.00155 -0.00038
O19 -0.00207 0.00011 -0.00028
O20 -0.00355 -0.00222 0.00116
O21 0.00053 -0.00217 0.00045
O22 -0.00320 -0.00217 -0.00053
O23 -0.00331 0.00063 0.00123
O24 -0.00141 0.00263 0.00235
Na1 0.00018 -0.00058 -0.00010
Na2 -0.00001 -0.00316 -0.00075
Na3 -0.00103 0.00491 -0.00425
P1 0.00206 -0.00042 0.00083
V1 0.00264 0.00047 -0.00054
V2 -0.00192 -0.00117 -0.00023
As1 0.00695 0.00158 0.00183
Nb1 -0.03591 -0.00215 0.00450
Nb2 -0.00074 -0.00024 0.00005
Cs1 -0.00036 0.00232 -0.00208
Cs2 -0.00649 -0.00533 0.00452
Cs3 0.00010 0.00072 -0.00013
Cs4 -0.00157 -0.00148 -0.00119
Cs5 -0.00200 0.00303 0.00179
Cs6 0.00038 0.00007 -0.00071
Cs7 0.04912 -0.00358 0.00106
Cs8 -0.00240 0.00002 -0.00215
Cs9 0.00039 0.00070 0.00139
Cs10 -0.00044 -0.00002 0.00061
Cs11 0.00004 -0.00023 0.00115
Cs12 -0.00009 0.00030 0.00075
Cs13 0.00098 -0.00127 -0.00041
Cs14 -0.00173 0.00142 0.00030
Cs15 0.00161 -0.00087 -0.00095

Cs7 moved by 0.00045 0.01499 -0.00001
O1 -0.00251 -0.00050 -0.00166
O2 -0.00150 0.00198 -0.00007
O3 -0.00032 0.00069 -0.00249
O4 0.00129 0.00349 -0.00154
O5 0.00074 0.00455 -0.00206
O6 0.00040 0.00151 -0.00102
O7 -0.00324 0.00012 0.00011
O8 -0.00034 -0.00080 0.00059
O9 -0.00035 -0.00085 -0.00197
O10 0.00069 0.00218 0.00157
O11 0.00075 -0.00021 0.00149
O12 0.00004 0.00027 0.00166
O13 -0.00082 -0.00042 -0.00231
O14 -0.00064 -0.00509 0.00296
O15 -0.00113 -0.00045 -0.00096
O16 0.00133 0.00000 -0.00007
O17 0.00168 -0.00346 -0.00028
O18 -0.00001 0.00127 -0.00034
O19 0.00161 -0.00351 0.00010
O20 -0.00003 0.00346 0.00155
O21 0.00019 -0.00256 -0.00002
O22 -0.00338 -0.00783 -0.00366
O23 -0.00113 0.00484 0.00203
O24 -0.00137 0.00244 0.00215
Na1 0.00023 -0.00040 0.00017
Na2 0.00332 0.00731 0.00320
Na3 -0.00388 0.00377 -0.00527
P1 0.00142 -0.00134 0.00142
V1 0.00094 0.02337 0.00198
V2 -0.00052 -0.00034 0.00006
As1 0.00162 -0.00666 0.00580
Nb1 0.00051 -0.00794 0.00073
Nb2 -0.00028 0.00044 0.00028
Cs1 -0.00075 0.00138 -0.00192
Cs2 0.00480 0.00209 -0.00480
Cs3 0.00009 0.00053 0.00003
Cs4 0.00097 -0.00015 0.00239
Cs5 -0.00305 0.00241 0.00148
Cs6 0.00058 -0.00015 -0.00067
Cs7 0.00197 -0.02822 -0.00075
Cs8 -0.00034 -0.00044 0.00008
Cs9 -0.00060 -0.00012 0.00166
Cs10 -0.00046 0.00012 0.00067
Cs11 0.00077 0.00149 -0.00203
Cs12 -0.00003 0.00014 0.00054
Cs13 0.00080 -0.00100 -0.00025
Cs14 -0.00134 0.00231 0.00026
Cs15 0.00130 0.00016 -0.00080

Cs7 moved by -0.00045 -0.01499 0.00001
O1 -0.00242 -0.00162 -0.00148
O2 -0.00134 -0.00131 -0.00011
O3 -0.00031 -0.00153 0.00019
O4 0.00125 0.00236 -0.00054
O5 -0.00047 -0.00459 0.00203
O6 -0.00121 -0.00224 0.00074
O7 0.00345 -0.00515 -0.00280
O8 -0.00040 0.00053 -0.00065
O9 -0.00009 -0.00149 -0.00272
O10 0.00026 -0.00027 0.00211
O11 0.00086 0.00198 0.00185
O12 0.00012 -0.00021 0.00217
O13 -0.00113 0.00129 -0.00255
O14 0.00135 0.00436 0.00204
O15 -0.00150 0.00113 -0.00086
O16 0.00137 0.00083 0.00004
O17 0.00057 0.00244 0.00009
O18 0.00018 0.00164 -0.00050
O19 -0.00150 0.00494 -0.00059
O20 -0.00187 -0.00787 -0.00018
O21 0.00023 -0.00179 0.00067
O22 0.00226 0.00602 0.00447
O23 -0.00013 -0.00376 -0.00140
O24 -0.00144 0.00274 0.00245
Na1 0.00009 -0.00064 -0.00010
Na2 -0.00384 -0.00616 -0.00192
Na3 0.00417 -0.00312 0.00518
P1 0.00130 0.00061 0.00091
V1 -0.00194 -0.02238 -0.00409
V2 -0.00043 -0.00244 0.00019
As1 0.00375 0.00939 -0.00503
Nb1 0.00130 0.00840 -0.00034
Nb2 -0.00029 -0.00094 0.00020
Cs1 0.00305 -0.00095 0.00240
Cs2 -0.00619 -0.00200 0.00336
Cs3 0.00007 0.00078 0.00013
Cs4 -0.00147 -0.00047 -0.00062
Cs5 0.00377 -0.00307 -0.00175
Cs6 0.00068 0.00036 -0.00087
Cs7 -0.00275 0.02776 0.00038
Cs8 -0.00132 0.00109 -0.00077
Cs9 0.00091 0.00012 -0.00275
Cs10 -0.00030 -0.00012 0.00030
Cs11 -0.00119 -0.00015 0.00206
Cs12 -0.00004 0.00041 0.00053
Cs13 0.00078 -0.00157 -0.00042
Cs14 0.00054 -0.00167 -0.00032
Cs15 0.00127 -0.00177 -0.00110

Cs7 moved by 0.00408 0.00006 0.01444
O1 -0.00255 -0.00084 -0.00334
O2 -0.00248 0.00034 0.00142
O3 -0.00064 -0.00138 -0.00527
O4 0.00126 0.00334 -0.00334
O5 0.00129 -0.00343 0.00478
O6 0.00285 -0.00079 -0.00221
O7 -0.00189 -0.00173 0.00191
O8 -0.00099 0.00096 -0.00062
O9 -0.00006 -0.00141 -0.00409
O10 0.00164 0.00126 0.00367
O11 0.00044 0.00062 0.00212
O12 -0.00017 0.00010 -0.00093
O13 -0.00171 0.00115 -0.00422
O14 -0.00015 -0.00297 0.00387
O15 -0.00145 0.00044 -0.00098
O16 0.00138 0.00020 -0.00123
O17 0.00025 -0.00112 0.00137
O18 0.00019 0.00159 -0.00164
O19 0.00049 0.00107 0.00234
O20 0.00058 0.00046 0.00656
O21 0.00039 -0.00217 -0.00110
O22 0.00173 0.00078 0.00578
O23 0.00067 0.00171 -0.00217
O24 -0.00085 0.00179 0.00036
Na1 0.00043 -0.00027 0.00123
Na2 0.00096 0.00459 -0.00101
Na3 0.00367 -0.00544 0.00172
P1 0.00123 -0.00072 0.00491
V1 -0.00084 -0.00008 -0.00648
V2 -0.00026 -0.00228 0.00078
As1 -0.00217 0.00499 0.01705
Nb1 0.01124 0.00072 -0.00745
Nb2 -0.00068 0.00023 0.00313
Cs1 0.00349 -0.00227 0.00221
Cs2 -0.00384 -0.00203 -0.00230
Cs3 0.00041 0.00034 0.00190
Cs4 0.00185 0.00117 0.00299
Cs5 -0.00077 0.00043 -0.00249
Cs6 0.00060 0.00000 0.00050
Cs7 -0.01486 0.00043 -0.02779
Cs8 0.00127 0.00064 0.00128
Cs9 -0.00139 0.00111 0.00249
Cs10 -0.00062 0.00030 0.00175
Cs11 -0.00136 -0.00055 0.00150
Cs12 -0.00023 0.00001 0.00188
Cs13 0.00085 -0.00123 0.00070
Cs14 -0.00032 0.00025 -0.00125
Cs15 0.00114 -0.00039 -0.00029

Cs7 moved by -0.00408 -0.00006 -0.01444
O1 -0.00238 -0.00129 0.00019
O2 -0.00040 0.00034 -0.00156
O3 0.00000 0.00051 0.00294
O4 0.00128 0.00252 0.00126
O5 -0.00098 0.00338 -0.00483
O6 -0.00361 0.00005 0.00191
O7 0.00210 -0.00340 -0.00459
O8 0.00024 -0.00120 0.00055
O9 -0.00037 -0.00094 -0.00060
O10 -0.00068 0.00065 0.00003
O11 0.00119 0.00115 0.00126
O12 0.00033 -0.00004 0.00475
O13 -0.00024 -0.00028 -0.00066
O14 0.00087 0.00227 0.00100
O15 -0.00118 0.00025 -0.00084
O16 0.00132 0.00063 0.00120
O17 0.00191 0.00011 -0.00157
O18 -0.00003 0.00131 0.00080
O19 -0.00037 -0.00031 -0.00269
O20 -0.00249 -0.00474 -0.00496
O21 0.00004 -0.00216 0.00175
O22 -0.00286 -0.00244 -0.00495
O23 -0.00190 -0.00063 0.00295
O24 -0.00195 0.00339 0.00423
Na1 -0.00011 -0.00076 -0.00116
Na2 -0.00158 -0.00351 0.00217
Na3 -0.00339 0.00598 -0.00188
P1 0.00150 0.00001 -0.00258
V1 -0.00006 0.00105 0.00447
V2 -0.00069 -0.00052 -0.00056
As1 0.00744 -0.00212 -0.01588
Nb1 -0.00949 -0.00023 0.00780
Nb2 0.00011 -0.00074 -0.00264
Cs1 -0.00118 0.00276 -0.00170
Cs2 0.00253 0.00210 0.00075
Cs3 -0.00025 0.00097 -0.00173
Cs4 -0.00237 -0.00184 -0.00123
Cs5 0.00157 -0.00110 0.00215
Cs6 0.00065 0.00022 -0.00203
Cs7 0.01410 -0.00038 0.02685
Cs8 -0.00289 0.00002 -0.00194
Cs9 0.00172 -0.00117 -0.00360
Cs10 -0.00015 -0.00028 -0.00077
Cs11 0.00092 0.00193 -0.00142
Cs12 0.00016 0.00054 -0.00081
Cs13 0.00073 -0.00134 -0.00136
Cs14 -0.00051 0.00039 0.00120
Cs15 0.00143 -0.00121 -0.00163

Cs8 moved by 0.01500 0.00001 0.00000
O1 -0.00214 -0.00095 -0.00208
O2 -0.00086 0.00054 0.00167
O3 -0.00631 -0.00099 0.00033
O4 0.00170 0.00336 -0.00123
O5 0.00219 0.00001 -0.00082
O6 -0.00541 -0.00050 -0.00005
O7 0.00203 -0.00259 -0.00187
O8 0.00170 0.00015 0.00011
O9 0.00012 -0.00147 -0.00265
O10 0.00059 0.00094 0.00192
O11 0.00306 0.00172 0.00252
O12 0.00207 0.00002 0.00151
O13 -0.00097 0.00045 -0.00242
O14 0.00036 -0.00037 0.00232
O15 -0.00034 -0.00117 -0.00119
O16 0.00068 0.00019 -0.00070
O17 0.00007 -0.00049 0.00061
O18 0.00174 0.00183 -0.00085
O19 -0.00045 0.00093 -0.00047
O20 -0.00385 -0.00329 0.00169
O21 -0.00031 -0.00234 0.00048
O22 -0.00118 -0.00108 -0.00030
O23 -0.00680 -0.00054 0.00091
O24 -0.00198 0.00292 0.00300
Na1 -0.00037 -0.00217 -0.00318
Na2 0.00022 -0.00259 0.00370
Na3 -0.00029 0.00347 0.00131
P1 0.00076 -0.00052 0.00242
V1 0.00080 0.00026 -0.00063
V2 -0.00357 -0.00117 -0.00013
As1 0.03519 0.00313 -0.00171
Nb1 -0.00219 0.00003 -0.00112
Nb2 0.00076 -0.00027 0.00011
Cs1 0.00120 0.00022 0.00016
Cs2 0.00167 -0.00288 -0.00263
Cs3 0.00019 0.00315 -0.00303
Cs4 -0.00022 -0.00032 0.00084
Cs5 0.00587 0.00428 -0.00507
Cs6 0.00094 0.00011 -0.00112
Cs7 0.00118 0.00059 0.00167
Cs8 -0.03375 -0.00081 0.00085
Cs9 0.00015 -0.00004 -0.00033
Cs10 0.00198 0.00238 0.00390
Cs11 -0.00023 0.00067 0.00023
Cs12 0.00149 -0.00192 0.00309
Cs13 0.00053 -0.00120 -0.00033
Cs14 -0.00069 0.00037 -0.00003
Cs15 0.00271 -0.00215 -0.00137

Cs8 moved by -0.01500 -0.00001 0.00000
O1 -0.00276 -0.00118 -0.00105
O2 -0.00195 0.00013 -0.00183
O3 0.00556 0.00013 -0.00268
O4 0.00084 0.00248 -0.00083
O5 -0.00197 -0.00005 0.00074
O6 0.00506 -0.00026 -0.00021
O7 -0.00184 -0.00253 -0.00086
O8 -0.00245 -0.00042 -0.00017
O9 -0.00055 -0.00087 -0.00202
O10 0.00035 0.00097 0.00179
O11 -0.00145 0.00007 0.00083
O12 -0.00190 0.00003 0.00233
O13 -0.00098 0.00043 -0.00245
O14 0.00035 -0.00033 0.00260
O15 -0.00222 0.00184 -0.00064
O16 0.00203 0.00063 0.00066
O17 0.00212 -0.00052 -0.00079
O18 -0.00159 0.00111 0.00003
O19 0.00058 -0.00018 0.00012
O20 0.00156 -0.00123 -0.00060
O21 0.00074 -0.00200 0.00017
O22 0.00005 -0.00055 0.00110
O23 0.00544 0.00165 -0.00034
O24 -0.00083 0.00226 0.00159
Na1 0.00074 0.00113 0.00324
Na2 -0.00079 0.00369 -0.00251
Na3 0.00057 -0.00284 -0.00147
P1 0.00194 -0.00019 -0.00017
V1 -0.00171 0.00072 -0.00142
V2 0.00255 -0.00160 0.00036
As1 -0.03018 -0.00040 0.00262
Nb1 0.00397 0.00047 0.00156
Nb2 -0.00132 -0.00023 0.00039
Cs1 0.00113 0.00023 0.00035
Cs2 -0.00299 0.00289 0.00110
Cs3 0.00001 -0.00186 0.00321
Cs4 -0.00026 -0.00032 0.00093
Cs5 -0.00500 -0.00481 0.00464
Cs6 0.00032 0.00010 -0.00041
Cs7 -0.00195 -0.00030 -0.00177
Cs8 0.03242 0.00136 -0.00145
Cs9 0.00014 0.00001 -0.00075
Cs10 -0.00274 -0.00233 -0.00286
Cs11 -0.00021 0.00069 -0.00017
Cs12 -0.00158 0.00244 -0.00198
Cs13 0.00105 -0.00137 -0.00033
Cs14 -0.00013 0.00027 -0.00002
Cs15 -0.00013 0.00057 -0.00054

Cs8 moved by 0.00045 0.01499 -0.00001
O1 -0.00221 -0.00065 -0.00150
O2 -0.00136 0.00107 -0.00026
O3 0.00034 0.00219 -0.00137
O4 0.00149 0.00333 -0.00079
O5 0.00112 0.00224 -0.00341
O6 -0.00074 0.00238 -0.00042
O7 -0.00074 0.00062 0.00139
O8 0.00079 -0.00386 -0.00015
O9 -0.00040 -0.00074 -0.00216
O10 0.00047 0.00114 0.00168
O11 -0.00149 -0.00565 -0.00166
O12 0.00004 0.00203 0.00124
O13 -0.00097 0.00036 -0.00232
O14 0.00030 -0.00051 0.00265
O15 -0.00058 -0.00279 -0.00117
O16 0.00124 -0.00006 -0.00011
O17 0.00113 -0.00113 -0.00006
O18 -0.00133 -0.00429 0.00031
O19 0.00013 -0.00013 0.00033
O20 -0.00002 0.00110 -0.00053
O21 -0.00014 -0.00295 0.00104
O22 -0.00056 -0.00171 0.00015
O23 -0.00311 0.00320 0.00060
O24 -0.00120 0.00202 0.00162
Na1 -0.00152 -0.00016 0.00386
Na2 -0.00324 0.00296 -0.00339
Na3 0.00294 0.00564 0.00270
P1 0.00118 -0.00097 0.00057
V1 -0.00044 0.00131 -0.00113
V2 0.00137 0.02237 0.00196
As1 0.00363 -0.00611 0.00084
Nb1 0.00052 -0.00518 0.00184
Nb2 -0.00023 0.00087 0.00039
Cs1 0.00117 0.00016 0.00007
Cs2 -0.00330 0.00220 0.00103
Cs3 0.00289 0.00276 -0.00428
Cs4 -0.00026 -0.00026 0.00084
Cs5 0.00539 0.00166 -0.00385
Cs6 0.00066 -0.00020 -0.00075
Cs7 -0.00002 -0.00061 0.00026
Cs8 -0.00291 -0.02727 0.00432
Cs9 0.00017 0.00005 -0.00061
Cs10 0.00164 0.00043 0.00293
Cs11 -0.00024 0.00064 -0.00008
Cs12 -0.00196 0.00129 -0.00172
Cs13 0.00075 -0.00095 -0.00022
Cs14 -0.00040 0.00099 -0.00016
Cs15 0.00004 0.00107 -0.00050

Cs8 moved by -0.00045 -0.01499 0.00001
O1 -0.00269 -0.00148 -0.00163
O2 -0.00149 -0.00040 0.00007
O3 -0.00101 -0.00305 -0.00091
O4 0.00104 0.00251 -0.00127
O5 -0.00090 -0.00234 0.00332
O6 -0.00005 -0.00312 0.00013
O7 0.00093 -0.00572 -0.00411
O8 -0.00150 0.00287 0.00020
O9 -0.00003 -0.00159 -0.00251
O10 0.00047 0.00076 0.00203
O11 0.00312 0.00754 0.00504
O12 0.00013 -0.00198 0.00262
O13 -0.00098 0.00052 -0.00255
O14 0.00042 -0.00019 0.00226
O15 -0.00212 0.00349 -0.00066
O16 0.00146 0.00089 0.00008
O17 0.00105 0.00013 -0.00013
O18 0.00152 0.00724 -0.00123
O19 0.00001 0.00089 -0.00070
O20 -0.00192 -0.00566 0.00165
O21 0.00058 -0.00139 -0.00040
O22 -0.00055 0.00008 0.00066
O23 0.00182 -0.00221 -0.00003
O24 -0.00160 0.00317 0.00297
Na1 0.00184 -0.00093 -0.00379
Na2 0.00259 -0.00191 0.00455
Na3 -0.00279 -0.00506 -0.00293
P1 0.00153 0.00026 0.00166
V1 -0.00048 -0.00034 -0.00092
V2 -0.00226 -0.02518 -0.00167
As1 0.00179 0.00894 0.00001
Nb1 0.00130 0.00569 -0.00142
Nb2 -0.00034 -0.00138 0.00010
Cs1 0.00117 0.00029 0.00044
Cs2 0.00205 -0.00213 -0.00256
Cs3 -0.00278 -0.00143 0.00453
Cs4 -0.00022 -0.00038 0.00094
Cs5 -0.00452 -0.00233 0.00349
Cs6 0.00059 0.00042 -0.00079
Cs7 -0.00074 0.00091 -0.00032
Cs8 0.00123 0.02871 -0.00499
Cs9 0.00013 -0.00008 -0.00046
Cs10 -0.00239 -0.00046 -0.00194
Cs11 -0.00021 0.00072 0.00014
Cs12 0.00192 -0.00071 0.00282
Cs13 0.00084 -0.00162 -0.00043
Cs14 -0.00042 -0.00036 0.00010
Cs15 0.00251 -0.00269 -0.00140

Cs8 moved by 0.00408 0.00006 0.01444
O1 -0.00512 -0.00102 -0.00560
O2 0.00125 0.00004 -0.00127
O3 0.00055 -0.00018 0.00323
O4 0.00191 0.00525 -0.00522
O5 0.00109 -0.00184 -0.00358
O6 -0.00189 -0.00057 0.00360
O7 0.00152 -0.00194 -0.00557
O8 0.00020 -0.00030 0.00309
O9 0.00087 -0.00330 -0.00682
O10 -0.00022 0.00057 -0.00392
O11 0.00325 0.00403 0.00697
O12 0.00047 0.00030 0.00485
O13 -0.00135 0.00104 -0.00504
O14 0.00076 0.00009 0.00065
O15 -0.00151 -0.00020 0.00098
O16 0.00076 0.00015 -0.00132
O17 0.00110 -0.00041 -0.00051
O18 -0.00072 -0.00173 0.00257
O19 -0.00044 0.00138 -0.00110
O20 -0.00287 -0.00376 0.00546
O21 0.00040 -0.00172 -0.00100
O22 -0.00109 -0.00126 0.00022
O23 -0.00304 0.00025 0.00421
O24 -0.00099 0.00184 0.00166
Na1 -0.00353 0.00313 0.00319
Na2 0.00284 -0.00440 0.00294
Na3 0.00146 0.00440 -0.00087
P1 0.00266 -0.00084 0.01654
V1 -0.00032 -0.00032 0.00054
V2 -0.00134 -0.00209 -0.00689
As1 0.01172 0.00219 -0.00951
Nb1 -0.00364 0.00237 0.01525
Nb2 0.00015 -0.00060 0.00301
Cs1 0.00095 -0.00007 0.00194
Cs2 -0.00161 0.00098 -0.00251
Cs3 -0.00328 -0.00292 0.00136
Cs4 -0.00052 -0.00017 0.00250
Cs5 -0.00280 -0.00253 -0.00073
Cs6 0.00035 0.00002 0.00052
Cs7 0.00178 0.00062 0.00154
Cs8 -0.00871 0.00436 -0.03193
Cs9 0.00066 -0.00023 0.00118
Cs10 0.00361 0.00341 0.00283
Cs11 0.00012 0.00065 0.00190
Cs12 0.00290 -0.00294 0.00209
Cs13 0.00082 -0.00106 0.00055
Cs14 -0.00062 0.00038 0.00074
Cs15 0.00148 -0.00115 -0.00271

Cs8 moved by -0.00408 -0.00006 -0.01444
O1 0.00016 -0.00111 0.00241
O2 -0.00412 0.00064 0.00108
O3 -0.00123 -0.00067 -0.00549
O4 0.00064 0.00063 0.00311
O5 -0.00088 0.00181 0.00342
O6 0.00116 -0.00017 -0.00388
O7 -0.00135 -0.00319 0.00276
O8 -0.00093 0.00000 -0.00314
O9 -0.00129 0.00094 0.00208
O10 0.00117 0.00134 0.00767
O11 -0.00164 -0.00224 -0.00364
O12 -0.00027 -0.00028 -0.00028
O13 -0.00060 -0.00016 0.00018
O14 -0.00004 -0.00079 0.00424
O15 -0.00109 0.00088 -0.00278
O16 0.00193 0.00067 0.00129
O17 0.00109 -0.00060 0.00030
O18 0.00087 0.00465 -0.00335
O19 0.00058 -0.00065 0.00073
O20 0.00086 -0.00077 -0.00436
O21 0.00003 -0.00262 0.00165
O22 -0.00005 -0.00038 0.00055
O23 0.00177 0.00082 -0.00365
O24 -0.00182 0.00334 0.00295
Na1 0.00379 -0.00411 -0.00313
Na2 -0.00350 0.00554 -0.00174
Na3 -0.00122 -0.00378 0.00076
P1 0.00007 0.00011 -0.01396
V1 -0.00061 0.00131 -0.00256
V2 0.00037 -0.00068 0.00710
As1 -0.00630 0.00059 0.01038
Nb1 0.00555 -0.00192 -0.01510
Nb2 -0.00071 0.00008 -0.00253
Cs1 0.00139 0.00052 -0.00143
Cs2 0.00028 -0.00090 0.00104
Cs3 0.00341 0.00419 -0.00123
Cs4 0.00004 -0.00048 -0.00072
Cs5 0.00358 0.00187 0.00047
Cs6 0.00090 0.00019 -0.00207
Cs7 -0.00258 -0.00033 -0.00162
Cs8 0.00707 -0.00371 0.03064
Cs9 -0.00036 0.00019 -0.00225
Cs10 -0.00429 -0.00334 -0.00183
Cs11 -0.00057 0.00072 -0.00183
Cs12 -0.00293 0.00344 -0.00102
Cs13 0.00076 -0.00151 -0.00122
Cs14 -0.00020 0.00025 -0.00078
Cs15 0.00111 -0.00047 0.00079

Cs9 moved by 0.01500 0.00001 0.00000
O1 0.00306 -0.00174 0.00013
O2 -0.00489 0.00044 -0.00040
O3 -0.00041 -0.00028 -0.00063
O4 0.00668 0.00215 0.00137
O5 0.00091 0.00079 -0.00266
O6 -0.00040 -0.00035 -0.00018
O7 0.00092 -0.00462 -0.00242
O8 -0.00035 0.00005 -0.00022
O9 -0.00106 0.00116 -0.00286
O10 0.00819 0.00843 0.00407
O11 0.00079 0.00074 0.00115
O12 0.00046 0.00139 -0.00086
O13 -0.00236 0.00230 -0.00239
O14 0.00705 0.00736 -0.00124
O15 -0.00122 0.00035 -0.00098
O16 0.00695 -0.00018 -0.00062
O17 -0.00171 -0.00028 0.00030
O18 0.00016 0.00157 -0.00133
O19 0.00037 -0.00180 -0.00003
O20 -0.00094 -0.00224 0.00090
O21 0.00231 -0.00004 -0.00081
O22 0.00028 -0.00056 0.00214
O23 -0.00066 0.00069 0.00034
O24 -0.00332 0.00370 0.00443
Na1 0.00092 -0.00059 0.00021
Na2 -0.00087 0.00075 0.00062
Na3 -0.00033 0.00010 0.00009
P1 0.00073 -0.01271 0.01095
V1 0.00294 0.00443 -0.00773
V2 -0.00058 -0.00157 0.00080
As1 0.00267 0.00126 0.00007
Nb1 0.00488 0.00377 0.00908
Nb2 0.00271 -0.01353 -0.00879
Cs1 0.00253 0.00024 0.00014
Cs2 -0.00027 -0.00025 -0.00070
Cs3 0.00111 0.00086 0.00044
Cs4 0.00897 -0.00111 0.00058
Cs5 0.00082 -0.00007 -0.00010
Cs6 0.00426 0.00382 -0.00387
Cs7 -0.00063 -0.00060 -0.00158
Cs8 -0.00082 0.00035 0.00019
Cs9 -0.05007 -0.00706 -0.00232
Cs10 -0.00093 -0.00018 0.00052
Cs11 -0.00239 0.00199 -0.00008
Cs12 -0.00135 0.00046 0.00040
Cs13 0.00374 0.00304 0.00269
Cs14 -0.00012 -0.00176 0.00249
Cs15 0.00131 -0.00075 -0.00125

Cs9 moved by -0.01500 -0.00001 0.00000
O1 -0.00803 -0.00042 -0.00328
O2 0.00203 0.00022 0.00020
O3 -0.00022 -0.00057 -0.00167
O4 -0.00459 0.00389 -0.00377
O5 -0.00067 -0.00081 0.00260
O6 -0.00039 -0.00039 -0.00011
O7 -0.00072 -0.00053 -0.00028
O8 -0.00039 -0.00030 0.00016
O9 0.00060 -0.00352 -0.00181
O10 -0.00695 -0.00613 -0.00010
O11 0.00084 0.00102 0.00221
O12 -0.00032 -0.00134 0.00468
O13 0.00046 -0.00143 -0.00248
O14 -0.00649 -0.00842 0.00643
O15 -0.00141 0.00034 -0.00084
O16 -0.00420 0.00098 0.00056
O17 0.00387 -0.00071 -0.00051
O18 0.00000 0.00135 0.00050
O19 -0.00025 0.00254 -0.00033
O20 -0.00097 -0.00232 0.00024
O21 -0.00161 -0.00433 0.00126
O22 -0.00141 -0.00108 -0.00135
O23 -0.00059 0.00040 0.00024
O24 0.00051 0.00149 0.00019
Na1 -0.00060 -0.00045 -0.00015
Na2 0.00026 0.00032 0.00059
Na3 0.00056 0.00053 -0.00024
P1 0.00212 0.01212 -0.00873
V1 -0.00384 -0.00347 0.00571
V2 -0.00037 -0.00122 -0.00057
As1 0.00269 0.00152 0.00077
Nb1 -0.00305 -0.00322 -0.00862
Nb2 -0.00338 0.01288 0.00919
Cs1 -0.00019 0.00022 0.00038
Cs2 -0.00104 0.00032 -0.00079
Cs3 -0.00095 0.00045 -0.00029
Cs4 -0.00947 0.00045 0.00125
Cs5 -0.00003 -0.00059 -0.00020
Cs6 -0.00298 -0.00353 0.00227
Cs7 -0.00012 0.00090 0.00150
Cs8 -0.00083 0.00031 -0.00087
Cs9 0.05039 0.00697 0.00140
Cs10 0.00016 0.00019 0.00046
Cs11 0.00194 -0.00064 0.00013
Cs12 0.00128 0.00009 0.00071
Cs13 -0.00218 -0.00569 -0.00341
Cs14 -0.00072 0.00239 -0.00252
Cs15 0.00126 -0.00086 -0.00067

Cs9 moved by 0.00045 0.01499 -0.00001
O1 -0.00345 0.00928 -0.00945
O2 -0.00356 0.00045 -0.00045
O3 -0.00025 -0.00050 -0.00038
O4 0.00284 0.00828 -0.00244
O5 0.00071 0.00245 -0.00172
O6 -0.00038 -0.00034 0.00013
O7 0.00064 -0.00542 -0.00227
O8 -0.00041 0.00047 0.00008
O9 0.00265 -0.00421 -0.00207
O10 0.00797 0.00969 0.00360
O11 0.00109 0.00078 0.00236
O12 0.00207 -0.00016 0.00513
O13 0.00097 -0.00195 -0.00298
O14 0.00634 0.00683 -0.00047
O15 -0.00110 0.00020 -0.00069
O16 0.00351 0.00186 0.00077
O17 -0.00153 -0.00012 0.00042
O18 0.00025 0.00123 -0.00098
O19 0.00058 -0.00409 -0.00027
O20 -0.00093 -0.00268 0.00086
O21 0.00015 0.00357 0.00066
O22 0.00014 -0.00002 0.00297
O23 -0.00060 0.00081 0.00045
O24 -0.00024 0.00004 -0.00010
Na1 -0.00008 0.00048 -0.00024
Na2 -0.00069 0.00122 0.00027
Na3 -0.00016 -0.00023 -0.00036
P1 -0.01326 0.00403 -0.00877
V1 0.00392 0.00606 -0.01021
V2 -0.00088 -0.00197 -0.00005
As1 0.00263 0.00130 -0.00021
Nb1 0.00446 0.00206 0.00872
Nb2 -0.01355 0.00557 0.01033
Cs1 0.00116 0.00181 0.00077
Cs2 -0.00043 -0.00054 -0.00105
Cs3 -0.00018 -0.00016 -0.00012
Cs4 0.00113 -0.00296 0.00142
Cs5 0.00067 0.00026 -0.00042
Cs6 0.00504 0.00245 -0.00352
Cs7 -0.00110 0.00002 0.00130
Cs8 -0.00085 0.00039 -0.00054
Cs9 -0.00834 -0.05997 0.00973
Cs10 0.00000 0.00151 0.00001
Cs11 -0.00076 0.01041 0.00161
Cs12 0.00014 -0.00156 0.00004
Cs13 0.00495 0.00201 0.00283
Cs14 -0.00255 0.00197 -0.00370
Cs15 0.00132 -0.00071 -0.00100

Cs9 moved by -0.00045 -0.01499 0.00001
O1 -0.00162 -0.01085 0.00575
O2 0.00070 0.00023 0.00027
O3 -0.00039 -0.00035 -0.00192
O4 -0.00031 -0.00234 0.00030
O5 -0.00047 -0.00248 0.00169
O6 -0.00042 -0.00040 -0.00042
O7 -0.00045 0.00030 -0.00044
O8 -0.00033 -0.00073 -0.00014
O9 -0.00306 0.00189 -0.00260
O10 -0.00659 -0.00748 0.00040
O11 0.00054 0.00099 0.00100
O12 -0.00189 0.00024 -0.00130
O13 -0.00292 0.00277 -0.00188
O14 -0.00600 -0.00786 0.00573
O15 -0.00153 0.00049 -0.00113
O16 -0.00080 -0.00130 -0.00101
O17 0.00374 -0.00090 -0.00062
O18 -0.00009 0.00168 0.00015
O19 -0.00044 0.00484 -0.00012
O20 -0.00098 -0.00188 0.00028
O21 0.00032 -0.00798 -0.00005
O22 -0.00127 -0.00162 -0.00219
O23 -0.00065 0.00028 0.00012
O24 -0.00256 0.00515 0.00472
Na1 0.00040 -0.00151 0.00029
Na2 0.00008 -0.00015 0.00093
Na3 0.00039 0.00086 0.00020
P1 0.01579 -0.00483 0.01096
V1 -0.00490 -0.00511 0.00826
V2 -0.00007 -0.00082 0.00028
As1 0.00273 0.00149 0.00104
Nb1 -0.00260 -0.00158 -0.00833
Nb2 0.01315 -0.00602 -0.00997
Cs1 0.00118 -0.00137 -0.00025
Cs2 -0.00088 0.00062 -0.00045
Cs3 0.00035 0.00148 0.00029
Cs4 -0.00161 0.00234 0.00034
Cs5 0.00012 -0.00092 0.00012
Cs6 -0.00372 -0.00224 0.00194
Cs7 0.00034 0.00026 -0.00138
Cs8 -0.00080 0.00026 -0.00014
Cs9 0.00866 0.05966 -0.01045
Cs10 -0.00076 -0.00151 0.00095
Cs11 0.00031 -0.00899 -0.00151
Cs12 -0.00021 0.00210 0.00106
Cs13 -0.00344 -0.00459 -0.00355
Cs14 0.00176 -0.00133 0.00370
Cs15 0.00125 -0.00089 -0.00092

Cs9 moved by 0.00408 0.00006 0.01444
O1 0.00151 -0.00780 0.00633
O2 -0.00366 0.00006 -0.00048
O3 -0.00047 -0.00045 -0.00311
O4 0.00307 0.00049 0.00376
O5 -0.00160 -0.00090 -0.00432
O6 -0.00002 -0.00008 -0.00197
O7 0.00033 -0.00434 -0.00273
O8 -0.00055 -0.00045 -0.00157
O9 -0.00258 0.00228 -0.00129
O10 0.00721 0.00712 0.00788
O11 -0.00008 0.00025 -0.00120
O12 -0.00129 0.00145 -0.00167
O13 -0.00113 0.00044 0.00396
O14 -0.00290 -0.00467 0.00597
O15 -0.00152 0.00031 -0.00234
O16 0.00330 0.00109 0.00353
O17 0.00225 -0.00055 -0.00022
O18 0.00055 0.00200 -0.00264
O19 0.00026 0.00166 0.00007
O20 -0.00062 -0.00207 -0.00159
O21 0.00006 -0.00239 0.00365
O22 -0.00028 -0.00033 -0.00156
O23 -0.00047 0.00039 -0.00160
O24 -0.00133 0.00225 0.00132
Na1 0.00048 -0.00071 0.00091
Na2 -0.00038 0.00053 0.00178
Na3 0.00008 0.00003 0.00160
P1 0.01104 -0.01312 0.01068
V1 -0.00332 -0.00250 0.00257
V2 0.00000 -0.00098 0.00341
As1 0.00198 0.00126 0.00363
Nb1 0.00738 0.00627 0.00709
Nb2 -0.00819 0.00653 -0.00377
Cs1 0.00138 0.00031 -0.00182
Cs2 -0.00062 -0.00005 0.00093
Cs3 0.00051 0.00084 0.00172
Cs4 0.00216 -0.00029 -0.00244
Cs5 0.00045 -0.00023 0.00111
Cs6 -0.00094 -0.00112 -0.00217
Cs7 -0.00234 0.00214 0.00314
Cs8 -0.00062 0.00026 0.00146
Cs9 -0.01523 0.00723 -0.04741
Cs10 -0.00067 -0.00047 0.00188
Cs11 -0.00083 0.00055 -0.00352
Cs12 -0.00025 0.00038 0.00647
Cs13 0.00400 0.00233 0.00029
Cs14 0.00271 -0.00435 0.00404
Cs15 0.00122 -0.00074 0.00027

Cs9 moved by -0.00408 -0.00006 -0.01444
O1 -0.00656 0.00607 -0.00972
O2 0.00079 0.00061 0.00031
O3 -0.00017 -0.00041 0.00079
O4 -0.00083 0.00554 -0.00606
O5 0.00180 0.00084 0.00423
O6 -0.00078 -0.00066 0.00168
O7 -0.00014 -0.00081 0.00004
O8 -0.00018 0.00020 0.00151
O9 0.00216 -0.00466 -0.00341
O10 -0.00597 -0.00491 -0.00398
O11 0.00171 0.00151 0.00457
O12 0.00146 -0.00140 0.00550
O13 -0.00080 0.00041 -0.00881
O14 0.00351 0.00385 -0.00098
O15 -0.00110 0.00038 0.00052
O16 -0.00055 -0.00042 -0.00370
O17 -0.00009 -0.00046 0.00003
O18 -0.00038 0.00092 0.00179
O19 -0.00012 -0.00094 -0.00042
O20 -0.00129 -0.00249 0.00273
O21 0.00043 -0.00198 -0.00307
O22 -0.00082 -0.00128 0.00237
O23 -0.00078 0.00069 0.00218
O24 -0.00146 0.00292 0.00326
Na1 -0.00017 -0.00032 -0.00084
Na2 -0.00024 0.00054 -0.00058
Na3 0.00015 0.00060 -0.00176
P1 -0.00849 0.01264 -0.00843
V1 0.00240 0.00348 -0.00468
V2 -0.00095 -0.00182 -0.00317
As1 0.00338 0.00153 -0.00279
Nb1 -0.00542 -0.00565 -0.00667
Nb2 0.00760 -0.00698 0.00436
Cs1 0.00096 0.00014 0.00233
Cs2 -0.00069 0.00011 -0.00243
Cs3 -0.00036 0.00047 -0.00156
Cs4 -0.00262 -0.00036 0.00420
Cs5 0.00034 -0.00042 -0.00142
Cs6 0.00219 0.00132 0.00066
Cs7 0.00153 -0.00181 -0.00316
Cs8 -0.00103 0.00040 -0.00214
Cs9 0.01571 -0.00801 0.04671
Cs10 -0.00009 0.00049 -0.00091
Cs11 0.00038 0.00081 0.00357
Cs12 0.00020 0.00017 -0.00552
Cs13 -0.00246 -0.00495 -0.00095
Cs14 -0.00346 0.00486 -0.00399
Cs15 0.00135 -0.00087 -0.00218

Cs10 moved by 0.01500 0.00001 0.00000
O1 0.00169 0.00027 -0.00183
O2 -0.00127 0.00032 -0.00006
O3 0.00003 0.00077 0.00031
O4 0.00048 0.00089 0.00088
O5 0.00010 0.00007 -0.00049
O6 0.00197 -0.00035 0.00021
O7 0.00012 -0.00273 -0.00169
O8 -0.00073 0.00164 -0.00032
O9 -0.00286 -0.00169 0.00117
O10 0.00061 0.00101 0.00114
O11 -0.00069 0.00079 -0.00038
O12 0.00442 0.00117 0.00196
O13 -0.00154 0.00065 -0.00453
O14 0.00032 -0.00038 0.00287
O15 0.00474 -0.00109 -0.00052
O16 0.00600 0.00001 -0.00041
O17 0.00114 -0.00051 -0.00009
O18 0.00062 0.00406 -0.00289
O19 0.00007 0.00028 -0.00006
O20 -0.00193 -0.00222 0.00276
O21 -0.00028 -0.00339 0.00028
O22 -0.00063 -0.00074 0.00087
O23 -0.00132 0.00207 0.00152
O24 -0.00318 -0.00032 -0.00066
Na1 0.00777 -0.00057 -0.00014
Na2 0.00030 0.00065 0.00054
Na3 0.00082 0.00024 -0.00001
P1 0.00533 0.00855 -0.01069
V1 -0.00052 0.00054 -0.00146
V2 -0.00006 -0.01088 0.01172
As1 0.00495 -0.00433 -0.00850
Nb1 0.00076 0.00030 0.00080
Nb2 0.00029 0.00799 0.00950
Cs1 0.00158 0.00007 0.00015
Cs2 -0.00127 -0.00024 -0.00069
Cs3 0.00191 0.00060 0.00008
Cs4 0.00012 -0.00028 0.00089
Cs5 -0.00047 0.00001 -0.00036
Cs6 0.00485 -0.00448 0.00540
Cs7 -0.00033 0.00007 -0.00030
Cs8 0.00153 0.00226 0.00306
Cs9 -0.00040 0.00038 -0.00069
Cs10 -0.04077 -0.00301 -0.00109
Cs11 -0.00088 0.00041 -0.00025
Cs12 -0.00225 0.00099 0.00054
Cs13 0.00246 -0.00369 -0.00289
Cs14 -0.00047 0.00032 0.00028
Cs15 0.00690 0.00344 -0.00593

Cs10 moved by -0.01500 -0.00001 0.00000
O1 -0.00662 -0.00240 -0.00135
O2 -0.00158 0.00035 -0.00012
O3 -0.00042 -0.00172 -0.00266
O4 0.00206 0.00497 -0.00296
O5 0.00013 -0.00010 0.00046
O6 -0.00275 -0.00036 -0.00047
O7 0.00007 -0.00240 -0.00100
O8 -0.00001 -0.00189 0.00026
O9 0.00242 -0.00064 -0.00591
O10 0.00033 0.00089 0.00258
O11 0.00231 0.00097 0.00373
O12 -0.00461 -0.00140 0.00197
O13 -0.00040 0.00023 -0.00034
O14 0.00039 -0.00032 0.00204
O15 -0.00740 0.00174 -0.00125
O16 -0.00323 0.00079 0.00036
O17 0.00105 -0.00050 -0.00010
O18 -0.00077 -0.00098 0.00198
O19 0.00006 0.00047 -0.00031
O20 0.00003 -0.00234 -0.00160
O21 0.00071 -0.00095 0.00037
O22 -0.00050 -0.00089 -0.00007
O23 0.00008 -0.00097 -0.00094
O24 0.00056 0.00553 0.00526
Na1 -0.00750 -0.00046 0.00022
Na2 -0.00091 0.00042 0.00066
Na3 -0.00059 0.00039 -0.00015
P1 -0.00261 -0.00942 0.01314
V1 -0.00040 0.00044 -0.00058
V2 -0.00083 0.00819 -0.01159
As1 0.00039 0.00704 0.00923
Nb1 0.00107 0.00020 -0.00043
Nb2 -0.00095 -0.00841 -0.00892
Cs1 0.00075 0.00038 0.00036
Cs2 -0.00004 0.00031 -0.00081
Cs3 -0.00175 0.00071 0.00008
Cs4 -0.00060 -0.00036 0.00089
Cs5 0.00125 -0.00066 0.00007
Cs6 -0.00353 0.00459 -0.00680
Cs7 -0.00044 0.00023 0.00022
Cs8 -0.00319 -0.00164 -0.00380
Cs9 0.00070 -0.00041 -0.00039
Cs10 0.04014 0.00326 0.00203
Cs11 0.00043 0.00095 0.00030
Cs12 0.00218 -0.00043 0.00053
Cs13 -0.00087 0.00115 0.00226
Cs14 -0.00035 0.00031 -0.00033
Cs15 -0.00423 -0.00493 0.00389

Cs10 moved by 0.00045 0.01499 -0.00001
O1 -0.00118 0.00180 -0.00332
O2 -0.00133 0.00030 -0.00012
O3 0.00099 0.00093 -0.00179
O4 -0.00075 -0.00020 0.00103
O5 0.00015 -0.00051 -0.00008
O6 -0.00028 0.00205 0.00123
O7 0.00011 -0.00206 -0.00140
O8 0.00024 -0.00562 0.00009
O9 -0.00259 0.00189 -0.00005
O10 0.00048 0.00085 0.00260
O11 0.00222 0.00208 0.00485
O12 0.00091 0.00205 0.00154
O13 -0.00157 0.00135 -0.00523
O14 0.00023 -0.00052 0.00233
O15 -0.00193 0.00730 -0.00672
O16 0.00086 0.00573 0.00335
O17 0.00113 -0.00052 -0.00010
O18 0.00298 0.00343 -0.00064
O19 -0.00001 0.00085 -0.00017
O20 0.00018 -0.00037 -0.00119
O21 -0.00046 -0.00676 0.00056
O22 -0.00026 -0.00095 0.00104
O23 0.00065 -0.00169 -0.00073
O24 -0.00419 0.00494 0.00160
Na1 0.00071 -0.00341 0.00014
Na2 -0.00058 -0.00019 0.00038
Na3 -0.00028 0.00119 -0.00037
P1 0.01303 0.00463 -0.00957
V1 -0.00065 0.00003 -0.00133
V2 -0.01197 0.00845 -0.01135
As1 -0.00468 0.00410 0.00743
Nb1 0.00081 0.00021 0.00001
Nb2 0.00918 0.00720 0.01020
Cs1 0.00136 -0.00033 0.00010
Cs2 -0.00024 0.00129 -0.00091
Cs3 0.00016 0.00295 0.00033
Cs4 -0.00010 0.00024 0.00082
Cs5 0.00078 -0.00184 -0.00047
Cs6 -0.00352 0.00145 -0.00489
Cs7 -0.00036 0.00026 0.00025
Cs8 0.00159 0.00077 0.00259
Cs9 -0.00005 0.00151 -0.00099
Cs10 -0.00455 -0.05508 0.01085
Cs11 -0.00045 -0.00068 -0.00025
Cs12 -0.00001 0.01124 0.00069
Cs13 -0.00177 -0.00052 0.00214
Cs14 -0.00043 0.00040 -0.00017
Cs15 0.00545 -0.00029 -0.00427

Cs10 moved by -0.00045 -0.01499 0.00001
O1 -0.00386 -0.00409 0.00038
O2 -0.00152 0.00037 -0.00006
O3 -0.00158 -0.00185 -0.00056
O4 0.00330 0.00605 -0.00312
O5 0.00007 0.00047 0.00004
O6 -0.00046 -0.00295 -0.00172
O7 0.00008 -0.00307 -0.00130
O8 -0.00097 0.00538 -0.00014
O9 0.00217 -0.00427 -0.00464
O10 0.00046 0.00106 0.00113
O11 -0.00059 -0.00031 -0.00148
O12 -0.00094 -0.00215 0.00237
O13 -0.00037 -0.00047 0.00035
O14 0.00049 -0.00018 0.00257
O15 -0.00081 -0.00629 0.00449
O16 0.00190 -0.00457 -0.00302
O17 0.00105 -0.00049 -0.00010
O18 -0.00284 -0.00042 -0.00026
O19 0.00014 -0.00010 -0.00019
O20 -0.00209 -0.00420 0.00233
O21 0.00088 0.00243 0.00007
O22 -0.00087 -0.00069 -0.00024
O23 -0.00190 0.00276 0.00131
O24 0.00141 0.00034 0.00305
Na1 -0.00038 0.00238 -0.00007
Na2 -0.00004 0.00126 0.00082
Na3 0.00051 -0.00055 0.00022
P1 -0.01043 -0.00534 0.01202
V1 -0.00027 0.00095 -0.00070
V2 0.01086 -0.01121 0.01141
As1 0.01009 -0.00128 -0.00661
Nb1 0.00102 0.00029 0.00035
Nb2 -0.00963 -0.00772 -0.00959
Cs1 0.00097 0.00078 0.00041
Cs2 -0.00107 -0.00122 -0.00060
Cs3 0.00000 -0.00163 -0.00016
Cs4 -0.00039 -0.00089 0.00096
Cs5 0.00001 0.00118 0.00019
Cs6 0.00481 -0.00120 0.00337
Cs7 -0.00041 0.00003 -0.00032
Cs8 -0.00326 -0.00009 -0.00329
Cs9 0.00035 -0.00154 -0.00008
Cs10 0.00410 0.05493 -0.00991
Cs11 0.00001 0.00205 0.00030
Cs12 -0.00007 -0.01080 0.00038
Cs13 0.00333 -0.00206 -0.00279
Cs14 -0.00040 0.00023 0.00012
Cs15 -0.00284 -0.00135 0.00233

Cs10 moved by 0.00408 0.00006 0.01444
O1 -0.00207 -0.00388 0.00529
O2 -0.00200 0.00021 -0.00176
O3 0.00125 -0.00001 0.00358
O4 0.00270 0.00434 -0.00001
O5 0.00046 0.00057 -0.00183
O6 0.00048 0.00158 0.00466
O7 -0.00001 -0.00334 -0.00327
O8 -0.00102 0.00327 0.00043
O9 0.00208 -0.00034 -0.00177
O10 -0.00018 0.00107 -0.00202
O11 -0.00093 0.00102 -0.00144
O12 0.00294 0.00076 0.00846
O13 -0.00208 0.00046 -0.00586
O14 0.00135 0.00029 -0.00030
O15 -0.00057 -0.00565 0.00721
O16 0.00156 0.00341 0.00537
O17 0.00164 -0.00035 -0.00159
O18 -0.00289 0.00178 0.00524
O19 0.00050 0.00019 -0.00178
O20 0.00031 -0.00260 -0.00003
O21 -0.00068 -0.00439 0.00112
O22 -0.00132 -0.00138 -0.00184
O23 0.00046 -0.00033 0.00060
O24 -0.00494 0.00211 0.00631
Na1 0.00212 -0.00037 -0.00308
Na2 -0.00004 0.00043 0.00191
Na3 0.00051 0.00019 0.00096
P1 -0.00934 -0.00693 -0.00343
V1 -0.00094 0.00065 0.00236
V2 0.01192 -0.01377 0.00735
As1 -0.00574 0.00476 -0.00023
Nb1 0.00114 0.00037 0.00458
Nb2 0.01009 0.01005 0.00783
Cs1 0.00139 0.00011 0.00201
Cs2 -0.00099 -0.00005 0.00072
Cs3 0.00082 0.00044 -0.00261
Cs4 -0.00003 -0.00038 0.00221
Cs5 0.00001 -0.00032 0.00445
Cs6 0.00753 -0.00537 0.00402
Cs7 -0.00049 0.00030 0.00119
Cs8 0.00303 0.00308 0.00199
Cs9 0.00002 -0.00036 0.00081
Cs10 -0.01290 0.00864 -0.05755
Cs11 -0.00057 0.00092 0.00429
Cs12 -0.00073 0.00049 -0.00356
Cs13 -0.00163 0.00038 -0.00075
Cs14 -0.00037 0.00037 0.00164
Cs15 -0.00181 -0.00252 -0.00183

Cs10 moved by -0.00408 -0.00006 -0.01444
O1 -0.00297 0.00149 -0.00815
O2 -0.00085 0.00047 0.00158
O3 -0.00188 -0.00086 -0.00591
O4 -0.00016 0.00150 -0.00204
O5 -0.00024 -0.00060 0.00179
O6 -0.00119 -0.00254 -0.00519
O7 0.00021 -0.00178 0.00058
O8 0.00028 -0.00355 -0.00050
O9 -0.00250 -0.00199 -0.00288
O10 0.00112 0.00084 0.00574
O11 0.00257 0.00072 0.00479
O12 -0.00278 -0.00071 -0.00458
O13 0.00012 0.00040 0.00100
O14 -0.00063 -0.00100 0.00521
O15 -0.00214 0.00684 -0.00944
O16 0.00120 -0.00224 -0.00512
O17 0.00054 -0.00066 0.00140
O18 0.00302 0.00121 -0.00616
O19 -0.00037 0.00055 0.00142
O20 -0.00222 -0.00195 0.00114
O21 0.00111 0.00003 -0.00046
O22 0.00019 -0.00026 0.00262
O23 -0.00170 0.00141 -0.00004
O24 0.00216 0.00313 -0.00165
Na1 -0.00178 -0.00067 0.00314
Na2 -0.00058 0.00064 -0.00070
Na3 -0.00028 0.00045 -0.00111
P1 0.01202 0.00620 0.00563
V1 0.00002 0.00034 -0.00440
V2 -0.01304 0.01122 -0.00718
As1 0.01112 -0.00199 0.00115
Nb1 0.00069 0.00012 -0.00422
Nb2 -0.01052 -0.01036 -0.00728
Cs1 0.00094 0.00034 -0.00150
Cs2 -0.00031 0.00013 -0.00221
Cs3 -0.00066 0.00088 0.00278
Cs4 -0.00045 -0.00026 -0.00044
Cs5 0.00079 -0.00034 -0.00480
Cs6 -0.00608 0.00543 -0.00544
Cs7 -0.00028 -0.00001 -0.00126
Cs8 -0.00477 -0.00249 -0.00270
Cs9 0.00027 0.00033 -0.00189
Cs10 0.01211 -0.00926 0.05853
Cs11 0.00012 0.00044 -0.00418
Cs12 0.00067 0.00011 0.00464
Cs13 0.00320 -0.00295 0.00007
Cs14 -0.00045 0.00027 -0.00168
Cs15 0.00439 0.00091 -0.00004

Cs11 moved by 0.01500 0.00001 0.00000
O1 0.00088 -0.00064 -0.00077
O2 -0.00460 0.00040 -0.00032
O3 -0.00036 -0.00032 -0.00044
O4 0.00111 0.00154 -0.00156
O5 0.00121 0.00109 -0.00126
O6 -0.00047 -0.00034 0.00002
O7 0.00059 -0.00252 -0.00461
O8 -0.00040 0.00000 -0.00006
O9 -0.00158 -0.00280 -0.00476
O10 0.00287 -0.00019 0.00121
O11 0.00092 0.00075 0.00127
O12 0.00046 -0.00069 0.00002
O13 -0.00015 0.00038 -0.00148
O14 0.00177 0.00204 0.00278
O15 -0.00130 0.00033 -0.00080
O16 0.00624 -0.00026 0.00108
O17 -0.00253 0.00031 0.00033
O18 0.00015 0.00154 -0.00104
O19 0.00254 -0.00030 -0.00184
O20 -0.00095 -0.00239 0.00114
O21 -0.00044 -0.00352 0.00068
O22 0.00084 0.00032 0.00279
O23 -0.00064 0.00069 0.00061
O24 -0.00311 0.00292 0.00402
Na1 0.00088 -0.00061 0.00035
Na2 -0.00141 0.00083 0.00028
Na3 -0.00039 0.00016 -0.00008
P1 0.00039 0.00527 0.00701
V1 0.00469 -0.00686 -0.01001
V2 -0.00053 -0.00151 0.00049
As1 0.00274 0.00128 -0.00024
Nb1 0.00525 -0.00482 0.00744
Nb2 0.00306 0.00730 -0.00953
Cs1 0.01193 0.00012 0.00015
Cs2 -0.00024 -0.00024 -0.00086
Cs3 0.00053 0.00068 -0.00001
Cs4 0.00127 -0.00069 0.00119
Cs5 0.00117 -0.00007 -0.00038
Cs6 0.00435 -0.00295 -0.00484
Cs7 -0.00065 0.00114 -0.00114
Cs8 -0.00084 0.00031 0.00002
Cs9 -0.00202 -0.00047 -0.00056
Cs10 -0.00104 -0.00021 0.00032
Cs11 -0.03721 0.00372 0.00633
Cs12 -0.00040 0.00050 0.00041
Cs13 0.00339 -0.00485 0.00370
Cs14 0.00075 0.00431 0.00434
Cs15 0.00131 -0.00076 -0.00139

Cs11 moved by -0.01500 -0.00001 0.00000
O1 -0.00584 -0.00149 -0.00240
O2 0.00176 0.00029 0.00012
O3 -0.00028 -0.00054 -0.00187
O4 0.00140 0.00431 -0.00051
O5 -0.00098 -0.00112 0.00123
O6 -0.00033 -0.00039 -0.00031
O7 -0.00035 -0.00263 0.00191
O8 -0.00034 -0.00025 -0.00001
O9 0.00104 0.00044 0.00004
O10 -0.00179 0.00193 0.00258
O11 0.00071 0.00101 0.00208
O12 -0.00032 0.00076 0.00381
O13 -0.00149 0.00068 -0.00342
O14 -0.00110 -0.00273 0.00217
O15 -0.00134 0.00036 -0.00103
O16 -0.00347 0.00112 -0.00112
O17 0.00470 -0.00133 -0.00053
O18 0.00001 0.00138 0.00020
O19 -0.00253 0.00111 0.00165
O20 -0.00096 -0.00217 -0.00001
O21 0.00087 -0.00083 -0.00004
O22 -0.00197 -0.00196 -0.00200
O23 -0.00061 0.00040 -0.00004
O24 0.00030 0.00226 0.00059
Na1 -0.00056 -0.00042 -0.00029
Na2 0.00080 0.00024 0.00092
Na3 0.00063 0.00048 -0.00007
P1 0.00245 -0.00602 -0.00471
V1 -0.00560 0.00793 0.00807
V2 -0.00042 -0.00128 -0.00025
As1 0.00262 0.00151 0.00109
Nb1 -0.00344 0.00525 -0.00701
Nb2 -0.00366 -0.00771 0.00989
Cs1 -0.00976 0.00031 0.00042
Cs2 -0.00107 0.00030 -0.00064
Cs3 -0.00036 0.00064 0.00017
Cs4 -0.00175 0.00005 0.00059
Cs5 -0.00038 -0.00059 0.00008
Cs6 -0.00304 0.00308 0.00320
Cs7 -0.00011 -0.00084 0.00107
Cs8 -0.00082 0.00035 -0.00070
Cs9 0.00231 0.00046 -0.00052
Cs10 0.00027 0.00021 0.00067
Cs11 0.03665 -0.00257 -0.00641
Cs12 0.00033 0.00005 0.00066
Cs13 -0.00183 0.00234 -0.00443
Cs14 -0.00158 -0.00362 -0.00433
Cs15 0.00126 -0.00085 -0.00053

Cs11 moved by 0.00045 0.01499 -0.00001
O1 -0.00259 0.00280 0.00179
O2 0.00064 0.00006 0.00036
O3 -0.00039 -0.00037 -0.00164
O4 -0.00065 0.00052 -0.00149
O5 -0.00057 -0.00298 0.00135
O6 -0.00046 -0.00038 -0.00024
O7 0.00040 0.00114 0.00096
O8 -0.00032 -0.00067 -0.00003
O9 -0.00269 0.00109 -0.00339
O10 0.00022 0.00316 0.00414
O11 0.00058 0.00108 0.00108
O12 -0.00104 -0.00036 -0.00057
O13 -0.00225 0.00247 -0.00220
O14 0.00111 0.00048 0.00079
O15 -0.00148 0.00045 -0.00099
O16 0.00112 0.00101 0.00175
O17 0.00306 -0.00106 -0.00062
O18 -0.00005 0.00164 0.00009
O19 0.00089 0.00580 -0.00149
O20 -0.00102 -0.00184 0.00055
O21 -0.00031 -0.00617 0.00059
O22 -0.00114 -0.00211 -0.00199
O23 -0.00066 0.00030 0.00037
O24 -0.00234 0.00439 0.00404
Na1 0.00039 -0.00133 0.00028
Na2 0.00014 -0.00043 0.00112
Na3 0.00032 0.00093 0.00009
P1 0.00895 0.00267 0.00746
V1 -0.00748 0.00178 0.01002
V2 -0.00015 -0.00088 0.00019
As1 0.00280 0.00146 0.00062
Nb1 -0.00425 0.00331 -0.00965
Nb2 0.00788 0.00590 -0.00829
Cs1 0.00173 -0.00243 -0.00010
Cs2 -0.00081 0.00066 -0.00060
Cs3 0.00028 0.00129 0.00015
Cs4 -0.00059 0.00155 0.00061
Cs5 0.00005 -0.00099 0.00005
Cs6 -0.00300 0.00099 0.00234
Cs7 0.00051 0.00098 -0.00161
Cs8 -0.00083 0.00029 -0.00037
Cs9 0.00139 0.00960 -0.00109
Cs10 -0.00067 -0.00136 0.00081
Cs11 0.00168 -0.03896 -0.00683
Cs12 -0.00025 0.00119 0.00072
Cs13 -0.00290 -0.00004 -0.00396
Cs14 0.00353 0.00417 0.00581
Cs15 0.00126 -0.00090 -0.00096

Cs11 moved by -0.00045 -0.01499 0.00001
O1 -0.00241 -0.00515 -0.00523
O2 -0.00350 0.00060 -0.00054
O3 -0.00025 -0.00048 -0.00066
O4 0.00321 0.00531 -0.00056
O5 0.00079 0.00295 -0.00139
O6 -0.00034 -0.00036 -0.00005
O7 -0.00018 -0.00632 -0.00364
O8 -0.00042 0.00041 -0.00003
O9 0.00226 -0.00349 -0.00133
O10 0.00095 -0.00154 -0.00035
O11 0.00105 0.00069 0.00228
O12 0.00121 0.00041 0.00440
O13 0.00038 -0.00148 -0.00273
O14 -0.00052 -0.00088 0.00419
O15 -0.00115 0.00023 -0.00083
O16 0.00163 -0.00005 -0.00187
O17 -0.00088 0.00006 0.00042
O18 0.00021 0.00127 -0.00093
O19 -0.00079 -0.00494 0.00113
O20 -0.00089 -0.00273 0.00059
O21 0.00073 0.00184 0.00007
O22 0.00001 0.00048 0.00278
O23 -0.00059 0.00078 0.00020
O24 -0.00047 0.00080 0.00057
Na1 -0.00007 0.00030 -0.00022
Na2 -0.00075 0.00150 0.00006
Na3 -0.00008 -0.00029 -0.00024
P1 -0.00629 -0.00334 -0.00520
V1 0.00648 -0.00089 -0.01191
V2 -0.00080 -0.00191 0.00004
As1 0.00256 0.00133 0.00022
Nb1 0.00614 -0.00279 0.01010
Nb2 -0.00833 -0.00641 0.00867
Cs1 0.00065 0.00288 0.00061
Cs2 -0.00050 -0.00059 -0.00090
Cs3 -0.00012 0.00002 0.00002
Cs4 0.00011 -0.00220 0.00117
Cs5 0.00074 0.00033 -0.00036
Cs6 0.00430 -0.00075 -0.00390
Cs7 -0.00129 -0.00067 0.00156
Cs8 -0.00082 0.00037 -0.00031
Cs9 -0.00110 -0.00969 -0.00001
Cs10 -0.00009 0.00137 0.00017
Cs11 -0.00241 0.04030 0.00709
Cs12 0.00018 -0.00064 0.00035
Cs13 0.00443 -0.00255 0.00326
Cs14 -0.00427 -0.00350 -0.00574
Cs15 0.00131 -0.00071 -0.00096

Cs11 moved by 0.00408 0.00006 0.01444
O1 -0.00140 0.00147 0.00377
O2 -0.00360 0.00067 -0.00013
O3 -0.00047 -0.00076 -0.00361
O4 -0.00083 -0.00036 -0.00034
O5 0.00026 0.00076 -0.00167
O6 -0.00015 -0.00051 -0.00202
O7 -0.00397 0.00097 -0.00559
O8 -0.00033 -0.00011 -0.00123
O9 -0.00416 -0.00205 -0.00265
O10 0.00180 0.00090 0.00845
O11 -0.00026 -0.00004 -0.00159
O12 -0.00122 -0.00100 -0.00199
O13 0.00106 -0.00001 0.00501
O14 0.00071 -0.00358 0.00825
O15 -0.00158 0.00069 -0.00251
O16 0.00497 0.00228 0.00108
O17 0.00313 -0.00119 -0.00005
O18 0.00066 0.00243 -0.00334
O19 0.00056 -0.00116 0.00435
O20 -0.00054 -0.00173 -0.00181
O21 0.00058 -0.00123 0.00076
O22 -0.00071 -0.00170 -0.00195
O23 -0.00054 0.00031 -0.00148
O24 -0.00116 0.00307 0.00112
Na1 0.00057 -0.00071 0.00147
Na2 -0.00055 0.00092 0.00411
Na3 0.00022 0.00027 0.00131
P1 0.00925 0.00779 0.00939
V1 -0.00710 0.01035 0.00219
V2 -0.00003 -0.00143 0.00394
As1 0.00222 0.00136 0.00402
Nb1 0.00856 -0.00931 0.00272
Nb2 -0.00914 -0.00508 -0.00162
Cs1 0.00257 0.00014 -0.00372
Cs2 -0.00073 0.00007 0.00070
Cs3 0.00019 0.00079 0.00140
Cs4 -0.00006 -0.00015 -0.00163
Cs5 0.00049 -0.00027 0.00147
Cs6 -0.00244 0.00219 -0.00061
Cs7 -0.00153 -0.00152 0.00143
Cs8 -0.00064 0.00021 0.00156
Cs9 -0.00053 0.00139 -0.00406
Cs10 -0.00082 -0.00031 0.00472
Cs11 -0.00402 -0.00547 -0.03897
Cs12 -0.00013 0.00061 0.00204
Cs13 0.00548 -0.00599 0.00238
Cs14 0.00419 0.00676 0.00440
Cs15 0.00120 -0.00084 0.00055

Cs11 moved by -0.00408 -0.00006 -0.01444
O1 -0.00364 -0.00393 -0.00727
O2 0.00074 0.00000 -0.00004
O3 -0.00018 -0.00009 0.00130
O4 0.00339 0.00625 -0.00174
O5 -0.00004 -0.00079 0.00164
O6 -0.00066 -0.00022 0.00174
O7 0.00415 -0.00608 0.00294
O8 -0.00040 -0.00015 0.00117
O9 0.00373 -0.00033 -0.00211
O10 -0.00079 0.00093 -0.00463
O11 0.00188 0.00181 0.00496
O12 0.00140 0.00108 0.00584
O13 -0.00297 0.00094 -0.00994
O14 -0.00003 0.00289 -0.00326
O15 -0.00104 -0.00001 0.00069
O16 -0.00225 -0.00132 -0.00129
O17 -0.00096 0.00018 -0.00014
O18 -0.00049 0.00048 0.00250
O19 -0.00061 0.00195 -0.00445
O20 -0.00137 -0.00283 0.00294
O21 -0.00014 -0.00310 -0.00012
O22 -0.00040 0.00007 0.00276
O23 -0.00071 0.00078 0.00206
O24 -0.00164 0.00210 0.00345
Na1 -0.00025 -0.00033 -0.00141
Na2 -0.00007 0.00016 -0.00287
Na3 0.00001 0.00037 -0.00147
P1 -0.00665 -0.00867 -0.00716
V1 0.00611 -0.00928 -0.00427
V2 -0.00093 -0.00136 -0.00371
As1 0.00315 0.00142 -0.00319
Nb1 -0.00662 0.00964 -0.00236
Nb2 0.00861 0.00457 0.00223
Cs1 -0.00021 0.00032 0.00423
Cs2 -0.00058 0.00000 -0.00220
Cs3 -0.00003 0.00052 -0.00123
Cs4 -0.00042 -0.00050 0.00341
Cs5 0.00030 -0.00039 -0.00178
Cs6 0.00371 -0.00198 -0.00090
Cs7 0.00075 0.00180 -0.00150
Cs8 -0.00102 0.00045 -0.00224
Cs9 0.00084 -0.00143 0.00300
Cs10 0.00007 0.00032 -0.00380
Cs11 0.00376 0.00694 0.03915
Cs12 0.00007 -0.00007 -0.00097
Cs13 -0.00400 0.00353 -0.00309
Cs14 -0.00491 -0.00595 -0.00436
Cs15 0.00138 -0.00077 -0.00246

Cs12 moved by 0.01500 0.00001 0.00000
O1 0.00154 -0.00060 0.00003
O2 -0.00123 0.00028 -0.00010
O3 -0.00269 -0.00217 0.00002
O4 -0.00031 0.00351 0.00246
O5 0.00009 0.00012 -0.00052
O6 0.00157 -0.00041 -0.00009
O7 0.00014 -0.00278 -0.00179
O8 0.00234 -0.00222 0.00153
O9 -0.00118 0.00060 -0.00054
O10 0.00054 0.00099 0.00120
O11 -0.00053 0.00013 -0.00038
O12 0.00350 -0.00167 0.00263
O13 -0.00151 0.00101 -0.00452
O14 0.00040 -0.00031 0.00263
O15 0.00315 -0.00063 -0.00115
O16 0.00475 0.00157 -0.00071
O17 0.00109 -0.00048 -0.00013
O18 -0.00159 -0.00016 -0.00047
O19 0.00006 0.00029 -0.00018
O20 -0.00157 -0.00298 0.00171
O21 -0.00035 -0.00039 -0.00093
O22 -0.00073 -0.00072 0.00054
O23 -0.00273 -0.00019 0.00218
O24 -0.00287 0.00375 0.00215
Na1 0.00170 -0.00082 -0.00002
Na2 0.00018 0.00063 0.00071
Na3 0.00102 0.00005 0.00020
P1 0.00325 -0.00891 -0.00956
V1 -0.00045 0.00053 -0.00113
V2 0.00081 0.00772 0.00628
As1 0.00529 0.00599 -0.00495
Nb1 0.00070 0.00034 0.00087
Nb2 0.00096 -0.00761 0.00683
Cs1 0.00148 0.00006 0.00026
Cs2 -0.00204 -0.00029 -0.00107
Cs3 0.01032 0.00099 -0.00067
Cs4 0.00026 -0.00017 0.00094
Cs5 -0.00008 -0.00006 -0.00006
Cs6 0.00234 0.00204 0.00109
Cs7 -0.00033 0.00015 -0.00026
Cs8 0.00071 -0.00164 0.00225
Cs9 -0.00117 0.00020 -0.00042
Cs10 -0.00260 0.00010 0.00038
Cs11 -0.00059 0.00048 0.00003
Cs12 -0.02737 0.00549 -0.00388
Cs13 0.00157 -0.00012 -0.00161
Cs14 -0.00049 0.00033 0.00036
Cs15 0.00265 -0.00213 -0.00211

Cs12 moved by -0.01500 -0.00001 0.00000
O1 -0.00651 -0.00152 -0.00319
O2 -0.00163 0.00040 -0.00008
O3 0.00208 0.00129 -0.00231
O4 0.00282 0.00235 -0.00456
O5 0.00013 -0.00015 0.00048
O6 -0.00235 -0.00032 -0.00020
O7 0.00005 -0.00235 -0.00090
O8 -0.00331 0.00190 -0.00182
O9 0.00073 -0.00295 -0.00415
O10 0.00041 0.00092 0.00253
O11 0.00215 0.00163 0.00374
O12 -0.00358 0.00197 0.00127
O13 -0.00044 -0.00014 -0.00035
O14 0.00032 -0.00039 0.00228
O15 -0.00583 0.00130 -0.00071
O16 -0.00200 -0.00076 0.00071
O17 0.00109 -0.00053 -0.00007
O18 0.00173 0.00309 -0.00036
O19 0.00007 0.00045 -0.00018
O20 -0.00033 -0.00159 -0.00056
O21 0.00091 -0.00396 0.00166
O22 -0.00040 -0.00092 0.00025
O23 0.00150 0.00126 -0.00158
O24 0.00008 0.00144 0.00243
Na1 -0.00137 -0.00021 0.00009
Na2 -0.00080 0.00044 0.00049
Na3 -0.00078 0.00058 -0.00036
P1 -0.00050 0.00831 0.01200
V1 -0.00048 0.00045 -0.00091
V2 -0.00172 -0.01058 -0.00611
As1 0.00004 -0.00315 0.00572
Nb1 0.00113 0.00016 -0.00050
Nb2 -0.00160 0.00705 -0.00629
Cs1 0.00085 0.00039 0.00025
Cs2 0.00072 0.00036 -0.00039
Cs3 -0.01020 0.00032 0.00084
Cs4 -0.00074 -0.00047 0.00084
Cs5 0.00087 -0.00060 -0.00024
Cs6 -0.00108 -0.00180 -0.00260
Cs7 -0.00044 0.00015 0.00019
Cs8 -0.00236 0.00233 -0.00296
Cs9 0.00147 -0.00023 -0.00069
Cs10 0.00183 -0.00011 0.00059
Cs11 0.00014 0.00089 0.00003
Cs12 0.02774 -0.00516 0.00500
Cs13 0.00002 -0.00246 0.00096
Cs14 -0.00033 0.00031 -0.00041
Cs15 -0.00008 0.00050 0.00018

Cs12 moved by 0.00045 0.01499 -0.00001
O1 -0.00257 -0.00058 -0.00381
O2 -0.00150 0.00046 -0.00004
O3 -0.00278 -0.00149 -0.00021
O4 0.00323 0.00598 -0.00336
O5 0.00007 0.00043 0.00003
O6 -0.00094 0.00209 -0.00098
O7 0.00007 -0.00290 -0.00119
O8 -0.00093 0.00359 -0.00030
O9 0.00159 -0.00382 -0.00443
O10 0.00049 0.00110 0.00141
O11 -0.00038 -0.00041 -0.00075
O12 -0.00041 0.00283 0.00140
O13 -0.00050 -0.00052 -0.00012
O14 0.00043 -0.00028 0.00261
O15 -0.00302 -0.00184 -0.00301
O16 0.00312 -0.00087 0.00190
O17 0.00109 -0.00057 -0.00009
O18 -0.00164 -0.00124 -0.00065
O19 0.00013 -0.00006 -0.00016
O20 -0.00186 -0.00379 0.00192
O21 0.00155 0.00132 0.00123
O22 -0.00078 -0.00074 -0.00005
O23 -0.00197 0.00283 0.00107
O24 -0.00036 0.00021 0.00245
Na1 -0.00022 0.00134 -0.00003
Na2 -0.00010 0.00115 0.00070
Na3 0.00051 -0.00038 0.00019
P1 -0.00848 0.00378 0.01249
V1 -0.00034 0.00092 -0.00085
V2 0.00831 0.00307 0.00812
As1 0.00939 0.00232 -0.00502
Nb1 0.00101 0.00015 0.00017
Nb2 -0.00787 0.00336 -0.00756
Cs1 0.00099 0.00068 0.00038
Cs2 -0.00107 -0.00166 0.00016
Cs3 -0.00007 -0.00223 -0.00003
Cs4 -0.00042 -0.00079 0.00088
Cs5 0.00009 0.00064 -0.00022
Cs6 0.00233 0.00077 0.00095
Cs7 -0.00040 0.00002 -0.00031
Cs8 -0.00297 0.00133 -0.00297
Cs9 0.00030 -0.00185 -0.00049
Cs10 0.00026 0.01109 0.00044
Cs11 -0.00001 0.00158 0.00032
Cs12 0.00460 -0.02854 -0.00055
Cs13 0.00258 0.00007 -0.00191
Cs14 -0.00040 0.00028 0.00006
Cs15 -0.00014 0.00109 0.00026

Cs12 moved by -0.00045 -0.01499 0.00001
O1 -0.00242 -0.00143 0.00074
O2 -0.00135 0.00022 -0.00014
O3 0.00213 0.00067 -0.00209
O4 -0.00069 -0.00008 0.00129
O5 0.00016 -0.00046 -0.00006
O6 0.00021 -0.00266 0.00051
O7 0.00012 -0.00223 -0.00151
O8 0.00018 -0.00392 0.00021
O9 -0.00202 0.00148 -0.00027
O10 0.00045 0.00081 0.00231
O11 0.00201 0.00218 0.00413
O12 0.00040 -0.00258 0.00250
O13 -0.00145 0.00139 -0.00476
O14 0.00029 -0.00043 0.00230
O15 0.00039 0.00241 0.00113
O16 -0.00043 0.00156 -0.00183
O17 0.00109 -0.00044 -0.00011
O18 0.00182 0.00414 -0.00016
O19 0.00001 0.00080 -0.00020
O20 -0.00004 -0.00077 -0.00078
O21 -0.00112 -0.00572 -0.00054
O22 -0.00035 -0.00090 0.00084
O23 0.00073 -0.00171 -0.00051
O24 -0.00246 0.00497 0.00212
Na1 0.00054 -0.00237 0.00010
Na2 -0.00052 -0.00007 0.00050
Na3 -0.00028 0.00102 -0.00034
P1 0.01109 -0.00451 -0.01004
V1 -0.00058 0.00006 -0.00119
V2 -0.00938 -0.00583 -0.00802
As1 -0.00399 0.00043 0.00581
Nb1 0.00083 0.00034 0.00020
Nb2 0.00739 -0.00381 0.00815
Cs1 0.00135 -0.00023 0.00013
Cs2 -0.00024 0.00175 -0.00163
Cs3 0.00023 0.00355 0.00020
Cs4 -0.00006 0.00015 0.00089
Cs5 0.00069 -0.00130 -0.00009
Cs6 -0.00106 -0.00057 -0.00248
Cs7 -0.00037 0.00028 0.00024
Cs8 0.00130 -0.00069 0.00227
Cs9 0.00000 0.00182 -0.00062
Cs10 -0.00102 -0.01091 0.00053
Cs11 -0.00044 -0.00022 -0.00025
Cs12 -0.00440 0.02877 0.00156
Cs13 -0.00102 -0.00264 0.00127
Cs14 -0.00043 0.00035 -0.00011
Cs15 0.00273 -0.00270 -0.00219

Cs12 moved by 0.00408 0.00006 0.01444
O1 -0.00043 -0.00234 0.00058
O2 -0.00212 0.00072 -0.00195
O3 0.00081 0.00007 0.00287
O4 0.00414 0.00171 -0.00049
O5 0.00029 0.00091 -0.00225
O6 0.00114 -0.00070 0.00295
O7 0.00018 -0.00311 -0.00293
O8 0.00029 -0.00304 0.00260
O9 0.00079 -0.00219 -0.00146
O10 -0.00046 0.00034 -0.00220
O11 -0.00086 -0.00023 -0.00133
O12 0.00226 -0.00097 0.00841
O13 -0.00188 0.00154 -0.00604
O14 0.00168 0.00106 -0.00077
O15 -0.00027 -0.00286 -0.00097
O16 0.00188 0.00317 0.00024
O17 0.00178 -0.00089 -0.00184
O18 -0.00230 -0.00093 0.00467
O19 0.00019 0.00031 -0.00135
O20 -0.00025 -0.00151 -0.00005
O21 -0.00219 -0.00045 0.00043
O22 -0.00123 -0.00171 -0.00201
O23 0.00148 0.00106 0.00037
O24 -0.00340 0.00467 0.00594
Na1 0.00067 -0.00040 -0.00196
Na2 0.00000 0.00046 0.00170
Na3 0.00072 0.00034 0.00121
P1 -0.00774 0.00622 -0.00301
V1 -0.00107 0.00060 0.00274
V2 0.00716 0.01134 0.00343
As1 -0.00416 -0.00235 -0.00116
Nb1 0.00124 -0.00003 0.00487
Nb2 0.00723 -0.01135 0.00647
Cs1 0.00143 0.00011 0.00171
Cs2 -0.00177 0.00093 0.00629
Cs3 0.00374 0.00060 -0.00452
Cs4 0.00002 -0.00039 0.00261
Cs5 0.00015 -0.00029 0.00135
Cs6 0.00322 0.00272 0.00010
Cs7 -0.00058 0.00016 0.00131
Cs8 0.00200 -0.00244 0.00123
Cs9 -0.00037 -0.00045 0.00558
Cs10 -0.00098 0.00020 -0.00365
Cs11 -0.00044 0.00081 0.00157
Cs12 -0.01171 0.00079 -0.02984
Cs13 -0.00065 -0.00244 -0.00093
Cs14 -0.00034 0.00038 0.00170
Cs15 0.00077 -0.00023 -0.00220

Cs12 moved by -0.00408 -0.00006 -0.01444
O1 -0.00452 0.00032 -0.00358
O2 -0.00073 -0.00005 0.00177
O3 -0.00143 -0.00091 -0.00521
O4 -0.00160 0.00414 -0.00153
O5 -0.00006 -0.00095 0.00222
O6 -0.00187 0.00011 -0.00340
O7 0.00001 -0.00202 0.00023
O8 -0.00128 0.00269 -0.00292
O9 -0.00123 -0.00014 -0.00320
O10 0.00140 0.00156 0.00592
O11 0.00250 0.00199 0.00469
O12 -0.00211 0.00105 -0.00452
O13 -0.00007 -0.00067 0.00117
O14 -0.00095 -0.00175 0.00568
O15 -0.00243 0.00354 -0.00092
O16 0.00088 -0.00238 -0.00017
O17 0.00040 -0.00012 0.00165
O18 0.00247 0.00386 -0.00555
O19 -0.00006 0.00044 0.00098
O20 -0.00164 -0.00305 0.00116
O21 0.00272 -0.00394 0.00038
O22 0.00010 0.00008 0.00280
O23 -0.00272 0.00003 0.00017
O24 0.00059 0.00053 -0.00131
Na1 -0.00034 -0.00064 0.00202
Na2 -0.00062 0.00062 -0.00049
Na3 -0.00049 0.00029 -0.00136
P1 0.01043 -0.00692 0.00520
V1 0.00015 0.00038 -0.00477
V2 -0.00821 -0.01432 -0.00321
As1 0.00952 0.00514 0.00206
Nb1 0.00059 0.00053 -0.00451
Nb2 -0.00769 0.01066 -0.00592
Cs1 0.00091 0.00034 -0.00120
Cs2 0.00049 -0.00088 -0.00793
Cs3 -0.00357 0.00072 0.00469
Cs4 -0.00050 -0.00025 -0.00083
Cs5 0.00064 -0.00037 -0.00165
Cs6 -0.00192 -0.00246 -0.00164
Cs7 -0.00019 0.00014 -0.00138
Cs8 -0.00370 0.00315 -0.00191
Cs9 0.00064 0.00041 -0.00657
Cs10 0.00021 -0.00023 0.00462
Cs11 -0.00001 0.00055 -0.00151
Cs12 0.01178 -0.00008 0.03100
Cs13 0.00223 -0.00012 0.00025
Cs14 -0.00048 0.00026 -0.00174
Cs15 0.00179 -0.00137 0.00030

Cs13 moved by 0.01500 0.00001 0.00000
O1 0.00003 -0.00061 -0.00126
O2 -0.00205 0.00030 0.00035
O3 -0.00122 -0.00028 -0.00169
O4 0.00375 0.00279 -0.00111
O5 0.00004 0.00001 -0.00012
O6 -0.00109 -0.00029 0.00039
O7 -0.00015 -0.00246 -0.00149
O8 0.00020 0.00007 0.00000
O9 0.00206 -0.00240 -0.00248
O10 -0.00099 0.00092 0.00127
O11 0.00076 0.00081 0.00141
O12 0.00172 -0.00024 0.00142
O13 -0.00631 0.00092 -0.00338
O14 0.00242 -0.00012 0.00089
O15 -0.00029 0.00007 -0.00015
O16 0.01283 -0.00135 -0.00423
O17 0.00221 -0.00070 0.00038
O18 0.00293 0.00174 -0.00274
O19 0.00060 0.00068 -0.00035
O20 -0.00111 -0.00235 0.00036
O21 -0.00494 -0.00349 0.00057
O22 -0.00078 -0.00096 -0.00008
O23 -0.00102 0.00077 -0.00012
O24 -0.00698 0.00587 0.00588
Na1 0.00031 0.00359 0.00388
Na2 -0.00027 0.00055 0.00079
Na3 0.00013 0.00031 0.00011
P1 -0.00363 0.00190 0.00235
V1 -0.00172 0.00009 0.00034
V2 -0.00217 -0.00196 0.00045
As1 0.00384 0.00122 0.00081
Nb1 0.00185 0.00010 0.00057
Nb2 0.03689 -0.00076 0.00027
Cs1 0.00138 0.00208 -0.00281
Cs2 -0.00067 0.00001 -0.00082
Cs3 0.00095 -0.00519 0.00588
Cs4 0.00121 -0.00455 -0.00445
Cs5 0.00037 -0.00033 -0.00025
Cs6 0.00202 0.00052 -0.00085
Cs7 -0.00057 0.00016 0.00008
Cs8 -0.00109 0.00029 -0.00024
Cs9 0.00312 0.00414 0.00199
Cs10 0.00128 -0.00262 -0.00252
Cs11 0.00239 -0.00310 0.00428
Cs12 0.00073 0.00207 -0.00121
Cs13 -0.05083 0.00208 -0.00209
Cs14 -0.00002 0.00031 0.00003
Cs15 0.00189 -0.00071 -0.00029

Cs13 moved by -0.01500 -0.00001 0.00000
O1 -0.00489 -0.00152 -0.00188
O2 -0.00081 0.00038 -0.00053
O3 0.00057 -0.00057 -0.00061
O4 -0.00120 0.00306 -0.00096
O5 0.00018 -0.00004 0.00008
O6 0.00028 -0.00044 -0.00067
O7 0.00034 -0.00267 -0.00121
O8 -0.00093 -0.00030 -0.00006
O9 -0.00248 0.00007 -0.00222
O10 0.00192 0.00099 0.00244
O11 0.00085 0.00095 0.00193
O12 -0.00153 0.00029 0.00237
O13 0.00430 -0.00003 -0.00158
O14 -0.00168 -0.00058 0.00407
O15 -0.00230 0.00060 -0.00166
O16 -0.00852 0.00214 0.00403
O17 -0.00004 -0.00031 -0.00057
O18 -0.00276 0.00119 0.00185
O19 -0.00046 0.00005 -0.00002
O20 -0.00080 -0.00222 0.00078
O21 0.00531 -0.00094 0.00007
O22 -0.00035 -0.00068 0.00088
O23 -0.00023 0.00033 0.00070
O24 0.00388 -0.00073 -0.00135
Na1 0.00008 -0.00463 -0.00382
Na2 -0.00034 0.00053 0.00041
Na3 0.00011 0.00032 -0.00026
P1 0.00625 -0.00258 0.00003
V1 0.00081 0.00090 -0.00242
V2 0.00116 -0.00085 -0.00015
As1 0.00153 0.00156 0.00002
Nb1 0.00000 0.00039 -0.00020
Nb2 -0.03745 0.00030 0.00027
Cs1 0.00099 -0.00164 0.00332
Cs2 -0.00064 0.00005 -0.00068
Cs3 -0.00073 0.00654 -0.00575
Cs4 -0.00165 0.00395 0.00627
Cs5 0.00041 -0.00033 -0.00006
Cs6 -0.00076 -0.00032 -0.00069
Cs7 -0.00020 0.00013 -0.00015
Cs8 -0.00057 0.00037 -0.00044
Cs9 -0.00281 -0.00409 -0.00301
Cs10 -0.00206 0.00258 0.00343
Cs11 -0.00283 0.00439 -0.00413
Cs12 -0.00082 -0.00149 0.00224
Cs13 0.05105 -0.00465 0.00161
Cs14 -0.00081 0.00033 -0.00006
Cs15 0.00069 -0.00090 -0.00164

Cs13 moved by 0.00045 0.01499 -0.00001
O1 -0.00151 -0.00697 -0.00154
O2 -0.00148 -0.00040 -0.00007
O3 -0.00028 -0.00154 -0.00159
O4 0.00047 -0.00432 -0.00049
O5 0.00004 -0.00012 -0.00009
O6 -0.00032 -0.00097 -0.00030
O7 0.00017 -0.00293 -0.00126
O8 -0.00072 0.00142 0.00073
O9 0.00240 0.00584 -0.00310
O10 0.00025 -0.00065 0.00149
O11 0.00058 0.00082 0.00124
O12 0.00036 -0.00585 0.00068
O13 -0.00144 0.00245 -0.00273
O14 0.00043 0.00172 0.00011
O15 -0.00098 0.00078 -0.00107
O16 -0.00105 0.00185 0.00017
O17 0.00142 0.00009 -0.00027
O18 0.00084 0.00463 -0.00101
O19 0.00000 0.00184 0.00046
O20 -0.00100 -0.00247 0.00047
O21 0.00257 -0.00003 0.00026
O22 -0.00077 -0.00086 -0.00003
O23 -0.00033 -0.00004 0.00069
O24 -0.00287 0.00616 0.00383
Na1 0.00423 0.00384 0.00646
Na2 -0.00023 0.00050 0.00066
Na3 0.00021 0.00025 -0.00008
P1 0.00019 0.02531 0.00184
V1 -0.00096 -0.00126 0.00045
V2 -0.00114 -0.00346 0.00158
As1 0.00246 0.00227 0.00083
Nb1 0.00097 0.00108 0.00051
Nb2 0.00179 -0.00650 -0.00058
Cs1 0.00301 0.00154 -0.00402
Cs2 -0.00073 0.00001 -0.00068
Cs3 -0.00506 0.00782 -0.00943
Cs4 -0.00503 0.00377 0.00825
Cs5 0.00033 -0.00035 -0.00011
Cs6 0.00125 0.00202 -0.00082
Cs7 -0.00040 0.00044 0.00003
Cs8 -0.00075 0.00066 -0.00013
Cs9 0.00464 0.00328 0.00210
Cs10 -0.00273 0.00079 0.00280
Cs11 -0.00371 0.00195 -0.00375
Cs12 0.00117 0.00163 -0.00107
Cs13 0.00285 -0.04481 -0.00068
Cs14 -0.00040 -0.00009 0.00004
Cs15 0.00133 -0.00121 -0.00073

Cs13 moved by -0.00045 -0.01499 0.00001
O1 -0.00351 0.00487 -0.00160
O2 -0.00137 0.00108 -0.00011
O3 -0.00036 0.00069 -0.00070
O4 0.00211 0.01051 -0.00160
O5 0.00018 0.00010 0.00005
O6 -0.00048 0.00023 0.00002
O7 0.00002 -0.00220 -0.00144
O8 -0.00002 -0.00164 -0.00079
O9 -0.00297 -0.00935 -0.00151
O10 0.00069 0.00255 0.00222
O11 0.00104 0.00093 0.00210
O12 -0.00021 0.00594 0.00324
O13 -0.00050 -0.00160 -0.00209
O14 0.00029 -0.00241 0.00482
O15 -0.00163 -0.00011 -0.00076
O16 0.00375 -0.00100 -0.00017
O17 0.00075 -0.00110 0.00008
O18 -0.00066 -0.00170 0.00008
O19 0.00013 -0.00110 -0.00083
O20 -0.00091 -0.00210 0.00067
O21 -0.00214 -0.00422 0.00039
O22 -0.00036 -0.00077 0.00082
O23 -0.00092 0.00113 -0.00012
O24 0.00005 -0.00101 0.00075
Na1 -0.00398 -0.00487 -0.00651
Na2 -0.00038 0.00057 0.00055
Na3 0.00003 0.00038 -0.00008
P1 0.00260 -0.02616 0.00043
V1 0.00004 0.00226 -0.00252
V2 0.00016 0.00063 -0.00127
As1 0.00290 0.00051 0.00000
Nb1 0.00086 -0.00058 -0.00013
Nb2 -0.00242 0.00596 0.00103
Cs1 -0.00071 -0.00109 0.00460
Cs2 -0.00058 0.00006 -0.00082
Cs3 0.00509 -0.00641 0.00937
Cs4 0.00446 -0.00438 -0.00632
Cs5 0.00046 -0.00030 -0.00019
Cs6 -0.00001 -0.00181 -0.00072
Cs7 -0.00037 -0.00014 -0.00010
Cs8 -0.00090 0.00000 -0.00056
Cs9 -0.00426 -0.00331 -0.00312
Cs10 0.00200 -0.00074 -0.00184
Cs11 0.00332 -0.00056 0.00386
Cs12 -0.00122 -0.00111 0.00212
Cs13 -0.00085 0.04297 -0.00001
Cs14 -0.00043 0.00072 -0.00009
Cs15 0.00125 -0.00039 -0.00118

Cs13 moved by 0.00408 0.00006 0.01444
O1 -0.00186 -0.00109 0.00090
O2 -0.00132 0.00041 -0.00127
O3 -0.00086 -0.00047 -0.00201
O4 0.00177 0.00209 0.00206
O5 0.00030 0.00050 -0.00149
O6 -0.00051 -0.00039 -0.00098
O7 0.00001 -0.00292 -0.00265
O8 -0.00021 0.00252 -0.00138
O9 0.00030 -0.00143 0.00017
O10 -0.00016 0.00084 0.00034
O11 -0.00099 -0.00039 -0.00271
O12 0.00071 -0.00057 0.00527
O13 -0.00018 -0.00046 0.00113
O14 0.00128 0.00036 -0.00299
O15 0.00190 -0.00020 -0.00203
O16 0.00052 0.00022 0.00122
O17 0.00294 -0.00078 -0.00158
O18 0.00322 0.00431 -0.00130
O19 -0.00001 0.00188 -0.00148
O20 -0.00097 -0.00224 -0.00087
O21 -0.00131 -0.00229 0.00282
O22 -0.00219 -0.00192 -0.00332
O23 -0.00090 0.00069 -0.00095
O24 -0.00415 0.00524 0.00787
Na1 0.00341 0.00608 0.00278
Na2 0.00020 0.00053 0.00206
Na3 0.00069 0.00010 0.00141
P1 0.00081 0.00040 -0.00408
V1 -0.00172 -0.00082 0.00679
V2 -0.00421 -0.00417 0.01088
As1 0.00285 0.00118 0.00220
Nb1 0.00056 0.00010 0.00277
Nb2 0.01007 -0.00120 -0.00747
Cs1 -0.00100 -0.00221 0.00212
Cs2 -0.00109 -0.00005 0.00082
Cs3 0.00534 -0.00981 0.00676
Cs4 -0.00512 0.00524 0.00479
Cs5 0.00002 -0.00017 0.00146
Cs6 0.00101 0.00028 -0.00227
Cs7 -0.00036 0.00023 0.00100
Cs8 -0.00090 0.00042 0.00058
Cs9 0.00393 0.00413 -0.00008
Cs10 -0.00241 0.00174 -0.00001
Cs11 0.00444 -0.00398 0.00283
Cs12 -0.00105 -0.00073 -0.00016
Cs13 -0.01466 -0.00090 -0.03131
Cs14 -0.00025 0.00031 0.00104
Cs15 0.00215 -0.00071 0.00032

Cs13 moved by -0.00408 -0.00006 -0.01444
O1 -0.00304 -0.00105 -0.00405
O2 -0.00153 0.00026 0.00110
O3 0.00022 -0.00038 -0.00031
O4 0.00076 0.00373 -0.00415
O5 -0.00008 -0.00054 0.00147
O6 -0.00029 -0.00034 0.00068
O7 0.00018 -0.00220 -0.00003
O8 -0.00053 -0.00280 0.00133
O9 -0.00072 -0.00088 -0.00487
O10 0.00110 0.00107 0.00340
O11 0.00263 0.00217 0.00610
O12 -0.00055 0.00062 -0.00150
O13 -0.00179 0.00132 -0.00597
O14 -0.00051 -0.00104 0.00805
O15 -0.00457 0.00089 0.00021
O16 0.00218 0.00061 -0.00126
O17 -0.00074 -0.00023 0.00139
O18 -0.00310 -0.00152 -0.00006
O19 0.00014 -0.00111 0.00112
O20 -0.00094 -0.00232 0.00200
O21 0.00175 -0.00203 -0.00219
O22 0.00105 0.00028 0.00411
O23 -0.00035 0.00039 0.00151
O24 0.00125 -0.00010 -0.00337
Na1 -0.00313 -0.00723 -0.00272
Na2 -0.00082 0.00054 -0.00086
Na3 -0.00045 0.00054 -0.00157
P1 0.00187 -0.00105 0.00647
V1 0.00079 0.00179 -0.00878
V2 0.00331 0.00141 -0.01080
As1 0.00251 0.00160 -0.00135
Nb1 0.00128 0.00039 -0.00242
Nb2 -0.01071 0.00069 0.00799
Cs1 0.00330 0.00262 -0.00161
Cs2 -0.00022 0.00013 -0.00232
Cs3 -0.00533 0.01145 -0.00678
Cs4 0.00455 -0.00578 -0.00298
Cs5 0.00077 -0.00049 -0.00177
Cs6 0.00026 -0.00006 0.00073
Cs7 -0.00041 0.00007 -0.00107
Cs8 -0.00076 0.00024 -0.00125
Cs9 -0.00358 -0.00410 -0.00101
Cs10 0.00166 -0.00174 0.00102
Cs11 -0.00478 0.00523 -0.00272
Cs12 0.00099 0.00128 0.00126
Cs13 0.01655 -0.00183 0.03122
Cs14 -0.00057 0.00032 -0.00110
Cs15 0.00040 -0.00090 -0.00224

Cs14 moved by 0.01500 0.00001 0.00000
O1 -0.00306 -0.00104 -0.00221
O2 0.00018 -0.00032 -0.00006
O3 -0.00046 -0.00044 -0.00099
O4 0.00058 0.00277 -0.00073
O5 0.00236 0.00114 -0.00075
O6 -0.00099 -0.00032 -0.00060
O7 0.00219 -0.00262 -0.00177
O8 -0.00005 0.00033 -0.00001
O9 -0.00078 -0.00101 -0.00195
O10 0.00172 0.00080 0.00134
O11 0.00326 0.00102 0.00383
O12 -0.00008 0.00003 0.00198
O13 0.00167 -0.00003 -0.00223
O14 -0.00477 -0.00120 0.00360
O15 -0.00015 0.00012 -0.00159
O16 0.00262 0.00046 -0.00033
O17 0.00041 0.00169 0.00065
O18 -0.00005 0.00133 -0.00002
O19 -0.00421 0.00068 -0.00035
O20 -0.00171 -0.00246 0.00105
O21 0.00050 -0.00281 0.00056
O22 -0.00540 -0.00256 -0.00235
O23 -0.00123 0.00072 0.00061
O24 -0.00175 0.00295 0.00291
Na1 0.00022 -0.00051 -0.00010
Na2 0.00265 0.00563 -0.00442
Na3 0.00038 -0.00193 -0.00424
P1 0.00241 -0.00038 0.00115
V1 0.03107 0.00059 -0.00099
V2 -0.00227 -0.00206 -0.00097
As1 0.00364 0.00139 0.00014
Nb1 -0.00336 0.00090 0.00139
Nb2 -0.00168 0.00034 -0.00204
Cs1 0.00352 -0.00252 -0.00145
Cs2 0.00111 0.00186 0.00184
Cs3 0.00016 0.00064 -0.00012
Cs4 0.00300 0.00291 -0.00276
Cs5 0.00295 -0.00364 0.00313
Cs6 0.00033 0.00009 -0.00084
Cs7 0.00094 -0.00082 -0.00030
Cs8 -0.00111 0.00035 -0.00048
Cs9 0.00046 -0.00217 0.00258
Cs10 -0.00045 -0.00001 0.00055
Cs11 0.00095 0.00452 0.00439
Cs12 -0.00011 0.00029 0.00063
Cs13 0.00118 -0.00128 -0.00029
Cs14 -0.03845 -0.00274 0.00396
Cs15 0.00165 -0.00075 -0.00133

Cs14 moved by -0.01500 -0.00001 0.00000
O1 -0.00188 -0.00109 -0.00094
O2 -0.00296 0.00099 -0.00011
O3 -0.00018 -0.00041 -0.00132
O4 0.00195 0.00308 -0.00134
O5 -0.00213 -0.00118 0.00069
O6 0.00019 -0.00041 0.00030
O7 -0.00199 -0.00252 -0.00094
O8 -0.00068 -0.00058 -0.00005
O9 0.00034 -0.00133 -0.00274
O10 -0.00078 0.00112 0.00234
O11 -0.00164 0.00076 -0.00042
O12 0.00025 0.00003 0.00185
O13 -0.00361 0.00090 -0.00270
O14 0.00534 0.00049 0.00137
O15 -0.00245 0.00056 -0.00024
O16 0.00007 0.00037 0.00030
O17 0.00270 -0.00268 -0.00080
O18 0.00020 0.00158 -0.00080
O19 0.00433 0.00015 0.00000
O20 -0.00020 -0.00210 0.00007
O21 -0.00007 -0.00151 0.00008
O22 0.00401 0.00093 0.00316
O23 -0.00003 0.00036 -0.00005
O24 -0.00105 0.00223 0.00168
Na1 0.00010 -0.00052 0.00016
Na2 -0.00323 -0.00463 0.00568
Na3 -0.00009 0.00258 0.00410
P1 0.00032 -0.00034 0.00117
V1 -0.03214 0.00033 -0.00104
V2 0.00128 -0.00074 0.00115
As1 0.00172 0.00139 0.00071
Nb1 0.00510 -0.00043 -0.00099
Nb2 0.00112 -0.00086 0.00256
Cs1 -0.00119 0.00292 0.00192
Cs2 -0.00243 -0.00175 -0.00328
Cs3 0.00000 0.00067 0.00029
Cs4 -0.00346 -0.00347 0.00445
Cs5 -0.00216 0.00291 -0.00337
Cs6 0.00093 0.00012 -0.00070
Cs7 -0.00169 0.00113 0.00023
Cs8 -0.00055 0.00031 -0.00021
Cs9 -0.00014 0.00216 -0.00367
Cs10 -0.00032 0.00002 0.00042
Cs11 -0.00138 -0.00321 -0.00438
Cs12 0.00004 0.00026 0.00044
Cs13 0.00040 -0.00129 -0.00039
Cs14 0.03712 0.00349 -0.00406
Cs15 0.00093 -0.00086 -0.00057

Cs14 moved by 0.00045 0.01499 -0.00001
O1 -0.00248 -0.00205 -0.00168
O2 -0.00176 -0.00229 -0.00011
O3 -0.00034 -0.00066 -0.00126
O4 0.00122 0.00213 -0.00040
O5 -0.00380 0.00411 0.00741
O6 -0.00032 -0.00115 -0.00010
O7 0.00348 -0.00531 -0.00563
O8 -0.00046 0.00118 -0.00090
O9 -0.00004 -0.00182 -0.00306
O10 0.00012 -0.00384 0.00283
O11 0.00126 0.00331 0.00238
O12 0.00008 -0.00027 0.00187
O13 -0.00121 0.00298 -0.00308
O14 0.00100 0.00173 0.00236
O15 -0.00101 0.00086 -0.00088
O16 0.00082 0.00097 -0.00014
O17 0.00159 0.00130 0.00012
O18 0.00003 0.00143 -0.00035
O19 -0.00222 0.00274 0.00006
O20 -0.00091 -0.00314 0.00089
O21 0.00036 -0.00094 0.00074
O22 0.00088 0.00161 0.00107
O23 -0.00053 -0.00020 -0.00033
O24 -0.00117 0.00235 0.00192
Na1 0.00016 -0.00046 0.00012
Na2 0.00485 0.00298 -0.00423
Na3 -0.00221 0.00066 0.00457
P1 0.00134 0.00110 0.00120
V1 0.00026 -0.00477 -0.00163
V2 -0.00106 -0.00308 -0.00066
As1 0.00253 0.00264 0.00043
Nb1 0.00236 0.02744 0.00012
Nb2 0.00006 -0.00191 0.00188
Cs1 -0.00139 0.00213 0.00181
Cs2 0.00146 0.00033 0.00151
Cs3 0.00006 0.00062 0.00016
Cs4 0.00276 0.00065 -0.00207
Cs5 -0.00309 0.00136 -0.00303
Cs6 0.00068 0.00053 -0.00085
Cs7 -0.00147 0.00215 0.00019
Cs8 -0.00079 0.00100 -0.00028
Cs9 -0.00194 0.00162 -0.00468
Cs10 -0.00038 0.00009 0.00054
Cs11 0.00373 0.00450 0.00556
Cs12 -0.00003 0.00024 0.00060
Cs13 0.00080 -0.00169 -0.00033
Cs14 -0.00457 -0.04220 -0.00375
Cs15 0.00130 -0.00107 -0.00094

Cs14 moved by -0.00045 -0.01499 0.00001
O1 -0.00245 -0.00008 -0.00148
O2 -0.00118 0.00296 -0.00006
O3 -0.00030 -0.00019 -0.00106
O4 0.00132 0.00372 -0.00169
O5 0.00397 -0.00332 -0.00710
O6 -0.00048 0.00042 -0.00020
O7 -0.00334 -0.00050 0.00312
O8 -0.00029 -0.00141 0.00083
O9 -0.00039 -0.00052 -0.00164
O10 0.00081 0.00573 0.00100
O11 0.00037 -0.00156 0.00101
O12 0.00008 0.00033 0.00194
O13 -0.00073 -0.00211 -0.00188
O14 -0.00030 -0.00242 0.00254
O15 -0.00161 -0.00018 -0.00094
O16 0.00186 -0.00014 0.00010
O17 0.00060 -0.00232 -0.00031
O18 0.00013 0.00148 -0.00050
O19 0.00237 -0.00207 -0.00042
O20 -0.00100 -0.00142 0.00023
O21 0.00007 -0.00337 -0.00009
O22 -0.00200 -0.00323 -0.00025
O23 -0.00072 0.00129 0.00089
O24 -0.00163 0.00283 0.00266
Na1 0.00016 -0.00057 -0.00005
Na2 -0.00555 -0.00188 0.00551
Na3 0.00242 -0.00006 -0.00469
P1 0.00139 -0.00183 0.00114
V1 -0.00118 0.00581 -0.00044
V2 0.00010 0.00027 0.00087
As1 0.00283 0.00014 0.00043
Nb1 -0.00042 -0.02684 0.00025
Nb2 -0.00061 0.00138 -0.00132
Cs1 0.00376 -0.00166 -0.00133
Cs2 -0.00275 -0.00029 -0.00299
Cs3 0.00010 0.00069 0.00001
Cs4 -0.00320 -0.00132 0.00381
Cs5 0.00393 -0.00200 0.00276
Cs6 0.00058 -0.00032 -0.00070
Cs7 0.00068 -0.00184 -0.00026
Cs8 -0.00087 -0.00034 -0.00038
Cs9 0.00220 -0.00167 0.00354
Cs10 -0.00039 -0.00008 0.00043
Cs11 -0.00427 -0.00316 -0.00563
Cs12 -0.00004 0.00031 0.00048
Cs13 0.00079 -0.00088 -0.00033
Cs14 0.00391 0.04268 0.00318
Cs15 0.00127 -0.00054 -0.00097

Cs14 moved by 0.00408 0.00006 0.01444
O1 -0.00304 -0.00089 -0.00337
O2 -0.00207 0.00008 0.00173
O3 -0.00054 -0.00064 -0.00269
O4 0.00098 0.00335 -0.00234
O5 -0.00096 0.00232 0.00541
O6 -0.00072 -0.00048 -0.00134
O7 0.00022 -0.00488 0.00217
O8 -0.00015 -0.00203 -0.00192
O9 -0.00028 -0.00148 -0.00331
O10 0.00162 0.00192 0.00674
O11 -0.00060 -0.00046 -0.00112
O12 -0.00016 0.00012 -0.00029
O13 -0.00185 0.00184 -0.00213
O14 -0.00334 -0.00198 0.00774
O15 -0.00344 0.00085 -0.00243
O16 -0.00046 0.00019 -0.00199
O17 0.00263 0.00018 0.00266
O18 0.00160 0.00284 -0.00448
O19 -0.00116 0.00073 0.00190
O20 -0.00107 -0.00179 0.00020
O21 0.00099 -0.00006 -0.00124
O22 0.00088 0.00052 0.00512
O23 -0.00073 0.00004 -0.00046
O24 0.00017 0.00094 -0.00104
Na1 -0.00018 -0.00061 0.00120
Na2 -0.00452 -0.00266 0.00073
Na3 -0.00396 0.00384 0.00362
P1 0.00200 -0.00047 0.00392
V1 0.00709 0.00003 -0.00953
V2 0.00171 -0.00020 0.00919
As1 0.00327 0.00176 0.00212
Nb1 0.00159 0.00235 -0.00699
Nb2 -0.00012 -0.00143 0.01013
Cs1 -0.00058 0.00190 -0.00100
Cs2 0.00245 0.00221 0.00092
Cs3 -0.00036 0.00078 0.00168
Cs4 -0.00282 -0.00220 0.00064
Cs5 0.00453 -0.00414 0.00144
Cs6 0.00048 0.00019 -0.00005
Cs7 -0.00034 0.00017 -0.00125
Cs8 -0.00091 0.00021 0.00038
Cs9 0.00260 -0.00418 0.00359
Cs10 -0.00011 -0.00015 0.00208
Cs11 0.00422 0.00709 0.00438
Cs12 0.00031 0.00035 0.00217
Cs13 0.00094 -0.00123 0.00075
Cs14 -0.00680 -0.00408 -0.03378
Cs15 0.00102 -0.00087 0.00014

Cs14 moved by -0.00408 -0.00006 -0.01444
O1 -0.00189 -0.00124 0.00023
O2 -0.00074 0.00060 -0.00189
O3 -0.00009 -0.00021 0.00040
O4 0.00157 0.00251 0.00026
O5 0.00117 -0.00218 -0.00545
O6 -0.00008 -0.00026 0.00106
O7 -0.00003 -0.00029 -0.00489
O8 -0.00059 0.00176 0.00184
O9 -0.00015 -0.00087 -0.00139
O10 -0.00070 -0.00001 -0.00309
O11 0.00220 0.00215 0.00480
O12 0.00033 -0.00006 0.00412
O13 0.00003 -0.00106 -0.00312
O14 0.00403 0.00130 -0.00292
O15 0.00080 -0.00016 0.00060
O16 0.00317 0.00064 0.00198
O17 -0.00035 -0.00120 -0.00290
O18 -0.00143 0.00008 0.00364
O19 0.00128 -0.00001 -0.00228
O20 -0.00084 -0.00277 0.00096
O21 -0.00057 -0.00430 0.00190
O22 -0.00208 -0.00216 -0.00432
O23 -0.00052 0.00104 0.00104
O24 -0.00299 0.00426 0.00565
Na1 0.00050 -0.00043 -0.00114
Na2 0.00389 0.00373 0.00041
Na3 0.00413 -0.00316 -0.00378
P1 0.00072 -0.00025 -0.00158
V1 -0.00801 0.00097 0.00757
V2 -0.00267 -0.00260 -0.00888
As1 0.00209 0.00103 -0.00130
Nb1 0.00019 -0.00189 0.00740
Nb2 -0.00042 0.00093 -0.00976
Cs1 0.00292 -0.00145 0.00155
Cs2 -0.00371 -0.00211 -0.00242
Cs3 0.00052 0.00054 -0.00152
Cs4 0.00235 0.00157 0.00118
Cs5 -0.00366 0.00340 -0.00174
Cs6 0.00077 0.00002 -0.00148
Cs7 -0.00042 0.00011 0.00117
Cs8 -0.00075 0.00045 -0.00107
Cs9 -0.00238 0.00426 -0.00477
Cs10 -0.00066 0.00015 -0.00111
Cs11 -0.00479 -0.00592 -0.00441
Cs12 -0.00039 0.00020 -0.00110
Cs13 0.00064 -0.00134 -0.00140
Cs14 0.00604 0.00487 0.03408
Cs15 0.00155 -0.00074 -0.00206

Cs15 moved by 0.01500 0.00001 0.00000
O1 -0.00325 -0.00134 -0.00119
O2 -0.00213 0.00032 -0.00072
O3 0.00221 -0.00045 -0.00088
O4 0.00088 0.00273 -0.00130
O5 -0.00032 -0.00038 0.00048
O6 0.00083 -0.00164 -0.00031
O7 -0.00055 -0.00224 -0.00100
O8 -0.00367 -0.00101 -0.00001
O9 -0.00049 -0.00096 -0.00262
O10 0.00046 0.00094 0.00188
O11 -0.00372 -0.00063 0.00074
O12 -0.00116 0.00005 0.00145
O13 -0.00096 0.00048 -0.00236
O14 0.00037 -0.00035 0.00233
O15 -0.00732 0.00206 -0.00065
O16 0.00180 0.00067 0.00117
O17 0.00178 -0.00052 -0.00078
O18 -0.00362 -0.00058 0.00237
O19 0.00040 0.00057 -0.00028
O20 0.00123 -0.00240 0.00034
O21 0.00074 -0.00208 0.00034
O22 0.00140 -0.00075 0.00124
O23 0.00126 0.00011 0.00039
O24 0.00133 0.00230 0.00189
Na1 0.00129 -0.00428 0.00460
Na2 -0.00059 -0.00135 -0.00381
Na3 0.00114 0.00367 -0.00322
P1 0.00260 -0.00027 0.00151
V1 -0.00164 0.00010 -0.00105
V2 0.03260 0.00137 -0.00146
As1 -0.00136 0.00337 0.00049
Nb1 0.00187 0.00025 0.00005
Nb2 -0.00194 -0.00007 -0.00073
Cs1 0.00116 0.00021 0.00045
Cs2 0.00125 -0.00254 0.00157
Cs3 0.00097 0.00566 0.00368
Cs4 -0.00025 -0.00030 0.00102
Cs5 0.00331 0.00177 0.00356
Cs6 0.00029 0.00019 -0.00075
Cs7 -0.00070 0.00017 -0.00010
Cs8 0.00059 -0.00096 -0.00055
Cs9 0.00017 0.00002 -0.00061
Cs10 0.00514 0.00392 -0.00426
Cs11 -0.00020 0.00066 -0.00007
Cs12 0.00134 -0.00119 -0.00036
Cs13 0.00139 -0.00126 0.00042
Cs14 -0.00005 0.00032 -0.00041
Cs15 -0.03585 -0.00450 -0.00247

Cs15 moved by -0.01500 -0.00001 0.00000
O1 -0.00167 -0.00079 -0.00197
O2 -0.00073 0.00036 0.00055
O3 -0.00286 -0.00045 -0.00141
O4 0.00167 0.00313 -0.00078
O5 0.00055 0.00034 -0.00050
O6 -0.00168 0.00091 0.00002
O7 0.00075 -0.00288 -0.00169
O8 0.00294 0.00067 -0.00005
O9 0.00006 -0.00139 -0.00208
O10 0.00048 0.00097 0.00185
O11 0.00559 0.00239 0.00264
O12 0.00133 0.00002 0.00236
O13 -0.00099 0.00039 -0.00248
O14 0.00035 -0.00035 0.00256
O15 0.00399 -0.00133 -0.00121
O16 0.00087 0.00015 -0.00122
O17 0.00038 -0.00049 0.00060
O18 0.00413 0.00348 -0.00318
O19 -0.00027 0.00017 -0.00009
O20 -0.00316 -0.00218 0.00080
O21 -0.00031 -0.00225 0.00031
O22 -0.00253 -0.00089 -0.00049
O23 -0.00251 0.00097 0.00017
O24 -0.00415 0.00290 0.00275
Na1 -0.00102 0.00322 -0.00451
Na2 -0.00008 0.00241 0.00501
Na3 -0.00095 -0.00300 0.00304
P1 0.00012 -0.00045 0.00083
V1 0.00074 0.00089 -0.00095
V2 -0.03331 -0.00404 0.00166
As1 0.00683 -0.00049 0.00035
Nb1 -0.00004 0.00024 0.00030
Nb2 0.00143 -0.00047 0.00115
Cs1 0.00118 0.00024 0.00006
Cs2 -0.00255 0.00266 -0.00312
Cs3 -0.00085 -0.00430 -0.00347
Cs4 -0.00023 -0.00034 0.00075
Cs5 -0.00252 -0.00249 -0.00394
Cs6 0.00097 0.00002 -0.00080
Cs7 -0.00007 0.00013 0.00003
Cs8 -0.00225 0.00160 -0.00013
Cs9 0.00013 -0.00005 -0.00046
Cs10 -0.00598 -0.00403 0.00536
Cs11 -0.00025 0.00070 0.00013
Cs12 -0.00140 0.00177 0.00146
Cs13 0.00019 -0.00130 -0.00106
Cs14 -0.00077 0.00032 0.00035
Cs15 0.03851 0.00282 0.00052

Cs15 moved by 0.00045 0.01499 -0.00001
O1 -0.00263 -0.00160 -0.00134
O2 -0.00137 -0.00025 -0.00006
O3 -0.00087 -0.00679 -0.00028
O4 0.00090 0.00221 -0.00124
O5 0.00000 -0.00083 0.00048
O6 -0.00205 -0.00478 -0.00053
O7 0.00032 -0.00310 -0.00209
O8 -0.00241 0.00066 0.00018
O9 -0.00003 -0.00139 -0.00211
O10 0.00044 0.00084 0.00185
O11 0.00119 0.00333 0.00229
O12 0.00010 -0.00136 0.00242
O13 -0.00092 0.00049 -0.00230
O14 0.00019 -0.00049 0.00294
O15 -0.00075 0.00207 -0.00086
O16 0.00124 0.00099 -0.00013
O17 0.00165 -0.00011 -0.00006
O18 0.00019 0.00407 -0.00118
O19 -0.00014 0.00198 -0.00091
O20 -0.00210 0.00209 0.00414
O21 0.00062 -0.00137 -0.00094
O22 0.00013 0.00087 0.00323
O23 -0.00002 -0.00820 0.00005
O24 -0.00179 0.00575 0.00199
Na1 -0.00338 0.00082 -0.00453
Na2 -0.00224 -0.00045 0.00453
Na3 0.00367 0.00298 -0.00380
P1 0.00158 0.00063 0.00069
V1 -0.00139 -0.00150 -0.00275
V2 0.00104 -0.00536 0.00002
As1 0.00494 0.02520 0.00364
Nb1 0.00076 0.00132 0.00037
Nb2 -0.00008 -0.00230 0.00064
Cs1 0.00112 0.00013 0.00029
Cs2 -0.00331 0.00222 -0.00311
Cs3 0.00480 0.00860 0.00610
Cs4 -0.00028 -0.00022 0.00088
Cs5 0.00300 -0.00075 0.00223
Cs6 0.00066 0.00070 -0.00136
Cs7 -0.00033 0.00111 0.00036
Cs8 -0.00213 0.00221 -0.00032
Cs9 0.00020 0.00007 -0.00049
Cs10 0.00395 0.00054 -0.00260
Cs11 -0.00017 0.00058 -0.00003
Cs12 -0.00132 0.00216 0.00147
Cs13 0.00090 -0.00170 -0.00024
Cs14 -0.00035 0.00005 -0.00012
Cs15 -0.00353 -0.03224 -0.00736

Cs15 moved by -0.00045 -0.01499 0.00001
O1 -0.00230 -0.00053 -0.00180
O2 -0.00148 0.00092 -0.00011
O3 0.00022 0.00580 -0.00206
O4 0.00164 0.00364 -0.00084
O5 0.00022 0.00080 -0.00050
O6 0.00131 0.00407 0.00024
O7 -0.00013 -0.00204 -0.00060
O8 0.00165 -0.00084 -0.00025
O9 -0.00040 -0.00096 -0.00259
O10 0.00050 0.00107 0.00188
O11 0.00045 -0.00158 0.00105
O12 0.00006 0.00141 0.00140
O13 -0.00102 0.00038 -0.00255
O14 0.00053 -0.00022 0.00198
O15 -0.00185 -0.00139 -0.00097
O16 0.00144 -0.00016 0.00011
O17 0.00053 -0.00090 -0.00014
O18 0.00000 -0.00116 0.00033
O19 0.00027 -0.00125 0.00055
O20 0.00020 -0.00725 -0.00330
O21 -0.00018 -0.00293 0.00158
O22 -0.00127 -0.00249 -0.00245
O23 -0.00124 0.00939 0.00054
O24 -0.00104 -0.00057 0.00267
Na1 0.00373 -0.00181 0.00463
Na2 0.00164 0.00158 -0.00333
Na3 -0.00338 -0.00236 0.00360
P1 0.00114 -0.00134 0.00166
V1 0.00047 0.00249 0.00072
V2 -0.00204 0.00249 0.00024
As1 0.00036 -0.02273 -0.00285
Nb1 0.00108 -0.00082 -0.00002
Nb2 -0.00046 0.00174 -0.00023
Cs1 0.00122 0.00032 0.00021
Cs2 0.00194 -0.00215 0.00158
Cs3 -0.00449 -0.00714 -0.00575
Cs4 -0.00020 -0.00043 0.00089
Cs5 -0.00223 0.00012 -0.00254
Cs6 0.00059 -0.00049 -0.00017
Cs7 -0.00044 -0.00082 -0.00045
Cs8 0.00050 -0.00156 -0.00036
Cs9 0.00010 -0.00011 -0.00059
Cs10 -0.00476 -0.00050 0.00362
Cs11 -0.00027 0.00078 0.00008
Cs12 0.00122 -0.00162 -0.00038
Cs13 0.00067 -0.00087 -0.00043
Cs14 -0.00047 0.00059 0.00007
Cs15 0.00599 0.03131 0.00567

Cs15 moved by 0.00408 0.00006 0.01444
O1 -0.00278 -0.00092 -0.00222
O2 -0.00211 0.00027 -0.00129
O3 0.00124 0.00143 0.00462
O4 0.00107 0.00303 -0.00187
O5 0.00042 0.00046 -0.00039
O6 -0.00086 -0.00111 0.00277
O7 0.00032 -0.00342 -0.00221
O8 -0.00141 -0.00011 0.00191
O9 -0.00055 -0.00083 -0.00334
O10 0.00017 0.00079 -0.00071
O11 0.00271 0.00219 0.00681
O12 -0.00039 0.00015 0.00167
O13 -0.00191 0.00179 -0.00762
O14 0.00165 0.00102 -0.00182
O15 -0.00319 0.00079 0.00182
O16 0.00436 0.00051 -0.00087
O17 -0.00067 -0.00004 -0.00158
O18 -0.00298 -0.00124 0.00724
O19 0.00021 -0.00097 -0.00229
O20 -0.00132 -0.00063 0.00654
O21 0.00001 -0.00495 -0.00118
O22 -0.00163 -0.00111 -0.00522
O23 -0.00006 0.00061 0.00369
O24 0.00224 -0.00079 0.00313
Na1 0.00489 -0.00637 0.00384
Na2 -0.00495 0.00379 0.00572
Na3 -0.00294 -0.00221 0.00013
P1 0.00191 -0.00070 0.00204
V1 0.00155 0.00140 0.00732
V2 0.00844 -0.00066 -0.00988
As1 0.00245 0.00490 -0.00904
Nb1 0.00126 0.00063 0.00266
Nb2 -0.00483 0.00374 0.01217
Cs1 0.00171 0.00013 0.00207
Cs2 0.00236 -0.00304 0.00034
Cs3 0.00401 0.00811 0.00214
Cs4 0.00018 -0.00043 0.00256
Cs5 0.00498 0.00223 0.00285
Cs6 0.00036 -0.00030 0.00017
Cs7 -0.00048 0.00030 0.00063
Cs8 -0.00085 0.00044 -0.00204
Cs9 -0.00012 -0.00003 0.00075
Cs10 -0.00358 -0.00195 -0.00041
Cs11 -0.00063 0.00069 0.00163
Cs12 -0.00077 0.00109 -0.00066
Cs13 0.00161 -0.00108 0.00097
Cs14 -0.00068 0.00035 0.00108
Cs15 -0.01039 -0.00804 -0.03458

Cs15 moved by -0.00408 -0.00006 -0.01444
O1 -0.00215 -0.00121 -0.00091
O2 -0.00074 0.00041 0.00110
O3 -0.00188 -0.00232 -0.00687
O4 0.00147 0.00282 -0.00020
O5 -0.00019 -0.00048 0.00034
O6 0.00004 0.00037 -0.00307
O7 -0.00012 -0.00171 -0.00049
O8 0.00069 -0.00013 -0.00196
O9 0.00011 -0.00150 -0.00135
O10 0.00077 0.00112 0.00441
O11 -0.00101 -0.00042 -0.00347
O12 0.00055 -0.00008 0.00218
O13 -0.00005 -0.00090 0.00271
O14 -0.00093 -0.00173 0.00672
O15 0.00047 -0.00010 -0.00363
O16 -0.00161 0.00032 0.00084
O17 0.00287 -0.00098 0.00139
O18 0.00326 0.00412 -0.00795
O19 -0.00008 0.00173 0.00194
O20 -0.00059 -0.00413 -0.00547
O21 0.00042 0.00056 0.00182
O22 0.00050 -0.00050 0.00585
O23 -0.00119 0.00051 -0.00311
O24 -0.00498 0.00585 0.00203
Na1 -0.00448 0.00521 -0.00375
Na2 0.00441 -0.00277 -0.00454
Na3 0.00318 0.00284 -0.00023
P1 0.00083 -0.00002 0.00027
V1 -0.00247 -0.00040 -0.00940
V2 -0.00940 -0.00214 0.01002
As1 0.00294 -0.00207 0.00987
Nb1 0.00057 -0.00014 -0.00227
Nb2 0.00418 -0.00419 -0.01150
Cs1 0.00063 0.00032 -0.00156
Cs2 -0.00371 0.00316 -0.00184
Cs3 -0.00377 -0.00663 -0.00195
Cs4 -0.00067 -0.00021 -0.00078
Cs5 -0.00429 -0.00295 -0.00319
Cs6 0.00090 0.00050 -0.00171
Cs7 -0.00028 -0.00001 -0.00069
Cs8 -0.00081 0.00023 0.00136
Cs9 0.00042 0.00001 -0.00182
Cs10 0.00281 0.00196 0.00132
Cs11 0.00018 0.00067 -0.00156
Cs12 0.00070 -0.00055 0.00171
Cs13 -0.00002 -0.00148 -0.00162
Cs14 -0.00014 0.00029 -0.00112
Cs15 0.01271 0.00667 0.03214
```

### The stretched cell

Its vectors, as rows in Å, are:

```
 8.4655   0.0019   0.0019
 0.2616   8.7619   0.0003
 3.8920   0.0621  13.7606
```

It returned this stress in GPa, positive in tension:

```
0.4179  0.0004  0.0001
0.0004  0.4189  0.0008
0.0001  0.0008  0.4209
```

So its pressure is -0.4189 GPa from the relaxed cell's -0.0004, at a volume +1.20% from it. The largest force left on an atom is 3.7 meV/Å. Its displaced cells returned these forces in eV/Å, with the shifts in Å:

```
at rest
O1 -0.00249 -0.00103 -0.00144
O2 -0.00131 0.00031 -0.00004
O3 -0.00025 -0.00036 -0.00123
O4 0.00110 0.00290 -0.00086
O5 0.00010 -0.00001 0.00002
O6 -0.00060 -0.00037 -0.00023
O7 0.00000 -0.00250 -0.00125
O8 -0.00041 -0.00002 -0.00002
O9 -0.00014 -0.00118 -0.00233
O10 0.00039 0.00091 0.00181
O11 0.00081 0.00083 0.00176
O12 0.00001 0.00003 0.00182
O13 -0.00088 0.00029 -0.00236
O14 0.00046 -0.00023 0.00237
O15 -0.00120 0.00029 -0.00087
O16 0.00126 0.00038 -0.00012
O17 0.00097 -0.00043 -0.00013
O18 0.00002 0.00138 -0.00038
O19 0.00011 0.00027 -0.00021
O20 -0.00088 -0.00226 0.00045
O21 0.00031 -0.00210 0.00031
O22 -0.00062 -0.00082 0.00036
O23 -0.00062 0.00049 0.00026
O24 -0.00137 0.00260 0.00219
Na1 0.00016 -0.00047 0.00001
Na2 -0.00029 0.00051 0.00061
Na3 0.00011 0.00033 -0.00011
P1 0.00158 -0.00042 0.00102
V1 -0.00044 0.00048 -0.00083
V2 -0.00040 -0.00138 -0.00007
As1 0.00265 0.00131 0.00073
Nb1 0.00095 0.00021 0.00005
Nb2 -0.00034 -0.00023 0.00041
Cs1 0.00112 0.00021 0.00025
Cs2 -0.00063 0.00005 -0.00074
Cs3 0.00008 0.00062 0.00010
Cs4 -0.00024 -0.00031 0.00085
Cs5 0.00038 -0.00033 -0.00013
Cs6 0.00063 0.00017 -0.00073
Cs7 -0.00037 0.00011 -0.00006
Cs8 -0.00079 0.00037 -0.00038
Cs9 0.00015 -0.00002 -0.00050
Cs10 -0.00037 0.00002 0.00049
Cs11 -0.00020 0.00067 0.00002
Cs12 -0.00002 0.00024 0.00051
Cs13 0.00074 -0.00118 -0.00028
Cs14 -0.00044 0.00031 -0.00008
Cs15 0.00124 -0.00069 -0.00099

O1 moved by 0.01500 0.00000 0.00000
O1 -0.53298 -0.03575 -0.10227
O2 0.00033 0.00037 -0.00041
O3 0.00279 -0.00076 -0.00156
O4 0.04374 0.03599 -0.00249
O5 -0.00013 -0.00037 0.00101
O6 0.00016 -0.00065 -0.00095
O7 0.00017 -0.00208 -0.00036
O8 -0.00152 0.00111 0.00046
O9 0.05376 -0.02553 -0.00482
O10 0.00271 0.00030 0.00609
O11 0.00092 0.00075 0.00236
O12 0.02230 0.00238 0.03732
O13 0.00139 0.00062 -0.00192
O14 -0.00227 -0.00087 0.00359
O15 -0.00398 0.00169 -0.00253
O16 0.00129 0.00194 -0.00036
O17 -0.00016 -0.00021 -0.00063
O18 -0.00153 0.00016 0.00207
O19 -0.00107 0.00047 0.00031
O20 -0.00044 -0.00236 0.00065
O21 0.00391 -0.00466 -0.00018
O22 -0.00046 -0.00061 0.00085
O23 0.00023 0.00002 0.00103
O24 0.00247 0.00202 0.00126
Na1 -0.00358 0.00232 -0.00282
Na2 -0.00034 0.00062 0.00012
Na3 0.00007 0.00019 -0.00060
P1 0.40578 0.02357 0.06829
V1 0.00079 0.00020 -0.00179
V2 0.00278 -0.00172 -0.00182
As1 0.00093 0.00194 0.00061
Nb1 -0.00083 0.00013 -0.00292
Nb2 -0.00473 0.00014 0.00139
Cs1 -0.00049 0.00108 0.00318
Cs2 -0.00059 -0.00002 -0.00076
Cs3 -0.00328 -0.00155 -0.00250
Cs4 -0.00223 -0.00124 0.00333
Cs5 0.00043 -0.00025 -0.00005
Cs6 -0.00484 0.00009 -0.00022
Cs7 -0.00002 0.00006 -0.00026
Cs8 -0.00050 0.00056 -0.00317
Cs9 0.00564 -0.00077 0.00179
Cs10 0.00372 0.00094 0.00018
Cs11 0.00311 0.00025 -0.00011
Cs12 0.00398 0.00021 0.00163
Cs13 0.00316 -0.00024 -0.00038
Cs14 -0.00101 0.00031 -0.00051
Cs15 0.00046 -0.00083 -0.00110

O1 moved by -0.01500 0.00000 0.00000
O1 0.57757 0.03772 0.11150
O2 -0.00296 0.00024 0.00034
O3 -0.00330 0.00003 -0.00093
O4 -0.04244 -0.03117 0.00080
O5 0.00032 0.00035 -0.00096
O6 -0.00137 -0.00008 0.00050
O7 -0.00018 -0.00290 -0.00215
O8 0.00072 -0.00115 -0.00050
O9 -0.05547 0.02404 0.00026
O10 -0.00197 0.00151 -0.00243
O11 0.00071 0.00091 0.00116
O12 -0.02236 -0.00239 -0.03429
O13 -0.00318 -0.00002 -0.00277
O14 0.00323 0.00043 0.00113
O15 0.00160 -0.00111 0.00081
O16 0.00118 -0.00119 0.00013
O17 0.00212 -0.00065 0.00037
O18 0.00158 0.00259 -0.00284
O19 0.00131 0.00007 -0.00073
O20 -0.00132 -0.00215 0.00023
O21 -0.00332 0.00041 0.00079
O22 -0.00078 -0.00103 -0.00015
O23 -0.00149 0.00096 -0.00051
O24 -0.00524 0.00322 0.00311
Na1 0.00387 -0.00326 0.00289
Na2 -0.00024 0.00039 0.00110
Na3 0.00014 0.00047 0.00039
P1 -0.45014 -0.02832 -0.07789
V1 -0.00169 0.00077 0.00015
V2 -0.00360 -0.00103 0.00169
As1 0.00440 0.00068 0.00087
Nb1 0.00275 0.00028 0.00300
Nb2 0.00414 -0.00061 -0.00060
Cs1 0.00271 -0.00066 -0.00271
Cs2 -0.00067 0.00012 -0.00073
Cs3 0.00343 0.00280 0.00275
Cs4 0.00174 0.00063 -0.00165
Cs5 0.00032 -0.00042 -0.00021
Cs6 0.00657 0.00027 -0.00122
Cs7 -0.00072 0.00016 0.00015
Cs8 -0.00109 0.00018 0.00241
Cs9 -0.00534 0.00073 -0.00278
Cs10 -0.00446 -0.00085 0.00076
Cs11 -0.00348 0.00111 0.00016
Cs12 -0.00400 0.00024 -0.00064
Cs13 -0.00173 -0.00212 -0.00018
Cs14 0.00014 0.00032 0.00036
Cs15 0.00201 -0.00055 -0.00088

O1 moved by 0.00045 0.01499 0.00000
O1 -0.05673 -0.10968 -0.00340
O2 -0.00128 -0.00025 -0.00014
O3 0.00040 -0.00135 -0.00165
O4 0.05372 0.01355 -0.00342
O5 -0.00009 -0.00018 -0.00012
O6 -0.00043 -0.00179 -0.00053
O7 0.00051 -0.00341 -0.00088
O8 -0.00031 0.00159 0.00069
O9 -0.04292 -0.00436 -0.00026
O10 -0.00017 -0.00187 0.00114
O11 0.00073 0.00088 0.00152
O12 0.00251 -0.01891 0.00365
O13 -0.00059 0.00249 -0.00256
O14 0.00191 0.00315 0.00031
O15 -0.00225 0.00250 -0.00188
O16 0.00269 0.00526 0.00042
O17 0.00084 0.00020 -0.00039
O18 -0.00030 0.00237 -0.00107
O19 -0.00084 0.00218 0.00094
O20 -0.00084 -0.00249 0.00031
O21 0.00021 0.00148 0.00053
O22 -0.00074 -0.00074 0.00014
O23 -0.00043 -0.00013 0.00049
O24 -0.00176 0.00445 0.00273
Na1 0.00064 -0.00041 0.00163
Na2 -0.00029 0.00049 0.00048
Na3 0.00012 0.00023 -0.00007
P1 0.04153 0.10142 0.01005
V1 -0.00031 -0.00173 0.00050
V2 0.00043 -0.00322 0.00030
As1 0.00226 0.00239 0.00125
Nb1 0.00083 0.00170 0.00071
Nb2 -0.00138 -0.00666 -0.00051
Cs1 0.00161 0.00016 -0.00114
Cs2 -0.00064 -0.00003 -0.00088
Cs3 -0.00079 0.00018 -0.00173
Cs4 -0.00108 -0.00101 0.00250
Cs5 0.00037 -0.00032 0.00007
Cs6 0.00031 0.00350 -0.00081
Cs7 -0.00042 0.00064 0.00016
Cs8 -0.00067 0.00078 -0.00049
Cs9 -0.00001 0.00870 -0.00607
Cs10 0.00089 0.00259 -0.00199
Cs11 0.00025 0.00405 0.00193
Cs12 0.00068 0.00035 -0.00133
Cs13 0.00135 -0.00694 -0.00038
Cs14 -0.00043 -0.00063 0.00008
Cs15 0.00093 -0.00119 -0.00078

O1 moved by -0.00045 -0.01499 0.00000
O1 0.04960 0.10728 -0.00092
O2 -0.00133 0.00087 0.00006
O3 -0.00087 0.00062 -0.00079
O4 -0.05234 -0.00782 0.00188
O5 0.00029 0.00017 0.00018
O6 -0.00075 0.00105 0.00006
O7 -0.00050 -0.00159 -0.00161
O8 -0.00052 -0.00161 -0.00071
O9 0.04249 0.00176 -0.00430
O10 0.00096 0.00371 0.00249
O11 0.00090 0.00078 0.00201
O12 -0.00209 0.01904 0.00031
O13 -0.00114 -0.00190 -0.00216
O14 -0.00101 -0.00362 0.00444
O15 -0.00018 -0.00191 0.00014
O16 -0.00014 -0.00449 -0.00065
O17 0.00109 -0.00106 0.00013
O18 0.00033 0.00036 0.00033
O19 0.00105 -0.00165 -0.00135
O20 -0.00091 -0.00203 0.00060
O21 0.00044 -0.00566 0.00007
O22 -0.00049 -0.00089 0.00058
O23 -0.00081 0.00112 0.00005
O24 -0.00095 0.00072 0.00164
Na1 -0.00036 -0.00047 -0.00163
Na2 -0.00030 0.00053 0.00072
Na3 0.00009 0.00042 -0.00015
P1 -0.03600 -0.10141 -0.00760
V1 -0.00055 0.00270 -0.00217
V2 -0.00121 0.00046 -0.00046
As1 0.00302 0.00023 0.00018
Nb1 0.00106 -0.00128 -0.00062
Nb2 0.00064 0.00620 0.00136
Cs1 0.00061 0.00028 0.00167
Cs2 -0.00062 0.00013 -0.00061
Cs3 0.00091 0.00102 0.00193
Cs4 0.00058 0.00037 -0.00078
Cs5 0.00039 -0.00034 -0.00033
Cs6 0.00096 -0.00317 -0.00064
Cs7 -0.00031 -0.00042 -0.00028
Cs8 -0.00091 -0.00004 -0.00031
Cs9 0.00046 -0.00922 0.00557
Cs10 -0.00152 -0.00241 0.00277
Cs11 -0.00057 -0.00255 -0.00167
Cs12 -0.00068 0.00004 0.00227
Cs13 0.00017 0.00457 -0.00019
Cs14 -0.00045 0.00126 -0.00025
Cs15 0.00153 -0.00019 -0.00121

O1 moved by 0.00408 0.00007 0.01443
O1 -0.25131 -0.00926 -0.15465
O2 0.00016 0.00024 0.00115
O3 0.00123 -0.00022 0.00009
O4 0.00315 0.00581 -0.02117
O5 -0.00032 -0.00085 0.00260
O6 -0.00132 -0.00021 0.00188
O7 0.00030 -0.00193 0.00120
O8 -0.00033 0.00095 0.00127
O9 0.00157 -0.00350 -0.02232
O10 0.00378 0.00068 0.00687
O11 0.00194 0.00134 0.00489
O12 0.05970 0.00302 0.03944
O13 0.00073 0.00148 -0.00560
O14 -0.00335 -0.00148 0.00632
O15 -0.00054 -0.00043 0.00122
O16 0.00135 0.00028 -0.00449
O17 -0.00068 -0.00013 0.00073
O18 0.00003 -0.00023 0.00036
O19 -0.00126 0.00077 0.00174
O20 -0.00103 -0.00280 0.00273
O21 0.00194 -0.00248 -0.00274
O22 0.00042 0.00011 0.00340
O23 -0.00071 0.00101 0.00202
O24 0.00003 0.00114 -0.00126
Na1 -0.00288 0.00279 0.00112
Na2 -0.00049 0.00073 -0.00122
Na3 -0.00014 0.00024 -0.00178
P1 0.18183 0.01294 0.13401
V1 0.00113 -0.00015 -0.00545
V2 -0.00148 -0.00197 -0.00293
As1 0.00367 0.00115 -0.00283
Nb1 -0.00054 0.00044 -0.00583
Nb2 -0.00262 0.00016 0.00697
Cs1 0.00139 0.00013 0.00061
Cs2 -0.00043 -0.00013 -0.00268
Cs3 -0.00244 -0.00204 0.00045
Cs4 -0.00045 -0.00036 0.00156
Cs5 0.00053 -0.00024 -0.00206
Cs6 -0.00117 0.00013 0.00286
Cs7 0.00000 0.00002 -0.00195
Cs8 -0.00119 0.00046 -0.00492
Cs9 0.00309 -0.00654 0.00695
Cs10 0.00081 -0.00075 0.00633
Cs11 0.00136 0.00315 0.00449
Cs12 0.00266 -0.00231 0.00212
Cs13 0.00169 -0.00094 0.00204
Cs14 -0.00118 0.00022 -0.00178
Cs15 0.00136 -0.00052 -0.00174

O1 moved by -0.00408 -0.00007 -0.01443
O1 0.25613 0.00789 0.15201
O2 -0.00277 0.00038 -0.00123
O3 -0.00176 -0.00051 -0.00254
O4 -0.00040 0.00028 0.01958
O5 0.00052 0.00083 -0.00255
O6 0.00011 -0.00053 -0.00233
O7 -0.00029 -0.00307 -0.00370
O8 -0.00048 -0.00099 -0.00130
O9 -0.00128 0.00095 0.01776
O10 -0.00297 0.00114 -0.00325
O11 -0.00031 0.00033 -0.00135
O12 -0.06155 -0.00306 -0.03722
O13 -0.00245 -0.00088 0.00084
O14 0.00424 0.00103 -0.00157
O15 -0.00186 0.00101 -0.00294
O16 0.00116 0.00046 0.00423
O17 0.00261 -0.00073 -0.00100
O18 0.00001 0.00298 -0.00109
O19 0.00146 -0.00022 -0.00215
O20 -0.00074 -0.00172 -0.00182
O21 -0.00130 -0.00169 0.00334
O22 -0.00165 -0.00174 -0.00268
O23 -0.00054 -0.00003 -0.00149
O24 -0.00275 0.00403 0.00564
Na1 0.00318 -0.00372 -0.00114
Na2 -0.00009 0.00028 0.00243
Na3 0.00035 0.00041 0.00156
P1 -0.18803 -0.01452 -0.13132
V1 -0.00198 0.00111 0.00377
V2 0.00067 -0.00078 0.00277
As1 0.00164 0.00147 0.00427
Nb1 0.00241 -0.00003 0.00591
Nb2 0.00190 -0.00063 -0.00609
Cs1 0.00083 0.00030 -0.00006
Cs2 -0.00083 0.00023 0.00119
Cs3 0.00259 0.00328 -0.00028
Cs4 -0.00005 -0.00027 0.00019
Cs5 0.00022 -0.00043 0.00179
Cs6 0.00248 0.00020 -0.00433
Cs7 -0.00073 0.00020 0.00182
Cs8 -0.00040 0.00029 0.00417
Cs9 -0.00268 0.00609 -0.00769
Cs10 -0.00146 0.00101 -0.00556
Cs11 -0.00167 -0.00151 -0.00414
Cs12 -0.00270 0.00272 -0.00120
Cs13 -0.00020 -0.00141 -0.00260
Cs14 0.00029 0.00040 0.00161
Cs15 0.00111 -0.00087 -0.00025

O2 moved by 0.01500 0.00000 0.00000
O1 -0.00086 -0.00106 -0.00040
O2 -0.40698 0.01986 -0.05069
O3 0.00061 -0.00006 0.00076
O4 0.00218 0.00304 -0.00144
O5 0.02560 0.03873 -0.02911
O6 -0.00016 0.00001 0.00249
O7 0.01220 -0.05130 -0.02048
O8 -0.00130 0.00102 -0.00096
O9 0.00074 -0.00182 -0.00349
O10 0.00206 0.00528 0.05634
O11 -0.00030 -0.00068 -0.00194
O12 0.00035 0.00006 0.00140
O13 -0.00405 0.00088 -0.00255
O14 0.00310 -0.00025 -0.00022
O15 -0.00504 0.00044 0.00138
O16 0.00088 0.00038 0.00057
O17 0.00101 -0.00208 -0.00068
O18 0.00015 0.00132 -0.00070
O19 0.00412 0.00380 -0.00076
O20 0.00112 -0.00098 0.00275
O21 -0.00052 -0.00132 0.00041
O22 0.00261 -0.00162 0.00129
O23 0.00111 0.00024 0.00199
O24 -0.00158 0.00238 0.00264
Na1 0.00010 -0.00031 -0.00007
Na2 -0.00510 0.00175 0.00262
Na3 -0.00359 -0.00075 0.00217
P1 -0.00067 -0.00027 0.00135
V1 -0.00414 0.00004 -0.00001
V2 0.00372 -0.00178 0.00195
As1 0.00019 0.00090 -0.00323
Nb1 0.35557 -0.01463 0.04101
Nb2 0.00072 -0.00043 0.00057
Cs1 0.00573 -0.00096 0.00232
Cs2 0.00453 0.00141 -0.00198
Cs3 -0.00011 0.00051 -0.00007
Cs4 0.00435 -0.00056 0.00342
Cs5 0.00596 -0.00150 -0.00038
Cs6 0.00191 0.00059 -0.00282
Cs7 -0.00113 0.00011 -0.00142
Cs8 -0.00030 0.00046 0.00222
Cs9 -0.00323 -0.00198 -0.00181
Cs10 -0.00022 0.00011 -0.00015
Cs11 -0.00330 0.00280 -0.00133
Cs12 0.00017 0.00017 -0.00025
Cs13 0.00014 -0.00121 -0.00001
Cs14 0.00109 -0.00012 -0.00114
Cs15 0.00056 -0.00064 -0.00150

O2 moved by -0.01500 0.00000 0.00000
O1 -0.00415 -0.00101 -0.00251
O2 0.43323 -0.02113 0.05491
O3 -0.00113 -0.00066 -0.00321
O4 0.00000 0.00276 -0.00026
O5 -0.02551 -0.03963 0.02982
O6 -0.00110 -0.00075 -0.00299
O7 -0.01215 0.04744 0.01845
O8 0.00051 -0.00107 0.00093
O9 -0.00105 -0.00053 -0.00115
O10 -0.00091 -0.00357 -0.05394
O11 0.00196 0.00237 0.00551
O12 -0.00034 0.00001 0.00224
O13 0.00234 -0.00030 -0.00216
O14 -0.00221 -0.00022 0.00497
O15 0.00271 0.00014 -0.00317
O16 0.00166 0.00038 -0.00081
O17 0.00083 0.00125 0.00045
O18 -0.00010 0.00143 -0.00006
O19 -0.00396 -0.00319 0.00033
O20 -0.00293 -0.00352 -0.00180
O21 0.00116 -0.00288 0.00020
O22 -0.00390 -0.00005 -0.00058
O23 -0.00240 0.00074 -0.00143
O24 -0.00116 0.00282 0.00174
Na1 0.00020 -0.00062 0.00010
Na2 0.00454 -0.00078 -0.00145
Na3 0.00381 0.00144 -0.00243
P1 0.00387 -0.00058 0.00069
V1 0.00340 0.00091 -0.00164
V2 -0.00460 -0.00097 -0.00212
As1 0.00520 0.00172 0.00465
Nb1 -0.38375 0.01684 -0.04523
Nb2 -0.00143 -0.00003 0.00025
Cs1 -0.00349 0.00145 -0.00188
Cs2 -0.00577 -0.00139 0.00059
Cs3 0.00026 0.00073 0.00027
Cs4 -0.00483 -0.00012 -0.00180
Cs5 -0.00520 0.00091 0.00018
Cs6 -0.00066 -0.00026 0.00138
Cs7 0.00136 0.00004 0.00136
Cs8 -0.00133 0.00028 -0.00299
Cs9 0.00356 0.00196 0.00086
Cs10 -0.00052 -0.00006 0.00114
Cs11 0.00293 -0.00150 0.00140
Cs12 -0.00022 0.00032 0.00129
Cs13 0.00134 -0.00115 -0.00056
Cs14 -0.00202 0.00074 0.00099
Cs15 0.00193 -0.00075 -0.00048

O2 moved by 0.00045 0.01499 0.00000
O1 -0.00237 -0.00160 -0.00150
O2 0.00543 -0.05018 0.00498
O3 -0.00026 -0.00065 -0.00126
O4 0.00048 0.00159 -0.00001
O5 0.01226 -0.01126 0.00679
O6 -0.00043 -0.00221 0.00010
O7 -0.01611 -0.01298 -0.00595
O8 0.00008 0.00095 -0.00062
O9 0.00087 -0.00253 -0.00395
O10 0.00207 -0.00296 0.00031
O11 0.00059 0.00157 0.00211
O12 0.00012 -0.00057 0.00160
O13 -0.00189 0.00265 -0.00337
O14 0.00015 0.00114 0.00207
O15 -0.00140 0.00312 -0.00013
O16 0.00119 0.00054 -0.00018
O17 -0.00088 0.00491 -0.00011
O18 0.00007 0.00149 -0.00047
O19 0.00145 0.00432 -0.00009
O20 -0.00012 -0.00331 0.00108
O21 0.00112 -0.00122 0.00099
O22 -0.00085 0.00049 0.00086
O23 -0.00113 -0.00068 -0.00042
O24 -0.00141 0.00273 0.00212
Na1 0.00019 -0.00052 0.00017
Na2 -0.00042 0.00022 0.00052
Na3 0.00016 0.00009 0.00013
P1 0.00108 0.00208 0.00127
V1 0.00129 -0.00508 -0.00097
V2 -0.00032 -0.00269 0.00004
As1 0.00238 0.00343 0.00044
Nb1 -0.00432 0.06186 -0.00162
Nb2 -0.00048 -0.00163 0.00112
Cs1 0.00221 0.00269 -0.00132
Cs2 -0.00036 0.00213 -0.00071
Cs3 0.00011 0.00068 0.00007
Cs4 0.00000 -0.00035 -0.00123
Cs5 -0.00047 0.00233 -0.00076
Cs6 0.00080 0.00082 -0.00060
Cs7 -0.00057 0.00200 0.00000
Cs8 -0.00057 0.00109 -0.00064
Cs9 0.00014 0.00000 -0.00086
Cs10 -0.00038 0.00000 0.00034
Cs11 -0.00024 0.00049 0.00030
Cs12 -0.00008 0.00035 0.00088
Cs13 0.00067 -0.00188 -0.00018
Cs14 -0.00102 -0.00227 -0.00019
Cs15 0.00119 -0.00124 -0.00108

O2 moved by -0.00045 -0.01499 0.00000
O1 -0.00260 -0.00047 -0.00138
O2 -0.01044 0.05079 -0.00566
O3 -0.00024 -0.00008 -0.00119
O4 0.00173 0.00422 -0.00171
O5 -0.01214 0.01162 -0.00688
O6 -0.00076 0.00148 -0.00056
O7 0.01591 0.00762 0.00336
O8 -0.00091 -0.00096 0.00058
O9 -0.00114 0.00014 -0.00074
O10 -0.00126 0.00485 0.00381
O11 0.00102 0.00008 0.00138
O12 -0.00010 0.00063 0.00203
O13 0.00011 -0.00206 -0.00135
O14 0.00080 -0.00158 0.00264
O15 -0.00105 -0.00253 -0.00157
O16 0.00133 0.00021 -0.00004
O17 0.00287 -0.00580 -0.00016
O18 -0.00003 0.00126 -0.00028
O19 -0.00119 -0.00380 -0.00033
O20 -0.00162 -0.00122 -0.00019
O21 -0.00051 -0.00296 -0.00037
O22 -0.00035 -0.00211 -0.00013
O23 -0.00011 0.00167 0.00094
O24 -0.00134 0.00246 0.00227
Na1 0.00012 -0.00040 -0.00014
Na2 -0.00019 0.00082 0.00070
Na3 0.00004 0.00054 -0.00031
P1 0.00205 -0.00291 0.00077
V1 -0.00225 0.00606 -0.00068
V2 -0.00044 -0.00007 -0.00017
As1 0.00290 -0.00081 0.00102
Nb1 0.00882 -0.06172 0.00191
Nb2 -0.00018 0.00116 -0.00029
Cs1 0.00008 -0.00210 0.00165
Cs2 -0.00086 -0.00222 -0.00059
Cs3 0.00005 0.00054 0.00014
Cs4 -0.00046 -0.00037 0.00289
Cs5 0.00126 -0.00271 0.00069
Cs6 0.00048 -0.00048 -0.00089
Cs7 -0.00030 -0.00176 -0.00012
Cs8 -0.00100 -0.00034 -0.00010
Cs9 0.00014 -0.00007 -0.00016
Cs10 -0.00036 0.00005 0.00063
Cs11 -0.00017 0.00088 -0.00028
Cs12 0.00003 0.00013 0.00014
Cs13 0.00079 -0.00049 -0.00038
Cs14 0.00018 0.00289 0.00003
Cs15 0.00127 -0.00014 -0.00091

O2 moved by 0.00408 0.00007 0.01443
O1 -0.00240 -0.00112 0.00014
O2 -0.16484 0.01221 -0.06917
O3 0.00097 0.00009 0.00158
O4 0.00064 0.00241 0.00105
O5 0.00157 0.02015 -0.02072
O6 0.00168 0.00019 0.00396
O7 -0.00079 -0.02519 -0.01543
O8 -0.00145 0.00013 0.00068
O9 -0.00082 -0.00062 -0.00047
O10 0.02197 0.00114 0.01253
O11 -0.00042 0.00046 -0.00020
O12 0.00003 0.00002 0.00459
O13 0.00051 -0.00057 0.00012
O14 0.00133 0.00087 -0.00123
O15 -0.00509 0.00005 0.00271
O16 0.00189 0.00058 0.00120
O17 0.00144 -0.00082 -0.00421
O18 -0.00077 0.00073 0.00190
O19 0.00112 0.00089 -0.00266
O20 0.00117 -0.00174 0.00115
O21 0.00056 -0.00186 0.00194
O22 0.00025 -0.00224 -0.00219
O23 0.00138 0.00031 0.00136
O24 -0.00202 0.00333 0.00447
Na1 0.00015 -0.00044 -0.00127
Na2 -0.00210 0.00078 0.00228
Na3 -0.00106 0.00005 0.00143
P1 0.00215 -0.00049 -0.00250
V1 -0.00186 0.00084 0.00417
V2 0.00402 -0.00102 -0.00085
As1 -0.00213 0.00068 -0.00300
Nb1 0.13823 -0.00616 0.07926
Nb2 -0.00080 -0.00073 -0.00327
Cs1 0.00175 -0.00093 0.00458
Cs2 0.00076 -0.00028 0.00229
Cs3 0.00012 0.00063 -0.00151
Cs4 0.00187 -0.00258 0.00219
Cs5 0.00178 0.00006 0.00258
Cs6 0.00068 0.00040 -0.00305
Cs7 -0.00131 0.00017 0.00147
Cs8 0.00101 0.00020 -0.00129
Cs9 -0.00106 -0.00091 -0.00119
Cs10 -0.00030 0.00002 -0.00132
Cs11 -0.00128 0.00172 -0.00036
Cs12 0.00003 0.00027 -0.00149
Cs13 0.00097 -0.00119 -0.00148
Cs14 0.00000 0.00015 0.00137
Cs15 0.00048 -0.00066 -0.00212

O2 moved by -0.00408 -0.00007 -0.01443
O1 -0.00258 -0.00094 -0.00302
O2 0.16493 -0.01177 0.06778
O3 -0.00146 -0.00082 -0.00402
O4 0.00156 0.00339 -0.00275
O5 -0.00122 -0.02015 0.02067
O6 -0.00285 -0.00092 -0.00437
O7 0.00093 0.02008 0.01283
O8 0.00063 -0.00016 -0.00071
O9 0.00053 -0.00174 -0.00419
O10 -0.02173 0.00071 -0.00877
O11 0.00203 0.00120 0.00369
O12 -0.00001 0.00004 -0.00094
O13 -0.00227 0.00115 -0.00482
O14 -0.00039 -0.00132 0.00596
O15 0.00265 0.00052 -0.00442
O16 0.00064 0.00017 -0.00142
O17 0.00050 -0.00003 0.00392
O18 0.00081 0.00202 -0.00265
O19 -0.00089 -0.00038 0.00224
O20 -0.00290 -0.00277 -0.00027
O21 0.00006 -0.00233 -0.00132
O22 -0.00147 0.00060 0.00288
O23 -0.00260 0.00067 -0.00084
O24 -0.00073 0.00187 -0.00008
Na1 0.00016 -0.00049 0.00129
Na2 0.00150 0.00025 -0.00104
Na3 0.00126 0.00059 -0.00161
P1 0.00100 -0.00035 0.00452
V1 0.00097 0.00014 -0.00581
V2 -0.00478 -0.00173 0.00072
As1 0.00736 0.00193 0.00443
Nb1 -0.13896 0.00681 -0.07788
Nb2 0.00012 0.00027 0.00407
Cs1 0.00054 0.00153 -0.00422
Cs2 -0.00199 0.00018 -0.00356
Cs3 0.00003 0.00060 0.00171
Cs4 -0.00234 0.00186 -0.00062
Cs5 -0.00099 -0.00058 -0.00272
Cs6 0.00059 -0.00007 0.00157
Cs7 0.00059 0.00005 -0.00160
Cs8 -0.00256 0.00054 0.00054
Cs9 0.00136 0.00086 0.00019
Cs10 -0.00043 0.00003 0.00229
Cs11 0.00088 -0.00037 0.00038
Cs12 -0.00007 0.00022 0.00250
Cs13 0.00050 -0.00117 0.00091
Cs14 -0.00088 0.00047 -0.00153
Cs15 0.00198 -0.00072 0.00013

O3 moved by 0.01500 0.00000 0.00000
O1 0.00056 -0.00049 -0.00074
O2 -0.00043 0.00027 0.00097
O3 -0.10720 -0.03694 -0.12729
O4 0.00180 0.00245 0.00073
O5 0.00018 -0.00011 -0.00027
O6 0.02095 0.00793 0.02840
O7 0.00018 -0.00254 -0.00151
O8 0.00097 -0.00080 -0.00073
O9 0.00052 -0.00092 -0.00053
O10 0.00050 0.00094 0.00258
O11 0.00100 0.00110 0.00115
O12 0.00671 -0.00080 0.00658
O13 -0.00085 0.00015 -0.00178
O14 0.00027 -0.00042 0.00306
O15 0.00147 -0.00083 -0.00059
O16 -0.00013 -0.00035 -0.00145
O17 0.00037 -0.00038 0.00068
O18 0.00330 0.00286 -0.00204
O19 0.00000 0.00027 0.00004
O20 -0.01426 -0.00379 -0.00336
O21 -0.00083 -0.00215 0.00070
O22 -0.00081 -0.00065 0.00033
O23 -0.01325 0.00037 -0.00244
O24 -0.00387 0.00419 0.00385
Na1 0.00587 0.00116 0.00083
Na2 -0.00005 0.00052 0.00105
Na3 0.00036 0.00030 0.00026
P1 -0.00169 -0.00047 -0.00487
V1 0.00027 0.00052 -0.00139
V2 -0.00388 -0.00154 0.00188
As1 0.10229 0.03125 0.09571
Nb1 -0.00013 0.00032 -0.00041
Nb2 0.00201 -0.00025 -0.00040
Cs1 0.00112 0.00021 -0.00032
Cs2 -0.00112 -0.00144 -0.00183
Cs3 0.00264 -0.00061 0.00071
Cs4 -0.00022 -0.00026 0.00032
Cs5 -0.00020 0.00108 -0.00162
Cs6 0.00257 0.00033 -0.00083
Cs7 0.00011 0.00007 -0.00056
Cs8 -0.00662 0.00126 0.00236
Cs9 0.00006 0.00006 -0.00065
Cs10 -0.00094 0.00164 0.00223
Cs11 -0.00024 0.00061 -0.00015
Cs12 -0.00244 -0.00205 0.00232
Cs13 -0.00014 -0.00113 -0.00061
Cs14 -0.00057 0.00030 -0.00027
Cs15 0.00379 -0.00127 -0.00007

O3 moved by -0.01500 0.00000 0.00000
O1 -0.00553 -0.00158 -0.00212
O2 -0.00218 0.00034 -0.00105
O3 0.10605 0.03658 0.12684
O4 0.00039 0.00333 -0.00242
O5 0.00000 0.00009 0.00031
O6 -0.02278 -0.00890 -0.02964
O7 -0.00019 -0.00245 -0.00101
O8 -0.00180 0.00076 0.00069
O9 -0.00081 -0.00145 -0.00411
O10 0.00028 0.00089 0.00105
O11 0.00061 0.00056 0.00234
O12 -0.00664 0.00084 -0.00287
O13 -0.00091 0.00043 -0.00293
O14 0.00065 -0.00004 0.00170
O15 -0.00385 0.00142 -0.00116
O16 0.00268 0.00111 0.00123
O17 0.00159 -0.00048 -0.00094
O18 -0.00325 -0.00007 0.00125
O19 0.00023 0.00025 -0.00044
O20 0.01252 -0.00077 0.00454
O21 0.00145 -0.00204 -0.00008
O22 -0.00042 -0.00097 0.00041
O23 0.01202 0.00076 0.00316
O24 0.00111 0.00101 0.00052
Na1 -0.00515 -0.00169 -0.00046
Na2 -0.00050 0.00051 0.00015
Na3 -0.00010 0.00033 -0.00048
P1 0.00484 -0.00035 0.00684
V1 -0.00117 0.00046 -0.00029
V2 0.00308 -0.00123 -0.00198
As1 -0.09617 -0.02930 -0.09642
Nb1 0.00204 0.00010 0.00052
Nb2 -0.00270 -0.00021 0.00121
Cs1 0.00111 0.00022 0.00081
Cs2 -0.00017 0.00154 0.00035
Cs3 -0.00244 0.00176 -0.00045
Cs4 -0.00027 -0.00037 0.00137
Cs5 0.00092 -0.00175 0.00137
Cs6 -0.00130 0.00001 -0.00063
Cs7 -0.00085 0.00014 0.00042
Cs8 0.00512 -0.00051 -0.00311
Cs9 0.00025 -0.00010 -0.00036
Cs10 0.00003 -0.00153 -0.00122
Cs11 -0.00015 0.00074 0.00017
Cs12 0.00238 0.00256 -0.00131
Cs13 0.00161 -0.00124 0.00003
Cs14 -0.00030 0.00032 0.00011
Cs15 -0.00131 -0.00010 -0.00189

O3 moved by 0.00045 0.01499 0.00000
O1 -0.00280 -0.00199 -0.00116
O2 -0.00098 0.00002 0.00039
O3 -0.04035 -0.09387 -0.10319
O4 0.00027 0.00141 -0.00145
O5 -0.00046 -0.00055 0.00091
O6 0.00647 -0.01053 0.00536
O7 0.00027 -0.00303 -0.00151
O8 -0.00191 0.00388 0.00064
O9 0.00050 -0.00207 -0.00171
O10 0.00041 0.00085 0.00265
O11 0.00158 0.00143 0.00140
O12 0.00004 -0.00296 0.00201
O13 -0.00057 0.00008 -0.00096
O14 0.00030 -0.00028 0.00274
O15 -0.00269 0.00143 -0.00163
O16 0.00008 0.00108 0.00004
O17 0.00089 -0.00020 0.00019
O18 0.00178 0.00504 -0.00169
O19 -0.00001 0.00081 -0.00045
O20 -0.00387 -0.01337 -0.01729
O21 0.00169 0.00119 -0.00161
O22 -0.00037 0.00073 0.00101
O23 0.00096 0.01184 0.02732
O24 -0.00273 0.00925 0.00884
Na1 0.00209 0.00457 0.00054
Na2 -0.00091 0.00007 0.00170
Na3 0.00199 -0.00168 -0.00115
P1 0.00192 0.00211 0.00047
V1 -0.00042 -0.00023 -0.00148
V2 -0.00057 -0.00577 0.00155
As1 0.03680 0.08991 0.08216
Nb1 0.00077 0.00114 -0.00077
Nb2 0.00123 -0.00517 -0.00281
Cs1 0.00099 0.00031 -0.00013
Cs2 -0.00186 -0.00112 -0.00151
Cs3 -0.00155 0.00723 0.00023
Cs4 -0.00035 -0.00036 0.00073
Cs5 0.00101 0.00006 0.00026
Cs6 0.00085 0.00242 -0.00107
Cs7 -0.00037 0.00123 -0.00107
Cs8 -0.00144 0.00306 0.00011
Cs9 0.00029 -0.00011 -0.00057
Cs10 0.00118 0.00130 0.00051
Cs11 -0.00009 0.00073 -0.00036
Cs12 -0.00175 -0.00085 0.00154
Cs13 0.00083 -0.00227 -0.00038
Cs14 -0.00046 0.00008 -0.00030
Cs15 0.00130 -0.00690 0.00098

O3 moved by -0.00045 -0.01499 0.00000
O1 -0.00219 -0.00007 -0.00173
O2 -0.00163 0.00060 -0.00045
O3 0.03942 0.09237 0.10161
O4 0.00194 0.00441 -0.00025
O5 0.00066 0.00054 -0.00086
O6 -0.00755 0.00995 -0.00573
O7 -0.00028 -0.00197 -0.00098
O8 0.00111 -0.00389 -0.00070
O9 -0.00078 -0.00031 -0.00296
O10 0.00037 0.00098 0.00099
O11 0.00005 0.00022 0.00209
O12 -0.00002 0.00303 0.00160
O13 -0.00118 0.00050 -0.00373
O14 0.00063 -0.00018 0.00202
O15 0.00029 -0.00085 -0.00012
O16 0.00243 -0.00032 -0.00027
O17 0.00105 -0.00066 -0.00044
O18 -0.00170 -0.00229 0.00091
O19 0.00024 -0.00030 0.00006
O20 0.00214 0.00874 0.01834
O21 -0.00108 -0.00538 0.00223
O22 -0.00087 -0.00236 -0.00032
O23 -0.00221 -0.01110 -0.02746
O24 -0.00002 -0.00402 -0.00439
Na1 -0.00143 -0.00529 -0.00025
Na2 0.00035 0.00098 -0.00049
Na3 -0.00178 0.00232 0.00095
P1 0.00122 -0.00295 0.00159
V1 -0.00044 0.00122 -0.00018
V2 -0.00025 0.00301 -0.00165
As1 -0.03182 -0.08624 -0.08161
Nb1 0.00113 -0.00074 0.00085
Nb2 -0.00188 0.00471 0.00359
Cs1 0.00124 0.00012 0.00062
Cs2 0.00060 0.00119 0.00002
Cs3 0.00194 -0.00647 0.00013
Cs4 -0.00013 -0.00027 0.00096
Cs5 -0.00028 -0.00070 -0.00053
Cs6 0.00042 -0.00208 -0.00038
Cs7 -0.00036 -0.00103 0.00094
Cs8 -0.00013 -0.00232 -0.00086
Cs9 0.00002 0.00006 -0.00043
Cs10 -0.00195 -0.00120 0.00050
Cs11 -0.00030 0.00062 0.00038
Cs12 0.00171 0.00131 -0.00051
Cs13 0.00063 -0.00009 -0.00020
Cs14 -0.00042 0.00054 0.00013
Cs15 0.00118 0.00564 -0.00296

O3 moved by 0.00408 0.00007 0.01443
O1 -0.00198 -0.00129 0.00013
O2 0.00084 0.00021 0.00250
O3 -0.14584 -0.10049 -0.39419
O4 0.00183 0.00135 0.00090
O5 -0.00145 -0.00075 0.00201
O6 0.02433 0.00597 0.00758
O7 -0.00101 -0.00156 0.00081
O8 0.00004 0.00098 -0.00309
O9 0.00157 -0.00077 0.00001
O10 0.00033 0.00073 0.00961
O11 -0.00107 -0.00094 -0.00119
O12 0.00612 -0.00146 0.00304
O13 -0.00010 -0.00018 0.00218
O14 -0.00085 -0.00150 0.00681
O15 0.00057 0.00021 -0.00329
O16 -0.00137 0.00055 -0.00048
O17 0.00146 -0.00061 0.00197
O18 0.00278 0.00387 -0.00656
O19 0.00045 -0.00154 0.00308
O20 -0.00309 -0.01147 0.03419
O21 -0.00061 -0.00429 0.00146
O22 -0.00004 0.00081 0.00326
O23 -0.00428 0.02044 0.00800
O24 -0.00328 0.01046 0.00555
Na1 0.00277 0.00044 0.00602
Na2 0.00260 0.00338 -0.00150
Na3 0.00269 -0.00164 -0.00085
P1 -0.00053 0.00104 -0.00312
V1 -0.00084 0.00188 -0.00584
V2 -0.00214 -0.00232 0.00674
As1 0.11562 0.07829 0.32429
Nb1 0.00054 0.00000 -0.00676
Nb2 0.00328 -0.00143 -0.00447
Cs1 0.00030 0.00009 -0.00294
Cs2 -0.00261 -0.00212 -0.00206
Cs3 0.00083 0.00049 0.00582
Cs4 -0.00085 0.00021 -0.00191
Cs5 -0.00228 0.00209 -0.00212
Cs6 0.00207 0.00182 -0.00230
Cs7 -0.00036 -0.00113 -0.00426
Cs8 -0.00090 0.00039 0.00426
Cs9 0.00062 0.00070 -0.00260
Cs10 0.00115 -0.00030 0.00516
Cs11 0.00046 0.00019 -0.00263
Cs12 0.00040 0.00047 0.00461
Cs13 -0.00002 -0.00158 -0.00104
Cs14 -0.00032 0.00021 -0.00168
Cs15 0.00220 0.00007 0.00493

O3 moved by -0.00408 -0.00007 -0.01443
O1 -0.00302 -0.00077 -0.00305
O2 -0.00346 0.00041 -0.00257
O3 0.15720 0.11052 0.42412
O4 0.00038 0.00445 -0.00264
O5 0.00165 0.00073 -0.00195
O6 -0.02626 -0.00689 -0.00823
O7 0.00101 -0.00344 -0.00331
O8 -0.00086 -0.00101 0.00307
O9 -0.00183 -0.00160 -0.00469
O10 0.00044 0.00109 -0.00597
O11 0.00271 0.00261 0.00475
O12 -0.00606 0.00152 0.00055
O13 -0.00165 0.00078 -0.00692
O14 0.00178 0.00104 -0.00208
O15 -0.00297 0.00036 0.00158
O16 0.00388 0.00019 0.00022
O17 0.00048 -0.00024 -0.00223
O18 -0.00276 -0.00114 0.00581
O19 -0.00024 0.00210 -0.00352
O20 0.00146 0.00736 -0.03460
O21 0.00123 0.00009 -0.00087
O22 -0.00119 -0.00244 -0.00253
O23 0.00313 -0.01996 -0.00762
O24 0.00054 -0.00522 -0.00120
Na1 -0.00197 -0.00095 -0.00567
Na2 -0.00321 -0.00239 0.00271
Na3 -0.00248 0.00229 0.00062
P1 0.00365 -0.00187 0.00521
V1 -0.00003 -0.00093 0.00419
V2 0.00134 -0.00042 -0.00692
As1 -0.12224 -0.08655 -0.35411
Nb1 0.00136 0.00042 0.00684
Nb2 -0.00395 0.00096 0.00534
Cs1 0.00193 0.00033 0.00344
Cs2 0.00136 0.00223 0.00057
Cs3 -0.00063 0.00065 -0.00559
Cs4 0.00037 -0.00082 0.00362
Cs5 0.00305 -0.00278 0.00185
Cs6 -0.00082 -0.00148 0.00114
Cs7 -0.00037 0.00138 0.00417
Cs8 -0.00064 0.00034 -0.00506
Cs9 -0.00030 -0.00074 0.00161
Cs10 -0.00191 0.00037 -0.00415
Cs11 -0.00085 0.00115 0.00267
Cs12 -0.00047 0.00000 -0.00358
Cs13 0.00149 -0.00079 0.00049
Cs14 -0.00056 0.00041 0.00152
Cs15 0.00027 -0.00140 -0.00697

O4 moved by 0.01500 0.00000 0.00000
O1 0.04120 0.05145 -0.01213
O2 -0.00022 -0.00035 -0.00082
O3 0.00046 -0.00121 -0.00067
O4 -0.15930 -0.15648 0.05890
O5 0.00028 -0.00002 0.00001
O6 0.00039 -0.00043 -0.00095
O7 0.00021 -0.00267 -0.00122
O8 -0.00172 0.00055 0.00037
O9 -0.01850 -0.01735 -0.00126
O10 0.00333 0.00128 0.00278
O11 0.00069 0.00088 0.00169
O12 -0.01722 0.00625 -0.00369
O13 0.00081 0.00065 -0.00247
O14 -0.00182 -0.00082 0.00356
O15 -0.00220 0.00081 -0.00169
O16 0.00394 0.00022 -0.00006
O17 -0.00070 0.00080 -0.00136
O18 -0.00070 0.00214 0.00010
O19 -0.00045 0.00070 0.00002
O20 -0.00078 -0.00238 0.00060
O21 0.00594 0.00100 0.00015
O22 -0.00071 -0.00081 0.00033
O23 0.00026 -0.00042 0.00125
O24 -0.00076 0.00282 0.00252
Na1 0.00088 -0.00048 -0.00075
Na2 -0.00022 0.00046 0.00058
Na3 0.00023 0.00030 -0.00033
P1 0.14641 0.11174 -0.04686
V1 0.00138 0.00006 -0.00150
V2 0.00088 -0.00204 -0.00009
As1 0.00099 0.00218 0.00065
Nb1 -0.00079 0.00077 -0.00033
Nb2 -0.00537 -0.00251 0.00073
Cs1 0.00107 0.00106 0.00127
Cs2 -0.00073 0.00010 -0.00033
Cs3 0.00266 0.00168 -0.00065
Cs4 0.00222 -0.00022 0.00069
Cs5 0.00031 -0.00036 0.00015
Cs6 -0.00743 0.00216 -0.00119
Cs7 0.00004 0.00012 -0.00019
Cs8 -0.00037 0.00059 0.00011
Cs9 0.00543 0.00146 -0.00020
Cs10 -0.00112 -0.00193 0.00221
Cs11 -0.00032 -0.00118 -0.00206
Cs12 -0.00152 0.00224 0.00391
Cs13 0.00320 -0.00212 -0.00046
Cs14 -0.00110 0.00029 -0.00020
Cs15 0.00085 -0.00104 -0.00109

O4 moved by -0.01500 0.00000 0.00000
O1 -0.04498 -0.05210 0.00904
O2 -0.00240 0.00098 0.00075
O3 -0.00095 0.00049 -0.00179
O4 0.16082 0.15772 -0.05925
O5 -0.00009 0.00000 0.00005
O6 -0.00160 -0.00031 0.00050
O7 -0.00022 -0.00232 -0.00128
O8 0.00091 -0.00058 -0.00040
O9 0.01827 0.01439 -0.00333
O10 -0.00256 0.00057 0.00086
O11 0.00095 0.00079 0.00184
O12 0.01700 -0.00649 0.00768
O13 -0.00255 -0.00007 -0.00224
O14 0.00274 0.00035 0.00118
O15 -0.00021 -0.00022 -0.00004
O16 -0.00144 0.00054 -0.00018
O17 0.00266 -0.00168 0.00111
O18 0.00074 0.00059 -0.00083
O19 0.00067 -0.00017 -0.00043
O20 -0.00097 -0.00214 0.00030
O21 -0.00536 -0.00526 0.00044
O22 -0.00052 -0.00082 0.00039
O23 -0.00151 0.00141 -0.00072
O24 -0.00195 0.00236 0.00184
Na1 -0.00062 -0.00043 0.00075
Na2 -0.00037 0.00055 0.00063
Na3 -0.00002 0.00035 0.00012
P1 -0.14375 -0.10826 0.04704
V1 -0.00226 0.00091 -0.00016
V2 -0.00168 -0.00070 -0.00007
As1 0.00432 0.00043 0.00080
Nb1 0.00269 -0.00038 0.00039
Nb2 0.00469 0.00210 0.00011
Cs1 0.00114 -0.00063 -0.00074
Cs2 -0.00053 0.00000 -0.00117
Cs3 -0.00261 -0.00053 0.00076
Cs4 -0.00280 -0.00047 0.00113
Cs5 0.00045 -0.00031 -0.00041
Cs6 0.00864 -0.00184 -0.00026
Cs7 -0.00077 0.00010 0.00007
Cs8 -0.00122 0.00015 -0.00091
Cs9 -0.00474 -0.00164 -0.00053
Cs10 0.00042 0.00199 -0.00122
Cs11 -0.00005 0.00253 0.00210
Cs12 0.00152 -0.00176 -0.00288
Cs13 -0.00172 -0.00023 -0.00010
Cs14 0.00022 0.00034 0.00003
Cs15 0.00162 -0.00034 -0.00089

O4 moved by 0.00045 0.01499 0.00000
O1 0.03257 0.01011 -0.00849
O2 -0.00114 -0.00103 -0.00061
O3 -0.00067 -0.00188 -0.00269
O4 -0.16882 -0.46899 0.16537
O5 0.00017 -0.00024 -0.00071
O6 0.00000 -0.00120 -0.00112
O7 0.00019 -0.00312 -0.00166
O8 -0.00117 0.00055 0.00055
O9 0.00052 0.07260 -0.00830
O10 0.00019 -0.00233 0.00139
O11 0.00056 0.00101 0.00117
O12 0.00840 0.00675 -0.02931
O13 -0.00053 0.00290 -0.00259
O14 0.00029 0.00227 -0.00036
O15 -0.00180 0.00121 -0.00162
O16 -0.00016 0.00333 0.00076
O17 0.00067 0.00097 -0.00100
O18 -0.00010 0.00388 -0.00030
O19 -0.00005 0.00238 0.00043
O20 -0.00098 -0.00232 -0.00027
O21 0.00374 -0.00010 0.00143
O22 -0.00095 -0.00094 -0.00051
O23 0.00012 -0.00112 0.00093
O24 -0.00266 0.00641 0.00378
Na1 0.00317 -0.00350 0.00318
Na2 -0.00018 0.00027 0.00096
Na3 0.00027 0.00039 0.00009
P1 0.12450 0.37583 -0.11723
V1 -0.00032 -0.00196 0.00132
V2 0.00034 -0.00266 0.00042
As1 0.00187 0.00322 0.00253
Nb1 0.00038 0.00187 0.00158
Nb2 -0.00033 -0.00621 -0.00142
Cs1 0.00250 -0.00123 -0.00334
Cs2 -0.00076 0.00018 -0.00017
Cs3 0.00162 0.00503 -0.00125
Cs4 0.00044 0.00096 0.00126
Cs5 0.00026 -0.00051 0.00030
Cs6 0.00117 0.00352 -0.00134
Cs7 -0.00031 0.00065 0.00034
Cs8 -0.00033 0.00082 0.00189
Cs9 -0.00018 0.00517 -0.00257
Cs10 -0.00243 -0.00307 0.00261
Cs11 -0.00156 -0.00167 -0.00301
Cs12 0.00058 0.00331 -0.00089
Cs13 0.00049 -0.00968 -0.00106
Cs14 -0.00060 -0.00046 0.00040
Cs15 0.00103 -0.00141 -0.00083

O4 moved by -0.00045 -0.01499 0.00000
O1 -0.03712 -0.01234 0.00547
O2 -0.00149 0.00165 0.00053
O3 0.00017 0.00115 0.00024
O4 0.15515 0.44134 -0.15117
O5 0.00002 0.00023 0.00075
O6 -0.00120 0.00046 0.00066
O7 -0.00019 -0.00189 -0.00084
O8 0.00035 -0.00057 -0.00058
O9 -0.00092 -0.07249 0.00353
O10 0.00058 0.00416 0.00221
O11 0.00107 0.00065 0.00235
O12 -0.00828 -0.00697 0.03271
O13 -0.00124 -0.00230 -0.00211
O14 0.00065 -0.00271 0.00512
O15 -0.00059 -0.00063 -0.00011
O16 0.00274 -0.00257 -0.00099
O17 0.00126 -0.00182 0.00074
O18 0.00015 -0.00113 -0.00050
O19 0.00028 -0.00185 -0.00084
O20 -0.00078 -0.00220 0.00117
O21 -0.00313 -0.00404 -0.00082
O22 -0.00028 -0.00069 0.00123
O23 -0.00137 0.00210 -0.00041
O24 -0.00013 -0.00122 0.00059
Na1 -0.00285 0.00261 -0.00311
Na2 -0.00040 0.00075 0.00025
Na3 -0.00005 0.00026 -0.00030
P1 -0.10579 -0.34497 0.10381
V1 -0.00055 0.00293 -0.00300
V2 -0.00115 -0.00011 -0.00054
As1 0.00342 -0.00061 -0.00108
Nb1 0.00153 -0.00145 -0.00148
Nb2 -0.00033 0.00571 0.00222
Cs1 -0.00026 0.00169 0.00381
Cs2 -0.00050 -0.00009 -0.00132
Cs3 -0.00152 -0.00384 0.00139
Cs4 -0.00099 -0.00164 0.00053
Cs5 0.00049 -0.00015 -0.00056
Cs6 0.00006 -0.00314 -0.00013
Cs7 -0.00042 -0.00043 -0.00045
Cs8 -0.00125 -0.00008 -0.00266
Cs9 0.00054 -0.00526 0.00161
Cs10 0.00169 0.00314 -0.00162
Cs11 0.00115 0.00304 0.00304
Cs12 -0.00060 -0.00287 0.00189
Cs13 0.00095 0.00709 0.00050
Cs14 -0.00027 0.00108 -0.00056
Cs15 0.00144 0.00003 -0.00116

O4 moved by 0.00408 0.00007 0.01443
O1 0.00761 0.01041 -0.02430
O2 -0.00159 0.00096 0.00180
O3 0.00145 -0.00122 0.00027
O4 0.01337 0.10850 -0.13696
O5 -0.00032 -0.00064 0.00238
O6 -0.00045 -0.00058 0.00111
O7 -0.00031 -0.00145 0.00053
O8 -0.00152 0.00192 0.00182
O9 -0.00507 0.00272 -0.02351
O10 0.00129 0.00343 0.00466
O11 0.00168 0.00128 0.00447
O12 -0.01937 -0.04614 0.03902
O13 -0.00160 -0.00031 -0.00587
O14 -0.00037 -0.00301 0.00557
O15 -0.00221 0.00054 -0.00009
O16 0.00149 -0.00055 -0.00262
O17 0.00116 -0.00131 0.00168
O18 -0.00060 0.00043 0.00035
O19 0.00022 -0.00059 0.00060
O20 -0.00085 -0.00291 0.00272
O21 0.00213 -0.00146 -0.00419
O22 0.00045 -0.00008 0.00322
O23 0.00021 -0.00012 0.00309
O24 -0.00030 0.00141 -0.00066
Na1 -0.00210 0.00246 0.00130
Na2 -0.00048 0.00074 -0.00086
Na3 -0.00005 0.00020 -0.00189
P1 -0.00250 -0.07110 0.13011
V1 -0.00082 0.00154 -0.00495
V2 0.00037 -0.00301 -0.00286
As1 0.00199 0.00239 -0.00236
Nb1 0.00180 -0.00077 -0.00468
Nb2 -0.00164 0.00061 0.00641
Cs1 0.00192 -0.00125 -0.00013
Cs2 -0.00049 -0.00011 -0.00265
Cs3 0.00013 -0.00034 0.00386
Cs4 -0.00145 -0.00055 0.00366
Cs5 0.00052 -0.00026 -0.00181
Cs6 -0.00123 0.00008 0.00251
Cs7 -0.00057 -0.00034 -0.00224
Cs8 -0.00087 0.00062 -0.00426
Cs9 0.00365 -0.00079 0.00355
Cs10 0.00125 0.00139 0.00145
Cs11 -0.00072 -0.00025 0.00025
Cs12 0.00295 -0.00154 0.00100
Cs13 0.00133 -0.00094 0.00275
Cs14 -0.00034 0.00089 -0.00147
Cs15 0.00088 -0.00096 -0.00174

O4 moved by -0.00408 -0.00007 -0.01443
O1 -0.01297 -0.01284 0.02135
O2 -0.00105 -0.00033 -0.00187
O3 -0.00196 0.00051 -0.00271
O4 -0.01183 -0.10295 0.13506
O5 0.00052 0.00063 -0.00233
O6 -0.00076 -0.00015 -0.00156
O7 0.00030 -0.00354 -0.00304
O8 0.00072 -0.00196 -0.00185
O9 0.00475 -0.00566 0.01888
O10 -0.00051 -0.00157 -0.00106
O11 -0.00005 0.00038 -0.00094
O12 0.01989 0.04726 -0.03638
O13 -0.00016 0.00087 0.00112
O14 0.00131 0.00253 -0.00083
O15 -0.00019 0.00004 -0.00164
O16 0.00101 0.00128 0.00237
O17 0.00080 0.00044 -0.00192
O18 0.00064 0.00231 -0.00108
O19 0.00000 0.00111 -0.00103
O20 -0.00091 -0.00161 -0.00181
O21 -0.00150 -0.00273 0.00478
O22 -0.00168 -0.00155 -0.00250
O23 -0.00147 0.00112 -0.00257
O24 -0.00242 0.00376 0.00504
Na1 0.00240 -0.00338 -0.00133
Na2 -0.00010 0.00028 0.00207
Na3 0.00026 0.00046 0.00168
P1 0.00626 0.07076 -0.12674
V1 -0.00007 -0.00055 0.00329
V2 -0.00119 0.00027 0.00271
As1 0.00333 0.00021 0.00380
Nb1 0.00011 0.00116 0.00477
Nb2 0.00096 -0.00103 -0.00554
Cs1 0.00031 0.00167 0.00068
Cs2 -0.00077 0.00021 0.00116
Cs3 -0.00023 0.00141 -0.00407
Cs4 0.00085 -0.00014 -0.00181
Cs5 0.00023 -0.00041 0.00154
Cs6 0.00249 0.00024 -0.00396
Cs7 -0.00017 0.00055 0.00211
Cs8 -0.00071 0.00012 0.00350
Cs9 -0.00301 0.00059 -0.00433
Cs10 -0.00197 -0.00132 -0.00051
Cs11 0.00033 0.00161 -0.00017
Cs12 -0.00298 0.00201 -0.00002
Cs13 0.00015 -0.00140 -0.00332
Cs14 -0.00053 -0.00026 0.00130
Cs15 0.00159 -0.00042 -0.00025

O5 moved by 0.01500 0.00000 0.00000
O1 -0.00272 -0.00121 -0.00181
O2 0.02419 0.01195 -0.00602
O3 -0.00016 -0.00093 -0.00285
O4 0.00128 0.00297 -0.00135
O5 -0.12272 -0.12163 0.09328
O6 0.00143 -0.00046 0.00003
O7 -0.01838 0.01508 0.01463
O8 -0.00200 0.00103 -0.00078
O9 0.00013 -0.00139 -0.00287
O10 -0.01190 -0.00867 -0.02177
O11 -0.00021 0.00215 0.00166
O12 -0.00010 0.00000 0.00092
O13 -0.00127 0.00070 -0.00260
O14 0.00056 0.00002 0.00460
O15 -0.00231 0.00018 -0.00023
O16 0.00108 0.00046 -0.00036
O17 0.00481 -0.00163 -0.00040
O18 0.00000 0.00144 -0.00080
O19 0.00002 -0.00031 0.00072
O20 0.00001 -0.00391 -0.00163
O21 0.00017 -0.00243 -0.00023
O22 0.00497 0.00503 0.00311
O23 0.00271 -0.00052 -0.00331
O24 -0.00117 0.00250 0.00149
Na1 0.00018 -0.00045 0.00048
Na2 0.00154 0.00051 0.00006
Na3 0.00699 0.00193 -0.00282
P1 0.00156 -0.00020 0.00198
V1 -0.00539 -0.00160 -0.00532
V2 0.00108 -0.00225 0.00029
As1 -0.00049 0.00362 0.00374
Nb1 0.11656 0.09855 -0.06909
Nb2 -0.00017 -0.00007 0.00126
Cs1 -0.00035 -0.00094 0.00054
Cs2 -0.00297 0.00216 -0.00377
Cs3 0.00013 0.00059 0.00100
Cs4 -0.00192 0.00097 0.00179
Cs5 -0.00134 -0.00110 -0.00115
Cs6 0.00041 0.00001 0.00062
Cs7 -0.00032 0.00121 0.00024
Cs8 0.00129 0.00133 0.00007
Cs9 0.00091 0.00052 -0.00242
Cs10 -0.00038 0.00006 0.00086
Cs11 0.00086 -0.00003 -0.00011
Cs12 -0.00004 0.00020 0.00071
Cs13 0.00067 -0.00125 -0.00006
Cs14 0.00196 -0.00346 -0.00173
Cs15 0.00083 -0.00077 -0.00057

O5 moved by -0.01500 0.00000 0.00000
O1 -0.00227 -0.00085 -0.00107
O2 -0.02692 -0.01093 0.00565
O3 -0.00034 0.00021 0.00042
O4 0.00091 0.00283 -0.00036
O5 0.12333 0.11832 -0.09118
O6 -0.00265 -0.00027 -0.00049
O7 0.01833 -0.02016 -0.01701
O8 0.00119 -0.00104 0.00073
O9 -0.00041 -0.00098 -0.00180
O10 0.01267 0.01038 0.02544
O11 0.00184 -0.00049 0.00185
O12 0.00012 0.00006 0.00271
O13 -0.00049 -0.00011 -0.00210
O14 0.00038 -0.00048 0.00011
O15 -0.00011 0.00040 -0.00150
O16 0.00145 0.00030 0.00013
O17 -0.00291 0.00077 0.00014
O18 0.00005 0.00131 0.00004
O19 0.00021 0.00089 -0.00114
O20 -0.00177 -0.00059 0.00257
O21 0.00045 -0.00177 0.00085
O22 -0.00622 -0.00673 -0.00241
O23 -0.00397 0.00151 0.00388
O24 -0.00158 0.00270 0.00290
Na1 0.00013 -0.00048 -0.00045
Na2 -0.00215 0.00050 0.00115
Na3 -0.00698 -0.00156 0.00300
P1 0.00159 -0.00064 0.00006
V1 0.00455 0.00258 0.00371
V2 -0.00186 -0.00052 -0.00042
As1 0.00581 -0.00102 -0.00233
Nb1 -0.11433 -0.09492 0.06683
Nb2 -0.00051 -0.00039 -0.00045
Cs1 0.00260 0.00137 -0.00003
Cs2 0.00185 -0.00207 0.00231
Cs3 0.00002 0.00064 -0.00080
Cs4 0.00145 -0.00160 -0.00007
Cs5 0.00212 0.00042 0.00089
Cs6 0.00086 0.00033 -0.00210
Cs7 -0.00085 -0.00084 -0.00044
Cs8 -0.00289 -0.00057 -0.00080
Cs9 -0.00063 -0.00057 0.00143
Cs10 -0.00035 -0.00001 0.00011
Cs11 -0.00127 0.00139 0.00014
Cs12 -0.00001 0.00029 0.00030
Cs13 0.00080 -0.00112 -0.00051
Cs14 -0.00288 0.00410 0.00158
Cs15 0.00164 -0.00061 -0.00143

O5 moved by 0.00045 0.01499 0.00000
O1 -0.00287 -0.00120 -0.00223
O2 0.03886 -0.01211 0.00984
O3 -0.00035 -0.00093 -0.00203
O4 0.00109 0.00267 -0.00153
O5 -0.12718 -0.25825 0.15138
O6 -0.00004 -0.00168 0.00003
O7 -0.00581 0.03820 0.00312
O8 -0.00121 0.00214 -0.00420
O9 0.00020 -0.00128 -0.00321
O10 -0.01282 -0.01433 -0.03786
O11 0.00024 0.00467 -0.00109
O12 -0.00005 -0.00012 0.00097
O13 -0.00194 0.00137 0.00054
O14 0.00119 -0.00106 0.00576
O15 -0.00326 0.00156 -0.00094
O16 0.00169 0.00050 -0.00069
O17 -0.00135 0.00049 0.00084
O18 0.00094 0.00260 -0.00285
O19 -0.00064 0.00608 0.00024
O20 -0.00130 -0.00283 0.00172
O21 0.00015 -0.00337 -0.00049
O22 0.00648 0.00399 0.00389
O23 0.00033 -0.00242 -0.00123
O24 -0.00119 0.00287 0.00149
Na1 0.00003 -0.00096 0.00059
Na2 0.00127 -0.00347 -0.00035
Na3 0.00109 0.00603 -0.00169
P1 0.00165 -0.00001 0.00246
V1 -0.00254 -0.00516 -0.00650
V2 0.00139 -0.00500 0.00403
As1 0.00217 0.00478 0.00061
Nb1 0.10577 0.22820 -0.12014
Nb2 -0.00079 0.00064 0.00013
Cs1 -0.00030 -0.00319 0.00153
Cs2 0.00226 0.00347 -0.00094
Cs3 -0.00014 0.00113 0.00124
Cs4 -0.00031 0.00260 -0.00004
Cs5 -0.00084 -0.00374 -0.00200
Cs6 0.00021 -0.00009 0.00147
Cs7 -0.00556 0.00481 -0.00186
Cs8 -0.00066 0.00265 -0.00224
Cs9 0.00095 0.00236 -0.00167
Cs10 -0.00027 -0.00046 0.00110
Cs11 0.00094 -0.00230 0.00055
Cs12 0.00012 0.00068 0.00144
Cs13 0.00076 -0.00130 0.00027
Cs14 0.00081 0.00218 0.00098
Cs15 0.00087 -0.00147 -0.00041

O5 moved by -0.00045 -0.01499 0.00000
O1 -0.00213 -0.00086 -0.00067
O2 -0.04098 0.01242 -0.00964
O3 -0.00016 0.00019 -0.00046
O4 0.00110 0.00314 -0.00019
O5 0.12008 0.24945 -0.14232
O6 -0.00116 0.00093 -0.00050
O7 0.00586 -0.04277 -0.00570
O8 0.00039 -0.00210 0.00413
O9 -0.00048 -0.00110 -0.00147
O10 0.01326 0.01580 0.04099
O11 0.00140 -0.00301 0.00468
O12 0.00006 0.00018 0.00263
O13 0.00020 -0.00077 -0.00533
O14 -0.00028 0.00062 -0.00102
O15 0.00086 -0.00097 -0.00079
O16 0.00083 0.00025 0.00045
O17 0.00334 -0.00133 -0.00109
O18 -0.00090 0.00015 0.00209
O19 0.00086 -0.00559 -0.00065
O20 -0.00044 -0.00172 -0.00084
O21 0.00048 -0.00081 0.00109
O22 -0.00775 -0.00559 -0.00314
O23 -0.00155 0.00340 0.00171
O24 -0.00154 0.00232 0.00287
Na1 0.00028 0.00003 -0.00054
Na2 -0.00183 0.00452 0.00154
Na3 -0.00123 -0.00567 0.00195
P1 0.00151 -0.00082 -0.00038
V1 0.00166 0.00613 0.00482
V2 -0.00221 0.00219 -0.00421
As1 0.00311 -0.00214 0.00088
Nb1 -0.09638 -0.21791 0.11130
Nb2 0.00011 -0.00111 0.00075
Cs1 0.00250 0.00363 -0.00101
Cs2 -0.00346 -0.00343 -0.00052
Cs3 0.00029 0.00009 -0.00102
Cs4 -0.00018 -0.00324 0.00173
Cs5 0.00157 0.00309 0.00171
Cs6 0.00105 0.00042 -0.00291
Cs7 0.00468 -0.00457 0.00171
Cs8 -0.00090 -0.00185 0.00158
Cs9 -0.00065 -0.00243 0.00065
Cs10 -0.00046 0.00051 -0.00011
Cs11 -0.00131 0.00365 -0.00050
Cs12 -0.00016 -0.00020 -0.00040
Cs13 0.00072 -0.00107 -0.00083
Cs14 -0.00165 -0.00219 -0.00141
Cs15 0.00160 0.00009 -0.00158

O5 moved by 0.00408 0.00007 0.01443
O1 -0.00161 -0.00126 0.00077
O2 -0.02257 0.01073 -0.01429
O3 -0.00051 0.00034 0.00038
O4 0.00113 0.00221 0.00138
O5 0.05411 0.10405 -0.11936
O6 0.00008 0.00105 -0.00004
O7 0.01143 -0.01704 -0.01882
O8 0.00070 -0.00715 0.00598
O9 -0.00051 -0.00071 -0.00046
O10 -0.00618 -0.01044 0.01613
O11 -0.00009 -0.00135 -0.00061
O12 0.00039 -0.00015 0.00617
O13 -0.00053 -0.00034 0.00006
O14 0.00165 0.00108 0.00064
O15 0.00093 -0.00092 -0.00064
O16 0.00160 0.00060 0.00138
O17 0.00123 -0.00098 -0.00205
O18 -0.00107 0.00065 0.00259
O19 0.00083 -0.00184 -0.00095
O20 -0.00179 -0.00106 -0.00178
O21 0.00003 -0.00193 0.00202
O22 -0.00191 -0.00252 -0.00445
O23 -0.00266 0.00239 0.00166
O24 -0.00220 0.00331 0.00436
Na1 0.00066 -0.00058 -0.00162
Na2 -0.00075 0.00096 0.00335
Na3 -0.00065 -0.00176 0.00890
P1 0.00106 -0.00035 -0.00364
V1 -0.00085 0.00203 0.00328
V2 -0.00111 0.00557 -0.00151
As1 0.00312 -0.00241 0.00054
Nb1 -0.03413 -0.08424 0.12232
Nb2 -0.00014 -0.00066 -0.00318
Cs1 0.00214 0.00159 -0.00079
Cs2 -0.00478 0.00101 0.00146
Cs3 0.00070 0.00065 -0.00216
Cs4 0.00105 -0.00155 -0.00030
Cs5 0.00023 0.00021 0.00273
Cs6 0.00099 0.00037 -0.00298
Cs7 0.00357 -0.00156 0.00377
Cs8 -0.00092 -0.00271 -0.00374
Cs9 -0.00206 -0.00139 -0.00443
Cs10 -0.00082 -0.00001 -0.00106
Cs11 -0.00109 0.00184 -0.00132
Cs12 -0.00051 0.00029 -0.00150
Cs13 0.00063 -0.00126 -0.00166
Cs14 -0.00042 0.00549 0.00485
Cs15 0.00159 -0.00029 -0.00136

O5 moved by -0.00408 -0.00007 -0.01443
O1 -0.00338 -0.00081 -0.00363
O2 0.01988 -0.01025 0.01421
O3 0.00000 -0.00107 -0.00283
O4 0.00107 0.00358 -0.00307
O5 -0.05537 -0.10578 0.11880
O6 -0.00126 -0.00178 -0.00043
O7 -0.01149 0.01188 0.01631
O8 -0.00151 0.00703 -0.00595
O9 0.00022 -0.00166 -0.00419
O10 0.00725 0.01263 -0.01242
O11 0.00169 0.00299 0.00408
O12 -0.00037 0.00021 -0.00249
O13 -0.00123 0.00092 -0.00475
O14 -0.00072 -0.00154 0.00409
O15 -0.00331 0.00149 -0.00109
O16 0.00093 0.00015 -0.00160
O17 0.00071 0.00012 0.00177
O18 0.00110 0.00210 -0.00332
O19 -0.00060 0.00236 0.00053
O20 0.00003 -0.00345 0.00265
O21 0.00059 -0.00227 -0.00139
O22 0.00070 0.00089 0.00514
O23 0.00140 -0.00140 -0.00114
O24 -0.00056 0.00190 0.00004
Na1 -0.00034 -0.00036 0.00163
Na2 0.00015 0.00006 -0.00210
Na3 0.00055 0.00213 -0.00881
P1 0.00209 -0.00049 0.00563
V1 -0.00003 -0.00105 -0.00493
V2 0.00031 -0.00825 0.00138
As1 0.00218 0.00501 0.00092
Nb1 0.03762 0.08670 -0.12230
Nb2 -0.00054 0.00020 0.00397
Cs1 0.00009 -0.00115 0.00128
Cs2 0.00356 -0.00093 -0.00286
Cs3 -0.00054 0.00059 0.00235
Cs4 -0.00153 0.00092 0.00199
Cs5 0.00052 -0.00087 -0.00295
Cs6 0.00028 -0.00003 0.00150
Cs7 -0.00439 0.00181 -0.00383
Cs8 -0.00066 0.00345 0.00303
Cs9 0.00238 0.00135 0.00346
Cs10 0.00008 0.00006 0.00203
Cs11 0.00069 -0.00049 0.00133
Cs12 0.00045 0.00020 0.00250
Cs13 0.00084 -0.00111 0.00108
Cs14 -0.00043 -0.00497 -0.00499
Cs15 0.00088 -0.00109 -0.00063

O6 moved by 0.01500 0.00000 0.00000
O1 -0.00172 -0.00089 -0.00241
O2 -0.00082 0.00046 0.00220
O3 0.02188 0.00609 0.01918
O4 0.00210 0.00347 -0.00097
O5 0.00215 0.00049 0.00012
O6 -0.48330 -0.00329 -0.00411
O7 0.00168 -0.00276 -0.00090
O8 0.00332 0.00113 -0.00003
O9 0.00073 -0.00159 -0.00261
O10 0.00056 0.00086 0.00272
O11 0.00341 0.00096 0.00283
O12 0.00349 0.00001 0.00024
O13 -0.00091 0.00035 -0.00212
O14 0.00051 -0.00023 0.00202
O15 0.00032 -0.00107 -0.00112
O16 -0.00098 -0.00011 -0.00219
O17 -0.00202 -0.00032 0.00189
O18 0.00229 0.00135 -0.00139
O19 -0.00074 0.00165 -0.00110
O20 0.02152 0.01291 -0.01449
O21 -0.00075 -0.00266 0.00054
O22 -0.00182 -0.00184 -0.00198
O23 0.02320 -0.01984 -0.00602
O24 -0.00266 0.00432 0.00445
Na1 -0.00306 -0.00244 -0.00159
Na2 -0.00268 -0.00136 0.00272
Na3 -0.00316 0.00217 0.00194
P1 -0.00022 -0.00055 0.00235
V1 0.00296 -0.00021 0.00048
V2 -0.00457 -0.00116 -0.00017
As1 0.41370 0.00401 0.00494
Nb1 -0.00184 0.00001 -0.00191
Nb2 0.00288 -0.00067 -0.00033
Cs1 0.00123 0.00014 -0.00009
Cs2 0.00244 -0.00019 -0.00125
Cs3 -0.00253 0.00256 -0.00241
Cs4 -0.00017 -0.00024 0.00062
Cs5 0.00376 -0.00021 -0.00059
Cs6 0.00162 0.00044 -0.00262
Cs7 0.00071 0.00085 0.00305
Cs8 -0.00766 0.00028 -0.00059
Cs9 0.00015 0.00000 -0.00008
Cs10 0.00195 0.00029 0.00099
Cs11 -0.00026 0.00061 0.00031
Cs12 0.00184 -0.00060 0.00176
Cs13 0.00004 -0.00109 -0.00020
Cs14 -0.00103 0.00040 -0.00024
Cs15 0.00248 -0.00253 -0.00183

O6 moved by -0.01500 0.00000 0.00000
O1 -0.00325 -0.00117 -0.00049
O2 -0.00176 0.00016 -0.00225
O3 -0.02185 -0.00663 -0.02098
O4 0.00011 0.00233 -0.00073
O5 -0.00193 -0.00051 -0.00011
O6 0.44083 0.00204 0.00325
O7 -0.00166 -0.00224 -0.00163
O8 -0.00411 -0.00122 0.00000
O9 -0.00101 -0.00077 -0.00204
O10 0.00022 0.00096 0.00089
O11 -0.00176 0.00072 0.00069
O12 -0.00344 0.00004 0.00345
O13 -0.00085 0.00024 -0.00260
O14 0.00042 -0.00022 0.00272
O15 -0.00265 0.00163 -0.00062
O16 0.00348 0.00086 0.00194
O17 0.00392 -0.00054 -0.00212
O18 -0.00223 0.00142 0.00064
O19 0.00095 -0.00110 0.00067
O20 -0.02274 -0.01698 0.01494
O21 0.00136 -0.00153 0.00007
O22 0.00057 0.00020 0.00266
O23 -0.02385 0.02014 0.00638
O24 -0.00010 0.00089 -0.00005
Na1 0.00336 0.00149 0.00160
Na2 0.00210 0.00236 -0.00148
Na3 0.00337 -0.00150 -0.00213
P1 0.00333 -0.00028 -0.00035
V1 -0.00380 0.00117 -0.00213
V2 0.00369 -0.00157 0.00002
As1 -0.36854 -0.00084 -0.00313
Nb1 0.00370 0.00040 0.00204
Nb2 -0.00353 0.00020 0.00115
Cs1 0.00100 0.00029 0.00059
Cs2 -0.00371 0.00026 -0.00026
Cs3 0.00269 -0.00130 0.00259
Cs4 -0.00031 -0.00039 0.00108
Cs5 -0.00302 -0.00043 0.00031
Cs6 -0.00034 -0.00010 0.00115
Cs7 -0.00140 -0.00063 -0.00316
Cs8 0.00574 0.00048 -0.00019
Cs9 0.00015 -0.00005 -0.00091
Cs10 -0.00269 -0.00022 0.00001
Cs11 -0.00013 0.00073 -0.00027
Cs12 -0.00192 0.00106 -0.00071
Cs13 0.00142 -0.00127 -0.00037
Cs14 0.00014 0.00022 0.00008
Cs15 0.00003 0.00116 -0.00015

O6 moved by 0.00045 0.01499 0.00000
O1 -0.00276 -0.00244 -0.00122
O2 -0.00091 -0.00154 0.00051
O3 0.00874 -0.01073 0.00368
O4 0.00107 0.00209 -0.00107
O5 0.00006 -0.00129 0.00153
O6 -0.01568 -0.06523 -0.00274
O7 -0.00004 -0.00411 -0.00250
O8 -0.00018 0.00421 -0.00047
O9 -0.00004 -0.00157 -0.00231
O10 0.00038 0.00074 0.00209
O11 0.00111 0.00238 0.00244
O12 0.00029 -0.00154 0.00197
O13 -0.00087 0.00043 -0.00229
O14 0.00045 -0.00014 0.00242
O15 -0.00290 0.00476 -0.00116
O16 0.00152 0.00262 0.00025
O17 0.00078 0.00227 0.00054
O18 0.00007 0.00260 -0.00110
O19 0.00024 0.00178 -0.00118
O20 0.02055 -0.00611 -0.00689
O21 0.00011 -0.00112 -0.00056
O22 -0.00056 0.00083 0.00159
O23 -0.02948 0.00107 0.00431
O24 -0.00123 0.00349 0.00296
Na1 -0.00017 -0.00092 -0.00040
Na2 -0.00110 -0.00072 0.00167
Na3 0.00117 -0.00101 -0.00127
P1 0.00189 0.00097 0.00083
V1 -0.00046 -0.00148 -0.00124
V2 0.00067 -0.00678 0.00013
As1 0.01645 0.06561 0.00063
Nb1 0.00055 0.00304 -0.00035
Nb2 -0.00043 -0.00196 0.00020
Cs1 0.00106 0.00025 0.00059
Cs2 -0.00109 0.00303 -0.00056
Cs3 0.00052 0.00092 0.00155
Cs4 -0.00025 -0.00030 0.00069
Cs5 0.00090 0.00213 -0.00144
Cs6 0.00067 0.00079 -0.00115
Cs7 -0.00003 0.00202 -0.00050
Cs8 -0.00102 0.00316 -0.00053
Cs9 0.00018 0.00000 -0.00021
Cs10 -0.00022 0.00224 0.00205
Cs11 -0.00018 0.00067 -0.00012
Cs12 -0.00016 0.00216 0.00068
Cs13 0.00079 -0.00177 -0.00033
Cs14 -0.00042 -0.00045 -0.00020
Cs15 -0.00001 -0.00503 -0.00148

O6 moved by -0.00045 -0.01499 0.00000
O1 -0.00224 0.00037 -0.00167
O2 -0.00171 0.00216 -0.00058
O3 -0.00938 0.00987 -0.00621
O4 0.00112 0.00372 -0.00065
O5 0.00012 0.00129 -0.00148
O6 0.01713 0.06508 0.00268
O7 0.00003 -0.00089 0.00000
O8 -0.00065 -0.00422 0.00043
O9 -0.00025 -0.00080 -0.00237
O10 0.00040 0.00109 0.00152
O11 0.00050 -0.00073 0.00108
O12 -0.00030 0.00161 0.00165
O13 -0.00088 0.00016 -0.00243
O14 0.00048 -0.00031 0.00231
O15 0.00046 -0.00416 -0.00057
O16 0.00103 -0.00187 -0.00047
O17 0.00121 -0.00313 -0.00082
O18 -0.00005 0.00014 0.00036
O19 -0.00001 -0.00126 0.00077
O20 -0.02217 0.00143 0.00771
O21 0.00052 -0.00306 0.00117
O22 -0.00067 -0.00246 -0.00087
O23 0.02853 -0.00003 -0.00385
O24 -0.00150 0.00169 0.00141
Na1 0.00051 0.00001 0.00045
Na2 0.00053 0.00176 -0.00048
Na3 -0.00094 0.00165 0.00104
P1 0.00129 -0.00181 0.00123
V1 -0.00046 0.00246 -0.00042
V2 -0.00141 0.00402 -0.00028
As1 -0.01381 -0.06319 0.00082
Nb1 0.00136 -0.00262 0.00046
Nb2 -0.00028 0.00151 0.00063
Cs1 0.00117 0.00018 -0.00007
Cs2 -0.00025 -0.00322 -0.00115
Cs3 -0.00035 0.00028 -0.00133
Cs4 -0.00023 -0.00033 0.00102
Cs5 -0.00021 -0.00262 0.00097
Cs6 0.00059 -0.00045 -0.00029
Cs7 -0.00070 -0.00180 0.00036
Cs8 -0.00057 -0.00241 -0.00023
Cs9 0.00013 -0.00005 -0.00079
Cs10 -0.00057 -0.00208 -0.00092
Cs11 -0.00022 0.00068 0.00015
Cs12 0.00006 -0.00178 0.00047
Cs13 0.00069 -0.00059 -0.00023
Cs14 -0.00045 0.00107 0.00005
Cs15 0.00243 0.00364 -0.00051

O6 moved by 0.00408 0.00007 0.01443
O1 -0.00299 -0.00126 0.00060
O2 0.00144 0.00058 0.00397
O3 0.03406 0.00593 0.00433
O4 0.00067 0.00221 0.00065
O5 0.00089 0.00037 0.00019
O6 -0.13006 -0.00406 -0.06290
O7 0.00089 -0.00245 -0.00028
O8 0.00034 0.00021 -0.00235
O9 -0.00045 -0.00058 -0.00070
O10 0.00104 0.00110 0.00593
O11 0.00067 -0.00055 -0.00100
O12 0.00024 -0.00027 0.00297
O13 -0.00015 -0.00042 0.00104
O14 -0.00052 -0.00109 0.00517
O15 -0.00046 0.00033 -0.00490
O16 0.00225 0.00103 0.00220
O17 -0.00166 -0.00076 0.00307
O18 0.00106 0.00301 -0.00392
O19 -0.00048 0.00014 0.00106
O20 -0.01434 -0.00478 -0.00937
O21 0.00058 -0.00253 0.00163
O22 -0.00140 -0.00081 -0.00006
O23 -0.00179 -0.00144 -0.01324
O24 -0.00143 0.00437 0.00339
Na1 -0.00172 -0.00253 -0.00072
Na2 -0.00012 0.00095 0.00078
Na3 -0.00042 0.00039 0.00092
P1 0.00270 -0.00019 -0.00199
V1 0.00260 0.00093 -0.00302
V2 -0.00162 -0.00134 0.00514
As1 0.11180 0.00208 0.06508
Nb1 -0.00264 -0.00019 -0.00439
Nb2 -0.00139 -0.00030 -0.00325
Cs1 0.00092 0.00033 -0.00188
Cs2 0.00000 0.00138 0.00209
Cs3 -0.00129 0.00269 0.00028
Cs4 -0.00039 -0.00024 -0.00098
Cs5 0.00076 -0.00142 0.00312
Cs6 0.00058 0.00052 -0.00386
Cs7 0.00173 -0.00056 -0.00183
Cs8 -0.00265 0.00015 0.00327
Cs9 0.00012 0.00024 -0.00215
Cs10 0.00064 0.00103 0.00482
Cs11 -0.00006 0.00057 -0.00178
Cs12 0.00064 -0.00028 0.00355
Cs13 0.00104 -0.00132 -0.00120
Cs14 -0.00100 0.00039 -0.00115
Cs15 0.00139 -0.00157 0.00170

O6 moved by -0.00408 -0.00007 -0.01443
O1 -0.00200 -0.00080 -0.00349
O2 -0.00409 0.00004 -0.00409
O3 -0.03376 -0.00645 -0.00661
O4 0.00153 0.00359 -0.00236
O5 -0.00072 -0.00039 -0.00013
O6 0.12815 0.00294 0.06365
O7 -0.00091 -0.00254 -0.00221
O8 -0.00118 -0.00023 0.00232
O9 0.00017 -0.00179 -0.00397
O10 -0.00027 0.00073 -0.00232
O11 0.00094 0.00221 0.00452
O12 -0.00022 0.00032 0.00066
O13 -0.00161 0.00101 -0.00576
O14 0.00145 0.00064 -0.00043
O15 -0.00195 0.00025 0.00318
O16 0.00028 -0.00027 -0.00243
O17 0.00364 -0.00009 -0.00335
O18 -0.00102 -0.00025 0.00315
O19 0.00071 0.00039 -0.00147
O20 0.01240 0.00021 0.01040
O21 0.00005 -0.00166 -0.00102
O22 0.00018 -0.00082 0.00080
O23 0.00031 0.00254 0.01375
O24 -0.00132 0.00083 0.00098
Na1 0.00204 0.00160 0.00075
Na2 -0.00044 0.00008 0.00041
Na3 0.00066 0.00024 -0.00116
P1 0.00046 -0.00064 0.00403
V1 -0.00352 0.00004 0.00136
V2 0.00084 -0.00142 -0.00527
As1 -0.10592 0.00053 -0.06503
Nb1 0.00459 0.00061 0.00450
Nb2 0.00070 -0.00017 0.00408
Cs1 0.00131 0.00010 0.00239
Cs2 -0.00130 -0.00145 -0.00368
Cs3 0.00145 -0.00145 -0.00005
Cs4 -0.00009 -0.00039 0.00268
Cs5 -0.00008 0.00098 -0.00359
Cs6 0.00069 -0.00018 0.00239
Cs7 -0.00250 0.00078 0.00170
Cs8 0.00104 0.00060 -0.00403
Cs9 0.00019 -0.00029 0.00116
Cs10 -0.00144 -0.00081 -0.00368
Cs11 -0.00033 0.00078 0.00181
Cs12 -0.00074 0.00065 -0.00244
Cs13 0.00044 -0.00105 0.00063
Cs14 0.00013 0.00023 0.00100
Cs15 0.00108 0.00019 -0.00366

O7 moved by 0.01500 0.00000 0.00000
O1 -0.00232 -0.00053 -0.00119
O2 0.01076 -0.01630 -0.00439
O3 -0.00007 -0.00009 -0.00232
O4 0.00131 0.00309 -0.00123
O5 -0.01821 -0.00521 0.01715
O6 0.00107 -0.00046 0.00024
O7 -0.09650 0.11889 0.04897
O8 -0.00046 -0.00061 0.00031
O9 0.00052 -0.00132 -0.00283
O10 -0.00963 0.00609 -0.01619
O11 -0.00207 -0.00126 -0.00091
O12 0.00007 0.00000 0.00127
O13 -0.00173 0.00046 -0.00265
O14 0.00037 -0.00143 0.00440
O15 -0.00283 0.00107 0.00017
O16 0.00073 -0.00010 0.00011
O17 0.00544 -0.00072 -0.00081
O18 0.00005 0.00143 -0.00066
O19 0.00929 -0.00714 0.00167
O20 0.00324 -0.00133 -0.00286
O21 0.00019 -0.00256 -0.00001
O22 -0.00028 -0.00198 -0.00043
O23 -0.00034 0.00114 -0.00035
O24 -0.00130 0.00261 0.00189
Na1 0.00014 -0.00049 0.00029
Na2 0.01187 -0.00416 -0.00444
Na3 0.00109 0.00093 -0.00043
P1 0.00090 -0.00043 0.00144
V1 -0.00516 0.00737 -0.00154
V2 0.00170 -0.00068 0.00127
As1 0.00039 -0.00056 0.00288
Nb1 0.09360 -0.09560 -0.03575
Nb2 0.00027 0.00023 0.00081
Cs1 -0.00098 -0.00108 0.00224
Cs2 -0.00155 0.00078 -0.00146
Cs3 0.00006 0.00061 0.00036
Cs4 -0.00121 0.00089 0.00132
Cs5 0.00207 -0.00155 -0.00120
Cs6 0.00066 0.00000 0.00009
Cs7 -0.00599 -0.00310 -0.00050
Cs8 0.00110 -0.00052 0.00052
Cs9 0.00096 0.00048 -0.00048
Cs10 -0.00034 0.00003 0.00038
Cs11 0.00026 0.00099 -0.00433
Cs12 0.00002 0.00022 0.00059
Cs13 0.00049 -0.00110 -0.00029
Cs14 0.00173 0.00342 -0.00049
Cs15 0.00062 -0.00044 -0.00058

O7 moved by -0.01500 0.00000 0.00000
O1 -0.00267 -0.00153 -0.00170
O2 -0.01358 0.01647 0.00414
O3 -0.00043 -0.00064 -0.00011
O4 0.00089 0.00272 -0.00047
O5 0.01849 0.00535 -0.01709
O6 -0.00228 -0.00029 -0.00069
O7 0.09820 -0.12330 -0.05186
O8 -0.00035 0.00059 -0.00035
O9 -0.00080 -0.00106 -0.00184
O10 0.01048 -0.00420 0.02002
O11 0.00371 0.00291 0.00440
O12 -0.00005 0.00006 0.00237
O13 -0.00003 0.00013 -0.00205
O14 0.00058 0.00099 0.00030
O15 0.00041 -0.00048 -0.00190
O16 0.00181 0.00086 -0.00034
O17 -0.00354 -0.00012 0.00054
O18 0.00000 0.00133 -0.00009
O19 -0.00918 0.00778 -0.00212
O20 -0.00501 -0.00321 0.00381
O21 0.00043 -0.00163 0.00063
O22 -0.00093 0.00036 0.00116
O23 -0.00090 -0.00017 0.00088
O24 -0.00145 0.00259 0.00250
Na1 0.00017 -0.00045 -0.00026
Na2 -0.01332 0.00584 0.00634
Na3 -0.00090 -0.00029 0.00023
P1 0.00225 -0.00040 0.00060
V1 0.00430 -0.00650 -0.00009
V2 -0.00248 -0.00208 -0.00140
As1 0.00492 0.00321 -0.00147
Nb1 -0.09262 0.09489 0.03534
Nb2 -0.00095 -0.00070 0.00000
Cs1 0.00323 0.00152 -0.00171
Cs2 0.00031 -0.00069 -0.00002
Cs3 0.00009 0.00063 -0.00016
Cs4 0.00074 -0.00153 0.00038
Cs5 -0.00104 0.00095 0.00106
Cs6 0.00061 0.00034 -0.00157
Cs7 0.00526 0.00336 0.00039
Cs8 -0.00269 0.00126 -0.00126
Cs9 -0.00067 -0.00054 -0.00053
Cs10 -0.00039 0.00002 0.00060
Cs11 -0.00070 0.00037 0.00437
Cs12 -0.00007 0.00027 0.00043
Cs13 0.00098 -0.00127 -0.00027
Cs14 -0.00263 -0.00283 0.00033
Cs15 0.00185 -0.00095 -0.00142

O7 moved by 0.00045 0.01499 0.00000
O1 -0.00209 -0.00193 -0.00097
O2 -0.04983 -0.00880 -0.00953
O3 -0.00029 -0.00088 -0.00029
O4 0.00093 0.00230 0.00026
O5 0.01702 0.03953 -0.01947
O6 -0.00081 -0.00196 -0.00010
O7 0.11407 -0.34387 -0.11480
O8 -0.00069 0.00454 -0.00097
O9 -0.00037 -0.00188 -0.00238
O10 0.01086 -0.00598 0.04941
O11 0.00330 0.00838 0.01329
O12 0.00007 -0.00025 0.00276
O13 0.00016 0.00079 -0.00555
O14 0.00008 0.00233 -0.00099
O15 0.00133 0.00090 -0.00065
O16 0.00108 0.00097 0.00019
O17 0.00219 0.00223 -0.00079
O18 -0.00085 0.00053 0.00206
O19 -0.00560 0.00195 -0.00218
O20 -0.00130 -0.00577 0.00183
O21 0.00062 0.00000 0.00125
O22 -0.00194 0.00260 0.00095
O23 -0.00024 -0.00058 -0.00098
O24 -0.00150 0.00231 0.00277
Na1 0.00038 0.00000 -0.00055
Na2 -0.00259 0.00612 0.00230
Na3 -0.00108 -0.00349 0.00206
P1 0.00150 0.00081 -0.00027
V1 0.00117 -0.00474 0.00133
V2 -0.00418 -0.00610 -0.00662
As1 0.00272 0.00443 -0.00020
Nb1 -0.08294 0.30370 0.08751
Nb2 -0.00020 -0.00222 0.00128
Cs1 0.00006 0.00378 0.00154
Cs2 0.00043 -0.00340 0.00174
Cs3 0.00033 0.00024 -0.00049
Cs4 0.00133 -0.00404 -0.00060
Cs5 -0.00187 0.00458 0.00052
Cs6 0.00113 0.00086 -0.00304
Cs7 -0.00084 0.00269 0.00090
Cs8 -0.00077 0.00343 0.00043
Cs9 -0.00180 -0.00273 -0.00174
Cs10 -0.00053 0.00053 -0.00025
Cs11 -0.00009 0.00435 0.00354
Cs12 -0.00023 -0.00008 0.00002
Cs13 0.00083 -0.00154 -0.00067
Cs14 -0.00048 -0.00348 -0.00189
Cs15 0.00154 -0.00120 -0.00195

O7 moved by -0.00045 -0.01499 0.00000
O1 -0.00291 -0.00012 -0.00194
O2 0.04813 0.00984 0.00977
O3 -0.00021 0.00016 -0.00220
O4 0.00127 0.00352 -0.00199
O5 -0.01710 -0.04007 0.01988
O6 -0.00039 0.00124 -0.00038
O7 -0.12262 0.35794 0.12072
O8 -0.00013 -0.00455 0.00094
O9 0.00010 -0.00049 -0.00230
O10 -0.01040 0.00820 -0.04661
O11 -0.00169 -0.00675 -0.00972
O12 -0.00006 0.00032 0.00082
O13 -0.00191 -0.00021 0.00079
O14 0.00083 -0.00280 0.00576
O15 -0.00372 -0.00033 -0.00109
O16 0.00143 -0.00022 -0.00043
O17 -0.00019 -0.00312 0.00055
O18 0.00090 0.00222 -0.00282
O19 0.00588 -0.00153 0.00180
O20 -0.00040 0.00127 -0.00099
O21 0.00000 -0.00419 -0.00066
O22 0.00068 -0.00425 -0.00023
O23 -0.00100 0.00160 0.00150
O24 -0.00123 0.00288 0.00158
Na1 -0.00008 -0.00092 0.00060
Na2 0.00152 -0.00485 -0.00078
Na3 0.00132 0.00413 -0.00231
P1 0.00165 -0.00166 0.00236
V1 -0.00205 0.00581 -0.00302
V2 0.00338 0.00336 0.00649
As1 0.00256 -0.00187 0.00171
Nb1 0.09344 -0.32332 -0.09594
Nb2 -0.00047 0.00177 -0.00042
Cs1 0.00219 -0.00335 -0.00107
Cs2 -0.00171 0.00350 -0.00327
Cs3 -0.00018 0.00098 0.00071
Cs4 -0.00186 0.00343 0.00234
Cs5 0.00272 -0.00520 -0.00074
Cs6 0.00014 -0.00053 0.00161
Cs7 0.00001 -0.00256 -0.00103
Cs8 -0.00080 -0.00274 -0.00108
Cs9 0.00214 0.00268 0.00077
Cs10 -0.00020 -0.00048 0.00125
Cs11 -0.00033 -0.00296 -0.00359
Cs12 0.00019 0.00056 0.00101
Cs13 0.00064 -0.00082 0.00011
Cs14 -0.00036 0.00464 0.00160
Cs15 0.00093 -0.00017 -0.00003

O7 moved by 0.00408 0.00007 0.01443
O1 -0.00158 -0.00058 0.00084
O2 -0.01707 -0.00809 -0.01012
O3 -0.00045 -0.00054 0.00061
O4 0.00118 0.00255 0.00084
O5 0.01044 0.00262 -0.01739
O6 0.00022 -0.00162 0.00077
O7 0.02248 -0.08608 -0.07399
O8 -0.00040 0.00098 0.00016
O9 -0.00028 -0.00042 -0.00032
O10 -0.00647 0.01917 0.00702
O11 0.00153 0.00786 0.00724
O12 0.00041 -0.00006 0.00610
O13 -0.00097 -0.00104 0.00022
O14 0.00134 -0.00002 0.00086
O15 0.00044 0.00102 -0.00006
O16 0.00139 0.00014 0.00144
O17 0.00208 0.00022 -0.00211
O18 -0.00092 0.00094 0.00246
O19 0.00307 -0.00218 -0.00280
O20 -0.00210 -0.00418 0.00144
O21 0.00006 -0.00231 0.00158
O22 -0.00134 -0.00058 -0.00254
O23 -0.00076 -0.00090 -0.00034
O24 -0.00216 0.00337 0.00434
Na1 0.00051 -0.00059 -0.00151
Na2 -0.00192 0.00187 0.00788
Na3 0.00031 -0.00018 0.00189
P1 0.00086 -0.00085 -0.00336
V1 -0.00177 0.00219 0.00269
V2 -0.00244 -0.00355 -0.00476
As1 0.00247 0.00381 -0.00114
Nb1 -0.00671 0.06513 0.08496
Nb2 0.00008 -0.00017 -0.00311
Cs1 0.00244 0.00099 -0.00002
Cs2 -0.00097 -0.00017 0.00108
Cs3 0.00057 0.00081 -0.00145
Cs4 0.00038 -0.00109 0.00031
Cs5 -0.00044 -0.00006 0.00301
Cs6 0.00099 0.00021 -0.00261
Cs7 -0.00064 0.00062 0.00272
Cs8 -0.00068 0.00284 -0.00441
Cs9 -0.00065 -0.00073 -0.00156
Cs10 -0.00068 -0.00001 -0.00133
Cs11 -0.00317 0.00308 -0.00451
Cs12 -0.00043 0.00040 -0.00089
Cs13 0.00053 -0.00107 -0.00154
Cs14 -0.00020 -0.00243 0.00332
Cs15 0.00141 -0.00134 -0.00184

O7 moved by -0.00408 -0.00007 -0.01443
O1 -0.00340 -0.00150 -0.00372
O2 0.01418 0.00875 0.00992
O3 -0.00006 -0.00019 -0.00306
O4 0.00101 0.00324 -0.00253
O5 -0.01017 -0.00243 0.01724
O6 -0.00140 0.00087 -0.00123
O7 -0.02266 0.08045 0.07024
O8 -0.00041 -0.00101 -0.00020
O9 -0.00001 -0.00194 -0.00433
O10 0.00747 -0.01773 -0.00320
O11 0.00008 -0.00611 -0.00369
O12 -0.00039 0.00013 -0.00242
O13 -0.00078 0.00164 -0.00492
O14 -0.00041 -0.00043 0.00388
O15 -0.00283 -0.00042 -0.00167
O16 0.00115 0.00063 -0.00166
O17 -0.00014 -0.00106 0.00184
O18 0.00096 0.00182 -0.00320
O19 -0.00286 0.00272 0.00238
O20 0.00034 -0.00036 -0.00055
O21 0.00056 -0.00188 -0.00096
O22 0.00012 -0.00104 0.00324
O23 -0.00049 0.00187 0.00085
O24 -0.00058 0.00183 0.00005
Na1 -0.00019 -0.00035 0.00153
Na2 0.00126 -0.00083 -0.00669
Na3 -0.00011 0.00082 -0.00206
P1 0.00229 0.00002 0.00536
V1 0.00089 -0.00124 -0.00434
V2 0.00163 0.00077 0.00460
As1 0.00283 -0.00116 0.00261
Nb1 0.00869 -0.06409 -0.08362
Nb2 -0.00077 -0.00030 0.00391
Cs1 -0.00021 -0.00054 0.00051
Cs2 -0.00029 0.00026 -0.00253
Cs3 -0.00041 0.00043 0.00164
Cs4 -0.00085 0.00044 0.00137
Cs5 0.00133 -0.00054 -0.00316
Cs6 0.00028 0.00013 0.00113
Cs7 -0.00011 -0.00038 -0.00283
Cs8 -0.00090 -0.00209 0.00369
Cs9 0.00094 0.00068 0.00055
Cs10 -0.00006 0.00005 0.00230
Cs11 0.00276 -0.00174 0.00451
Cs12 0.00038 0.00009 0.00191
Cs13 0.00094 -0.00130 0.00097
Cs14 -0.00067 0.00304 -0.00346
Cs15 0.00107 -0.00005 -0.00015

O8 moved by 0.01500 0.00000 0.00000
O1 -0.00362 -0.00089 -0.00105
O2 -0.00222 0.00084 -0.00087
O3 0.00113 -0.00189 -0.00114
O4 -0.00021 0.00219 -0.00164
O5 -0.00149 -0.00076 0.00162
O6 0.00311 -0.00022 -0.00049
O7 -0.00006 -0.00276 -0.00122
O8 -0.07695 0.05001 -0.00169
O9 -0.00037 -0.00141 -0.00244
O10 0.00038 0.00090 0.00168
O11 -0.01180 0.01274 -0.00559
O12 -0.00178 -0.00053 0.00149
O13 -0.00091 0.00037 -0.00276
O14 0.00051 -0.00015 0.00219
O15 -0.00237 -0.02997 -0.00175
O16 0.00229 0.00010 0.00072
O17 0.00194 -0.00111 -0.00100
O18 -0.01050 0.00937 0.00812
O19 0.00022 0.00008 -0.00022
O20 -0.00039 -0.00347 0.00111
O21 0.00299 -0.00095 -0.00093
O22 0.00063 -0.00033 0.00136
O23 0.00604 -0.00432 0.00102
O24 -0.00106 0.00274 0.00180
Na1 0.00056 0.00009 0.00004
Na2 -0.00005 0.00072 0.00043
Na3 0.00608 0.00052 0.00096
P1 0.00330 0.00056 0.00130
V1 -0.00166 0.00061 -0.00097
V2 0.07957 -0.03691 0.00214
As1 -0.00213 0.00605 0.00109
Nb1 0.00228 0.00063 0.00006
Nb2 -0.00187 -0.00099 0.00056
Cs1 0.00115 0.00026 0.00045
Cs2 -0.00001 -0.00109 0.00084
Cs3 0.00606 -0.00008 -0.00377
Cs4 -0.00021 -0.00041 0.00129
Cs5 0.00007 0.00042 0.00035
Cs6 0.00001 0.00047 -0.00039
Cs7 -0.00102 0.00017 -0.00050
Cs8 0.00141 0.00144 -0.00039
Cs9 0.00017 -0.00007 -0.00070
Cs10 -0.00070 0.00062 -0.00008
Cs11 -0.00022 0.00072 0.00005
Cs12 0.00247 -0.00042 0.00031
Cs13 0.00129 -0.00152 -0.00028
Cs14 -0.00012 0.00022 0.00005
Cs15 -0.00193 -0.00259 -0.00112

O8 moved by -0.01500 0.00000 0.00000
O1 -0.00138 -0.00116 -0.00184
O2 -0.00041 -0.00021 0.00079
O3 -0.00163 0.00120 -0.00130
O4 0.00242 0.00363 -0.00006
O5 0.00170 0.00075 -0.00158
O6 -0.00433 -0.00047 0.00003
O7 0.00005 -0.00221 -0.00127
O8 0.07698 -0.05200 0.00184
O9 0.00008 -0.00094 -0.00223
O10 0.00040 0.00092 0.00194
O11 0.01373 -0.01098 0.00934
O12 0.00180 0.00063 0.00214
O13 -0.00085 0.00022 -0.00195
O14 0.00042 -0.00031 0.00254
O15 -0.00021 0.02995 0.00001
O16 0.00022 0.00064 -0.00095
O17 0.00000 0.00024 0.00074
O18 0.01083 -0.00653 -0.00913
O19 0.00000 0.00046 -0.00019
O20 -0.00135 -0.00100 -0.00024
O21 -0.00239 -0.00329 0.00157
O22 -0.00185 -0.00132 -0.00065
O23 -0.00738 0.00540 -0.00051
O24 -0.00166 0.00244 0.00257
Na1 -0.00028 -0.00105 0.00001
Na2 -0.00057 0.00028 0.00076
Na3 -0.00628 0.00017 -0.00169
P1 -0.00015 -0.00142 0.00074
V1 0.00078 0.00036 -0.00068
V2 -0.08127 0.03632 -0.00225
As1 0.00743 -0.00353 0.00036
Nb1 -0.00037 -0.00024 0.00003
Nb2 0.00119 0.00058 0.00026
Cs1 0.00108 0.00017 0.00005
Cs2 -0.00107 0.00123 -0.00245
Cs3 -0.00612 0.00142 0.00426
Cs4 -0.00028 -0.00021 0.00041
Cs5 0.00070 -0.00110 -0.00062
Cs6 0.00126 -0.00015 -0.00108
Cs7 0.00029 0.00005 0.00040
Cs8 -0.00299 -0.00080 -0.00036
Cs9 0.00014 0.00002 -0.00031
Cs10 -0.00001 -0.00060 0.00108
Cs11 -0.00017 0.00062 -0.00002
Cs12 -0.00235 0.00097 0.00087
Cs13 0.00018 -0.00083 -0.00026
Cs14 -0.00075 0.00041 -0.00023
Cs15 0.00442 0.00126 -0.00086

O8 moved by 0.00045 0.01499 0.00000
O1 -0.00140 0.00053 -0.00075
O2 -0.00030 0.00124 -0.00022
O3 -0.00099 0.00347 0.00002
O4 0.00162 0.00341 0.00097
O5 0.00108 0.00202 -0.00756
O6 0.00071 0.00378 -0.00035
O7 -0.00060 0.00202 -0.00010
O8 0.04612 -0.42254 -0.00036
O9 -0.00078 0.00126 -0.00128
O10 0.00038 0.00107 0.00082
O11 0.02383 0.02276 0.04430
O12 0.00063 0.00428 0.00636
O13 -0.00086 0.00028 -0.00200
O14 0.00029 -0.00076 0.00274
O15 -0.05506 0.00425 0.00026
O16 0.00005 -0.00092 -0.00078
O17 0.00128 -0.00157 -0.00018
O18 0.02197 0.02036 -0.04371
O19 -0.00002 0.00091 0.00028
O20 -0.00140 0.00275 -0.00122
O21 -0.00119 -0.00672 0.00375
O22 0.00164 -0.00287 0.00217
O23 -0.00645 0.00383 -0.00022
O24 0.00107 0.00149 -0.00131
Na1 -0.00199 -0.00564 0.00156
Na2 -0.00293 -0.00329 -0.00168
Na3 0.00268 0.01095 0.00382
P1 0.00093 -0.00305 -0.00343
V1 -0.00132 0.00024 -0.00225
V2 -0.03278 0.36106 -0.00081
As1 0.00351 -0.00664 0.00067
Nb1 -0.00075 -0.00473 0.00330
Nb2 -0.00030 0.00526 0.00183
Cs1 0.00103 -0.00029 0.00008
Cs2 -0.00258 0.00550 0.00018
Cs3 -0.00017 0.00499 -0.00191
Cs4 -0.00038 0.00022 0.00067
Cs5 0.00224 -0.00447 -0.00294
Cs6 0.00081 -0.00099 -0.00121
Cs7 0.00018 -0.00059 0.00089
Cs8 -0.00036 -0.00394 -0.00050
Cs9 0.00032 0.00057 -0.00090
Cs10 0.00136 -0.00539 0.00352
Cs11 -0.00007 0.00013 -0.00001
Cs12 -0.00212 0.00393 -0.00202
Cs13 0.00095 0.00030 0.00242
Cs14 0.00002 0.00161 -0.00218
Cs15 0.00014 -0.00011 -0.00072

O8 moved by -0.00045 -0.01499 0.00000
O1 -0.00360 -0.00262 -0.00214
O2 -0.00234 -0.00064 0.00013
O3 0.00048 -0.00426 -0.00246
O4 0.00057 0.00237 -0.00270
O5 -0.00090 -0.00211 0.00768
O6 -0.00186 -0.00458 -0.00010
O7 0.00061 -0.00709 -0.00247
O8 -0.05160 0.45490 -0.00008
O9 0.00050 -0.00365 -0.00338
O10 0.00040 0.00076 0.00281
O11 -0.02286 -0.02114 -0.04190
O12 -0.00062 -0.00428 -0.00268
O13 -0.00090 0.00032 -0.00275
O14 0.00064 0.00031 0.00200
O15 0.05399 -0.00323 -0.00200
O16 0.00250 0.00170 0.00055
O17 0.00066 0.00073 -0.00007
O18 -0.02252 -0.01770 0.04405
O19 0.00024 -0.00036 -0.00071
O20 -0.00040 -0.00732 0.00214
O21 0.00183 0.00258 -0.00319
O22 -0.00288 0.00129 -0.00144
O23 0.00526 -0.00299 0.00074
O24 -0.00384 0.00374 0.00573
Na1 0.00234 0.00475 -0.00157
Na2 0.00240 0.00432 0.00293
Na3 -0.00260 -0.01029 -0.00422
P1 0.00223 0.00227 0.00544
V1 0.00045 0.00071 0.00059
V2 0.03666 -0.39710 0.00121
As1 0.00178 0.00942 0.00077
Nb1 0.00266 0.00523 -0.00320
Nb2 -0.00038 -0.00580 -0.00101
Cs1 0.00120 0.00072 0.00043
Cs2 0.00141 -0.00538 -0.00174
Cs3 0.00025 -0.00373 0.00225
Cs4 -0.00010 -0.00085 0.00104
Cs5 -0.00153 0.00382 0.00273
Cs6 0.00046 0.00134 -0.00024
Cs7 -0.00092 0.00083 -0.00101
Cs8 -0.00122 0.00536 -0.00035
Cs9 -0.00001 -0.00062 -0.00009
Cs10 -0.00214 0.00548 -0.00260
Cs11 -0.00032 0.00122 0.00004
Cs12 0.00214 -0.00339 0.00313
Cs13 0.00052 -0.00270 -0.00301
Cs14 -0.00091 -0.00101 0.00203
Cs15 0.00229 -0.00135 -0.00127

O8 moved by 0.00408 0.00007 0.01443
O1 -0.00233 -0.00032 -0.00018
O2 -0.00245 -0.00009 0.00069
O3 -0.00056 -0.00009 -0.00410
O4 0.00111 0.00324 0.00067
O5 -0.00105 -0.00416 0.00656
O6 0.00040 -0.00074 -0.00264
O7 0.00029 -0.00347 -0.00113
O8 -0.02212 0.01066 -0.07131
O9 -0.00060 -0.00044 -0.00119
O10 0.00079 0.00104 0.00527
O11 -0.00795 0.02801 -0.01118
O12 -0.00022 0.00181 0.00272
O13 -0.00050 -0.00033 0.00014
O14 -0.00004 -0.00081 0.00437
O15 -0.00179 -0.00792 -0.00585
O16 0.00165 -0.00032 0.00103
O17 0.00081 -0.00008 0.00068
O18 0.00270 -0.01545 -0.01046
O19 0.00016 0.00065 0.00029
O20 -0.00024 -0.00262 -0.00074
O21 -0.00009 -0.00422 0.00321
O22 0.00048 0.00081 0.00221
O23 0.00226 -0.00237 -0.00293
O24 -0.00125 0.00209 0.00172
Na1 0.00045 -0.00058 0.00047
Na2 -0.00072 0.00050 0.00052
Na3 0.00297 0.00091 0.00706
P1 0.00168 -0.00160 -0.00131
V1 -0.00057 -0.00006 -0.00333
V2 0.02359 -0.01435 0.07501
As1 0.00149 0.00399 0.00506
Nb1 0.00279 0.00356 -0.00429
Nb2 -0.00080 0.00224 -0.00180
Cs1 0.00109 0.00037 -0.00087
Cs2 0.00086 0.00008 0.00064
Cs3 -0.00452 0.00118 0.00749
Cs4 -0.00022 -0.00033 -0.00054
Cs5 0.00081 -0.00043 0.00011
Cs6 0.00061 -0.00044 -0.00169
Cs7 -0.00077 0.00071 -0.00066
Cs8 -0.00009 0.00063 0.00276
Cs9 -0.00002 0.00008 -0.00202
Cs10 -0.00073 0.00025 0.00090
Cs11 -0.00023 0.00068 -0.00114
Cs12 0.00189 -0.00027 0.00251
Cs13 0.00093 -0.00052 -0.00162
Cs14 -0.00033 -0.00052 -0.00193
Cs15 0.00039 -0.00099 0.00084

O8 moved by -0.00408 -0.00007 -0.01443
O1 -0.00266 -0.00173 -0.00271
O2 -0.00015 0.00071 -0.00076
O3 0.00006 -0.00061 0.00164
O4 0.00109 0.00257 -0.00237
O5 0.00126 0.00421 -0.00662
O6 -0.00161 0.00003 0.00216
O7 -0.00030 -0.00149 -0.00135
O8 0.02272 -0.01315 0.07223
O9 0.00032 -0.00191 -0.00348
O10 -0.00001 0.00079 -0.00167
O11 0.00964 -0.02666 0.01491
O12 0.00024 -0.00171 0.00092
O13 -0.00125 0.00092 -0.00486
O14 0.00097 0.00036 0.00038
O15 -0.00107 0.00851 0.00404
O16 0.00087 0.00106 -0.00126
O17 0.00113 -0.00078 -0.00093
O18 -0.00259 0.01803 0.00930
O19 0.00006 -0.00012 -0.00070
O20 -0.00151 -0.00186 0.00163
O21 0.00071 -0.00002 -0.00256
O22 -0.00172 -0.00246 -0.00150
O23 -0.00354 0.00338 0.00346
O24 -0.00147 0.00309 0.00262
Na1 -0.00016 -0.00039 -0.00042
Na2 0.00011 0.00049 0.00066
Na3 -0.00363 -0.00023 -0.00822
P1 0.00148 0.00074 0.00334
V1 -0.00030 0.00103 0.00167
V2 -0.02461 0.01439 -0.07516
As1 0.00381 -0.00142 -0.00359
Nb1 -0.00092 -0.00321 0.00441
Nb2 0.00011 -0.00265 0.00263
Cs1 0.00114 0.00006 0.00138
Cs2 -0.00210 0.00006 -0.00217
Cs3 0.00444 0.00014 -0.00714
Cs4 -0.00027 -0.00029 0.00224
Cs5 -0.00004 -0.00026 -0.00041
Cs6 0.00065 0.00076 0.00022
Cs7 0.00004 -0.00050 0.00055
Cs8 -0.00149 0.00001 -0.00351
Cs9 0.00034 -0.00013 0.00101
Cs10 0.00001 -0.00024 0.00011
Cs11 -0.00016 0.00066 0.00118
Cs12 -0.00171 0.00083 -0.00131
Cs13 0.00055 -0.00182 0.00107
Cs14 -0.00055 0.00116 0.00177
Cs15 0.00207 -0.00039 -0.00282

O9 moved by 0.01500 0.00000 0.00000
O1 0.05300 -0.04607 -0.01539
O2 -0.00041 0.00128 -0.00100
O3 0.00042 0.00025 0.00033
O4 -0.01739 0.00449 -0.00073
O5 0.00037 0.00032 -0.00043
O6 0.00027 -0.00030 -0.00080
O7 0.00066 -0.00275 -0.00157
O8 -0.00063 -0.00065 -0.00043
O9 -0.21061 0.19189 0.09741
O10 0.00251 0.00142 0.00139
O11 0.00058 0.00072 0.00125
O12 -0.01525 -0.00970 -0.01008
O13 0.00128 -0.00104 -0.00234
O14 -0.00091 -0.00077 0.00357
O15 -0.00169 0.00054 -0.00168
O16 0.00476 0.00134 0.00023
O17 -0.00017 -0.00110 -0.00089
O18 -0.00103 0.00109 0.00038
O19 -0.00122 -0.00018 -0.00046
O20 -0.00083 -0.00211 0.00050
O21 0.00086 -0.00235 0.00081
O22 -0.00078 -0.00096 0.00004
O23 -0.00057 0.00072 0.00022
O24 0.00333 -0.00262 0.00271
Na1 0.00350 0.00004 -0.00402
Na2 -0.00020 0.00047 0.00075
Na3 0.00020 0.00035 0.00013
P1 0.18540 -0.13864 -0.06747
V1 0.00110 0.00122 -0.00119
V2 0.00042 -0.00078 0.00002
As1 0.00151 0.00081 0.00014
Nb1 -0.00083 -0.00033 0.00074
Nb2 -0.00591 0.00343 0.00175
Cs1 0.00421 -0.00015 -0.00195
Cs2 -0.00071 0.00009 -0.00025
Cs3 0.00123 0.00061 -0.00049
Cs4 0.00003 -0.00108 0.00122
Cs5 0.00030 -0.00029 0.00071
Cs6 -0.00323 -0.00156 -0.00104
Cs7 -0.00003 -0.00002 0.00001
Cs8 -0.00046 0.00019 0.00064
Cs9 -0.00068 0.00284 -0.00272
Cs10 -0.00292 -0.00227 0.00355
Cs11 -0.00165 -0.00176 -0.00370
Cs12 -0.00097 0.00210 0.00184
Cs13 0.00317 0.00124 -0.00043
Cs14 -0.00099 0.00050 0.00002
Cs15 0.00097 -0.00051 -0.00126

O9 moved by -0.01500 0.00000 0.00000
O1 -0.05626 0.04267 0.01215
O2 -0.00220 -0.00067 0.00093
O3 -0.00091 -0.00099 -0.00282
O4 0.01939 0.00191 -0.00091
O5 -0.00017 -0.00034 0.00049
O6 -0.00147 -0.00045 0.00034
O7 -0.00067 -0.00224 -0.00092
O8 -0.00018 0.00062 0.00040
O9 0.20673 -0.18451 -0.09758
O10 -0.00174 0.00039 0.00227
O11 0.00105 0.00095 0.00228
O12 0.01489 0.01001 0.01405
O13 -0.00303 0.00164 -0.00236
O14 0.00183 0.00032 0.00116
O15 -0.00073 0.00005 -0.00005
O16 -0.00228 -0.00058 -0.00047
O17 0.00212 0.00025 0.00064
O18 0.00107 0.00165 -0.00111
O19 0.00145 0.00072 0.00005
O20 -0.00093 -0.00240 0.00039
O21 -0.00021 -0.00188 -0.00021
O22 -0.00045 -0.00067 0.00067
O23 -0.00068 0.00026 0.00031
O24 -0.00610 0.00789 0.00165
Na1 -0.00331 -0.00092 0.00392
Na2 -0.00039 0.00054 0.00045
Na3 0.00002 0.00030 -0.00035
P1 -0.17942 0.12859 0.06500
V1 -0.00199 -0.00026 -0.00046
V2 -0.00120 -0.00198 -0.00018
As1 0.00379 0.00182 0.00133
Nb1 0.00274 0.00074 -0.00068
Nb2 0.00526 -0.00393 -0.00093
Cs1 -0.00201 0.00061 0.00255
Cs2 -0.00055 0.00001 -0.00124
Cs3 -0.00112 0.00061 0.00069
Cs4 -0.00054 0.00046 0.00050
Cs5 0.00045 -0.00038 -0.00098
Cs6 0.00417 0.00183 -0.00045
Cs7 -0.00071 0.00024 -0.00012
Cs8 -0.00113 0.00055 -0.00144
Cs9 0.00104 -0.00287 0.00172
Cs10 0.00222 0.00231 -0.00253
Cs11 0.00133 0.00310 0.00375
Cs12 0.00096 -0.00161 -0.00080
Cs13 -0.00172 -0.00366 -0.00013
Cs14 0.00011 0.00012 -0.00018
Cs15 0.00150 -0.00088 -0.00072

O9 moved by 0.00045 0.01499 0.00000
O1 -0.02569 -0.00445 0.00285
O2 -0.00193 -0.00097 0.00070
O3 0.00004 -0.00123 -0.00081
O4 -0.01509 0.07469 0.00757
O5 -0.00010 -0.00007 0.00056
O6 -0.00098 -0.00074 0.00050
O7 -0.00011 -0.00320 -0.00043
O8 -0.00065 0.00244 0.00079
O9 0.17380 -0.37383 -0.14204
O10 -0.00021 -0.00083 0.00076
O11 0.00083 0.00073 0.00188
O12 -0.01235 0.00141 0.03070
O13 -0.00249 0.00205 -0.00236
O14 0.00111 0.00156 0.00322
O15 -0.00042 0.00024 -0.00039
O16 0.00348 0.00162 -0.00088
O17 0.00070 0.00054 0.00023
O18 0.00122 0.00256 -0.00480
O19 0.00057 0.00114 0.00094
O20 -0.00089 -0.00284 0.00116
O21 0.00100 0.00319 -0.00043
O22 -0.00028 -0.00036 0.00127
O23 -0.00048 0.00042 0.00103
O24 -0.00731 0.00565 0.00092
Na1 0.00064 0.00503 0.00391
Na2 -0.00038 0.00075 0.00014
Na3 0.00008 0.00004 -0.00054
P1 -0.11844 0.28677 0.09749
V1 -0.00045 -0.00083 -0.00211
V2 -0.00177 -0.00382 0.00163
As1 0.00290 0.00177 -0.00024
Nb1 0.00206 0.00165 -0.00014
Nb2 0.00257 -0.00650 -0.00038
Cs1 0.00045 0.00194 0.00044
Cs2 -0.00060 -0.00023 -0.00131
Cs3 -0.00230 -0.00241 -0.00212
Cs4 -0.00159 -0.00288 0.00324
Cs5 0.00043 -0.00017 -0.00100
Cs6 0.00237 0.00377 -0.00015
Cs7 -0.00053 0.00043 -0.00026
Cs8 -0.00108 0.00076 -0.00243
Cs9 0.00249 -0.00302 0.00234
Cs10 -0.00095 0.00300 0.00155
Cs11 -0.00197 0.00282 -0.00066
Cs12 0.00172 -0.00238 -0.00101
Cs13 -0.00054 0.00498 -0.00017
Cs14 -0.00029 -0.00033 -0.00042
Cs15 0.00144 -0.00089 -0.00070

O9 moved by -0.00045 -0.01499 0.00000
O1 0.02059 0.00284 -0.00575
O2 -0.00069 0.00160 -0.00078
O3 -0.00053 0.00051 -0.00162
O4 0.01778 -0.07143 -0.00947
O5 0.00030 0.00007 -0.00052
O6 -0.00021 0.00001 -0.00096
O7 0.00011 -0.00181 -0.00207
O8 -0.00016 -0.00245 -0.00083
O9 -0.19054 0.39228 0.14989
O10 0.00099 0.00268 0.00283
O11 0.00079 0.00092 0.00163
O12 0.01244 -0.00089 -0.02711
O13 0.00072 -0.00148 -0.00232
O14 -0.00018 -0.00202 0.00157
O15 -0.00197 0.00034 -0.00134
O16 -0.00087 -0.00088 0.00065
O17 0.00124 -0.00141 -0.00049
O18 -0.00117 0.00019 0.00398
O19 -0.00035 -0.00063 -0.00137
O20 -0.00087 -0.00169 -0.00026
O21 -0.00040 -0.00733 0.00103
O22 -0.00095 -0.00127 -0.00055
O23 -0.00077 0.00058 -0.00051
O24 0.00451 -0.00048 0.00342
Na1 -0.00038 -0.00586 -0.00398
Na2 -0.00020 0.00027 0.00108
Na3 0.00013 0.00061 0.00033
P1 0.13760 -0.30770 -0.10755
V1 -0.00042 0.00182 0.00043
V2 0.00095 0.00105 -0.00173
As1 0.00240 0.00084 0.00167
Nb1 -0.00015 -0.00125 0.00025
Nb2 -0.00324 0.00603 0.00119
Cs1 0.00176 -0.00148 0.00011
Cs2 -0.00066 0.00032 -0.00017
Cs3 0.00246 0.00359 0.00236
Cs4 0.00114 0.00222 -0.00157
Cs5 0.00032 -0.00050 0.00074
Cs6 -0.00115 -0.00345 -0.00131
Cs7 -0.00021 -0.00021 0.00015
Cs8 -0.00051 -0.00002 0.00164
Cs9 -0.00222 0.00292 -0.00335
Cs10 0.00022 -0.00290 -0.00059
Cs11 0.00160 -0.00141 0.00072
Cs12 -0.00178 0.00283 0.00204
Cs13 0.00208 -0.00648 -0.00046
Cs14 -0.00059 0.00096 0.00026
Cs15 0.00103 -0.00049 -0.00128

O9 moved by 0.00408 0.00007 0.01443
O1 0.00962 -0.01094 -0.02456
O2 -0.00221 -0.00095 0.00190
O3 0.00165 0.00035 0.00107
O4 -0.00304 -0.00187 -0.02223
O5 -0.00035 -0.00074 0.00192
O6 -0.00064 -0.00032 0.00134
O7 -0.00030 -0.00260 0.00081
O8 -0.00057 0.00084 0.00104
O9 0.03754 -0.09472 -0.14197
O10 0.00027 -0.00049 0.00246
O11 0.00170 0.00128 0.00436
O12 -0.03005 0.04489 0.04505
O13 -0.00251 0.00350 -0.00778
O14 0.00049 0.00065 0.00291
O15 -0.00223 0.00041 0.00005
O16 0.00193 0.00076 -0.00216
O17 0.00117 0.00069 0.00131
O18 -0.00117 -0.00137 0.00190
O19 0.00062 0.00203 0.00204
O20 -0.00077 -0.00274 0.00261
O21 0.00061 -0.00121 -0.00146
O22 0.00039 0.00001 0.00293
O23 -0.00053 0.00109 0.00186
O24 0.00215 -0.00144 -0.00111
Na1 -0.00322 0.00372 -0.00017
Na2 -0.00055 0.00069 -0.00090
Na3 -0.00015 0.00025 -0.00145
P1 -0.01054 0.06096 0.13200
V1 -0.00131 -0.00181 -0.00339
V2 0.00049 -0.00162 -0.00335
As1 0.00247 0.00097 -0.00289
Nb1 0.00262 0.00171 -0.00302
Nb2 -0.00156 -0.00021 0.00784
Cs1 -0.00120 0.00085 0.00670
Cs2 -0.00041 -0.00010 -0.00232
Cs3 -0.00184 -0.00207 0.00035
Cs4 0.00036 0.00051 0.00125
Cs5 0.00055 -0.00032 -0.00228
Cs6 0.00024 0.00027 0.00253
Cs7 -0.00070 0.00044 -0.00168
Cs8 -0.00101 0.00045 -0.00438
Cs9 -0.00054 0.00100 0.00014
Cs10 0.00224 0.00151 0.00093
Cs11 -0.00309 -0.00095 -0.00076
Cs12 0.00145 -0.00132 0.00123
Cs13 0.00125 -0.00134 0.00241
Cs14 -0.00022 -0.00031 -0.00109
Cs15 0.00091 -0.00041 -0.00196

O9 moved by -0.00408 -0.00007 -0.01443
O1 -0.01501 0.00918 0.02162
O2 -0.00043 0.00155 -0.00196
O3 -0.00216 -0.00108 -0.00351
O4 0.00510 0.00825 0.02056
O5 0.00054 0.00073 -0.00187
O6 -0.00056 -0.00042 -0.00178
O7 0.00029 -0.00241 -0.00330
O8 -0.00025 -0.00087 -0.00107
O9 -0.03817 0.09247 0.13734
O10 0.00050 0.00228 0.00112
O11 -0.00007 0.00039 -0.00082
O12 0.03082 -0.04582 -0.04258
O13 0.00074 -0.00286 0.00299
O14 0.00046 -0.00107 0.00180
O15 -0.00017 0.00017 -0.00177
O16 0.00057 0.00000 0.00191
O17 0.00079 -0.00152 -0.00156
O18 0.00122 0.00413 -0.00265
O19 -0.00039 -0.00146 -0.00243
O20 -0.00099 -0.00178 -0.00170
O21 0.00002 -0.00294 0.00207
O22 -0.00162 -0.00164 -0.00220
O23 -0.00071 -0.00011 -0.00132
O24 -0.00490 0.00664 0.00550
Na1 0.00329 -0.00451 -0.00044
Na2 -0.00003 0.00032 0.00210
Na3 0.00036 0.00041 0.00123
P1 0.01424 -0.06201 -0.12864
V1 0.00042 0.00273 0.00174
V2 -0.00130 -0.00114 0.00319
As1 0.00283 0.00165 0.00432
Nb1 -0.00069 -0.00127 0.00312
Nb2 0.00090 -0.00029 -0.00697
Cs1 0.00323 -0.00032 -0.00585
Cs2 -0.00085 0.00020 0.00082
Cs3 0.00198 0.00330 -0.00018
Cs4 -0.00086 -0.00113 0.00050
Cs5 0.00020 -0.00035 0.00200
Cs6 0.00103 0.00009 -0.00397
Cs7 -0.00004 -0.00020 0.00155
Cs8 -0.00057 0.00029 0.00362
Cs9 0.00087 -0.00107 -0.00108
Cs10 -0.00297 -0.00144 0.00002
Cs11 0.00274 0.00231 0.00088
Cs12 -0.00148 0.00179 -0.00025
Cs13 0.00021 -0.00111 -0.00297
Cs14 -0.00065 0.00091 0.00093
Cs15 0.00157 -0.00098 -0.00004

O10 moved by 0.01500 0.00000 0.00000
O1 -0.00016 -0.00166 0.00139
O2 0.00004 0.00195 0.02246
O3 -0.00014 -0.00035 -0.00133
O4 0.00404 0.00263 -0.00077
O5 -0.01207 -0.01258 -0.00348
O6 -0.00043 -0.00038 0.00039
O7 -0.00995 0.00828 -0.00574
O8 -0.00042 -0.00002 0.00039
O9 0.00198 -0.00185 -0.00306
O10 -0.06052 -0.00617 -0.06745
O11 0.00090 0.00109 0.00237
O12 0.00094 -0.00012 0.00298
O13 -0.00362 0.00084 -0.00401
O14 0.00436 0.00058 -0.00095
O15 -0.00129 0.00027 -0.00027
O16 -0.00151 0.00119 0.00189
O17 0.00363 -0.00110 0.00061
O18 -0.00016 0.00118 0.00032
O19 0.00176 -0.00028 -0.00064
O20 -0.00087 -0.00248 0.00028
O21 -0.00156 -0.00279 0.00033
O22 -0.00095 -0.00091 -0.00018
O23 -0.00058 0.00048 0.00025
O24 -0.00171 0.00323 0.00269
Na1 -0.00002 -0.00053 -0.00015
Na2 0.00025 0.00041 0.00062
Na3 0.00049 0.00046 -0.00041
P1 -0.00287 0.00033 -0.00043
V1 -0.00339 0.00028 0.00134
V2 -0.00032 -0.00135 -0.00097
As1 0.00238 0.00142 0.00058
Nb1 0.06977 0.00456 0.04894
Nb2 0.00387 -0.00083 0.00058
Cs1 -0.00023 -0.00252 0.00097
Cs2 -0.00101 0.00053 -0.00156
Cs3 -0.00005 0.00067 -0.00013
Cs4 0.00141 0.00038 0.00154
Cs5 -0.00012 -0.00092 -0.00097
Cs6 0.00303 0.00050 -0.00138
Cs7 -0.00358 0.00041 0.00209
Cs8 -0.00067 0.00037 -0.00111
Cs9 0.00655 0.00559 0.00329
Cs10 -0.00023 0.00004 -0.00020
Cs11 0.00164 0.00103 0.00045
Cs12 0.00004 0.00026 -0.00045
Cs13 -0.00063 -0.00135 -0.00052
Cs14 0.00077 -0.00006 0.00074
Cs15 0.00123 -0.00072 -0.00129

O10 moved by -0.01500 0.00000 0.00000
O1 -0.00484 -0.00039 -0.00431
O2 -0.00296 -0.00128 -0.02210
O3 -0.00036 -0.00038 -0.00115
O4 -0.00185 0.00319 -0.00097
O5 0.01251 0.01280 0.00340
O6 -0.00077 -0.00035 -0.00087
O7 0.01016 -0.01360 0.00315
O8 -0.00040 0.00000 -0.00045
O9 -0.00227 -0.00052 -0.00163
O10 0.06224 0.00841 0.07262
O11 0.00072 0.00056 0.00112
O12 -0.00093 0.00018 0.00062
O13 0.00187 -0.00025 -0.00069
O14 -0.00344 -0.00106 0.00577
O15 -0.00112 0.00031 -0.00147
O16 0.00406 -0.00045 -0.00215
O17 -0.00170 0.00024 -0.00084
O18 0.00022 0.00158 -0.00111
O19 -0.00153 0.00081 0.00026
O20 -0.00088 -0.00203 0.00061
O21 0.00219 -0.00139 0.00027
O22 -0.00026 -0.00070 0.00092
O23 -0.00066 0.00051 0.00026
O24 -0.00103 0.00196 0.00167
Na1 0.00033 -0.00040 0.00019
Na2 -0.00087 0.00062 0.00060
Na3 -0.00030 0.00017 0.00023
P1 0.00604 -0.00118 0.00252
V1 0.00252 0.00069 -0.00307
V2 -0.00048 -0.00141 0.00087
As1 0.00292 0.00120 0.00090
Nb1 -0.06893 -0.00421 -0.05024
Nb2 -0.00459 0.00038 0.00026
Cs1 0.00254 0.00299 -0.00049
Cs2 -0.00023 -0.00044 0.00009
Cs3 0.00020 0.00056 0.00036
Cs4 -0.00170 -0.00117 0.00009
Cs5 0.00090 0.00027 0.00072
Cs6 -0.00177 -0.00016 -0.00010
Cs7 0.00286 -0.00019 -0.00225
Cs8 -0.00091 0.00038 0.00039
Cs9 -0.00647 -0.00594 -0.00451
Cs10 -0.00050 0.00001 0.00120
Cs11 -0.00214 0.00043 -0.00048
Cs12 -0.00009 0.00023 0.00149
Cs13 0.00211 -0.00101 -0.00003
Cs14 -0.00165 0.00067 -0.00094
Cs15 0.00124 -0.00066 -0.00068

O10 moved by 0.00045 0.01499 0.00000
O1 -0.00303 -0.00382 -0.00142
O2 0.00292 -0.00366 -0.00039
O3 -0.00023 -0.00043 -0.00144
O4 0.00153 -0.00035 0.00164
O5 -0.00972 -0.01500 -0.00930
O6 -0.00064 -0.00055 -0.00002
O7 0.00489 -0.00960 0.01647
O8 -0.00042 0.00014 0.00011
O9 0.00043 -0.00298 -0.00394
O10 -0.00830 -0.04996 -0.03080
O11 0.00091 0.00127 0.00204
O12 0.00001 -0.00087 0.00232
O13 -0.00076 0.00483 -0.00398
O14 0.00078 0.00414 -0.00035
O15 -0.00127 0.00042 -0.00067
O16 0.00102 0.00258 0.00005
O17 0.00026 0.00116 -0.00068
O18 -0.00008 0.00136 -0.00002
O19 -0.00023 0.00343 0.00131
O20 -0.00097 -0.00243 0.00058
O21 0.00020 -0.00001 0.00240
O22 -0.00073 -0.00081 0.00000
O23 -0.00058 0.00029 0.00035
O24 -0.00156 0.00329 0.00254
Na1 0.00007 -0.00064 0.00007
Na2 0.00007 -0.00004 0.00033
Na3 0.00007 0.00033 -0.00017
P1 0.00191 0.00441 0.00036
V1 -0.00030 -0.00315 0.00098
V2 -0.00036 -0.00158 -0.00052
As1 0.00273 0.00168 0.00060
Nb1 0.00715 0.06432 0.01867
Nb2 0.00006 -0.00475 0.00079
Cs1 -0.00045 -0.00081 0.00016
Cs2 -0.00051 0.00013 -0.00049
Cs3 -0.00001 0.00077 -0.00035
Cs4 -0.00074 0.00063 0.00153
Cs5 0.00001 -0.00078 -0.00075
Cs6 0.00085 0.00280 -0.00091
Cs7 -0.00076 0.00130 0.00038
Cs8 -0.00080 0.00057 -0.00081
Cs9 0.00617 0.00743 0.00294
Cs10 -0.00031 -0.00007 0.00056
Cs11 -0.00061 0.00242 0.00052
Cs12 0.00001 0.00038 -0.00015
Cs13 0.00067 -0.00268 -0.00038
Cs14 -0.00057 -0.00434 0.00105
Cs15 0.00122 -0.00080 -0.00117

O10 moved by -0.00045 -0.01499 0.00000
O1 -0.00196 0.00176 -0.00149
O2 -0.00602 0.00432 0.00031
O3 -0.00028 -0.00030 -0.00104
O4 0.00065 0.00618 -0.00339
O5 0.01004 0.01532 0.00935
O6 -0.00056 -0.00019 -0.00047
O7 -0.00479 0.00423 -0.01875
O8 -0.00040 -0.00017 -0.00017
O9 -0.00072 0.00060 -0.00075
O10 0.00990 0.05228 0.03680
O11 0.00071 0.00039 0.00146
O12 0.00001 0.00094 0.00128
O13 -0.00099 -0.00424 -0.00075
O14 0.00013 -0.00462 0.00517
O15 -0.00113 0.00017 -0.00108
O16 0.00152 -0.00183 -0.00030
O17 0.00167 -0.00201 0.00045
O18 0.00013 0.00140 -0.00077
O19 0.00046 -0.00292 -0.00169
O20 -0.00078 -0.00209 0.00029
O21 0.00042 -0.00418 -0.00181
O22 -0.00048 -0.00079 0.00075
O23 -0.00066 0.00070 0.00015
O24 -0.00117 0.00189 0.00181
Na1 0.00024 -0.00029 -0.00002
Na2 -0.00067 0.00108 0.00089
Na3 0.00013 0.00030 -0.00001
P1 0.00124 -0.00526 0.00173
V1 -0.00057 0.00413 -0.00272
V2 -0.00045 -0.00118 0.00042
As1 0.00257 0.00094 0.00090
Nb1 -0.00549 -0.06440 -0.02082
Nb2 -0.00076 0.00430 0.00009
Cs1 0.00272 0.00130 0.00030
Cs2 -0.00074 -0.00005 -0.00098
Cs3 0.00016 0.00045 0.00058
Cs4 0.00037 -0.00136 0.00011
Cs5 0.00075 0.00014 0.00050
Cs6 0.00041 -0.00248 -0.00053
Cs7 0.00002 -0.00107 -0.00050
Cs8 -0.00078 0.00018 0.00008
Cs9 -0.00616 -0.00769 -0.00415
Cs10 -0.00043 0.00012 0.00044
Cs11 0.00004 -0.00086 -0.00059
Cs12 -0.00006 0.00010 0.00120
Cs13 0.00081 0.00032 -0.00017
Cs14 -0.00030 0.00499 -0.00127
Cs15 0.00125 -0.00058 -0.00080

O10 moved by 0.00408 0.00007 0.01443
O1 0.00223 -0.00199 0.00325
O2 0.05276 -0.00259 0.00158
O3 0.00051 0.00042 0.00633
O4 0.00282 0.00237 0.00181
O5 -0.02633 -0.04130 0.02002
O6 0.00033 -0.00013 0.00382
O7 -0.02042 0.04776 0.00738
O8 -0.00053 -0.00098 0.00362
O9 0.00001 -0.00235 -0.00172
O10 -0.08584 -0.03292 -0.42086
O11 0.00191 0.00310 0.00689
O12 0.00119 -0.00030 0.00830
O13 -0.00288 0.00010 -0.00634
O14 0.00451 0.00366 -0.00947
O15 -0.00081 -0.00012 0.00219
O16 0.00070 0.00135 0.00289
O17 0.00376 -0.00089 -0.00333
O18 -0.00179 -0.00025 0.00524
O19 -0.00084 0.00277 -0.00436
O20 -0.00173 -0.00285 0.00464
O21 -0.00080 0.00291 0.00332
O22 -0.00391 -0.00384 -0.00334
O23 -0.00096 0.00121 0.00404
O24 -0.00264 0.00200 0.00592
Na1 0.00118 0.00029 -0.00313
Na2 0.00334 -0.00213 -0.00142
Na3 0.00268 0.00294 -0.00371
P1 -0.00289 0.00049 -0.00617
V1 -0.00211 -0.00123 0.00998
V2 -0.00069 -0.00048 -0.00710
As1 0.00136 0.00033 -0.00757
Nb1 0.07145 0.02281 0.37560
Nb2 0.00174 -0.00359 -0.00091
Cs1 0.00235 -0.00066 0.00802
Cs2 -0.00273 0.00281 -0.00415
Cs3 0.00095 0.00004 -0.00381
Cs4 0.00184 -0.00109 0.00833
Cs5 -0.00240 -0.00330 -0.00286
Cs6 0.00244 0.00069 -0.00363
Cs7 -0.00033 -0.00011 0.00202
Cs8 -0.00067 0.00017 -0.00633
Cs9 0.00303 0.00222 0.00546
Cs10 -0.00101 0.00074 -0.00334
Cs11 -0.00064 0.00331 0.00673
Cs12 -0.00063 -0.00016 -0.00358
Cs13 -0.00018 -0.00156 -0.00173
Cs14 -0.00058 0.00107 0.00512
Cs15 0.00126 -0.00075 -0.00360

O10 moved by -0.00408 -0.00007 -0.01443
O1 -0.00724 -0.00008 -0.00611
O2 -0.05420 0.00311 -0.00185
O3 -0.00101 -0.00114 -0.00877
O4 -0.00063 0.00340 -0.00347
O5 0.02587 0.04030 -0.01977
O6 -0.00152 -0.00061 -0.00427
O7 0.01988 -0.05161 -0.01000
O8 -0.00028 0.00094 -0.00363
O9 -0.00030 -0.00001 -0.00290
O10 0.08232 0.03258 0.39607
O11 -0.00027 -0.00142 -0.00334
O12 -0.00117 0.00036 -0.00461
O13 0.00115 0.00047 0.00167
O14 -0.00358 -0.00407 0.01412
O15 -0.00159 0.00070 -0.00391
O16 0.00182 -0.00059 -0.00309
O17 -0.00182 0.00004 0.00301
O18 0.00183 0.00299 -0.00595
O19 0.00104 -0.00223 0.00389
O20 -0.00004 -0.00167 -0.00374
O21 0.00142 -0.00711 -0.00267
O22 0.00264 0.00218 0.00400
O23 -0.00029 -0.00023 -0.00349
O24 -0.00012 0.00323 -0.00149
Na1 -0.00088 -0.00123 0.00314
Na2 -0.00389 0.00312 0.00263
Na3 -0.00244 -0.00227 0.00348
P1 0.00607 -0.00130 0.00813
V1 0.00124 0.00220 -0.01152
V2 -0.00011 -0.00226 0.00691
As1 0.00394 0.00228 0.00899
Nb1 -0.06494 -0.02014 -0.34651
Nb2 -0.00241 0.00312 0.00165
Cs1 -0.00004 0.00115 -0.00747
Cs2 0.00145 -0.00267 0.00265
Cs3 -0.00080 0.00120 0.00399
Cs4 -0.00225 0.00040 -0.00661
Cs5 0.00311 0.00259 0.00258
Cs6 -0.00109 -0.00029 0.00182
Cs7 -0.00045 0.00033 -0.00208
Cs8 -0.00091 0.00057 0.00551
Cs9 -0.00303 -0.00255 -0.00662
Cs10 0.00027 -0.00070 0.00430
Cs11 0.00015 -0.00182 -0.00674
Cs12 0.00059 0.00065 0.00458
Cs13 0.00165 -0.00081 0.00113
Cs14 -0.00032 -0.00047 -0.00521
Cs15 0.00121 -0.00064 0.00160

O11 moved by 0.01500 0.00000 0.00000
O1 -0.00239 -0.00113 -0.00031
O2 -0.00245 0.00013 -0.00099
O3 -0.00006 0.00039 -0.00324
O4 0.00097 0.00265 0.00008
O5 -0.00092 -0.00056 -0.00061
O6 0.00197 -0.00014 -0.00110
O7 -0.00289 0.00010 0.00032
O8 -0.01322 0.02368 -0.00576
O9 -0.00037 -0.00116 -0.00135
O10 0.00048 0.00101 0.00293
O11 -0.13659 -0.07014 -0.15099
O12 -0.00015 -0.00024 0.00288
O13 -0.00072 -0.00001 -0.00052
O14 -0.00032 -0.00125 0.00558
O15 0.02349 0.00517 0.01714
O16 0.00233 0.00051 0.00106
O17 0.00490 -0.00075 -0.00109
O18 -0.02397 -0.01662 0.00982
O19 0.00124 0.00235 0.00062
O20 0.00325 0.00210 -0.00166
O21 0.00013 -0.00245 0.00112
O22 0.00915 -0.00234 0.01074
O23 -0.00013 0.00043 -0.00123
O24 -0.00214 0.00282 0.00142
Na1 0.00172 0.00047 0.00007
Na2 0.00727 0.00310 0.00378
Na3 0.00392 0.00640 0.00054
P1 0.00163 -0.00025 -0.00074
V1 -0.00588 -0.00228 -0.00779
V2 0.13522 0.05031 0.11724
As1 -0.00073 -0.00123 0.00486
Nb1 0.00274 -0.00118 -0.00049
Nb2 -0.00124 0.00027 -0.00108
Cs1 0.00091 0.00004 -0.00038
Cs2 -0.00336 -0.00172 0.00163
Cs3 0.00156 0.00015 -0.00022
Cs4 -0.00034 -0.00007 0.00004
Cs5 -0.00189 0.00288 0.00378
Cs6 0.00060 0.00013 -0.00125
Cs7 -0.00107 0.00004 -0.00023
Cs8 0.00141 -0.00196 0.00149
Cs9 0.00013 0.00025 -0.00142
Cs10 -0.00186 0.00149 -0.00092
Cs11 -0.00009 0.00044 -0.00113
Cs12 -0.00132 -0.00092 -0.00084
Cs13 0.00069 -0.00140 -0.00216
Cs14 0.00203 0.00069 -0.00216
Cs15 -0.00361 -0.00022 0.00256

O11 moved by -0.01500 0.00000 0.00000
O1 -0.00261 -0.00094 -0.00259
O2 -0.00020 0.00049 0.00092
O3 -0.00045 -0.00113 0.00080
O4 0.00123 0.00316 -0.00180
O5 0.00113 0.00054 0.00066
O6 -0.00319 -0.00060 0.00065
O7 0.00290 -0.00508 -0.00280
O8 0.01232 -0.02381 0.00551
O9 0.00010 -0.00122 -0.00332
O10 0.00030 0.00082 0.00071
O11 0.13825 0.07025 0.15040
O12 0.00017 0.00031 0.00076
O13 -0.00104 0.00061 -0.00420
O14 0.00127 0.00080 -0.00088
O15 -0.02575 -0.00433 -0.01826
O16 0.00020 0.00024 -0.00129
O17 -0.00300 -0.00010 0.00084
O18 0.02389 0.01917 -0.01072
O19 -0.00102 -0.00183 -0.00105
O20 -0.00504 -0.00667 0.00256
O21 0.00049 -0.00174 -0.00050
O22 -0.01047 0.00074 -0.01016
O23 -0.00111 0.00055 0.00176
O24 -0.00060 0.00238 0.00300
Na1 -0.00144 -0.00140 -0.00005
Na2 -0.00837 -0.00258 -0.00310
Na3 -0.00384 -0.00561 -0.00081
P1 0.00153 -0.00059 0.00279
V1 0.00504 0.00327 0.00619
V2 -0.13525 -0.05109 -0.11291
As1 0.00607 0.00389 -0.00344
Nb1 -0.00082 0.00159 0.00057
Nb2 0.00056 -0.00075 0.00188
Cs1 0.00133 0.00040 0.00089
Cs2 0.00213 0.00181 -0.00312
Cs3 -0.00144 0.00108 0.00043
Cs4 -0.00015 -0.00056 0.00167
Cs5 0.00278 -0.00358 -0.00405
Cs6 0.00066 0.00021 -0.00022
Cs7 0.00033 0.00018 0.00013
Cs8 -0.00301 0.00269 -0.00225
Cs9 0.00018 -0.00030 0.00043
Cs10 0.00115 -0.00143 0.00190
Cs11 -0.00031 0.00091 0.00116
Cs12 0.00129 0.00141 0.00187
Cs13 0.00079 -0.00097 0.00161
Cs14 -0.00292 -0.00007 0.00197
Cs15 0.00596 -0.00115 -0.00451

O11 moved by 0.00045 0.01499 0.00000
O1 -0.00257 -0.00098 -0.00086
O2 -0.00286 0.00109 -0.00003
O3 0.00002 0.00026 -0.00320
O4 0.00114 0.00308 -0.00037
O5 0.00139 0.00378 -0.00264
O6 -0.00040 0.00119 -0.00173
O7 -0.00217 0.00518 0.00655
O8 0.01122 0.02240 0.02511
O9 -0.00026 -0.00127 -0.00181
O10 0.00066 0.00135 0.00410
O11 -0.07377 -0.11728 -0.12820
O12 -0.00014 0.00029 0.00129
O13 -0.00064 -0.00014 -0.00114
O14 0.00030 -0.00049 0.00321
O15 0.01761 -0.01184 -0.00838
O16 0.00164 0.00030 0.00063
O17 0.00103 -0.00117 -0.00003
O18 -0.01681 -0.01900 0.00527
O19 0.00082 -0.00160 0.00122
O20 0.00251 0.00138 -0.00228
O21 0.00022 -0.00220 0.00110
O22 -0.00200 -0.00256 -0.00143
O23 -0.00121 0.00347 -0.00015
O24 -0.00208 0.00265 0.00277
Na1 0.00065 0.00077 0.00053
Na2 0.00266 0.00734 0.00310
Na3 0.00342 0.00130 0.00313
P1 0.00166 -0.00054 0.00066
V1 -0.00045 0.00290 -0.00097
V2 0.05335 0.11514 0.09677
As1 0.00147 -0.00316 0.00469
Nb1 0.00241 -0.00664 -0.00204
Nb2 -0.00045 -0.00010 -0.00115
Cs1 0.00117 0.00041 -0.00061
Cs2 -0.00263 -0.00164 0.00107
Cs3 0.00120 -0.00079 -0.00104
Cs4 -0.00017 -0.00048 0.00026
Cs5 0.00358 0.00072 -0.00054
Cs6 0.00063 0.00008 -0.00120
Cs7 -0.00059 -0.00096 -0.00028
Cs8 0.00004 -0.00656 0.00270
Cs9 0.00002 -0.00012 -0.00113
Cs10 -0.00052 0.00122 0.00060
Cs11 -0.00032 0.00086 -0.00092
Cs12 -0.00080 -0.00101 -0.00044
Cs13 0.00066 -0.00123 -0.00162
Cs14 -0.00023 0.00273 -0.00142
Cs15 -0.00040 0.00186 0.00090

O11 moved by -0.00045 -0.01499 0.00000
O1 -0.00242 -0.00108 -0.00203
O2 0.00025 -0.00048 -0.00006
O3 -0.00053 -0.00098 0.00077
O4 0.00106 0.00273 -0.00134
O5 -0.00119 -0.00380 0.00268
O6 -0.00079 -0.00193 0.00128
O7 0.00218 -0.01023 -0.00916
O8 -0.01172 -0.02222 -0.02446
O9 -0.00002 -0.00109 -0.00286
O10 0.00012 0.00048 -0.00050
O11 0.07463 0.11916 0.12950
O12 0.00016 -0.00022 0.00238
O13 -0.00112 0.00073 -0.00360
O14 0.00063 0.00003 0.00151
O15 -0.02019 0.01247 0.00654
O16 0.00089 0.00046 -0.00087
O17 0.00091 0.00032 -0.00022
O18 0.01676 0.02178 -0.00621
O19 -0.00060 0.00216 -0.00165
O20 -0.00432 -0.00592 0.00319
O21 0.00040 -0.00200 -0.00049
O22 0.00077 0.00092 0.00216
O23 -0.00004 -0.00251 0.00068
O24 -0.00065 0.00254 0.00160
Na1 -0.00035 -0.00172 -0.00050
Na2 -0.00361 -0.00652 -0.00219
Na3 -0.00342 -0.00011 -0.00344
P1 0.00149 -0.00030 0.00136
V1 -0.00043 -0.00196 -0.00068
V2 -0.05281 -0.11860 -0.09456
As1 0.00385 0.00580 -0.00327
Nb1 -0.00053 0.00710 0.00218
Nb2 -0.00023 -0.00035 0.00199
Cs1 0.00105 0.00002 0.00113
Cs2 0.00137 0.00177 -0.00257
Cs3 -0.00104 0.00204 0.00125
Cs4 -0.00032 -0.00014 0.00145
Cs5 -0.00281 -0.00145 0.00025
Cs6 0.00063 0.00025 -0.00026
Cs7 -0.00015 0.00119 0.00017
Cs8 -0.00163 0.00729 -0.00348
Cs9 0.00029 0.00007 0.00014
Cs10 -0.00022 -0.00120 0.00038
Cs11 -0.00007 0.00049 0.00096
Cs12 0.00076 0.00151 0.00147
Cs13 0.00081 -0.00113 0.00107
Cs14 -0.00065 -0.00211 0.00123
Cs15 0.00286 -0.00327 -0.00290

O11 moved by 0.00408 0.00007 0.01443
O1 -0.00190 -0.00131 0.00183
O2 -0.00522 0.00073 -0.00123
O3 -0.00077 -0.00046 -0.00462
O4 0.00100 0.00227 0.00213
O5 -0.00027 -0.00291 -0.00246
O6 0.00115 0.00033 -0.00354
O7 -0.00336 0.00938 0.00536
O8 -0.01127 0.04870 -0.01300
O9 -0.00070 -0.00105 0.00067
O10 0.00102 0.00120 0.00708
O11 -0.18796 -0.14403 -0.36336
O12 0.00004 -0.00046 0.00515
O13 -0.00075 -0.00057 0.00651
O14 0.00005 -0.00205 0.00809
O15 0.04808 -0.01100 -0.01020
O16 0.00352 0.00073 0.00309
O17 0.00192 -0.00120 -0.00032
O18 -0.01497 -0.01147 0.04021
O19 0.00156 0.00272 0.00139
O20 0.00190 0.00158 -0.00546
O21 -0.00022 -0.00268 0.00298
O22 0.01197 -0.00312 0.00825
O23 -0.00107 0.00140 -0.00322
O24 -0.00406 0.00394 0.00561
Na1 0.00276 0.00253 -0.00188
Na2 0.00228 0.00166 0.00765
Na3 0.00077 0.00834 0.00872
P1 0.00129 -0.00008 -0.00427
V1 -0.00492 -0.00183 -0.00899
V2 0.15085 0.10887 0.32022
As1 0.00058 -0.00158 0.00792
Nb1 0.00549 -0.00504 -0.00379
Nb2 -0.00122 -0.00006 -0.00797
Cs1 0.00129 -0.00014 -0.00238
Cs2 -0.00119 0.00003 0.00556
Cs3 0.00300 -0.00193 -0.00250
Cs4 0.00016 0.00024 -0.00194
Cs5 0.00314 0.00000 0.00608
Cs6 0.00074 0.00020 -0.00287
Cs7 -0.00124 -0.00010 0.00054
Cs8 0.00062 -0.00348 0.00511
Cs9 -0.00036 0.00071 -0.00346
Cs10 -0.00275 0.00350 -0.00244
Cs11 -0.00054 0.00006 -0.00343
Cs12 -0.00232 -0.00232 -0.00225
Cs13 0.00048 -0.00164 -0.00514
Cs14 0.00228 0.00122 -0.00468
Cs15 -0.00083 0.00012 0.00530

O11 moved by -0.00408 -0.00007 -0.01443
O1 -0.00310 -0.00076 -0.00471
O2 0.00258 -0.00009 0.00116
O3 0.00027 -0.00025 0.00211
O4 0.00121 0.00354 -0.00384
O5 0.00046 0.00291 0.00252
O6 -0.00232 -0.00105 0.00305
O7 0.00335 -0.01439 -0.00783
O8 0.00996 -0.04781 0.01226
O9 0.00042 -0.00133 -0.00533
O10 -0.00023 0.00063 -0.00342
O11 0.17753 0.13488 0.34613
O12 -0.00002 0.00052 -0.00152
O13 -0.00100 0.00115 -0.01124
O14 0.00087 0.00159 -0.00332
O15 -0.04946 0.01120 0.00801
O16 -0.00096 0.00003 -0.00330
O17 0.00003 0.00033 0.00008
O18 0.01460 0.01385 -0.04008
O19 -0.00135 -0.00220 -0.00178
O20 -0.00361 -0.00602 0.00632
O21 0.00084 -0.00152 -0.00236
O22 -0.01321 0.00152 -0.00746
O23 -0.00017 -0.00041 0.00372
O24 0.00130 0.00126 -0.00124
Na1 -0.00243 -0.00343 0.00194
Na2 -0.00374 -0.00135 -0.00711
Na3 -0.00066 -0.00742 -0.00903
P1 0.00186 -0.00075 0.00632
V1 0.00403 0.00280 0.00726
V2 -0.13868 -0.10048 -0.29840
As1 0.00469 0.00415 -0.00638
Nb1 -0.00357 0.00541 0.00383
Nb2 0.00053 -0.00040 0.00879
Cs1 0.00094 0.00058 0.00286
Cs2 -0.00005 0.00009 -0.00703
Cs3 -0.00281 0.00314 0.00271
Cs4 -0.00065 -0.00087 0.00364
Cs5 -0.00230 -0.00071 -0.00638
Cs6 0.00052 0.00013 0.00140
Cs7 0.00050 0.00031 -0.00067
Cs8 -0.00218 0.00406 -0.00582
Cs9 0.00067 -0.00076 0.00246
Cs10 0.00199 -0.00341 0.00342
Cs11 0.00015 0.00129 0.00345
Cs12 0.00224 0.00277 0.00326
Cs13 0.00100 -0.00074 0.00453
Cs14 -0.00315 -0.00054 0.00426
Cs15 0.00315 -0.00149 -0.00721

O12 moved by 0.01500 0.00000 0.00000
O1 0.02005 0.00063 0.05579
O2 -0.00097 0.00041 -0.00012
O3 0.00639 -0.00053 0.00318
O4 -0.01593 0.01183 -0.01664
O5 -0.00001 -0.00005 0.00044
O6 0.00286 -0.00018 -0.00098
O7 0.00006 -0.00244 -0.00086
O8 -0.00220 0.00066 0.00024
O9 -0.01507 -0.01315 -0.02977
O10 0.00132 0.00088 0.00276
O11 0.00066 0.00069 0.00183
O12 -0.11700 0.00601 -0.05396
O13 -0.00012 0.00022 -0.00228
O14 -0.00039 -0.00044 0.00291
O15 -0.00379 0.00112 -0.00257
O16 0.00302 0.00109 0.00150
O17 0.00074 -0.00046 -0.00024
O18 -0.00254 0.00050 0.00130
O19 -0.00024 0.00023 0.00002
O20 -0.00034 -0.00246 0.00165
O21 0.00264 -0.00168 -0.00034
O22 -0.00049 -0.00067 0.00071
O23 0.00060 0.00052 0.00169
O24 0.00170 0.00158 0.00118
Na1 0.00886 -0.00595 -0.00036
Na2 -0.00024 0.00065 0.00032
Na3 0.00023 0.00015 -0.00050
P1 0.10358 -0.00312 0.03812
V1 -0.00017 0.00050 -0.00136
V2 0.00295 -0.00173 -0.00098
As1 -0.00177 0.00068 -0.00350
Nb1 0.00057 0.00013 -0.00092
Nb2 -0.00430 -0.00029 0.00063
Cs1 0.00087 0.00042 0.00101
Cs2 -0.00071 0.00001 -0.00046
Cs3 0.00464 0.00387 0.00003
Cs4 -0.00064 -0.00055 0.00144
Cs5 0.00033 -0.00024 0.00007
Cs6 -0.00570 0.00006 0.00107
Cs7 -0.00032 0.00007 -0.00033
Cs8 0.00126 0.00027 -0.00065
Cs9 0.00054 0.00190 -0.00199
Cs10 0.00388 0.00060 0.00216
Cs11 0.00019 -0.00045 -0.00142
Cs12 0.00325 -0.00006 0.00174
Cs13 0.00235 -0.00092 -0.00013
Cs14 -0.00060 0.00031 -0.00028
Cs15 0.00002 -0.00063 -0.00113

O12 moved by -0.01500 0.00000 0.00000
O1 -0.02460 -0.00263 -0.05757
O2 -0.00165 0.00021 0.00002
O3 -0.00696 -0.00019 -0.00570
O4 0.01829 -0.00588 0.01456
O5 0.00021 0.00005 -0.00041
O6 -0.00407 -0.00056 0.00050
O7 -0.00006 -0.00256 -0.00167
O8 0.00139 -0.00070 -0.00029
O9 0.01506 0.01074 0.02481
O10 -0.00054 0.00094 0.00083
O11 0.00097 0.00098 0.00167
O12 0.11741 -0.00663 0.05965
O13 -0.00161 0.00036 -0.00241
O14 0.00132 0.00000 0.00181
O15 0.00137 -0.00054 0.00082
O16 -0.00051 -0.00033 -0.00170
O17 0.00120 -0.00040 -0.00004
O18 0.00259 0.00224 -0.00203
O19 0.00046 0.00030 -0.00045
O20 -0.00142 -0.00205 -0.00079
O21 -0.00202 -0.00252 0.00099
O22 -0.00075 -0.00097 -0.00003
O23 -0.00185 0.00045 -0.00119
O24 -0.00444 0.00363 0.00325
Na1 -0.00908 0.00576 0.00028
Na2 -0.00034 0.00037 0.00090
Na3 -0.00001 0.00051 0.00030
P1 -0.10138 0.00227 -0.03825
V1 -0.00070 0.00047 -0.00026
V2 -0.00373 -0.00101 0.00084
As1 0.00708 0.00196 0.00502
Nb1 0.00132 0.00028 0.00106
Nb2 0.00361 -0.00017 0.00013
Cs1 0.00134 0.00002 -0.00047
Cs2 -0.00055 0.00009 -0.00101
Cs3 -0.00469 -0.00291 0.00008
Cs4 0.00014 -0.00008 0.00029
Cs5 0.00042 -0.00043 -0.00031
Cs6 0.00698 0.00028 -0.00259
Cs7 -0.00042 0.00015 0.00023
Cs8 -0.00285 0.00047 -0.00013
Cs9 -0.00020 -0.00197 0.00101
Cs10 -0.00433 -0.00031 -0.00125
Cs11 -0.00056 0.00181 0.00147
Cs12 -0.00311 0.00036 -0.00078
Cs13 -0.00087 -0.00142 -0.00046
Cs14 -0.00028 0.00031 0.00013
Cs15 0.00244 -0.00076 -0.00084

O12 moved by 0.00045 0.01499 0.00000
O1 0.00042 -0.02005 0.00261
O2 -0.00128 -0.00029 -0.00006
O3 -0.00086 -0.00333 -0.00238
O4 0.00687 0.00984 -0.05133
O5 0.00007 -0.00015 -0.00016
O6 -0.00051 -0.00193 -0.00055
O7 -0.00003 -0.00278 -0.00134
O8 -0.00104 0.00430 0.00195
O9 -0.01057 -0.00021 0.04692
O10 0.00026 0.00001 0.00152
O11 0.00053 0.00109 0.00132
O12 0.00373 -0.11523 0.01061
O13 -0.00111 0.00134 -0.00267
O14 0.00050 0.00058 0.00185
O15 -0.00088 0.00177 -0.00126
O16 0.00175 0.00243 0.00019
O17 0.00093 0.00018 -0.00027
O18 0.00079 0.00798 -0.00456
O19 0.00024 0.00091 0.00008
O20 -0.00108 -0.00260 0.00032
O21 0.00170 0.00078 -0.00177
O22 -0.00065 -0.00070 0.00035
O23 -0.00007 -0.00113 0.00124
O24 -0.00271 0.00593 0.00367
Na1 -0.00563 0.01061 0.00087
Na2 -0.00020 0.00046 0.00069
Na3 0.00024 0.00024 -0.00038
P1 0.00158 0.09940 -0.01001
V1 -0.00050 -0.00034 -0.00053
V2 -0.00131 -0.00673 0.00299
As1 0.00218 0.00381 0.00194
Nb1 0.00097 0.00089 0.00049
Nb2 -0.00035 -0.00519 0.00000
Cs1 0.00133 0.00016 -0.00073
Cs2 -0.00074 -0.00002 -0.00104
Cs3 0.00471 0.00801 -0.00076
Cs4 -0.00078 -0.00075 0.00212
Cs5 0.00026 -0.00036 0.00003
Cs6 0.00089 0.00251 -0.00081
Cs7 -0.00036 0.00034 0.00001
Cs8 -0.00072 0.00245 0.00000
Cs9 0.00156 -0.00024 0.00057
Cs10 0.00075 0.00192 0.00092
Cs11 -0.00087 0.00031 -0.00083
Cs12 -0.00126 0.00266 -0.00008
Cs13 0.00051 -0.00692 -0.00087
Cs14 -0.00044 0.00002 0.00003
Cs15 0.00122 -0.00203 -0.00085

O12 moved by -0.00045 -0.01499 0.00000
O1 -0.00569 0.01794 -0.00592
O2 -0.00135 0.00091 -0.00003
O3 0.00037 0.00261 -0.00005
O4 -0.00486 -0.00402 0.05028
O5 0.00014 0.00015 0.00018
O6 -0.00068 0.00120 0.00008
O7 0.00003 -0.00222 -0.00119
O8 0.00023 -0.00433 -0.00200
O9 0.01005 -0.00238 -0.05123
O10 0.00050 0.00182 0.00205
O11 0.00109 0.00057 0.00217
O12 -0.00195 0.11492 -0.00433
O13 -0.00064 -0.00076 -0.00202
O14 0.00045 -0.00103 0.00286
O15 -0.00151 -0.00119 -0.00049
O16 0.00077 -0.00168 -0.00039
O17 0.00103 -0.00104 0.00000
O18 -0.00075 -0.00518 0.00378
O19 -0.00001 -0.00038 -0.00051
O20 -0.00068 -0.00192 0.00056
O21 -0.00109 -0.00497 0.00243
O22 -0.00059 -0.00094 0.00033
O23 -0.00118 0.00212 -0.00073
O24 -0.00004 -0.00073 0.00076
Na1 0.00513 -0.01076 -0.00097
Na2 -0.00038 0.00055 0.00053
Na3 -0.00002 0.00041 0.00019
P1 0.00137 -0.10004 0.00915
V1 -0.00038 0.00132 -0.00109
V2 0.00050 0.00398 -0.00309
As1 0.00312 -0.00121 -0.00049
Nb1 0.00093 -0.00048 -0.00034
Nb2 -0.00032 0.00474 0.00076
Cs1 0.00089 0.00028 0.00126
Cs2 -0.00052 0.00012 -0.00042
Cs3 -0.00496 -0.00718 0.00083
Cs4 0.00028 0.00012 -0.00040
Cs5 0.00049 -0.00031 -0.00028
Cs6 0.00038 -0.00218 -0.00067
Cs7 -0.00038 -0.00012 -0.00011
Cs8 -0.00086 -0.00171 -0.00077
Cs9 -0.00123 0.00015 -0.00153
Cs10 -0.00131 -0.00174 -0.00002
Cs11 0.00049 0.00106 0.00090
Cs12 0.00139 -0.00232 0.00103
Cs13 0.00096 0.00455 0.00026
Cs14 -0.00044 0.00060 -0.00017
Cs15 0.00125 0.00066 -0.00112

O12 moved by 0.00408 0.00007 0.01443
O1 0.03873 -0.00006 0.04322
O2 -0.00161 0.00014 0.00282
O3 0.00608 -0.00035 -0.00004
O4 -0.00917 -0.02468 0.03438
O5 -0.00079 -0.00080 0.00471
O6 -0.00119 -0.00012 0.00117
O7 -0.00051 -0.00153 0.00325
O8 -0.00121 0.00452 0.00105
O9 -0.01617 0.02407 0.03778
O10 0.00178 0.00136 0.00819
O11 0.00180 0.00025 0.00485
O12 -0.08883 0.01073 -0.57899
O13 -0.00161 0.00159 -0.00476
O14 -0.00115 -0.00185 0.00706
O15 -0.00375 0.00057 -0.00076
O16 0.00274 0.00033 -0.00326
O17 0.00050 -0.00041 0.00224
O18 -0.00067 -0.00237 -0.00163
O19 0.00008 0.00036 0.00230
O20 0.00040 -0.00316 0.00335
O21 0.00108 -0.00276 -0.00395
O22 0.00101 0.00052 0.00454
O23 0.00028 0.00190 0.00222
O24 -0.00054 0.00160 -0.00344
Na1 0.00225 -0.00130 0.00924
Na2 -0.00100 0.00150 -0.00203
Na3 -0.00051 -0.00047 -0.00238
P1 0.06513 -0.00709 0.44107
V1 -0.00044 0.00017 -0.00686
V2 0.00163 -0.00323 -0.00236
As1 0.00142 0.00052 -0.00376
Nb1 0.00248 0.00003 -0.00912
Nb2 -0.00154 -0.00016 0.00641
Cs1 0.00231 -0.00091 -0.00333
Cs2 -0.00005 -0.00069 -0.00319
Cs3 0.00183 0.00154 0.00730
Cs4 0.00117 0.00102 -0.00187
Cs5 0.00102 0.00028 -0.00300
Cs6 -0.00048 0.00035 0.00297
Cs7 -0.00074 -0.00012 -0.00284
Cs8 -0.00072 -0.00024 0.00056
Cs9 -0.00242 0.00369 -0.00370
Cs10 0.00093 -0.00007 0.00740
Cs11 -0.00188 -0.00195 -0.00370
Cs12 0.00159 -0.00048 0.00709
Cs13 0.00073 -0.00236 0.00331
Cs14 -0.00043 0.00027 -0.00232
Cs15 0.00047 -0.00017 -0.00116

O12 moved by -0.00408 -0.00007 -0.01443
O1 -0.04236 -0.00195 -0.04481
O2 -0.00099 0.00048 -0.00290
O3 -0.00663 -0.00036 -0.00236
O4 0.01103 0.02982 -0.03544
O5 0.00099 0.00077 -0.00468
O6 0.00000 -0.00062 -0.00160
O7 0.00051 -0.00346 -0.00578
O8 0.00040 -0.00460 -0.00106
O9 0.01537 -0.02579 -0.04172
O10 -0.00100 0.00046 -0.00459
O11 -0.00016 0.00144 -0.00129
O12 0.08410 -0.00945 0.53290
O13 -0.00015 -0.00098 0.00000
O14 0.00207 0.00140 -0.00232
O15 0.00137 0.00001 -0.00094
O16 -0.00022 0.00042 0.00299
O17 0.00144 -0.00045 -0.00249
O18 0.00070 0.00509 0.00094
O19 0.00014 0.00019 -0.00272
O20 -0.00219 -0.00136 -0.00243
O21 -0.00046 -0.00143 0.00453
O22 -0.00224 -0.00215 -0.00381
O23 -0.00154 -0.00092 -0.00167
O24 -0.00219 0.00357 0.00778
Na1 -0.00203 0.00048 -0.00918
Na2 0.00043 -0.00050 0.00324
Na3 0.00073 0.00114 0.00217
P1 -0.05745 0.00494 -0.39151
V1 -0.00044 0.00079 0.00520
V2 -0.00245 0.00049 0.00215
As1 0.00391 0.00211 0.00516
Nb1 -0.00059 0.00039 0.00925
Nb2 0.00087 -0.00030 -0.00552
Cs1 -0.00008 0.00133 0.00384
Cs2 -0.00122 0.00080 0.00169
Cs3 -0.00173 -0.00039 -0.00710
Cs4 -0.00166 -0.00164 0.00358
Cs5 -0.00028 -0.00095 0.00273
Cs6 0.00169 -0.00001 -0.00439
Cs7 0.00001 0.00034 0.00273
Cs8 -0.00087 0.00102 -0.00192
Cs9 0.00272 -0.00371 0.00269
Cs10 -0.00168 0.00012 -0.00642
Cs11 0.00148 0.00328 0.00372
Cs12 -0.00165 0.00097 -0.00608
Cs13 0.00074 0.00001 -0.00385
Cs14 -0.00045 0.00035 0.00216
Cs15 0.00201 -0.00122 -0.00084

O13 moved by 0.01500 0.00000 0.00000
O1 -0.00020 -0.00083 -0.00046
O2 -0.00453 -0.00060 0.00233
O3 -0.00022 -0.00005 -0.00042
O4 0.00278 0.00320 -0.00210
O5 -0.00029 -0.00107 0.00051
O6 -0.00063 -0.00036 0.00054
O7 -0.00085 -0.00143 -0.00111
O8 -0.00044 0.00001 0.00039
O9 0.00202 -0.00286 -0.00465
O10 -0.00236 0.00110 0.00048
O11 0.00097 0.00107 0.00186
O12 0.00075 -0.00023 0.00084
O13 -0.06533 0.03131 -0.08071
O14 0.00398 0.00002 0.00099
O15 -0.00109 0.00027 -0.00016
O16 0.00689 -0.00482 0.01902
O17 0.00375 -0.00020 0.00261
O18 -0.00015 0.00120 -0.00063
O19 0.00255 0.00051 0.00015
O20 -0.00091 -0.00234 0.00119
O21 -0.00891 -0.01509 -0.00520
O22 0.00033 -0.00041 0.00160
O23 -0.00065 0.00062 0.00085
O24 -0.01656 0.01706 0.00261
Na1 0.00087 -0.00066 0.00029
Na2 -0.00055 0.00044 0.00038
Na3 -0.00009 0.00045 -0.00039
P1 -0.00254 0.00057 0.00250
V1 -0.00486 -0.00018 -0.00134
V2 -0.00057 -0.00143 -0.00047
As1 0.00271 0.00128 -0.00048
Nb1 0.00520 0.00022 -0.00023
Nb2 0.07311 -0.01864 0.05956
Cs1 0.00840 -0.00680 0.00316
Cs2 -0.00047 0.00009 -0.00151
Cs3 0.00054 0.00066 0.00004
Cs4 0.00064 -0.00202 0.00044
Cs5 0.00056 -0.00049 -0.00125
Cs6 0.00234 0.00062 0.00032
Cs7 -0.00121 0.00027 -0.00057
Cs8 -0.00079 0.00038 -0.00078
Cs9 -0.00132 0.00205 -0.00023
Cs10 -0.00093 -0.00056 -0.00048
Cs11 -0.00015 -0.00104 0.00206
Cs12 -0.00056 0.00075 -0.00028
Cs13 -0.00458 -0.00150 0.00211
Cs14 0.00210 0.00009 -0.00136
Cs15 0.00126 -0.00065 -0.00195

O13 moved by -0.01500 0.00000 0.00000
O1 -0.00477 -0.00125 -0.00246
O2 0.00187 0.00120 -0.00237
O3 -0.00028 -0.00067 -0.00201
O4 -0.00058 0.00260 0.00036
O5 0.00049 0.00105 -0.00045
O6 -0.00056 -0.00037 -0.00099
O7 0.00085 -0.00356 -0.00138
O8 -0.00038 -0.00004 -0.00041
O9 -0.00230 0.00048 -0.00006
O10 0.00313 0.00071 0.00312
O11 0.00066 0.00060 0.00169
O12 -0.00074 0.00029 0.00277
O13 0.06251 -0.03009 0.07511
O14 -0.00304 -0.00046 0.00376
O15 -0.00131 0.00032 -0.00156
O16 -0.00405 0.00571 -0.01964
O17 -0.00180 -0.00065 -0.00284
O18 0.00018 0.00155 -0.00012
O19 -0.00232 0.00004 -0.00054
O20 -0.00085 -0.00218 -0.00027
O21 0.00938 0.01055 0.00584
O22 -0.00154 -0.00121 -0.00085
O23 -0.00060 0.00037 -0.00031
O24 0.01360 -0.01174 0.00194
Na1 -0.00053 -0.00029 -0.00027
Na2 -0.00004 0.00057 0.00082
Na3 0.00030 0.00020 0.00017
P1 0.00568 -0.00139 -0.00042
V1 0.00396 0.00113 -0.00036
V2 -0.00023 -0.00133 0.00031
As1 0.00259 0.00134 0.00190
Nb1 -0.00326 0.00020 0.00032
Nb2 -0.07271 0.01804 -0.05798
Cs1 -0.00595 0.00690 -0.00246
Cs2 -0.00079 0.00001 0.00001
Cs3 -0.00036 0.00058 0.00015
Cs4 -0.00104 0.00145 0.00131
Cs5 0.00019 -0.00018 0.00097
Cs6 -0.00107 -0.00028 -0.00176
Cs7 0.00047 -0.00004 0.00044
Cs8 -0.00079 0.00037 0.00001
Cs9 0.00160 -0.00210 -0.00073
Cs10 0.00018 0.00060 0.00145
Cs11 -0.00047 0.00226 -0.00197
Cs12 0.00050 -0.00025 0.00129
Cs13 0.00602 -0.00087 -0.00264
Cs14 -0.00297 0.00053 0.00123
Cs15 0.00121 -0.00073 -0.00007

O13 moved by 0.00045 0.01499 0.00000
O1 -0.00211 0.00116 -0.00030
O2 -0.00082 0.00261 -0.00103
O3 -0.00039 -0.00055 -0.00166
O4 0.00151 0.00550 -0.00163
O5 0.00049 0.00101 -0.00072
O6 -0.00054 -0.00023 -0.00095
O7 0.00013 -0.00197 -0.00268
O8 -0.00034 -0.00004 -0.00067
O9 -0.00141 0.00057 0.00125
O10 0.00084 0.00542 0.00141
O11 0.00051 0.00042 0.00097
O12 -0.00004 0.00108 0.00313
O13 0.02776 -0.07373 0.09686
O14 0.00010 -0.00277 0.00419
O15 -0.00106 0.00012 -0.00153
O16 -0.01540 -0.00675 0.00268
O17 0.00201 -0.00231 -0.00014
O18 0.00054 0.00155 -0.00143
O19 -0.00060 -0.00406 -0.00305
O20 -0.00079 -0.00213 -0.00040
O21 -0.00216 0.00759 -0.01857
O22 -0.00120 -0.00132 -0.00075
O23 -0.00065 0.00061 -0.00051
O24 0.01330 -0.01793 0.00076
Na1 -0.00031 0.00044 -0.00022
Na2 -0.00014 0.00074 0.00134
Na3 0.00020 0.00017 0.00043
P1 0.00182 -0.00520 -0.00091
V1 -0.00057 0.00520 -0.00091
V2 -0.00056 -0.00133 0.00129
As1 0.00254 0.00099 0.00190
Nb1 0.00018 -0.00303 0.00168
Nb2 -0.01661 0.08331 -0.07565
Cs1 -0.00509 0.00877 -0.00235
Cs2 -0.00069 -0.00006 -0.00019
Cs3 -0.00052 -0.00016 0.00106
Cs4 -0.00258 -0.00065 -0.00205
Cs5 0.00031 -0.00007 0.00114
Cs6 0.00015 -0.00561 -0.00342
Cs7 -0.00015 -0.00069 0.00057
Cs8 -0.00079 0.00029 0.00020
Cs9 0.00204 -0.00236 -0.00095
Cs10 -0.00020 0.00082 0.00043
Cs11 -0.00083 0.00226 -0.00020
Cs12 0.00053 -0.00064 0.00143
Cs13 0.00104 0.00073 -0.00122
Cs14 -0.00072 0.00282 0.00116
Cs15 0.00127 -0.00061 0.00026

O13 moved by -0.00045 -0.01499 0.00000
O1 -0.00289 -0.00323 -0.00261
O2 -0.00181 -0.00201 0.00098
O3 -0.00011 -0.00016 -0.00079
O4 0.00069 0.00030 -0.00010
O5 -0.00030 -0.00104 0.00079
O6 -0.00065 -0.00051 0.00051
O7 -0.00014 -0.00302 0.00019
O8 -0.00048 0.00000 0.00064
O9 0.00114 -0.00294 -0.00596
O10 -0.00008 -0.00362 0.00223
O11 0.00112 0.00125 0.00257
O12 0.00006 -0.00101 0.00048
O13 -0.02979 0.07553 -0.10143
O14 0.00084 0.00232 0.00053
O15 -0.00134 0.00047 -0.00019
O16 0.01825 0.00757 -0.00286
O17 -0.00007 0.00146 -0.00012
O18 -0.00051 0.00119 0.00071
O19 0.00083 0.00465 0.00267
O20 -0.00097 -0.00238 0.00131
O21 0.00263 -0.01204 0.01875
O22 -0.00002 -0.00030 0.00149
O23 -0.00060 0.00037 0.00105
O24 -0.01606 0.02328 0.00377
Na1 0.00064 -0.00140 0.00024
Na2 -0.00045 0.00027 -0.00014
Na3 0.00002 0.00049 -0.00065
P1 0.00133 0.00437 0.00299
V1 -0.00031 -0.00428 -0.00076
V2 -0.00024 -0.00142 -0.00146
As1 0.00277 0.00163 -0.00047
Nb1 0.00174 0.00346 -0.00163
Nb2 0.01570 -0.08479 0.07627
Cs1 0.00765 -0.00861 0.00305
Cs2 -0.00057 0.00017 -0.00131
Cs3 0.00068 0.00141 -0.00086
Cs4 0.00218 0.00019 0.00381
Cs5 0.00044 -0.00060 -0.00143
Cs6 0.00112 0.00598 0.00200
Cs7 -0.00059 0.00092 -0.00070
Cs8 -0.00079 0.00045 -0.00098
Cs9 -0.00173 0.00234 -0.00002
Cs10 -0.00055 -0.00080 0.00054
Cs11 0.00035 -0.00101 0.00027
Cs12 -0.00058 0.00115 -0.00042
Cs13 0.00044 -0.00310 0.00067
Cs14 -0.00017 -0.00221 -0.00131
Cs15 0.00120 -0.00077 -0.00227

O13 moved by 0.00408 0.00007 0.01443
O1 -0.00146 -0.00116 -0.00448
O2 -0.00236 -0.00089 0.00311
O3 0.00031 0.00103 0.00337
O4 0.00145 0.00277 -0.00464
O5 -0.00024 0.00256 0.00260
O6 -0.00038 -0.00031 0.00330
O7 -0.00052 -0.00526 0.00143
O8 -0.00081 0.00037 0.00269
O9 0.00045 -0.00164 -0.00831
O10 -0.00196 -0.00051 -0.00212
O11 0.00262 0.00202 0.01014
O12 0.00027 -0.00034 -0.00080
O13 -0.09048 0.10183 -0.36370
O14 0.00156 0.00166 -0.00148
O15 -0.00024 0.00006 0.00226
O16 0.05339 0.00561 0.00158
O17 0.00776 0.00036 0.00414
O18 -0.00260 -0.00025 0.00497
O19 0.00144 0.00045 0.00183
O20 -0.00124 -0.00273 0.00453
O21 -0.01570 -0.05472 -0.00709
O22 -0.00080 0.00040 0.00515
O23 -0.00066 0.00105 0.00378
O24 -0.02612 0.03014 0.03209
Na1 0.00328 -0.00313 -0.00158
Na2 0.00041 0.00131 -0.00260
Na3 0.00059 -0.00009 -0.00364
P1 -0.00009 0.00054 0.00510
V1 -0.00593 -0.00098 -0.00220
V2 -0.00154 -0.00185 -0.00848
As1 0.00241 0.00115 -0.00596
Nb1 0.00260 0.00160 -0.00021
Nb2 0.07247 -0.07619 0.32110
Cs1 0.00451 -0.00327 0.00470
Cs2 -0.00092 -0.00037 -0.00435
Cs3 0.00264 0.00238 -0.00302
Cs4 -0.00047 -0.00308 0.00738
Cs5 -0.00017 0.00003 -0.00421
Cs6 0.00126 0.00092 0.00372
Cs7 -0.00080 0.00026 -0.00193
Cs8 -0.00076 0.00047 -0.00307
Cs9 -0.00015 0.00000 0.00586
Cs10 -0.00250 -0.00269 -0.00260
Cs11 0.00091 0.00059 0.00762
Cs12 -0.00213 0.00260 -0.00263
Cs13 -0.00149 -0.00154 0.00403
Cs14 0.00088 -0.00056 -0.00100
Cs15 0.00133 -0.00063 -0.00633

O13 moved by -0.00408 -0.00007 -0.01443
O1 -0.00352 -0.00089 0.00164
O2 -0.00025 0.00152 -0.00322
O3 -0.00082 -0.00177 -0.00584
O4 0.00075 0.00304 0.00296
O5 0.00045 -0.00254 -0.00258
O6 -0.00082 -0.00043 -0.00378
O7 0.00052 0.00024 -0.00396
O8 -0.00001 -0.00039 -0.00273
O9 -0.00074 -0.00070 0.00369
O10 0.00273 0.00235 0.00568
O11 -0.00100 -0.00037 -0.00664
O12 -0.00025 0.00041 0.00450
O13 0.09400 -0.10985 0.38327
O14 -0.00061 -0.00211 0.00616
O15 -0.00216 0.00052 -0.00400
O16 -0.05196 -0.00502 -0.00166
O17 -0.00577 -0.00122 -0.00439
O18 0.00266 0.00301 -0.00573
O19 -0.00121 0.00005 -0.00229
O20 -0.00051 -0.00179 -0.00366
O21 0.01677 0.05164 0.00817
O22 -0.00045 -0.00204 -0.00448
O23 -0.00059 -0.00006 -0.00328
O24 0.02395 -0.02559 -0.02818
Na1 -0.00299 0.00223 0.00160
Na2 -0.00099 -0.00029 0.00383
Na3 -0.00037 0.00074 0.00344
P1 0.00323 -0.00141 -0.00314
V1 0.00503 0.00197 0.00061
V2 0.00074 -0.00091 0.00837
As1 0.00290 0.00147 0.00744
Nb1 -0.00071 -0.00120 0.00039
Nb2 -0.07860 0.08419 -0.34527
Cs1 -0.00200 0.00341 -0.00406
Cs2 -0.00035 0.00046 0.00288
Cs3 -0.00251 -0.00117 0.00324
Cs4 0.00007 0.00257 -0.00563
Cs5 0.00092 -0.00069 0.00397
Cs6 0.00001 -0.00067 -0.00523
Cs7 0.00006 -0.00004 0.00183
Cs8 -0.00083 0.00027 0.00232
Cs9 0.00043 -0.00001 -0.00689
Cs10 0.00179 0.00278 0.00359
Cs11 -0.00140 0.00071 -0.00758
Cs12 0.00211 -0.00215 0.00367
Cs13 0.00305 -0.00081 -0.00465
Cs14 -0.00186 0.00126 0.00122
Cs15 0.00114 -0.00075 0.00439

O14 moved by 0.01500 0.00000 0.00000
O1 -0.00526 0.00052 -0.00463
O2 0.00136 -0.00009 0.00011
O3 -0.00044 -0.00052 -0.00255
O4 -0.00119 0.00280 -0.00109
O5 0.00018 0.00074 0.00124
O6 -0.00055 -0.00039 -0.00127
O7 -0.00011 -0.00288 -0.00031
O8 -0.00036 -0.00019 -0.00056
O9 -0.00151 -0.00049 -0.00193
O10 0.00429 0.00114 0.00493
O11 0.00001 0.00069 0.00156
O12 -0.00085 0.00008 0.00038
O13 0.00265 -0.00018 -0.00224
O14 -0.10442 -0.05446 0.12749
O15 -0.00082 0.00028 -0.00175
O16 0.00287 -0.00031 -0.00229
O17 0.02007 0.00655 -0.02431
O18 0.00022 0.00173 -0.00118
O19 -0.01085 0.01818 0.00556
O20 -0.00089 -0.00157 -0.00055
O21 0.00230 -0.00211 -0.00014
O22 -0.02261 -0.01728 -0.00499
O23 -0.00070 0.00004 -0.00062
O24 -0.00065 0.00198 0.00081
Na1 0.00016 -0.00056 0.00053
Na2 0.00149 0.00016 0.00070
Na3 0.00141 0.00083 0.00025
P1 0.00569 -0.00074 0.00270
V1 0.11115 0.03897 -0.09152
V2 -0.00073 -0.00132 0.00101
As1 0.00261 0.00142 0.00234
Nb1 -0.00228 -0.00024 -0.00234
Nb2 -0.00412 0.00066 0.00206
Cs1 -0.00089 -0.00179 -0.00175
Cs2 -0.00167 0.00107 0.00057
Cs3 0.00008 0.00070 0.00079
Cs4 0.00061 0.00225 -0.00261
Cs5 -0.00091 -0.00109 0.00097
Cs6 -0.00048 -0.00001 -0.00048
Cs7 0.00082 -0.00088 -0.00089
Cs8 -0.00078 0.00032 0.00003
Cs9 0.00622 0.00482 -0.00494
Cs10 -0.00040 -0.00010 0.00151
Cs11 0.00113 0.00185 0.00007
Cs12 0.00002 0.00031 0.00184
Cs13 0.00269 -0.00118 -0.00007
Cs14 -0.00575 0.00111 -0.00269
Cs15 0.00125 -0.00084 0.00031

O14 moved by -0.01500 0.00000 0.00000
O1 0.00024 -0.00257 0.00171
O2 -0.00395 0.00071 -0.00018
O3 -0.00007 -0.00020 0.00007
O4 0.00337 0.00301 -0.00063
O5 0.00001 -0.00073 -0.00117
O6 -0.00064 -0.00035 0.00080
O7 0.00010 -0.00213 -0.00218
O8 -0.00045 0.00016 0.00052
O9 0.00122 -0.00187 -0.00274
O10 -0.00350 0.00071 -0.00127
O11 0.00160 0.00097 0.00196
O12 0.00086 -0.00002 0.00324
O13 -0.00438 0.00076 -0.00251
O14 0.10476 0.05443 -0.12462
O15 -0.00158 0.00030 0.00001
O16 -0.00033 0.00105 0.00205
O17 -0.01822 -0.00765 0.02475
O18 -0.00017 0.00103 0.00042
O19 0.01103 -0.01737 -0.00606
O20 -0.00086 -0.00293 0.00142
O21 -0.00167 -0.00209 0.00074
O22 0.02131 0.01573 0.00553
O23 -0.00055 0.00093 0.00113
O24 -0.00208 0.00321 0.00355
Na1 0.00015 -0.00037 -0.00049
Na2 -0.00202 0.00084 0.00052
Na3 -0.00116 -0.00016 -0.00045
P1 -0.00251 -0.00011 -0.00064
V1 -0.11114 -0.03884 0.09160
V2 -0.00007 -0.00143 -0.00114
As1 0.00268 0.00119 -0.00086
Nb1 0.00416 0.00064 0.00240
Nb2 0.00342 -0.00111 -0.00119
Cs1 0.00309 0.00223 0.00223
Cs2 0.00039 -0.00096 -0.00205
Cs3 0.00008 0.00054 -0.00058
Cs4 -0.00136 -0.00272 0.00423
Cs5 0.00163 0.00041 -0.00122
Cs6 0.00173 0.00034 -0.00098
Cs7 -0.00155 0.00110 0.00078
Cs8 -0.00080 0.00043 -0.00078
Cs9 -0.00581 -0.00468 0.00378
Cs10 -0.00034 0.00015 -0.00052
Cs11 -0.00145 -0.00056 -0.00009
Cs12 -0.00007 0.00018 -0.00080
Cs13 -0.00121 -0.00119 -0.00052
Cs14 0.00492 -0.00048 0.00252
Cs15 0.00122 -0.00054 -0.00226

O14 moved by 0.00045 0.01499 0.00000
O1 -0.00324 0.00243 -0.00269
O2 -0.00126 0.00167 0.00111
O3 -0.00045 -0.00041 -0.00254
O4 0.00044 0.00541 -0.00359
O5 0.00035 -0.00084 0.00137
O6 -0.00060 -0.00029 -0.00117
O7 -0.00122 0.00010 -0.00068
O8 -0.00033 -0.00056 -0.00067
O9 -0.00073 0.00065 -0.00129
O10 0.00134 0.00529 0.00569
O11 -0.00024 0.00060 0.00014
O12 -0.00024 0.00085 0.00014
O13 -0.00053 -0.00228 -0.00044
O14 -0.05679 -0.11263 0.13826
O15 -0.00101 0.00020 -0.00172
O16 0.00138 -0.00161 -0.00076
O17 0.02144 -0.01250 0.00451
O18 0.00039 0.00182 -0.00182
O19 0.00703 0.02030 -0.02358
O20 -0.00089 -0.00096 -0.00029
O21 0.00117 -0.00479 -0.00197
O22 -0.01942 -0.02136 -0.00632
O23 -0.00070 0.00007 -0.00041
O24 -0.00094 0.00201 0.00096
Na1 0.00018 -0.00055 0.00057
Na2 0.00153 -0.00070 0.00231
Na3 0.00108 0.00141 0.00056
P1 0.00244 -0.00467 0.00321
V1 0.04160 0.11572 -0.09917
V2 -0.00043 -0.00092 0.00196
As1 0.00269 0.00122 0.00212
Nb1 0.00065 -0.00247 -0.00398
Nb2 -0.00114 0.00408 0.00069
Cs1 -0.00175 -0.00213 -0.00203
Cs2 -0.00108 0.00118 -0.00028
Cs3 0.00008 0.00070 0.00125
Cs4 0.00077 0.00133 0.00033
Cs5 -0.00090 -0.00153 0.00133
Cs6 0.00023 -0.00115 -0.00025
Cs7 -0.00004 -0.00451 -0.00281
Cs8 -0.00081 0.00022 0.00010
Cs9 0.00705 0.00627 -0.00633
Cs10 -0.00040 -0.00015 0.00121
Cs11 0.00242 0.00074 -0.00406
Cs12 0.00001 0.00032 0.00198
Cs13 0.00100 0.00080 0.00026
Cs14 -0.00136 0.00241 -0.00162
Cs15 0.00124 -0.00082 0.00044

O14 moved by -0.00045 -0.01499 0.00000
O1 -0.00177 -0.00447 -0.00023
O2 -0.00138 -0.00104 -0.00117
O3 -0.00006 -0.00032 0.00007
O4 0.00175 0.00041 0.00186
O5 -0.00015 0.00081 -0.00130
O6 -0.00060 -0.00045 0.00069
O7 0.00121 -0.00507 -0.00182
O8 -0.00049 0.00052 0.00062
O9 0.00044 -0.00301 -0.00338
O10 -0.00053 -0.00344 -0.00202
O11 0.00185 0.00106 0.00335
O12 0.00025 -0.00078 0.00348
O13 -0.00122 0.00286 -0.00426
O14 0.05830 0.11167 -0.13590
O15 -0.00139 0.00038 -0.00002
O16 0.00115 0.00234 0.00053
O17 -0.01924 0.01159 -0.00490
O18 -0.00034 0.00094 0.00105
O19 -0.00704 -0.01995 0.02390
O20 -0.00087 -0.00354 0.00120
O21 -0.00053 0.00055 0.00255
O22 0.01826 0.01970 0.00683
O23 -0.00055 0.00090 0.00093
O24 -0.00179 0.00318 0.00341
Na1 0.00013 -0.00038 -0.00053
Na2 -0.00210 0.00168 -0.00108
Na3 -0.00083 -0.00073 -0.00076
P1 0.00073 0.00380 -0.00113
V1 -0.04349 -0.11402 0.09994
V2 -0.00037 -0.00183 -0.00207
As1 0.00262 0.00140 -0.00066
Nb1 0.00125 0.00286 0.00401
Nb2 0.00045 -0.00448 0.00013
Cs1 0.00397 0.00254 0.00252
Cs2 -0.00020 -0.00105 -0.00119
Cs3 0.00007 0.00053 -0.00103
Cs4 -0.00135 -0.00186 0.00131
Cs5 0.00164 0.00084 -0.00158
Cs6 0.00102 0.00147 -0.00120
Cs7 -0.00070 0.00470 0.00265
Cs8 -0.00077 0.00053 -0.00085
Cs9 -0.00645 -0.00609 0.00505
Cs10 -0.00034 0.00020 -0.00021
Cs11 -0.00269 0.00035 0.00400
Cs12 -0.00006 0.00017 -0.00094
Cs13 0.00048 -0.00316 -0.00085
Cs14 0.00049 -0.00178 0.00144
Cs15 0.00123 -0.00057 -0.00240

O14 moved by 0.00408 0.00007 0.01443
O1 -0.00205 -0.00263 0.00132
O2 -0.00309 0.00000 -0.00289
O3 0.00035 -0.00008 0.00267
O4 0.00164 0.00022 0.00196
O5 0.00227 0.00338 -0.00200
O6 -0.00091 -0.00031 0.00237
O7 0.00194 -0.00590 -0.00306
O8 -0.00056 0.00030 0.00187
O9 0.00065 -0.00025 -0.00199
O10 -0.00179 -0.00157 -0.00820
O11 0.00370 0.00151 0.00650
O12 0.00031 -0.00045 0.00597
O13 -0.00127 0.00196 -0.00575
O14 0.09720 0.11654 -0.30677
O15 -0.00217 0.00030 0.00140
O16 -0.00335 0.00140 0.00277
O17 -0.04180 0.01233 -0.01556
O18 -0.00141 0.00008 0.00649
O19 0.00596 -0.04144 -0.01104
O20 -0.00107 -0.00396 0.00356
O21 -0.00010 -0.00170 0.00255
O22 0.00814 0.00470 0.03515
O23 -0.00049 0.00162 0.00310
O24 -0.00107 0.00400 0.00572
Na1 -0.00035 -0.00091 -0.00220
Na2 -0.00382 0.00325 -0.00227
Na3 -0.00267 -0.00163 -0.00286
P1 0.00174 0.00168 -0.00419
V1 -0.06483 -0.08793 0.28903
V2 0.00026 -0.00127 -0.00690
As1 0.00307 0.00117 -0.00432
Nb1 0.00057 0.00098 0.01036
Nb2 0.00275 -0.00259 -0.00083
Cs1 0.00090 -0.00095 0.00607
Cs2 0.00136 -0.00232 -0.00346
Cs3 -0.00017 0.00095 -0.00282
Cs4 -0.00190 0.00028 0.00648
Cs5 0.00292 0.00193 -0.00270
Cs6 0.00106 0.00089 -0.00166
Cs7 -0.00052 0.00041 0.00120
Cs8 -0.00092 0.00053 -0.00199
Cs9 -0.00092 -0.00046 0.00223
Cs10 0.00001 -0.00013 -0.00207
Cs11 0.00061 -0.00106 0.00556
Cs12 0.00015 0.00040 -0.00236
Cs13 -0.00043 -0.00341 -0.00581
Cs14 -0.00096 0.00040 0.00416
Cs15 0.00113 -0.00030 -0.00479

O14 moved by -0.00408 -0.00007 -0.01443
O1 -0.00292 0.00055 -0.00418
O2 0.00046 0.00061 0.00280
O3 -0.00086 -0.00065 -0.00513
O4 0.00059 0.00560 -0.00366
O5 -0.00210 -0.00341 0.00203
O6 -0.00027 -0.00043 -0.00284
O7 -0.00194 0.00090 0.00053
O8 -0.00025 -0.00032 -0.00191
O9 -0.00091 -0.00215 -0.00267
O10 0.00254 0.00340 0.01183
O11 -0.00207 0.00014 -0.00301
O12 -0.00028 0.00051 -0.00232
O13 -0.00052 -0.00136 0.00106
O14 -0.08826 -0.10972 0.29733
O15 -0.00022 0.00028 -0.00314
O16 0.00592 -0.00064 -0.00298
O17 0.04320 -0.01279 0.01477
O18 0.00146 0.00267 -0.00727
O19 -0.00553 0.04149 0.01022
O20 -0.00068 -0.00056 -0.00269
O21 0.00070 -0.00249 -0.00193
O22 -0.00935 -0.00632 -0.03374
O23 -0.00076 -0.00064 -0.00258
O24 -0.00170 0.00121 -0.00132
Na1 0.00066 0.00001 0.00223
Na2 0.00323 -0.00222 0.00348
Na3 0.00288 0.00226 0.00265
P1 0.00136 -0.00250 0.00622
V1 0.05623 0.08158 -0.27605
V2 -0.00106 -0.00149 0.00678
As1 0.00224 0.00144 0.00578
Nb1 0.00137 -0.00056 -0.01027
Nb2 -0.00342 0.00211 0.00161
Cs1 0.00132 0.00137 -0.00558
Cs2 -0.00261 0.00241 0.00198
Cs3 0.00033 0.00027 0.00304
Cs4 0.00129 -0.00083 -0.00485
Cs5 -0.00215 -0.00258 0.00244
Cs6 0.00021 -0.00057 0.00019
Cs7 -0.00024 -0.00014 -0.00127
Cs8 -0.00066 0.00021 0.00125
Cs9 0.00132 0.00053 -0.00332
Cs10 -0.00075 0.00019 0.00305
Cs11 -0.00097 0.00234 -0.00559
Cs12 -0.00020 0.00008 0.00337
Cs13 0.00187 0.00104 0.00515
Cs14 0.00019 0.00020 -0.00427
Cs15 0.00135 -0.00108 0.00280

O15 moved by 0.01500 0.00000 0.00000
O1 -0.00527 -0.00198 0.00001
O2 -0.00516 0.00026 -0.00294
O3 0.00238 -0.00194 -0.00013
O4 0.00012 0.00233 -0.00162
O5 -0.00099 -0.00202 0.00253
O6 0.00085 -0.00208 0.00013
O7 -0.00161 0.00006 0.00088
O8 -0.00120 -0.05390 0.00015
O9 -0.00061 -0.00040 -0.00326
O10 0.00031 0.00085 0.00225
O11 0.02532 0.01875 0.04485
O12 -0.00255 0.00042 -0.00011
O13 -0.00076 0.00043 -0.00140
O14 0.00084 -0.00005 0.00125
O15 -0.41059 0.07385 0.00540
O16 0.00123 0.00095 0.00184
O17 0.00227 -0.00045 -0.00196
O18 0.02349 0.02271 -0.04430
O19 0.00103 0.00076 -0.00068
O20 0.00219 -0.00407 -0.00025
O21 0.00159 -0.00134 -0.00007
O22 0.00337 -0.00084 0.00090
O23 0.00365 -0.00028 0.00042
O24 0.00181 0.00271 0.00388
Na1 -0.00347 -0.00321 0.00156
Na2 -0.00497 -0.00163 -0.00150
Na3 -0.00495 0.00319 -0.00366
P1 0.00554 -0.00039 0.00277
V1 -0.00312 -0.00027 0.00011
V2 0.35804 -0.05741 -0.00574
As1 -0.00196 0.00410 -0.00015
Nb1 0.00563 0.00008 -0.00100
Nb2 -0.00253 -0.00112 -0.00196
Cs1 0.00117 0.00009 0.00098
Cs2 0.00360 -0.00111 -0.00030
Cs3 -0.00380 0.00284 0.00317
Cs4 -0.00021 -0.00018 0.00130
Cs5 0.00473 -0.00012 0.00088
Cs6 -0.00016 0.00053 -0.00095
Cs7 -0.00157 0.00033 0.00015
Cs8 0.00010 0.00112 -0.00088
Cs9 0.00025 0.00017 -0.00072
Cs10 0.00569 -0.00042 -0.00063
Cs11 -0.00018 0.00052 -0.00025
Cs12 0.00434 -0.00166 0.00024
Cs13 0.00175 -0.00091 0.00277
Cs14 0.00071 0.00058 -0.00256
Cs15 -0.00630 0.00016 -0.00135

O15 moved by -0.01500 0.00000 0.00000
O1 0.00032 -0.00007 -0.00294
O2 0.00259 0.00037 0.00290
O3 -0.00294 0.00120 -0.00232
O4 0.00211 0.00349 -0.00009
O5 0.00121 0.00204 -0.00251
O6 -0.00212 0.00137 -0.00059
O7 0.00163 -0.00509 -0.00341
O8 0.00096 0.05513 -0.00019
O9 0.00034 -0.00198 -0.00140
O10 0.00048 0.00098 0.00138
O11 -0.02390 -0.01759 -0.04243
O12 0.00262 -0.00035 0.00376
O13 -0.00099 0.00016 -0.00333
O14 0.00008 -0.00040 0.00349
O15 0.44004 -0.08032 -0.00766
O16 0.00126 -0.00022 -0.00211
O17 -0.00038 -0.00041 0.00174
O18 -0.02358 -0.02052 0.04462
O19 -0.00083 -0.00025 0.00027
O20 -0.00401 -0.00050 0.00113
O21 -0.00098 -0.00286 0.00069
O22 -0.00466 -0.00079 -0.00027
O23 -0.00495 0.00130 0.00010
O24 -0.00462 0.00248 0.00058
Na1 0.00379 0.00234 -0.00157
Na2 0.00443 0.00268 0.00276
Na3 0.00519 -0.00260 0.00351
P1 -0.00246 -0.00045 -0.00075
V1 0.00231 0.00127 -0.00173
V2 -0.39149 0.06156 0.00617
As1 0.00739 -0.00147 0.00160
Nb1 -0.00379 0.00033 0.00110
Nb2 0.00193 0.00065 0.00276
Cs1 0.00106 0.00034 -0.00049
Cs2 -0.00484 0.00130 -0.00127
Cs3 0.00398 -0.00165 -0.00303
Cs4 -0.00027 -0.00045 0.00040
Cs5 -0.00394 -0.00062 -0.00123
Cs6 0.00144 -0.00020 -0.00051
Cs7 0.00085 -0.00011 -0.00026
Cs8 -0.00174 -0.00042 0.00012
Cs9 0.00006 -0.00023 -0.00028
Cs10 -0.00643 0.00039 0.00172
Cs11 -0.00021 0.00084 0.00028
Cs12 -0.00438 0.00223 0.00084
Cs13 -0.00030 -0.00146 -0.00336
Cs14 -0.00161 0.00004 0.00243
Cs15 0.00938 -0.00154 -0.00061

O15 moved by 0.00045 0.01499 0.00000
O1 -0.00120 0.00109 -0.00254
O2 -0.00130 0.00313 -0.00043
O3 -0.00129 0.00076 -0.00096
O4 0.00158 0.00379 -0.00077
O5 -0.00005 0.00120 -0.00112
O6 -0.00188 0.00407 0.00018
O7 0.00071 -0.00182 -0.00066
O8 -0.03072 0.00294 -0.00009
O9 0.00009 -0.00121 -0.00231
O10 0.00036 0.00104 0.00141
O11 0.00637 -0.01080 -0.00962
O12 0.00075 0.00150 0.00181
O13 -0.00090 0.00013 -0.00256
O14 0.00047 -0.00031 0.00235
O15 0.06233 -0.07708 0.00565
O16 0.00095 -0.00134 -0.00052
O17 0.00093 -0.00198 -0.00021
O18 0.00567 -0.01101 0.01060
O19 -0.00051 -0.00084 0.00032
O20 -0.00213 -0.00134 0.00020
O21 0.00026 -0.00282 0.00105
O22 -0.00094 -0.00167 -0.00067
O23 -0.00100 0.00305 0.00075
O24 -0.00217 0.00174 0.00187
Na1 0.00032 0.00013 -0.00020
Na2 0.00034 0.00106 0.00085
Na3 0.00105 -0.00002 0.00087
P1 -0.00008 -0.00143 0.00101
V1 0.00002 0.00211 -0.00037
V2 -0.04413 0.08072 0.00097
As1 0.00504 -0.00267 0.00011
Nb1 0.00070 -0.00164 0.00044
Nb2 0.00026 0.00129 0.00064
Cs1 0.00113 0.00025 -0.00017
Cs2 -0.00087 0.00365 -0.00147
Cs3 0.00076 -0.00012 -0.00090
Cs4 -0.00024 -0.00037 0.00102
Cs5 0.00055 0.00297 0.00294
Cs6 0.00101 -0.00043 -0.00048
Cs7 -0.00037 -0.00067 0.00003
Cs8 -0.00222 -0.00265 -0.00052
Cs9 0.00016 -0.00016 -0.00054
Cs10 -0.00144 0.00589 -0.00434
Cs11 -0.00021 0.00078 0.00035
Cs12 -0.00085 -0.00220 -0.00267
Cs13 0.00050 -0.00073 -0.00068
Cs14 -0.00061 0.00083 0.00043
Cs15 0.00279 0.00116 -0.00100

O15 moved by -0.00045 -0.01499 0.00000
O1 -0.00383 -0.00317 -0.00033
O2 -0.00136 -0.00250 0.00033
O3 0.00081 -0.00149 -0.00149
O4 0.00061 0.00201 -0.00094
O5 0.00024 -0.00123 0.00118
O6 0.00073 -0.00483 -0.00064
O7 -0.00073 -0.00315 -0.00184
O8 0.02925 -0.00309 0.00006
O9 -0.00038 -0.00115 -0.00237
O10 0.00041 0.00079 0.00221
O11 -0.00461 0.01271 0.01341
O12 -0.00075 -0.00144 0.00182
O13 -0.00086 0.00047 -0.00216
O14 0.00046 -0.00014 0.00239
O15 -0.06621 0.07856 -0.00727
O16 0.00158 0.00211 0.00030
O17 0.00104 0.00112 -0.00006
O18 -0.00551 0.01403 -0.01161
O19 0.00074 0.00140 -0.00074
O20 0.00041 -0.00316 0.00069
O21 0.00036 -0.00138 -0.00044
O22 -0.00026 0.00003 0.00142
O23 -0.00021 -0.00208 -0.00022
O24 -0.00054 0.00346 0.00250
Na1 -0.00003 -0.00109 0.00025
Na2 -0.00096 -0.00007 0.00033
Na3 -0.00087 0.00071 -0.00110
P1 0.00328 0.00060 0.00104
V1 -0.00093 -0.00116 -0.00130
V2 0.04507 -0.08469 -0.00117
As1 0.00018 0.00529 0.00135
Nb1 0.00124 0.00205 -0.00034
Nb2 -0.00096 -0.00175 0.00019
Cs1 0.00110 0.00017 0.00068
Cs2 -0.00030 -0.00332 -0.00025
Cs3 -0.00063 0.00138 0.00113
Cs4 -0.00024 -0.00025 0.00069
Cs5 0.00025 -0.00378 -0.00342
Cs6 0.00025 0.00077 -0.00099
Cs7 -0.00038 0.00089 -0.00015
Cs8 0.00068 0.00341 -0.00024
Cs9 0.00015 0.00012 -0.00046
Cs10 0.00079 -0.00609 0.00565
Cs11 -0.00018 0.00057 -0.00032
Cs12 0.00083 0.00276 0.00374
Cs13 0.00098 -0.00164 0.00014
Cs14 -0.00026 -0.00021 -0.00062
Cs15 -0.00042 -0.00255 -0.00098

O15 moved by 0.00408 0.00007 0.01443
O1 -0.00487 -0.00221 0.00151
O2 -0.00019 0.00092 0.00210
O3 0.00075 -0.00153 -0.00345
O4 0.00003 0.00204 -0.00006
O5 0.00041 -0.00065 0.00077
O6 -0.00043 -0.00110 -0.00411
O7 0.00055 -0.00161 -0.00013
O8 -0.00164 -0.01391 -0.00467
O9 -0.00106 -0.00049 -0.00146
O10 0.00095 0.00108 0.00482
O11 0.02434 -0.00191 -0.00014
O12 -0.00234 -0.00018 0.00184
O13 -0.00017 -0.00033 0.00085
O14 -0.00028 -0.00097 0.00458
O15 -0.11033 0.02727 -0.06591
O16 0.00289 0.00112 0.00332
O17 -0.00027 -0.00054 0.00153
O18 -0.01171 0.01389 -0.02354
O19 -0.00039 0.00036 0.00078
O20 -0.00079 -0.00202 -0.00181
O21 0.00121 -0.00144 0.00107
O22 -0.00020 -0.00064 0.00086
O23 -0.00005 -0.00005 -0.00147
O24 0.00019 0.00296 0.00338
Na1 -0.00058 -0.00098 0.00066
Na2 -0.00133 -0.00011 0.00044
Na3 -0.00146 0.00126 -0.00037
P1 0.00517 -0.00010 -0.00007
V1 0.00102 0.00067 -0.00316
V2 0.09845 -0.01625 0.07267
As1 0.00179 0.00227 0.00482
Nb1 -0.00028 -0.00005 -0.00296
Nb2 -0.00341 -0.00095 -0.00404
Cs1 0.00098 0.00030 -0.00136
Cs2 0.00009 -0.00248 0.00251
Cs3 -0.00067 0.00086 0.00133
Cs4 -0.00034 -0.00024 -0.00047
Cs5 0.00209 0.00240 0.00689
Cs6 -0.00015 0.00050 -0.00180
Cs7 0.00007 0.00009 -0.00027
Cs8 -0.00081 0.00035 0.00138
Cs9 0.00012 0.00023 -0.00193
Cs10 0.00159 -0.00466 0.00768
Cs11 -0.00008 0.00056 -0.00164
Cs12 0.00091 -0.00256 0.00026
Cs13 0.00174 -0.00127 -0.00077
Cs14 -0.00078 0.00044 -0.00208
Cs15 -0.00070 -0.00037 0.00166

O15 moved by -0.00408 -0.00007 -0.01443
O1 -0.00016 0.00013 -0.00436
O2 -0.00246 -0.00032 -0.00219
O3 -0.00124 0.00079 0.00097
O4 0.00216 0.00376 -0.00165
O5 -0.00022 0.00062 -0.00070
O6 -0.00075 0.00036 0.00363
O7 -0.00056 -0.00338 -0.00235
O8 0.00089 0.01349 0.00466
O9 0.00077 -0.00188 -0.00321
O10 -0.00016 0.00075 -0.00118
O11 -0.02317 0.00369 0.00399
O12 0.00232 0.00024 0.00179
O13 -0.00158 0.00092 -0.00555
O14 0.00121 0.00052 0.00016
O15 0.10769 -0.02600 0.06305
O16 -0.00034 -0.00036 -0.00351
O17 0.00222 -0.00032 -0.00179
O18 0.01178 -0.01117 0.02261
O19 0.00062 0.00018 -0.00120
O20 -0.00095 -0.00250 0.00270
O21 -0.00058 -0.00274 -0.00046
O22 -0.00101 -0.00099 -0.00013
O23 -0.00116 0.00101 0.00199
O24 -0.00290 0.00224 0.00100
Na1 0.00087 0.00003 -0.00061
Na2 0.00073 0.00112 0.00075
Na3 0.00165 -0.00059 0.00013
P1 -0.00197 -0.00073 0.00212
V1 -0.00191 0.00029 0.00149
V2 -0.09883 0.01364 -0.07187
As1 0.00348 0.00037 -0.00334
Nb1 0.00221 0.00046 0.00303
Nb2 0.00267 0.00048 0.00483
Cs1 0.00125 0.00013 0.00186
Cs2 -0.00128 0.00273 -0.00408
Cs3 0.00079 0.00039 -0.00108
Cs4 -0.00015 -0.00039 0.00217
Cs5 -0.00124 -0.00337 -0.00749
Cs6 0.00140 -0.00017 0.00033
Cs7 -0.00082 0.00013 0.00016
Cs8 -0.00077 0.00040 -0.00213
Cs9 0.00020 -0.00028 0.00092
Cs10 -0.00225 0.00431 -0.00635
Cs11 -0.00031 0.00079 0.00166
Cs12 -0.00092 0.00306 0.00082
Cs13 -0.00025 -0.00109 0.00022
Cs14 -0.00010 0.00018 0.00190
Cs15 0.00314 -0.00101 -0.00364

O16 moved by 0.01500 0.00000 0.00000
O1 -0.00239 0.00039 -0.00137
O2 -0.00171 0.00025 0.00073
O3 -0.00168 -0.00149 -0.00357
O4 0.00382 0.00139 -0.00137
O5 -0.00009 0.00043 0.00042
O6 -0.00286 -0.00005 0.00144
O7 -0.00054 -0.00266 -0.00097
O8 0.00064 -0.00127 0.00010
O9 0.00341 0.00084 -0.00264
O10 -0.00242 0.00075 0.00201
O11 0.00188 0.00118 0.00379
O12 0.00181 0.00047 0.00283
O13 0.00443 -0.01692 0.05149
O14 0.00209 -0.00016 -0.00291
O15 -0.00119 -0.00003 0.00084
O16 -0.44197 -0.03794 -0.05559
O17 0.00376 -0.00077 0.00086
O18 0.00308 0.00149 0.00374
O19 0.00089 0.00072 -0.00037
O20 -0.00132 -0.00272 0.00000
O21 0.00752 0.05358 -0.00658
O22 -0.00119 -0.00096 -0.00053
O23 -0.00120 0.00059 -0.00032
O24 0.02596 -0.02720 -0.03499
Na1 -0.00475 0.00099 0.00067
Na2 -0.00031 0.00064 0.00059
Na3 -0.00006 0.00026 -0.00031
P1 -0.00029 -0.00076 -0.00033
V1 -0.00294 -0.00028 0.00227
V2 -0.00170 -0.00015 -0.00419
As1 0.00615 0.00155 0.00225
Nb1 0.00185 0.00005 -0.00008
Nb2 0.38324 0.02868 0.04776
Cs1 -0.00248 0.00203 -0.00110
Cs2 -0.00049 -0.00002 -0.00134
Cs3 -0.00392 0.00017 0.00206
Cs4 -0.00378 -0.00103 -0.00067
Cs5 0.00043 -0.00032 -0.00080
Cs6 0.00174 -0.00068 -0.00089
Cs7 -0.00062 0.00010 0.00005
Cs8 -0.00147 0.00027 -0.00081
Cs9 0.00558 0.00206 0.00013
Cs10 0.00418 -0.00085 -0.00080
Cs11 0.00449 0.00013 0.00261
Cs12 0.00336 0.00203 -0.00005
Cs13 0.00855 -0.00380 -0.00367
Cs14 0.00083 -0.00023 -0.00232
Cs15 0.00168 -0.00076 0.00193

O16 moved by -0.01500 0.00000 0.00000
O1 -0.00251 -0.00244 -0.00152
O2 -0.00093 0.00037 -0.00079
O3 0.00114 0.00077 0.00108
O4 -0.00155 0.00445 -0.00035
O5 0.00028 -0.00044 -0.00037
O6 0.00161 -0.00067 -0.00186
O7 0.00053 -0.00234 -0.00153
O8 -0.00143 0.00125 -0.00014
O9 -0.00363 -0.00330 -0.00205
O10 0.00315 0.00108 0.00159
O11 -0.00025 0.00049 -0.00026
O12 -0.00172 -0.00040 0.00077
O13 -0.00650 0.01709 -0.05506
O14 -0.00111 -0.00029 0.00764
O15 -0.00115 0.00060 -0.00253
O16 0.41631 0.03550 0.05034
O17 -0.00179 -0.00010 -0.00110
O18 -0.00298 0.00126 -0.00458
O19 -0.00065 -0.00021 -0.00006
O20 -0.00045 -0.00181 0.00090
O21 -0.00715 -0.05655 0.00697
O22 -0.00005 -0.00067 0.00124
O23 -0.00006 0.00041 0.00084
O24 -0.02850 0.03173 0.03853
Na1 0.00503 -0.00187 -0.00060
Na2 -0.00027 0.00038 0.00062
Na3 0.00028 0.00038 0.00010
P1 0.00327 -0.00005 0.00244
V1 0.00203 0.00126 -0.00393
V2 0.00081 -0.00261 0.00407
As1 -0.00078 0.00107 -0.00078
Nb1 0.00008 0.00037 0.00019
Nb2 -0.35400 -0.02609 -0.04215
Cs1 0.00468 -0.00156 0.00155
Cs2 -0.00077 0.00012 -0.00016
Cs3 0.00406 0.00102 -0.00179
Cs4 0.00328 0.00037 0.00232
Cs5 0.00032 -0.00035 0.00052
Cs6 -0.00042 0.00097 -0.00056
Cs7 -0.00012 0.00012 -0.00016
Cs8 -0.00013 0.00047 0.00004
Cs9 -0.00527 -0.00204 -0.00108
Cs10 -0.00494 0.00082 0.00170
Cs11 -0.00493 0.00116 -0.00247
Cs12 -0.00344 -0.00146 0.00100
Cs13 -0.00852 0.00149 0.00324
Cs14 -0.00169 0.00085 0.00214
Cs15 0.00083 -0.00063 -0.00391

O16 moved by 0.00045 0.01499 0.00000
O1 -0.00095 0.00382 -0.00200
O2 -0.00132 0.00047 0.00019
O3 -0.00101 0.00033 -0.00090
O4 0.00100 0.00581 -0.00178
O5 0.00017 0.00013 0.00025
O6 -0.00114 0.00189 0.00060
O7 -0.00050 -0.00189 -0.00137
O8 -0.00065 -0.00136 -0.00065
O9 0.00091 0.00011 -0.00222
O10 0.00114 0.00309 0.00259
O11 0.00098 0.00076 0.00214
O12 0.00076 0.00208 0.00159
O13 -0.00600 -0.00711 0.00607
O14 -0.00017 -0.00218 0.00347
O15 -0.00062 -0.00145 -0.00021
O16 -0.04726 -0.04858 -0.01461
O17 0.00125 -0.00066 0.00008
O18 0.00060 0.00022 0.00038
O19 0.00106 -0.00116 -0.00107
O20 -0.00095 -0.00225 0.00067
O21 0.02128 -0.00629 0.00413
O22 -0.00063 -0.00090 0.00044
O23 -0.00084 0.00111 0.00021
O24 -0.00786 -0.00954 -0.00849
Na1 -0.00047 -0.00025 0.00005
Na2 -0.00028 0.00058 0.00064
Na3 0.00011 0.00034 -0.00021
P1 -0.00103 -0.00512 0.00163
V1 -0.00061 0.00200 -0.00159
V2 -0.00100 0.00046 -0.00069
As1 0.00348 0.00047 0.00009
Nb1 0.00116 -0.00067 -0.00073
Nb2 0.03892 0.06286 0.00547
Cs1 0.00078 0.00035 0.00035
Cs2 -0.00064 0.00008 -0.00066
Cs3 -0.00024 0.00026 0.00079
Cs4 -0.00055 -0.00045 0.00027
Cs5 0.00038 -0.00029 -0.00055
Cs6 0.00183 -0.00303 -0.00038
Cs7 -0.00035 -0.00028 -0.00027
Cs8 -0.00102 -0.00009 -0.00058
Cs9 -0.00012 0.00116 0.00003
Cs10 -0.00068 0.00439 0.00256
Cs11 -0.00080 0.00096 0.00249
Cs12 0.00125 -0.00125 0.00327
Cs13 -0.00052 0.00038 -0.00016
Cs14 -0.00036 0.00082 -0.00040
Cs15 0.00150 -0.00015 -0.00088

O16 moved by -0.00045 -0.01499 0.00000
O1 -0.00408 -0.00592 -0.00089
O2 -0.00129 0.00015 -0.00028
O3 0.00053 -0.00105 -0.00154
O4 0.00116 -0.00001 0.00008
O5 0.00003 -0.00015 -0.00020
O6 -0.00003 -0.00264 -0.00109
O7 0.00050 -0.00310 -0.00114
O8 -0.00018 0.00132 0.00061
O9 -0.00123 -0.00246 -0.00244
O10 -0.00033 -0.00126 0.00104
O11 0.00065 0.00091 0.00137
O12 -0.00077 -0.00202 0.00205
O13 0.00420 0.00791 -0.01119
O14 0.00109 0.00172 0.00127
O15 -0.00179 0.00205 -0.00153
O16 0.05161 0.05009 0.01486
O17 0.00068 -0.00019 -0.00035
O18 -0.00058 0.00253 -0.00111
O19 -0.00085 0.00171 0.00066
O20 -0.00080 -0.00226 0.00022
O21 -0.02032 0.00176 -0.00344
O22 -0.00060 -0.00073 0.00027
O23 -0.00039 -0.00013 0.00032
O24 0.00505 0.01505 0.01307
Na1 0.00081 -0.00071 -0.00004
Na2 -0.00030 0.00043 0.00058
Na3 0.00010 0.00031 0.00000
P1 0.00427 0.00428 0.00040
V1 -0.00025 -0.00105 -0.00006
V2 0.00023 -0.00320 0.00054
As1 0.00178 0.00215 0.00136
Nb1 0.00073 0.00109 0.00082
Nb2 -0.04174 -0.06419 -0.00485
Cs1 0.00147 0.00005 0.00018
Cs2 -0.00062 0.00003 -0.00082
Cs3 0.00042 0.00099 -0.00060
Cs4 0.00008 -0.00016 0.00146
Cs5 0.00037 -0.00038 0.00030
Cs6 -0.00060 0.00340 -0.00108
Cs7 -0.00038 0.00050 0.00016
Cs8 -0.00056 0.00083 -0.00017
Cs9 0.00039 -0.00103 -0.00089
Cs10 -0.00009 -0.00459 -0.00183
Cs11 0.00038 0.00029 -0.00241
Cs12 -0.00131 0.00184 -0.00232
Cs13 0.00219 -0.00276 -0.00042
Cs14 -0.00053 -0.00020 0.00026
Cs15 0.00096 -0.00123 -0.00113

O16 moved by 0.00408 0.00007 0.01443
O1 -0.00271 -0.00010 -0.00571
O2 -0.00075 0.00021 0.00128
O3 -0.00192 -0.00049 -0.00184
O4 0.00188 0.00334 -0.00350
O5 -0.00019 -0.00043 0.00168
O6 -0.00318 0.00013 0.00308
O7 0.00007 -0.00225 0.00030
O8 0.00067 -0.00102 0.00092
O9 0.00115 -0.00136 -0.00453
O10 0.00158 0.00098 0.00429
O11 0.00222 0.00161 0.00517
O12 0.00202 0.00039 -0.00145
O13 0.01942 -0.00222 0.00843
O14 -0.00119 -0.00077 0.00440
O15 0.00068 -0.00025 0.00245
O16 -0.16808 -0.02250 -0.06628
O17 0.00078 -0.00033 0.00112
O18 0.00258 0.00118 0.00153
O19 -0.00029 0.00045 0.00113
O20 -0.00160 -0.00271 0.00181
O21 0.00023 0.02137 -0.00720
O22 0.00008 -0.00015 0.00256
O23 -0.00151 0.00092 0.00100
O24 -0.00249 -0.01511 -0.02534
Na1 -0.00198 0.00006 0.00107
Na2 -0.00045 0.00059 -0.00068
Na3 -0.00016 0.00041 -0.00135
P1 0.00074 -0.00077 0.00614
V1 -0.00022 0.00023 -0.00382
V2 -0.00381 -0.00068 -0.00473
As1 0.00660 0.00134 -0.00040
Nb1 0.00058 0.00043 -0.00337
Nb2 0.14732 0.01112 0.07960
Cs1 -0.00008 0.00112 -0.00035
Cs2 -0.00044 -0.00002 -0.00259
Cs3 -0.00142 0.00063 0.00162
Cs4 -0.00152 -0.00095 0.00034
Cs5 0.00050 -0.00035 -0.00201
Cs6 0.00101 -0.00023 0.00110
Cs7 -0.00022 0.00006 -0.00128
Cs8 -0.00159 0.00026 -0.00158
Cs9 0.00123 0.00092 0.00303
Cs10 0.00046 0.00203 0.00479
Cs11 0.00218 0.00245 0.00131
Cs12 0.00018 0.00293 0.00052
Cs13 -0.00044 -0.00167 0.00124
Cs14 -0.00038 0.00005 -0.00252
Cs15 0.00248 -0.00087 -0.00136

O16 moved by -0.00408 -0.00007 -0.01443
O1 -0.00228 -0.00196 0.00285
O2 -0.00187 0.00041 -0.00137
O3 0.00143 -0.00024 -0.00061
O4 0.00030 0.00246 0.00181
O5 0.00039 0.00042 -0.00165
O6 0.00201 -0.00087 -0.00357
O7 -0.00007 -0.00275 -0.00282
O8 -0.00150 0.00100 -0.00097
O9 -0.00144 -0.00100 -0.00012
O10 -0.00080 0.00084 -0.00070
O11 -0.00061 0.00005 -0.00168
O12 -0.00203 -0.00033 0.00512
O13 -0.02071 0.00286 -0.01332
O14 0.00212 0.00032 0.00032
O15 -0.00311 0.00084 -0.00422
O16 0.16739 0.02321 0.06750
O17 0.00116 -0.00052 -0.00139
O18 -0.00257 0.00157 -0.00229
O19 0.00051 0.00009 -0.00156
O20 -0.00015 -0.00181 -0.00092
O21 0.00028 -0.02574 0.00785
O22 -0.00131 -0.00149 -0.00187
O23 0.00027 0.00006 -0.00048
O24 -0.00036 0.02021 0.02974
Na1 0.00231 -0.00101 -0.00107
Na2 -0.00013 0.00042 0.00191
Na3 0.00037 0.00024 0.00115
P1 0.00243 -0.00007 -0.00416
V1 -0.00065 0.00074 0.00218
V2 0.00306 -0.00208 0.00464
As1 -0.00134 0.00128 0.00186
Nb1 0.00133 -0.00002 0.00349
Nb2 -0.14503 -0.01110 -0.07993
Cs1 0.00232 -0.00070 0.00087
Cs2 -0.00083 0.00012 0.00112
Cs3 0.00160 0.00061 -0.00145
Cs4 0.00104 0.00033 0.00138
Cs5 0.00025 -0.00031 0.00177
Cs6 0.00025 0.00057 -0.00257
Cs7 -0.00052 0.00017 0.00117
Cs8 0.00002 0.00048 0.00083
Cs9 -0.00095 -0.00085 -0.00395
Cs10 -0.00122 -0.00224 -0.00405
Cs11 -0.00259 -0.00120 -0.00115
Cs12 -0.00024 -0.00240 0.00042
Cs13 0.00202 -0.00070 -0.00182
Cs14 -0.00050 0.00057 0.00238
Cs15 -0.00003 -0.00051 -0.00063

O17 moved by 0.01500 0.00000 0.00000
O1 -0.00365 -0.00112 -0.00285
O2 -0.00118 -0.00158 0.00044
O3 -0.00087 -0.00043 -0.00055
O4 -0.00060 0.00266 -0.00019
O5 0.00399 -0.00243 -0.00079
O6 -0.00359 -0.00050 -0.00216
O7 0.00452 -0.00148 -0.00137
O8 0.00057 0.00028 -0.00046
O9 -0.00130 -0.00142 -0.00180
O10 0.00308 0.00013 0.00396
O11 0.00479 0.00077 0.00167
O12 -0.00022 -0.00001 0.00139
O13 0.00193 0.00126 0.00387
O14 0.01960 0.01983 -0.04791
O15 0.00015 0.00020 -0.00255
O16 0.00405 0.00058 -0.00111
O17 -0.44741 0.07114 0.02268
O18 0.00071 0.00162 -0.00159
O19 0.00037 -0.05446 -0.00052
O20 -0.00275 -0.00331 0.00290
O21 0.00111 -0.00263 0.00065
O22 0.02633 0.01845 0.04227
O23 -0.00235 0.00178 0.00192
O24 -0.00201 0.00301 0.00331
Na1 0.00009 -0.00035 0.00002
Na2 -0.00565 0.00294 -0.00270
Na3 -0.00466 -0.00160 -0.00220
P1 0.00331 -0.00001 0.00168
V1 0.39094 -0.05514 -0.01715
V2 -0.00299 -0.00192 0.00101
As1 0.00735 0.00142 -0.00062
Nb1 -0.00349 0.00289 -0.00179
Nb2 -0.00298 0.00027 -0.00296
Cs1 0.00650 -0.00177 -0.00015
Cs2 0.00413 0.00073 0.00069
Cs3 0.00000 0.00053 -0.00008
Cs4 0.00518 -0.00050 -0.00143
Cs5 0.00505 -0.00166 -0.00007
Cs6 -0.00003 0.00036 -0.00101
Cs7 0.00066 0.00072 -0.00125
Cs8 -0.00181 0.00044 -0.00008
Cs9 -0.00258 -0.00256 0.00151
Cs10 -0.00032 0.00006 0.00106
Cs11 -0.00378 0.00278 0.00314
Cs12 -0.00003 0.00024 0.00124
Cs13 0.00184 -0.00088 0.00130
Cs14 -0.00389 0.00083 0.00160
Cs15 0.00191 -0.00017 -0.00295

O17 moved by -0.01500 0.00000 0.00000
O1 -0.00137 -0.00094 -0.00007
O2 -0.00135 0.00216 -0.00050
O3 0.00035 -0.00030 -0.00191
O4 0.00277 0.00315 -0.00152
O5 -0.00374 0.00250 0.00084
O6 0.00235 -0.00025 0.00167
O7 -0.00445 -0.00360 -0.00113
O8 -0.00136 -0.00029 0.00042
O9 0.00100 -0.00095 -0.00285
O10 -0.00225 0.00170 -0.00034
O11 -0.00310 0.00089 0.00193
O12 0.00024 0.00007 0.00224
O13 -0.00363 -0.00066 -0.00862
O14 -0.01869 -0.01973 0.05144
O15 -0.00250 0.00038 0.00078
O16 -0.00150 0.00017 0.00086
O17 0.41764 -0.06534 -0.02097
O18 -0.00066 0.00114 0.00083
O19 -0.00064 0.05372 0.00014
O20 0.00096 -0.00122 -0.00198
O21 -0.00047 -0.00155 -0.00003
O22 -0.02731 -0.01956 -0.04051
O23 0.00107 -0.00078 -0.00138
O24 -0.00073 0.00218 0.00107
Na1 0.00022 -0.00057 0.00001
Na2 0.00505 -0.00187 0.00385
Na3 0.00485 0.00222 0.00193
P1 -0.00012 -0.00082 0.00037
V1 -0.35906 0.04964 0.01370
V2 0.00211 -0.00086 -0.00118
As1 -0.00198 0.00120 0.00207
Nb1 0.00524 -0.00248 0.00190
Nb2 0.00227 -0.00075 0.00379
Cs1 -0.00429 0.00212 0.00059
Cs2 -0.00543 -0.00054 -0.00207
Cs3 0.00015 0.00070 0.00028
Cs4 -0.00571 -0.00003 0.00299
Cs5 -0.00430 0.00091 -0.00011
Cs6 0.00128 -0.00002 -0.00046
Cs7 -0.00134 -0.00046 0.00114
Cs8 0.00021 0.00031 -0.00068
Cs9 0.00287 0.00247 -0.00247
Cs10 -0.00041 -0.00001 -0.00006
Cs11 0.00337 -0.00139 -0.00305
Cs12 -0.00001 0.00024 -0.00020
Cs13 -0.00035 -0.00148 -0.00186
Cs14 0.00219 -0.00022 -0.00181
Cs15 0.00058 -0.00121 0.00095

O17 moved by 0.00045 0.01499 0.00000
O1 -0.00230 -0.00041 -0.00123
O2 -0.00300 0.00568 0.00001
O3 -0.00022 -0.00014 -0.00141
O4 0.00230 0.00426 -0.00211
O5 -0.00101 0.00086 -0.00023
O6 -0.00056 0.00232 -0.00067
O7 -0.00019 0.00023 -0.00051
O8 -0.00106 -0.00114 0.00053
O9 -0.00085 -0.00020 -0.00099
O10 -0.00022 0.00250 0.00156
O11 0.00059 0.00010 0.00104
O12 -0.00003 0.00064 0.00183
O13 -0.00058 -0.00157 -0.00141
O14 0.00807 -0.01203 0.01213
O15 -0.00120 -0.00126 -0.00101
O16 0.00101 0.00016 0.00006
O17 0.05700 -0.07166 0.00029
O18 -0.00008 0.00125 -0.00028
O19 -0.02695 0.00011 0.00157
O20 -0.00135 -0.00109 -0.00039
O21 -0.00073 -0.00327 -0.00057
O22 0.00627 -0.01279 -0.01034
O23 -0.00001 0.00136 0.00064
O24 -0.00127 0.00248 0.00204
Na1 0.00014 -0.00047 -0.00004
Na2 0.00061 0.00030 0.00136
Na3 0.00066 0.00079 0.00005
P1 0.00157 -0.00306 0.00095
V1 -0.04533 0.08202 0.00148
V2 -0.00006 0.00020 0.00017
As1 0.00248 -0.00043 0.00117
Nb1 0.00350 -0.00508 -0.00011
Nb2 0.00015 0.00133 -0.00001
Cs1 -0.00038 0.00043 -0.00241
Cs2 -0.00019 0.00237 0.00036
Cs3 0.00007 0.00060 0.00028
Cs4 0.00050 0.00254 0.00066
Cs5 0.00050 0.00361 -0.00157
Cs6 0.00067 -0.00052 -0.00067
Cs7 -0.00162 -0.00273 -0.00032
Cs8 -0.00080 -0.00024 -0.00028
Cs9 0.00028 0.00029 -0.00055
Cs10 -0.00037 0.00001 0.00065
Cs11 0.00051 0.00015 -0.00084
Cs12 0.00001 0.00018 0.00013
Cs13 0.00058 -0.00061 -0.00049
Cs14 0.00163 0.00223 0.00006
Cs15 0.00124 -0.00031 -0.00056

O17 moved by -0.00045 -0.01499 0.00000
O1 -0.00268 -0.00166 -0.00164
O2 0.00033 -0.00501 -0.00009
O3 -0.00028 -0.00058 -0.00104
O4 -0.00008 0.00155 0.00039
O5 0.00117 -0.00089 0.00029
O6 -0.00061 -0.00306 0.00023
O7 0.00015 -0.00520 -0.00199
O8 0.00023 0.00110 -0.00056
O9 0.00058 -0.00217 -0.00369
O10 0.00097 -0.00067 0.00204
O11 0.00100 0.00157 0.00245
O12 0.00005 -0.00058 0.00180
O13 -0.00119 0.00215 -0.00330
O14 -0.00726 0.01131 -0.00709
O15 -0.00123 0.00184 -0.00071
O16 0.00151 0.00059 -0.00027
O17 -0.05344 0.07011 -0.00080
O18 0.00012 0.00151 -0.00048
O19 0.02775 0.00059 -0.00201
O20 -0.00039 -0.00341 0.00127
O21 0.00134 -0.00094 0.00118
O22 -0.00764 0.01090 0.01081
O23 -0.00122 -0.00039 -0.00012
O24 -0.00147 0.00272 0.00234
Na1 0.00017 -0.00046 0.00007
Na2 -0.00117 0.00069 -0.00012
Na3 -0.00041 -0.00012 -0.00023
P1 0.00156 0.00222 0.00109
V1 0.04257 -0.07992 -0.00305
V2 -0.00071 -0.00294 -0.00029
As1 0.00278 0.00305 0.00029
Nb1 -0.00151 0.00546 0.00021
Nb2 -0.00082 -0.00177 0.00082
Cs1 0.00258 -0.00016 0.00281
Cs2 -0.00111 -0.00215 -0.00168
Cs3 0.00008 0.00063 -0.00007
Cs4 -0.00103 -0.00299 0.00087
Cs5 0.00017 -0.00450 0.00156
Cs6 0.00061 0.00085 -0.00079
Cs7 0.00085 0.00293 0.00021
Cs8 -0.00077 0.00098 -0.00048
Cs9 0.00004 -0.00031 -0.00046
Cs10 -0.00037 0.00004 0.00032
Cs11 -0.00089 0.00117 0.00085
Cs12 -0.00005 0.00031 0.00088
Cs13 0.00088 -0.00176 -0.00010
Cs14 -0.00239 -0.00160 -0.00021
Cs15 0.00123 -0.00108 -0.00141

O17 moved by 0.00408 0.00007 0.01443
O1 -0.00328 -0.00129 -0.00081
O2 -0.00184 -0.00013 -0.00382
O3 0.00036 -0.00010 0.00083
O4 -0.00053 0.00204 0.00145
O5 0.00088 0.00026 -0.00204
O6 0.00054 0.00021 0.00191
O7 0.00055 -0.00282 -0.00307
O8 -0.00099 0.00002 0.00091
O9 -0.00119 -0.00088 -0.00054
O10 0.00179 0.00015 -0.00096
O11 0.00095 0.00093 0.00177
O12 -0.00015 -0.00010 0.00409
O13 0.00247 0.00045 0.00283
O14 -0.01788 0.01034 -0.01950
O15 -0.00262 0.00024 0.00084
O16 0.00295 0.00061 0.00061
O17 -0.09493 0.01743 -0.05866
O18 -0.00060 0.00075 0.00171
O19 0.00014 -0.01134 -0.00432
O20 -0.00021 -0.00281 0.00118
O21 0.00102 -0.00252 0.00194
O22 0.02276 -0.00355 -0.00418
O23 0.00022 0.00092 0.00122
O24 -0.00219 0.00358 0.00463
Na1 0.00017 -0.00043 -0.00107
Na2 -0.00191 0.00119 0.00058
Na3 -0.00086 -0.00020 -0.00016
P1 0.00321 0.00017 -0.00181
V1 0.08741 -0.01083 0.07039
V2 0.00142 -0.00105 -0.00201
As1 0.00095 0.00095 -0.00141
Nb1 -0.00002 0.00095 0.00480
Nb2 -0.00201 -0.00025 -0.00456
Cs1 0.00199 -0.00131 0.00093
Cs2 0.00124 0.00163 0.00457
Cs3 0.00017 0.00060 -0.00140
Cs4 -0.00007 -0.00096 0.00360
Cs5 0.00071 -0.00343 0.00354
Cs6 0.00002 0.00041 -0.00192
Cs7 -0.00057 0.00009 0.00118
Cs8 -0.00041 0.00039 -0.00087
Cs9 -0.00019 -0.00020 -0.00022
Cs10 -0.00035 0.00004 -0.00081
Cs11 -0.00073 0.00071 0.00075
Cs12 -0.00005 0.00025 -0.00098
Cs13 0.00145 -0.00127 -0.00142
Cs14 -0.00053 0.00064 0.00309
Cs15 0.00077 -0.00050 -0.00277

O17 moved by -0.00408 -0.00007 -0.01443
O1 -0.00170 -0.00077 -0.00207
O2 -0.00079 0.00075 0.00375
O3 -0.00086 -0.00063 -0.00330
O4 0.00276 0.00377 -0.00318
O5 -0.00070 -0.00028 0.00209
O6 -0.00171 -0.00094 -0.00237
O7 -0.00059 -0.00216 0.00056
O8 0.00017 -0.00006 -0.00095
O9 0.00092 -0.00149 -0.00413
O10 -0.00104 0.00169 0.00461
O11 0.00066 0.00073 0.00173
O12 0.00017 0.00017 -0.00046
O13 -0.00428 0.00012 -0.00762
O14 0.01884 -0.01078 0.02447
O15 0.00021 0.00034 -0.00258
O16 -0.00044 0.00014 -0.00084
O17 0.09769 -0.01883 0.05929
O18 0.00064 0.00201 -0.00247
O19 0.00001 0.01229 0.00389
O20 -0.00153 -0.00169 -0.00031
O21 -0.00041 -0.00167 -0.00134
O22 -0.02359 0.00181 0.00454
O23 -0.00145 0.00005 -0.00071
O24 -0.00055 0.00161 -0.00026
Na1 0.00014 -0.00050 0.00110
Na2 0.00136 -0.00018 0.00066
Na3 0.00110 0.00086 -0.00003
P1 -0.00009 -0.00103 0.00386
V1 -0.08929 0.01176 -0.07280
V2 -0.00220 -0.00169 0.00189
As1 0.00432 0.00166 0.00289
Nb1 0.00196 -0.00055 -0.00474
Nb2 0.00136 -0.00021 0.00543
Cs1 0.00019 0.00168 -0.00051
Cs2 -0.00257 -0.00128 -0.00576
Cs3 -0.00001 0.00064 0.00162
Cs4 -0.00047 0.00060 -0.00217
Cs5 -0.00004 0.00259 -0.00369
Cs6 0.00126 -0.00009 0.00046
Cs7 -0.00017 0.00013 -0.00128
Cs8 -0.00116 0.00035 0.00012
Cs9 0.00051 0.00017 -0.00080
Cs10 -0.00038 0.00001 0.00180
Cs11 0.00037 0.00062 -0.00076
Cs12 0.00000 0.00024 0.00200
Cs13 0.00001 -0.00109 0.00085
Cs14 -0.00030 -0.00002 -0.00325
Cs15 0.00170 -0.00088 0.00081

O18 moved by 0.01500 0.00000 0.00000
O1 -0.00405 -0.00130 -0.00099
O2 -0.00119 0.00035 -0.00090
O3 0.00301 0.00127 0.00071
O4 0.00038 0.00281 -0.00130
O5 0.00007 0.00091 -0.00110
O6 0.00165 -0.00038 0.00020
O7 0.00003 -0.00338 -0.00223
O8 -0.01108 0.02249 0.00571
O9 -0.00118 0.00004 -0.00329
O10 0.00020 0.00082 -0.00001
O11 -0.02314 -0.01533 -0.00668
O12 -0.00256 0.00089 0.00182
O13 -0.00104 0.00082 -0.00504
O14 0.00066 0.00013 0.00082
O15 0.02239 0.00532 -0.02008
O16 0.00428 0.00087 0.00170
O17 0.00166 -0.00055 -0.00097
O18 -0.12538 -0.06706 0.13317
O19 0.00009 0.00023 -0.00066
O20 -0.00042 -0.00112 0.00216
O21 0.00072 -0.00389 0.00022
O22 -0.00152 -0.00105 0.00020
O23 -0.00042 0.00063 0.00169
O24 0.00750 0.00105 -0.00562
Na1 0.00492 -0.00002 -0.00049
Na2 0.00135 0.00110 0.00067
Na3 0.00237 -0.00012 0.00000
P1 0.00429 -0.00113 0.00130
V1 -0.00105 0.00040 0.00054
V2 0.12513 0.04852 -0.10499
As1 -0.00094 -0.00022 -0.00212
Nb1 0.00077 0.00021 0.00203
Nb2 -0.00552 0.00311 0.00506
Cs1 0.00114 0.00004 0.00127
Cs2 -0.00241 -0.00082 0.00042
Cs3 0.00180 0.00343 -0.00068
Cs4 -0.00028 -0.00021 0.00176
Cs5 -0.00112 0.00078 0.00103
Cs6 -0.00023 -0.00005 -0.00028
Cs7 -0.00042 0.00001 0.00006
Cs8 0.00084 -0.00110 -0.00167
Cs9 0.00023 0.00013 -0.00004
Cs10 0.00003 0.00301 -0.00284
Cs11 -0.00013 0.00055 0.00060
Cs12 -0.00161 -0.00141 -0.00145
Cs13 0.00363 -0.00052 0.00216
Cs14 -0.00056 0.00026 0.00151
Cs15 -0.00284 -0.00057 -0.00335

O18 moved by -0.01500 0.00000 0.00000
O1 -0.00095 -0.00077 -0.00190
O2 -0.00144 0.00027 0.00082
O3 -0.00353 -0.00202 -0.00318
O4 0.00183 0.00301 -0.00042
O5 0.00012 -0.00093 0.00115
O6 -0.00287 -0.00037 -0.00067
O7 -0.00003 -0.00162 -0.00027
O8 0.01025 -0.02264 -0.00560
O9 0.00091 -0.00241 -0.00138
O10 0.00058 0.00101 0.00365
O11 0.02471 0.01683 0.01036
O12 0.00258 -0.00081 0.00180
O13 -0.00071 -0.00024 0.00034
O14 0.00027 -0.00059 0.00391
O15 -0.02468 -0.00447 0.01771
O16 -0.00178 -0.00012 -0.00193
O17 0.00028 -0.00031 0.00071
O18 0.12549 0.06846 -0.13027
O19 0.00013 0.00031 0.00025
O20 -0.00134 -0.00342 -0.00129
O21 -0.00010 -0.00029 0.00039
O22 0.00030 -0.00058 0.00049
O23 -0.00082 0.00035 -0.00117
O24 -0.01033 0.00416 0.01013
Na1 -0.00482 -0.00123 0.00071
Na2 -0.00195 -0.00009 0.00054
Na3 -0.00218 0.00077 -0.00022
P1 -0.00113 0.00030 0.00075
V1 0.00018 0.00057 -0.00218
V2 -0.12568 -0.04951 0.10132
As1 0.00627 0.00287 0.00359
Nb1 0.00115 0.00020 -0.00194
Nb2 0.00488 -0.00361 -0.00429
Cs1 0.00108 0.00039 -0.00077
Cs2 0.00117 0.00091 -0.00191
Cs3 -0.00171 -0.00216 0.00092
Cs4 -0.00021 -0.00042 -0.00006
Cs5 0.00190 -0.00144 -0.00128
Cs6 0.00150 0.00038 -0.00119
Cs7 -0.00032 0.00021 -0.00017
Cs8 -0.00244 0.00184 0.00091
Cs9 0.00008 -0.00018 -0.00095
Cs10 -0.00053 -0.00305 0.00385
Cs11 -0.00026 0.00080 -0.00057
Cs12 0.00159 0.00189 0.00248
Cs13 -0.00217 -0.00185 -0.00272
Cs14 -0.00032 0.00036 -0.00168
Cs15 0.00509 -0.00080 0.00128

O18 moved by 0.00045 0.01499 0.00000
O1 -0.00375 0.00000 -0.00275
O2 -0.00136 0.00043 -0.00072
O3 0.00129 0.00330 0.00099
O4 0.00185 0.00537 -0.00206
O5 0.00016 0.00124 -0.00080
O6 -0.00056 0.00086 0.00147
O7 0.00005 -0.00337 -0.00175
O8 0.00736 0.01951 -0.01989
O9 -0.00045 0.00005 -0.00512
O10 0.00018 0.00090 0.00013
O11 -0.01786 -0.01952 -0.00641
O12 -0.00093 0.00662 -0.00180
O13 -0.00106 0.00050 -0.00408
O14 0.00082 0.00021 0.00088
O15 0.02105 -0.01272 0.00561
O16 0.00147 -0.00076 -0.00029
O17 0.00123 -0.00057 -0.00087
O18 -0.07204 -0.11639 0.13292
O19 0.00014 -0.00020 -0.00074
O20 -0.00031 -0.00250 0.00192
O21 -0.00036 -0.00372 0.00134
O22 -0.00167 -0.00109 -0.00110
O23 -0.00132 0.00275 0.00102
O24 0.00174 -0.00069 -0.00056
Na1 0.00084 0.00543 -0.00091
Na2 0.00065 0.00165 0.00098
Na3 0.00189 -0.00105 0.00151
P1 0.00285 -0.00404 0.00650
V1 -0.00047 0.00094 0.00113
V2 0.05455 0.12095 -0.10384
As1 0.00191 -0.00129 -0.00333
Nb1 0.00090 -0.00002 0.00152
Nb2 -0.00099 0.00266 0.00264
Cs1 0.00110 0.00028 0.00128
Cs2 -0.00200 -0.00130 0.00057
Cs3 0.00337 -0.00287 -0.00369
Cs4 -0.00028 -0.00043 0.00156
Cs5 -0.00013 0.00093 0.00017
Cs6 0.00037 -0.00080 -0.00009
Cs7 -0.00046 -0.00007 0.00011
Cs8 -0.00040 -0.00543 -0.00380
Cs9 0.00027 -0.00024 0.00005
Cs10 0.00249 0.00176 0.00012
Cs11 -0.00011 0.00085 0.00101
Cs12 -0.00166 -0.00241 -0.00155
Cs13 0.00113 0.00195 0.00263
Cs14 -0.00057 0.00028 0.00143
Cs15 -0.00089 0.00201 -0.00329

O18 moved by -0.00045 -0.01499 0.00000
O1 -0.00123 -0.00207 -0.00012
O2 -0.00126 0.00019 0.00064
O3 -0.00183 -0.00404 -0.00347
O4 0.00034 0.00041 0.00038
O5 0.00003 -0.00126 0.00083
O6 -0.00062 -0.00160 -0.00195
O7 -0.00005 -0.00162 -0.00076
O8 -0.00789 -0.01943 0.01922
O9 0.00017 -0.00241 0.00049
O10 0.00060 0.00093 0.00350
O11 0.01934 0.02115 0.01011
O12 0.00097 -0.00664 0.00552
O13 -0.00070 0.00010 -0.00064
O14 0.00011 -0.00067 0.00386
O15 -0.02356 0.01331 -0.00719
O16 0.00106 0.00152 0.00006
O17 0.00071 -0.00029 0.00062
O18 0.07091 0.11982 -0.13074
O19 0.00008 0.00074 0.00032
O20 -0.00146 -0.00200 -0.00104
O21 0.00098 -0.00049 -0.00073
O22 0.00045 -0.00054 0.00183
O23 0.00007 -0.00179 -0.00051
O24 -0.00447 0.00592 0.00493
Na1 -0.00102 -0.00700 0.00135
Na2 -0.00124 -0.00066 0.00023
Na3 -0.00168 0.00173 -0.00173
P1 0.00028 0.00322 -0.00455
V1 -0.00041 0.00002 -0.00280
V2 -0.05371 -0.12380 0.10052
As1 0.00340 0.00393 0.00483
Nb1 0.00100 0.00043 -0.00142
Nb2 0.00031 -0.00311 -0.00182
Cs1 0.00113 0.00015 -0.00078
Cs2 0.00074 0.00141 -0.00206
Cs3 -0.00324 0.00423 0.00391
Cs4 -0.00020 -0.00019 0.00014
Cs5 0.00089 -0.00162 -0.00043
Cs6 0.00090 0.00114 -0.00138
Cs7 -0.00028 0.00029 -0.00022
Cs8 -0.00118 0.00620 0.00309
Cs9 0.00004 0.00020 -0.00105
Cs10 -0.00318 -0.00180 0.00090
Cs11 -0.00028 0.00050 -0.00098
Cs12 0.00161 0.00291 0.00258
Cs13 0.00034 -0.00435 -0.00317
Cs14 -0.00031 0.00034 -0.00161
Cs15 0.00335 -0.00343 0.00132

O18 moved by 0.00408 0.00007 0.01443
O1 -0.00057 -0.00185 -0.00128
O2 -0.00159 0.00024 0.00209
O3 -0.00092 -0.00109 -0.00642
O4 0.00136 0.00298 -0.00041
O5 -0.00032 -0.00211 0.00280
O6 -0.00095 -0.00103 -0.00336
O7 -0.00027 -0.00039 0.00138
O8 0.00494 -0.03612 -0.01045
O9 0.00029 -0.00512 -0.00053
O10 0.00102 0.00123 0.00672
O11 0.00417 0.00165 0.03636
O12 0.00090 -0.00377 0.00005
O13 -0.00118 -0.00058 0.00231
O14 -0.00025 -0.00149 0.00907
O15 -0.03729 0.01336 -0.01680
O16 0.00613 0.00110 0.00116
O17 -0.00001 -0.00033 0.00207
O18 0.08880 0.10253 -0.26234
O19 0.00017 0.00045 0.00162
O20 -0.00005 -0.00044 -0.00115
O21 0.00001 0.00082 -0.00044
O22 0.00211 0.00007 0.00505
O23 0.00012 -0.00120 -0.00196
O24 -0.00758 0.00336 0.00276
Na1 0.00303 0.00162 0.00464
Na2 -0.00262 -0.00120 -0.00207
Na3 -0.00290 0.00296 -0.00275
P1 -0.00183 0.00300 0.00161
V1 -0.00009 0.00039 -0.00788
V2 -0.06147 -0.07691 0.23619
As1 0.00283 0.00214 0.00731
Nb1 0.00183 0.00012 -0.00564
Nb2 -0.00027 -0.00314 -0.00337
Cs1 0.00134 0.00076 -0.00270
Cs2 0.00162 0.00210 -0.00303
Cs3 0.00002 -0.00094 0.00640
Cs4 0.00030 -0.00082 -0.00177
Cs5 0.00217 -0.00256 -0.00257
Cs6 0.00114 0.00078 -0.00125
Cs7 -0.00043 0.00016 -0.00121
Cs8 -0.00079 0.00073 0.00227
Cs9 -0.00069 -0.00049 -0.00233
Cs10 -0.00274 0.00082 0.00588
Cs11 -0.00076 0.00115 -0.00256
Cs12 -0.00054 -0.00046 0.00499
Cs13 -0.00064 -0.00146 0.00019
Cs14 -0.00010 0.00037 -0.00378
Cs15 0.00256 -0.00144 0.00517

O18 moved by -0.00408 -0.00007 -0.01443
O1 -0.00444 -0.00022 -0.00163
O2 -0.00104 0.00038 -0.00216
O3 0.00045 0.00039 0.00397
O4 0.00085 0.00285 -0.00134
O5 0.00051 0.00211 -0.00274
O6 -0.00023 0.00030 0.00290
O7 0.00027 -0.00462 -0.00388
O8 -0.00594 0.03640 0.01071
O9 -0.00057 0.00270 -0.00416
O10 -0.00024 0.00060 -0.00308
O11 -0.00240 0.00011 -0.03359
O12 -0.00090 0.00384 0.00352
O13 -0.00059 0.00117 -0.00705
O14 0.00118 0.00103 -0.00428
O15 0.03526 -0.01313 0.01548
O16 -0.00352 -0.00035 -0.00138
O17 0.00194 -0.00053 -0.00231
O18 -0.09603 -0.10594 0.27112
O19 0.00006 0.00007 -0.00202
O20 -0.00169 -0.00406 0.00206
O21 0.00061 -0.00501 0.00104
O22 -0.00334 -0.00169 -0.00429
O23 -0.00136 0.00218 0.00250
O24 0.00486 0.00181 0.00154
Na1 -0.00283 -0.00267 -0.00450
Na2 0.00205 0.00223 0.00325
Na3 0.00313 -0.00232 0.00251
P1 0.00497 -0.00381 0.00053
V1 -0.00078 0.00058 0.00618
V2 0.06781 0.08034 -0.24631
As1 0.00245 0.00046 -0.00587
Nb1 0.00008 0.00029 0.00570
Nb2 -0.00045 0.00269 0.00424
Cs1 0.00090 -0.00032 0.00319
Cs2 -0.00289 -0.00201 0.00153
Cs3 0.00011 0.00222 -0.00614
Cs4 -0.00077 0.00018 0.00346
Cs5 -0.00142 0.00190 0.00230
Cs6 0.00012 -0.00045 -0.00020
Cs7 -0.00032 0.00006 0.00108
Cs8 -0.00078 -0.00005 -0.00306
Cs9 0.00099 0.00044 0.00132
Cs10 0.00210 -0.00083 -0.00483
Cs11 0.00036 0.00021 0.00258
Cs12 0.00050 0.00094 -0.00395
Cs13 0.00211 -0.00082 -0.00032
Cs14 -0.00078 0.00025 0.00363
Cs15 -0.00031 0.00007 -0.00723

O19 moved by 0.01500 0.00000 0.00000
O1 -0.00369 -0.00195 -0.00252
O2 0.00274 0.00149 -0.00014
O3 -0.00037 -0.00049 -0.00084
O4 0.00054 0.00275 -0.00058
O5 -0.00001 -0.00077 0.00081
O6 -0.00144 -0.00022 -0.00062
O7 0.00930 -0.00857 -0.00075
O8 -0.00030 -0.00015 0.00000
O9 -0.00147 -0.00069 -0.00144
O10 0.00203 0.00051 0.00036
O11 0.00194 0.00152 0.00295
O12 -0.00034 0.00017 0.00189
O13 0.00156 -0.00048 -0.00168
O14 -0.01059 0.00706 0.01154
O15 -0.00027 -0.00035 -0.00165
O16 0.00203 0.00132 -0.00075
O17 0.00157 -0.02751 -0.00008
O18 0.00000 0.00141 -0.00032
O19 -0.07926 0.05905 -0.01154
O20 -0.00262 -0.00303 0.00205
O21 0.00049 -0.00200 0.00040
O22 -0.01449 0.01040 -0.00868
O23 -0.00084 0.00011 0.00056
O24 -0.00122 0.00258 0.00211
Na1 0.00013 -0.00053 -0.00009
Na2 0.00692 0.00048 0.00323
Na3 0.00041 0.00066 -0.00025
P1 0.00366 -0.00082 0.00098
V1 0.08196 -0.04902 0.00097
V2 -0.00158 -0.00130 -0.00052
As1 0.00381 0.00199 0.00009
Nb1 -0.00526 0.00512 0.00185
Nb2 -0.00168 -0.00056 0.00007
Cs1 0.00642 0.00106 0.00277
Cs2 -0.00089 0.00082 -0.00025
Cs3 0.00007 0.00068 0.00006
Cs4 -0.00086 0.00032 0.00025
Cs5 0.00076 -0.00139 0.00171
Cs6 -0.00004 0.00013 -0.00084
Cs7 0.00183 0.00164 -0.00024
Cs8 -0.00128 0.00045 -0.00076
Cs9 0.00047 0.00048 -0.00041
Cs10 -0.00036 -0.00005 0.00092
Cs11 0.00209 0.00139 0.00036
Cs12 -0.00003 0.00030 0.00064
Cs13 0.00125 -0.00127 -0.00052
Cs14 -0.00463 -0.00184 -0.00013
Cs15 0.00156 -0.00091 -0.00093

O19 moved by -0.01500 0.00000 0.00000
O1 -0.00131 -0.00013 -0.00038
O2 -0.00534 -0.00091 0.00007
O3 -0.00014 -0.00024 -0.00162
O4 0.00166 0.00304 -0.00112
O5 0.00018 0.00072 -0.00074
O6 0.00025 -0.00053 0.00015
O7 -0.00917 0.00347 -0.00173
O8 -0.00052 0.00012 -0.00004
O9 0.00120 -0.00169 -0.00324
O10 -0.00126 0.00129 0.00323
O11 -0.00032 0.00017 0.00057
O12 0.00036 -0.00011 0.00174
O13 -0.00332 0.00110 -0.00306
O14 0.01129 -0.00767 -0.00650
O15 -0.00213 0.00095 -0.00008
O16 0.00049 -0.00055 0.00052
O17 0.00056 0.02725 -0.00017
O18 0.00004 0.00135 -0.00044
O19 0.07868 -0.05705 0.01082
O20 0.00086 -0.00148 -0.00116
O21 0.00013 -0.00219 0.00021
O22 0.01299 -0.01215 0.00922
O23 -0.00041 0.00086 -0.00005
O24 -0.00152 0.00262 0.00226
Na1 0.00018 -0.00040 0.00013
Na2 -0.00705 0.00051 -0.00144
Na3 -0.00016 0.00001 0.00005
P1 -0.00050 0.00001 0.00107
V1 -0.08189 0.04833 -0.00270
V2 0.00079 -0.00146 0.00038
As1 0.00148 0.00064 0.00138
Nb1 0.00715 -0.00460 -0.00174
Nb2 0.00100 0.00008 0.00077
Cs1 -0.00449 -0.00074 -0.00257
Cs2 -0.00040 -0.00070 -0.00122
Cs3 0.00009 0.00056 0.00015
Cs4 0.00035 -0.00091 0.00144
Cs5 -0.00016 0.00069 -0.00187
Cs6 0.00131 0.00022 -0.00062
Cs7 -0.00256 -0.00132 0.00012
Cs8 -0.00030 0.00030 -0.00001
Cs9 -0.00014 -0.00050 -0.00060
Cs10 -0.00037 0.00009 0.00007
Cs11 -0.00238 -0.00008 -0.00046
Cs12 -0.00002 0.00019 0.00038
Cs13 0.00022 -0.00111 -0.00006
Cs14 0.00372 0.00241 -0.00003
Cs15 0.00091 -0.00048 -0.00104

O19 moved by 0.00045 0.01499 0.00000
O1 -0.00233 0.00087 -0.00102
O2 0.00227 0.00433 -0.00040
O3 -0.00024 0.00020 -0.00312
O4 0.00153 0.00501 -0.00188
O5 -0.00047 0.00585 -0.00201
O6 0.00075 0.00113 -0.00077
O7 -0.00723 -0.00064 -0.00167
O8 -0.00060 0.00062 0.00044
O9 -0.00063 -0.00026 -0.00036
O10 -0.00011 0.00412 0.00450
O11 0.00294 -0.00112 0.00376
O12 -0.00003 0.00069 0.00192
O13 -0.00057 -0.00412 -0.00218
O14 0.01816 0.01963 -0.04615
O15 -0.00067 -0.00087 -0.00093
O16 0.00176 -0.00106 -0.00007
O17 -0.05373 -0.00011 0.00292
O18 -0.00002 0.00091 -0.00016
O19 0.05893 -0.44011 0.00644
O20 0.00017 -0.00002 -0.00705
O21 0.00009 -0.00262 -0.00046
O22 0.02262 0.02284 0.04149
O23 -0.00056 0.00414 -0.00046
O24 -0.00168 0.00217 0.00263
Na1 0.00028 0.00011 -0.00007
Na2 0.00220 0.01101 0.00472
Na3 -0.00237 -0.00366 -0.00214
P1 0.00139 -0.00361 0.00049
V1 -0.04391 0.38349 -0.00150
V2 -0.00139 -0.00162 -0.00159
As1 0.00048 -0.00348 0.00498
Nb1 0.00220 -0.00747 -0.00078
Nb2 -0.00004 0.00144 -0.00035
Cs1 -0.00014 0.00615 -0.00049
Cs2 0.00096 -0.00397 -0.00351
Cs3 0.00022 0.00008 0.00020
Cs4 0.00239 -0.00492 0.00403
Cs5 -0.00209 0.00523 0.00091
Cs6 0.00062 -0.00082 -0.00121
Cs7 0.00008 -0.00519 0.00091
Cs8 -0.00026 -0.00016 0.00050
Cs9 -0.00198 -0.00435 0.00149
Cs10 -0.00047 0.00050 0.00036
Cs11 -0.00055 0.00606 -0.00181
Cs12 -0.00010 -0.00018 0.00049
Cs13 0.00106 0.00025 0.00112
Cs14 -0.00033 0.00262 0.00023
Cs15 0.00144 0.00092 -0.00236

O19 moved by -0.00045 -0.01499 0.00000
O1 -0.00265 -0.00289 -0.00186
O2 -0.00496 -0.00366 0.00030
O3 -0.00026 -0.00091 0.00066
O4 0.00068 0.00083 0.00015
O5 0.00074 -0.00581 0.00202
O6 -0.00194 -0.00184 0.00031
O7 0.00714 -0.00421 -0.00081
O8 -0.00022 -0.00066 -0.00047
O9 0.00035 -0.00209 -0.00428
O10 0.00090 -0.00224 -0.00089
O11 -0.00130 0.00274 -0.00025
O12 0.00006 -0.00061 0.00173
O13 -0.00119 0.00465 -0.00253
O14 -0.01675 -0.01999 0.04970
O15 -0.00173 0.00143 -0.00080
O16 0.00078 0.00179 -0.00016
O17 0.05437 -0.00121 -0.00310
O18 0.00006 0.00184 -0.00059
O19 -0.05279 0.40948 -0.00650
O20 -0.00191 -0.00440 0.00789
O21 0.00053 -0.00159 0.00106
O22 -0.02322 -0.02438 -0.03975
O23 -0.00069 -0.00309 0.00103
O24 -0.00107 0.00303 0.00176
Na1 0.00003 -0.00103 0.00010
Na2 -0.00265 -0.01000 -0.00335
Na3 0.00254 0.00430 0.00188
P1 0.00175 0.00272 0.00154
V1 0.03725 -0.35056 -0.00055
V2 0.00059 -0.00111 0.00146
As1 0.00481 0.00600 -0.00351
Nb1 -0.00029 0.00772 0.00089
Nb2 -0.00064 -0.00187 0.00116
Cs1 0.00227 -0.00573 0.00092
Cs2 -0.00218 0.00405 0.00197
Cs3 -0.00006 0.00115 0.00000
Cs4 -0.00283 0.00426 -0.00227
Cs5 0.00274 -0.00591 -0.00110
Cs6 0.00065 0.00113 -0.00026
Cs7 -0.00080 0.00479 -0.00093
Cs8 -0.00132 0.00089 -0.00126
Cs9 0.00225 0.00426 -0.00244
Cs10 -0.00026 -0.00044 0.00062
Cs11 0.00024 -0.00475 0.00170
Cs12 0.00006 0.00066 0.00053
Cs13 0.00042 -0.00259 -0.00168
Cs14 -0.00048 -0.00191 -0.00038
Cs15 0.00104 -0.00227 0.00039

O19 moved by 0.00408 0.00007 0.01443
O1 -0.00232 -0.00019 0.00006
O2 -0.00073 0.00077 -0.00236
O3 -0.00005 -0.00065 0.00212
O4 0.00116 0.00347 -0.00003
O5 0.00096 0.00021 -0.00077
O6 -0.00169 -0.00124 0.00117
O7 0.00431 -0.00611 -0.00423
O8 -0.00039 0.00044 0.00048
O9 -0.00075 0.00006 0.00020
O10 0.00040 0.00226 -0.00257
O11 0.00194 0.00238 0.00345
O12 0.00014 0.00035 0.00428
O13 0.00011 -0.00268 -0.00020
O14 0.00315 -0.02102 -0.00730
O15 -0.00140 0.00063 0.00003
O16 0.00133 -0.00020 0.00110
O17 0.00080 -0.00615 -0.00411
O18 -0.00042 0.00088 0.00159
O19 -0.03257 0.02192 -0.07720
O20 -0.00214 -0.00671 0.00672
O21 0.00006 -0.00283 0.00101
O22 -0.01020 0.02400 -0.01302
O23 -0.00056 -0.00099 0.00114
O24 -0.00195 0.00323 0.00423
Na1 0.00001 -0.00047 -0.00122
Na2 0.00496 0.00127 0.01061
Na3 -0.00035 0.00036 -0.00018
P1 0.00187 -0.00231 -0.00212
V1 0.02420 -0.01786 0.07541
V2 -0.00039 -0.00186 -0.00243
As1 0.00442 0.00477 -0.00381
Nb1 -0.00134 0.00217 0.00602
Nb2 0.00006 0.00067 -0.00298
Cs1 0.00628 0.00182 0.00562
Cs2 -0.00016 -0.00004 -0.00059
Cs3 0.00006 0.00067 -0.00113
Cs4 -0.00055 0.00001 0.00121
Cs5 0.00247 -0.00044 0.00089
Cs6 0.00053 -0.00039 -0.00189
Cs7 0.00030 0.00099 0.00246
Cs8 -0.00121 0.00087 -0.00128
Cs9 0.00039 0.00005 -0.00030
Cs10 -0.00025 0.00001 -0.00097
Cs11 -0.00064 -0.00033 0.00412
Cs12 -0.00002 0.00028 -0.00058
Cs13 0.00072 -0.00062 -0.00159
Cs14 -0.00174 -0.00005 0.00197
Cs15 0.00123 -0.00145 -0.00301

O19 moved by -0.00408 -0.00007 -0.01443
O1 -0.00267 -0.00189 -0.00295
O2 -0.00190 -0.00018 0.00230
O3 -0.00045 -0.00009 -0.00455
O4 0.00103 0.00231 -0.00167
O5 -0.00077 -0.00025 0.00082
O6 0.00047 0.00049 -0.00163
O7 -0.00429 0.00109 0.00171
O8 -0.00042 -0.00046 -0.00053
O9 0.00047 -0.00245 -0.00490
O10 0.00037 -0.00047 0.00621
O11 -0.00030 -0.00069 0.00007
O12 -0.00012 -0.00029 -0.00065
O13 -0.00188 0.00332 -0.00453
O14 -0.00224 0.02083 0.01243
O15 -0.00100 -0.00005 -0.00177
O16 0.00120 0.00096 -0.00133
O17 0.00162 0.00527 0.00388
O18 0.00047 0.00187 -0.00234
O19 0.03141 -0.01910 0.07583
O20 0.00036 0.00211 -0.00572
O21 0.00056 -0.00136 -0.00039
O22 0.00888 -0.02537 0.01349
O23 -0.00068 0.00194 -0.00062
O24 -0.00079 0.00197 0.00015
Na1 0.00030 -0.00045 0.00125
Na2 -0.00456 -0.00026 -0.00834
Na3 0.00058 0.00030 0.00000
P1 0.00127 0.00152 0.00417
V1 -0.02481 0.01620 -0.07695
V2 -0.00041 -0.00090 0.00229
As1 0.00091 -0.00209 0.00524
Nb1 0.00325 -0.00170 -0.00595
Nb2 -0.00074 -0.00116 0.00382
Cs1 -0.00446 -0.00153 -0.00539
Cs2 -0.00112 0.00017 -0.00086
Cs3 0.00009 0.00056 0.00134
Cs4 0.00005 -0.00060 0.00045
Cs5 -0.00172 -0.00027 -0.00110
Cs6 0.00074 0.00074 0.00043
Cs7 -0.00104 -0.00068 -0.00258
Cs8 -0.00038 -0.00013 0.00052
Cs9 -0.00006 -0.00007 -0.00072
Cs10 -0.00049 0.00004 0.00196
Cs11 0.00043 0.00161 -0.00431
Cs12 -0.00002 0.00021 0.00161
Cs13 0.00075 -0.00176 0.00102
Cs14 0.00086 0.00065 -0.00214
Cs15 0.00124 0.00004 0.00102

O20 moved by 0.01500 0.00000 0.00000
O1 -0.00206 -0.00101 -0.00172
O2 0.00073 0.00099 0.00149
O3 -0.01362 -0.00292 0.00008
O4 0.00119 0.00280 -0.00085
O5 0.00098 -0.00047 -0.00118
O6 0.02123 0.02006 -0.02020
O7 0.00413 -0.00309 -0.00371
O8 0.00006 -0.00054 0.00051
O9 -0.00009 -0.00119 -0.00223
O10 0.00039 0.00082 0.00091
O11 0.00496 0.00415 0.00345
O12 0.00054 -0.00019 0.00303
O13 -0.00091 0.00038 -0.00274
O14 0.00045 -0.00024 0.00217
O15 0.00191 -0.00107 -0.00165
O16 0.00083 0.00032 -0.00074
O17 -0.00087 -0.00085 0.00108
O18 0.00047 0.00194 0.00036
O19 -0.00164 0.00136 -0.00102
O20 -0.11367 -0.09688 0.09633
O21 0.00015 -0.00199 0.00008
O22 -0.00165 -0.00047 -0.00046
O23 -0.01366 -0.00086 0.00314
O24 -0.00167 0.00258 0.00256
Na1 0.00041 -0.00039 -0.00139
Na2 0.00797 0.00573 -0.00485
Na3 0.00041 0.00096 -0.00025
P1 0.00099 -0.00035 0.00061
V1 0.00193 -0.00011 -0.00044
V2 -0.00457 -0.00243 -0.00243
As1 0.10328 0.07182 -0.07085
Nb1 -0.00258 0.00148 0.00174
Nb2 0.00028 -0.00046 0.00070
Cs1 0.00114 0.00013 0.00001
Cs2 -0.00132 -0.00137 -0.00191
Cs3 0.00046 0.00070 -0.00033
Cs4 -0.00023 -0.00024 0.00098
Cs5 0.00370 -0.00031 -0.00044
Cs6 0.00074 0.00019 -0.00034
Cs7 0.00227 0.00095 0.00080
Cs8 -0.00402 0.00160 -0.00176
Cs9 0.00017 0.00000 -0.00016
Cs10 -0.00133 0.00118 0.00205
Cs11 -0.00019 0.00061 0.00044
Cs12 -0.00064 -0.00063 0.00140
Cs13 0.00058 -0.00123 -0.00026
Cs14 -0.00117 0.00037 0.00002
Cs15 0.00351 -0.00189 -0.00201

O20 moved by -0.01500 0.00000 0.00000
O1 -0.00293 -0.00106 -0.00117
O2 -0.00333 -0.00039 -0.00158
O3 0.01316 0.00230 -0.00281
O4 0.00100 0.00300 -0.00086
O5 -0.00080 0.00044 0.00121
O6 -0.02304 -0.02136 0.02030
O7 -0.00412 -0.00194 0.00115
O8 -0.00090 0.00049 -0.00054
O9 -0.00020 -0.00117 -0.00243
O10 0.00039 0.00101 0.00267
O11 -0.00332 -0.00243 0.00010
O12 -0.00054 0.00025 0.00064
O13 -0.00085 0.00021 -0.00200
O14 0.00048 -0.00022 0.00257
O15 -0.00429 0.00166 -0.00007
O16 0.00171 0.00044 0.00052
O17 0.00284 0.00000 -0.00135
O18 -0.00045 0.00082 -0.00108
O19 0.00185 -0.00083 0.00061
O20 0.11159 0.09399 -0.09699
O21 0.00047 -0.00220 0.00052
O22 0.00041 -0.00115 0.00120
O23 0.01245 0.00210 -0.00271
O24 -0.00107 0.00260 0.00180
Na1 -0.00007 -0.00053 0.00141
Na2 -0.00827 -0.00426 0.00559
Na3 -0.00015 -0.00031 0.00002
P1 0.00216 -0.00049 0.00141
V1 -0.00284 0.00108 -0.00121
V2 0.00377 -0.00035 0.00224
As1 -0.09737 -0.07117 0.07427
Nb1 0.00447 -0.00103 -0.00159
Nb2 -0.00098 0.00000 0.00015
Cs1 0.00109 0.00030 0.00050
Cs2 0.00003 0.00148 0.00042
Cs3 -0.00027 0.00052 0.00055
Cs4 -0.00026 -0.00039 0.00073
Cs5 -0.00333 -0.00022 0.00004
Cs6 0.00052 0.00014 -0.00111
Cs7 -0.00299 -0.00070 -0.00089
Cs8 0.00271 -0.00091 0.00104
Cs9 0.00014 -0.00005 -0.00084
Cs10 0.00058 -0.00113 -0.00109
Cs11 -0.00021 0.00074 -0.00040
Cs12 0.00058 0.00113 -0.00039
Cs13 0.00089 -0.00114 -0.00031
Cs14 0.00030 0.00024 -0.00017
Cs15 -0.00102 0.00046 -0.00001

O20 moved by 0.00045 0.01499 0.00000
O1 -0.00259 -0.00126 -0.00198
O2 0.00002 -0.00075 0.00019
O3 -0.00214 -0.01133 -0.01057
O4 0.00098 0.00285 -0.00149
O5 -0.00154 -0.00051 0.00170
O6 0.01493 -0.00387 -0.00760
O7 0.00106 -0.00607 -0.00355
O8 -0.00162 0.00506 -0.00007
O9 0.00001 -0.00177 -0.00287
O10 0.00016 0.00075 0.00124
O11 0.00535 0.00445 0.00450
O12 -0.00018 -0.00031 0.00097
O13 -0.00096 0.00042 -0.00283
O14 0.00114 0.00104 0.00039
O15 -0.00290 0.00121 -0.00014
O16 0.00079 0.00040 -0.00048
O17 -0.00014 0.00075 -0.00038
O18 0.00120 0.00110 0.00121
O19 -0.00072 0.00250 -0.00461
O20 -0.09679 -0.24525 0.17343
O21 0.00065 -0.00086 -0.00025
O22 -0.00072 0.00286 -0.00075
O23 0.00207 0.03905 -0.01677
O24 -0.00180 0.00202 0.00461
Na1 0.00047 0.00128 -0.00088
Na2 0.00592 0.00998 -0.00575
Na3 0.00259 -0.00359 -0.00188
P1 0.00159 0.00013 0.00216
V1 0.00046 -0.00357 0.00200
V2 -0.00173 -0.00645 -0.00346
As1 0.07411 0.19574 -0.13126
Nb1 0.00087 0.00398 0.00013
Nb2 0.00043 -0.00170 -0.00006
Cs1 0.00119 0.00065 0.00092
Cs2 -0.00249 -0.00291 -0.00228
Cs3 0.00125 -0.00124 0.00219
Cs4 -0.00028 -0.00073 0.00113
Cs5 0.00077 0.00246 -0.00078
Cs6 0.00056 0.00024 0.00025
Cs7 -0.00036 0.00572 0.00229
Cs8 -0.00161 0.00382 -0.00158
Cs9 0.00019 -0.00044 -0.00028
Cs10 -0.00033 0.00201 0.00018
Cs11 -0.00031 0.00112 0.00062
Cs12 -0.00071 -0.00128 0.00153
Cs13 0.00066 -0.00136 -0.00023
Cs14 -0.00065 -0.00052 0.00047
Cs15 0.00114 0.00416 0.00072

O20 moved by -0.00045 -0.01499 0.00000
O1 -0.00240 -0.00080 -0.00091
O2 -0.00264 0.00137 -0.00027
O3 0.00168 0.01084 0.00794
O4 0.00122 0.00297 -0.00021
O5 0.00173 0.00052 -0.00166
O6 -0.01626 0.00332 0.00720
O7 -0.00108 0.00106 0.00106
O8 0.00083 -0.00506 0.00003
O9 -0.00029 -0.00061 -0.00180
O10 0.00062 0.00108 0.00239
O11 -0.00367 -0.00279 -0.00099
O12 0.00020 0.00038 0.00265
O13 -0.00079 0.00016 -0.00188
O14 -0.00021 -0.00149 0.00433
O15 0.00048 -0.00064 -0.00160
O16 0.00173 0.00036 0.00025
O17 0.00207 -0.00160 0.00012
O18 -0.00113 0.00163 -0.00195
O19 0.00093 -0.00199 0.00417
O20 0.10081 0.24930 -0.18429
O21 -0.00003 -0.00332 0.00087
O22 -0.00052 -0.00448 0.00139
O23 -0.00335 -0.03945 0.01788
O24 -0.00095 0.00317 -0.00019
Na1 -0.00015 -0.00217 0.00092
Na2 -0.00597 -0.00854 0.00637
Na3 -0.00241 0.00422 0.00170
P1 0.00156 -0.00097 -0.00010
V1 -0.00132 0.00455 -0.00360
V2 0.00091 0.00369 0.00331
As1 -0.07498 -0.20156 0.14451
Nb1 0.00104 -0.00358 -0.00005
Nb2 -0.00110 0.00123 0.00086
Cs1 0.00104 -0.00021 -0.00042
Cs2 0.00126 0.00298 0.00081
Cs3 -0.00111 0.00243 -0.00201
Cs4 -0.00021 0.00010 0.00058
Cs5 -0.00006 -0.00309 0.00049
Cs6 0.00071 0.00009 -0.00170
Cs7 -0.00039 -0.00561 -0.00258
Cs8 0.00005 -0.00309 0.00083
Cs9 0.00012 0.00039 -0.00072
Cs10 -0.00041 -0.00193 0.00081
Cs11 -0.00009 0.00023 -0.00059
Cs12 0.00067 0.00174 -0.00051
Cs13 0.00081 -0.00100 -0.00034
Cs14 -0.00024 0.00114 -0.00063
Cs15 0.00132 -0.00502 -0.00243

O20 moved by 0.00408 0.00007 0.01443
O1 -0.00217 -0.00117 0.00069
O2 0.00143 0.00104 0.00048
O3 -0.00781 -0.01843 0.03534
O4 0.00127 0.00218 0.00136
O5 -0.00168 0.00115 -0.00193
O6 -0.00862 -0.00130 -0.01172
O7 -0.00208 -0.00122 -0.00002
O8 0.00036 -0.00176 -0.00124
O9 -0.00007 -0.00051 -0.00018
O10 0.00023 0.00103 0.00581
O11 -0.00008 -0.00084 -0.00307
O12 0.00134 -0.00018 0.00469
O13 -0.00019 -0.00052 0.00143
O14 -0.00049 -0.00092 0.00570
O15 -0.00103 -0.00029 -0.00314
O16 0.00071 0.00059 0.00119
O17 0.00280 -0.00141 0.00029
O18 0.00181 0.00291 -0.00227
O19 0.00117 -0.00663 0.00534
O20 0.06334 0.14365 -0.21595
O21 -0.00011 -0.00295 0.00212
O22 -0.00143 -0.00177 -0.00211
O23 -0.00266 -0.00924 -0.01096
O24 -0.00227 0.00507 0.00515
Na1 -0.00257 -0.00280 -0.00259
Na2 -0.00350 -0.00358 0.00933
Na3 -0.00018 0.00027 0.00294
P1 0.00123 -0.00025 -0.00328
V1 -0.00127 0.00647 -0.00246
V2 -0.00119 -0.00020 0.00458
As1 -0.04137 -0.11261 0.17714
Nb1 0.00151 -0.00186 -0.00228
Nb2 0.00077 -0.00057 -0.00433
Cs1 0.00033 0.00049 -0.00224
Cs2 -0.00087 0.00008 0.00236
Cs3 -0.00159 0.00298 -0.00127
Cs4 -0.00085 -0.00029 -0.00120
Cs5 0.00065 -0.00062 0.00377
Cs6 0.00116 0.00063 -0.00419
Cs7 -0.00017 0.00094 0.00561
Cs8 -0.00086 -0.00027 0.00380
Cs9 0.00046 0.00023 -0.00261
Cs10 0.00142 -0.00136 -0.00020
Cs11 0.00035 0.00063 -0.00235
Cs12 0.00087 0.00123 -0.00012
Cs13 0.00049 -0.00128 -0.00162
Cs14 -0.00018 0.00063 -0.00055
Cs15 0.00160 0.00258 0.00483

O20 moved by -0.00408 -0.00007 -0.01443
O1 -0.00282 -0.00089 -0.00359
O2 -0.00407 -0.00042 -0.00054
O3 0.00710 0.01717 -0.03646
O4 0.00093 0.00362 -0.00309
O5 0.00189 -0.00118 0.00201
O6 0.00751 0.00067 0.01106
O7 0.00209 -0.00377 -0.00247
O8 -0.00118 0.00175 0.00120
O9 -0.00021 -0.00186 -0.00451
O10 0.00055 0.00079 -0.00219
O11 0.00169 0.00249 0.00661
O12 -0.00131 0.00024 -0.00108
O13 -0.00157 0.00112 -0.00616
O14 0.00142 0.00045 -0.00097
O15 -0.00137 0.00087 0.00141
O16 0.00181 0.00016 -0.00143
O17 -0.00087 0.00055 -0.00054
O18 -0.00177 -0.00015 0.00149
O19 -0.00096 0.00723 -0.00580
O20 -0.06066 -0.14098 0.21197
O21 0.00074 -0.00125 -0.00152
O22 0.00021 0.00014 0.00286
O23 0.00139 0.01033 0.01129
O24 -0.00047 0.00014 -0.00079
Na1 0.00286 0.00185 0.00262
Na2 0.00321 0.00488 -0.00830
Na3 0.00040 0.00037 -0.00319
P1 0.00192 -0.00059 0.00535
V1 0.00040 -0.00553 0.00079
V2 0.00039 -0.00257 -0.00471
As1 0.04219 0.10814 -0.17112
Nb1 0.00039 0.00227 0.00235
Nb2 -0.00145 0.00011 0.00518
Cs1 0.00191 -0.00007 0.00276
Cs2 -0.00040 0.00001 -0.00389
Cs3 0.00173 -0.00173 0.00150
Cs4 0.00037 -0.00033 0.00292
Cs5 -0.00006 0.00002 -0.00411
Cs6 0.00011 -0.00029 0.00272
Cs7 -0.00057 -0.00098 -0.00613
Cs8 -0.00066 0.00099 -0.00455
Cs9 -0.00016 -0.00027 0.00163
Cs10 -0.00214 0.00141 0.00121
Cs11 -0.00074 0.00071 0.00239
Cs12 -0.00091 -0.00075 0.00117
Cs13 0.00098 -0.00109 0.00106
Cs14 -0.00070 -0.00001 0.00039
Cs15 0.00085 -0.00383 -0.00677

O21 moved by 0.01500 0.00000 0.00000
O1 0.00113 -0.00124 -0.00078
O2 -0.00216 0.00115 0.00046
O3 -0.00139 0.00107 -0.00186
O4 0.00678 0.00620 -0.00058
O5 -0.00004 -0.00017 -0.00023
O6 -0.00166 -0.00054 0.00034
O7 -0.00012 -0.00218 -0.00148
O8 0.00229 -0.00162 -0.00120
O9 0.00038 -0.00049 -0.00218
O10 -0.00149 0.00087 0.00118
O11 0.00063 0.00075 0.00125
O12 0.00235 0.00137 0.00194
O13 -0.01009 -0.00178 -0.01680
O14 0.00245 0.00055 0.00139
O15 0.00009 0.00020 -0.00030
O16 0.00874 0.02075 -0.00227
O17 0.00176 -0.00149 0.00040
O18 0.00043 0.00069 -0.00080
O19 0.00029 0.00004 -0.00052
O20 -0.00104 -0.00191 0.00005
O21 -0.06913 -0.09342 0.01860
O22 -0.00062 -0.00098 0.00015
O23 -0.00184 0.00128 -0.00099
O24 -0.01772 0.00106 0.01739
Na1 0.00077 -0.00126 -0.00012
Na2 -0.00029 0.00042 0.00079
Na3 0.00007 0.00049 0.00041
P1 -0.00369 -0.00456 0.00125
V1 -0.00153 0.00084 -0.00011
V2 -0.00170 -0.00011 0.00012
As1 0.00453 0.00027 0.00143
Nb1 0.00222 -0.00029 0.00051
Nb2 0.07656 0.07197 -0.00765
Cs1 0.00158 -0.00033 0.00033
Cs2 -0.00060 0.00008 -0.00098
Cs3 0.00462 0.00142 -0.00296
Cs4 0.00054 0.00008 -0.00189
Cs5 0.00037 -0.00039 -0.00007
Cs6 0.00260 -0.00168 -0.00076
Cs7 -0.00065 0.00010 0.00022
Cs8 -0.00132 0.00002 -0.00002
Cs9 0.00134 0.00011 -0.00066
Cs10 -0.00086 -0.00063 -0.00030
Cs11 -0.00083 0.00015 0.00059
Cs12 -0.00094 0.00168 -0.00206
Cs13 -0.00438 0.00131 -0.00048
Cs14 -0.00018 0.00045 0.00064
Cs15 0.00175 -0.00032 -0.00134

O21 moved by -0.01500 0.00000 0.00000
O1 -0.00610 -0.00079 -0.00211
O2 -0.00047 -0.00052 -0.00054
O3 0.00088 -0.00177 -0.00058
O4 -0.00452 -0.00033 -0.00113
O5 0.00024 0.00016 0.00027
O6 0.00046 -0.00019 -0.00080
O7 0.00012 -0.00281 -0.00103
O8 -0.00309 0.00156 0.00114
O9 -0.00069 -0.00185 -0.00248
O10 0.00227 0.00097 0.00242
O11 0.00099 0.00092 0.00226
O12 -0.00232 -0.00128 0.00169
O13 0.00820 0.00247 0.01177
O14 -0.00153 -0.00103 0.00336
O15 -0.00248 0.00038 -0.00143
O16 -0.00594 -0.02044 0.00212
O17 0.00018 0.00062 -0.00066
O18 -0.00039 0.00205 0.00005
O19 -0.00007 0.00049 0.00010
O20 -0.00072 -0.00260 0.00085
O21 0.06861 0.08886 -0.01774
O22 -0.00061 -0.00066 0.00057
O23 0.00058 -0.00028 0.00151
O24 0.01478 0.00426 -0.01289
Na1 -0.00043 0.00031 0.00014
Na2 -0.00029 0.00059 0.00043
Na3 0.00014 0.00016 -0.00062
P1 0.00683 0.00364 0.00081
V1 0.00066 0.00014 -0.00156
V2 0.00089 -0.00261 -0.00026
As1 0.00077 0.00233 0.00002
Nb1 -0.00031 0.00069 -0.00041
Nb2 -0.07606 -0.07192 0.00851
Cs1 0.00067 0.00074 0.00020
Cs2 -0.00066 0.00002 -0.00050
Cs3 -0.00428 -0.00011 0.00290
Cs4 -0.00094 -0.00068 0.00365
Cs5 0.00038 -0.00028 -0.00019
Cs6 -0.00134 0.00190 -0.00071
Cs7 -0.00009 0.00012 -0.00033
Cs8 -0.00026 0.00071 -0.00073
Cs9 -0.00121 -0.00011 -0.00021
Cs10 0.00011 0.00067 0.00127
Cs11 0.00042 0.00118 -0.00055
Cs12 0.00080 -0.00117 0.00300
Cs13 0.00582 -0.00364 -0.00009
Cs14 -0.00071 0.00018 -0.00078
Cs15 0.00072 -0.00106 -0.00066

O21 moved by 0.00045 0.01499 0.00000
O1 -0.00494 0.00258 -0.00114
O2 -0.00055 0.00117 -0.00001
O3 -0.00033 0.00294 -0.00355
O4 0.00438 0.00483 -0.00107
O5 -0.00024 -0.00128 0.00029
O6 -0.00120 0.00060 -0.00051
O7 -0.00047 -0.00039 -0.00136
O8 0.00083 -0.00472 -0.00252
O9 -0.00033 0.00408 -0.00139
O10 -0.00037 0.00299 0.00719
O11 0.00046 0.00074 0.00125
O12 0.00049 0.00290 0.00098
O13 -0.01378 0.01051 -0.05391
O14 0.00051 -0.00285 0.00275
O15 -0.00041 -0.00045 -0.00039
O16 0.05591 -0.00445 0.00862
O17 0.00046 -0.00160 -0.00039
O18 -0.00176 -0.00019 0.00314
O19 0.00021 -0.00024 -0.00100
O20 -0.00078 -0.00102 -0.00048
O21 -0.08905 -0.39334 0.03741
O22 -0.00037 -0.00122 0.00033
O23 -0.00120 0.00102 -0.00112
O24 -0.02656 0.03319 0.03763
Na1 0.00203 -0.00518 -0.00072
Na2 -0.00028 0.00004 0.00078
Na3 0.00011 0.00090 0.00038
P1 0.00286 -0.00672 0.00185
V1 -0.00048 0.00128 -0.00101
V2 -0.00019 0.00349 -0.00197
As1 0.00361 -0.00002 0.00299
Nb1 0.00077 -0.00124 -0.00308
Nb2 0.06921 0.33978 -0.03112
Cs1 0.00290 -0.00353 0.00148
Cs2 -0.00064 0.00054 -0.00041
Cs3 -0.00044 0.00366 0.00212
Cs4 -0.00035 0.00532 -0.00191
Cs5 0.00037 -0.00074 0.00006
Cs6 0.00012 0.00327 0.00117
Cs7 -0.00036 -0.00025 -0.00002
Cs8 -0.00098 -0.00041 0.00017
Cs9 0.00241 0.00555 -0.00154
Cs10 -0.00157 -0.00446 -0.00143
Cs11 -0.00153 -0.00323 0.00140
Cs12 0.00184 0.00372 0.00181
Cs13 -0.00056 0.00088 -0.00015
Cs14 -0.00107 0.00151 0.00228
Cs15 0.00136 0.00002 -0.00384

O21 moved by -0.00045 -0.01499 0.00000
O1 -0.00009 -0.00470 -0.00176
O2 -0.00206 -0.00057 -0.00007
O3 -0.00016 -0.00372 0.00104
O4 -0.00220 0.00089 -0.00063
O5 0.00043 0.00127 -0.00024
O6 0.00000 -0.00136 0.00005
O7 0.00047 -0.00462 -0.00114
O8 -0.00166 0.00475 0.00253
O9 0.00011 -0.00650 -0.00330
O10 0.00114 -0.00122 -0.00355
O11 0.00118 0.00093 0.00229
O12 -0.00049 -0.00290 0.00262
O13 0.01238 -0.00977 0.05028
O14 0.00042 0.00244 0.00196
O15 -0.00200 0.00105 -0.00135
O16 -0.05460 0.00567 -0.00911
O17 0.00149 0.00076 0.00013
O18 0.00181 0.00298 -0.00392
O19 0.00001 0.00081 0.00060
O20 -0.00098 -0.00350 0.00138
O21 0.09732 0.41555 -0.04028
O22 -0.00086 -0.00041 0.00038
O23 -0.00003 -0.00006 0.00167
O24 0.02438 -0.02831 -0.03403
Na1 -0.00176 0.00427 0.00079
Na2 -0.00030 0.00098 0.00043
Na3 0.00010 -0.00025 -0.00060
P1 0.00031 0.00602 0.00024
V1 -0.00040 -0.00035 -0.00063
V2 -0.00060 -0.00630 0.00184
As1 0.00170 0.00268 -0.00150
Nb1 0.00112 0.00167 0.00317
Nb2 -0.07740 -0.36796 0.03531
Cs1 -0.00071 0.00398 -0.00102
Cs2 -0.00062 -0.00044 -0.00108
Cs3 0.00068 -0.00239 -0.00202
Cs4 -0.00008 -0.00592 0.00373
Cs5 0.00038 0.00008 -0.00033
Cs6 0.00120 -0.00189 -0.00256
Cs7 -0.00038 0.00048 -0.00010
Cs8 -0.00060 0.00117 -0.00095
Cs9 -0.00216 -0.00557 0.00058
Cs10 0.00088 0.00453 0.00247
Cs11 0.00119 0.00459 -0.00141
Cs12 -0.00195 -0.00319 -0.00085
Cs13 0.00212 -0.00332 -0.00041
Cs14 0.00020 -0.00091 -0.00246
Cs15 0.00112 -0.00144 0.00187

O21 moved by 0.00408 0.00007 0.01443
O1 -0.00198 -0.00083 -0.00417
O2 -0.00144 0.00120 0.00170
O3 -0.00018 -0.00181 -0.00034
O4 0.00252 0.00490 -0.00524
O5 -0.00046 -0.00080 0.00181
O6 -0.00066 -0.00124 0.00119
O7 -0.00035 -0.00147 0.00003
O8 -0.00088 0.00288 0.00285
O9 0.00049 -0.00167 -0.00419
O10 -0.00010 0.00295 0.00464
O11 0.00154 0.00155 0.00407
O12 0.00000 -0.00158 -0.00218
O13 -0.00881 -0.01816 -0.01267
O14 0.00059 -0.00220 0.00447
O15 -0.00122 0.00099 0.00016
O16 -0.00280 0.00977 -0.00629
O17 0.00152 -0.00159 0.00157
O18 0.00003 0.00217 -0.00118
O19 0.00025 -0.00053 0.00038
O20 -0.00113 -0.00269 0.00221
O21 -0.00173 0.00705 -0.04560
O22 0.00023 -0.00021 0.00271
O23 -0.00051 -0.00010 0.00225
O24 0.00458 0.00983 -0.00928
Na1 0.00017 -0.00011 0.00081
Na2 -0.00033 0.00056 -0.00053
Na3 0.00003 0.00035 -0.00154
P1 0.00026 -0.00205 0.00710
V1 -0.00134 0.00137 -0.00391
V2 -0.00092 -0.00445 -0.00140
As1 0.00281 0.00272 -0.00181
Nb1 0.00188 -0.00059 -0.00393
Nb2 0.01364 -0.00887 0.06290
Cs1 0.00088 0.00027 0.00018
Cs2 -0.00058 0.00000 -0.00269
Cs3 -0.00305 0.00035 0.00575
Cs4 -0.00164 -0.00057 0.00027
Cs5 0.00036 -0.00039 -0.00147
Cs6 0.00111 0.00127 0.00223
Cs7 -0.00054 -0.00019 -0.00133
Cs8 -0.00077 0.00094 -0.00162
Cs9 0.00010 0.00017 0.00262
Cs10 -0.00055 0.00008 0.00108
Cs11 0.00000 0.00079 0.00047
Cs12 -0.00185 0.00164 0.00000
Cs13 -0.00042 -0.00060 0.00200
Cs14 -0.00014 0.00071 -0.00149
Cs15 0.00141 -0.00183 -0.00258

O21 moved by -0.00408 -0.00007 -0.01443
O1 -0.00300 -0.00121 0.00129
O2 -0.00119 -0.00056 -0.00177
O3 -0.00032 0.00111 -0.00210
O4 -0.00031 0.00093 0.00352
O5 0.00066 0.00078 -0.00176
O6 -0.00053 0.00052 -0.00165
O7 0.00034 -0.00351 -0.00254
O8 0.00005 -0.00296 -0.00291
O9 -0.00078 -0.00066 -0.00047
O10 0.00086 -0.00109 -0.00103
O11 0.00008 0.00011 -0.00055
O12 0.00001 0.00168 0.00585
O13 0.00690 0.01851 0.00764
O14 0.00036 0.00173 0.00026
O15 -0.00119 -0.00042 -0.00189
O16 0.00576 -0.00906 0.00623
O17 0.00044 0.00071 -0.00182
O18 -0.00001 0.00056 0.00046
O19 -0.00003 0.00106 -0.00081
O20 -0.00062 -0.00182 -0.00132
O21 0.00157 -0.01355 0.04647
O22 -0.00146 -0.00142 -0.00199
O23 -0.00074 0.00110 -0.00173
O24 -0.00749 -0.00456 0.01407
Na1 0.00016 -0.00085 -0.00080
Na2 -0.00026 0.00045 0.00175
Na3 0.00018 0.00031 0.00133
P1 0.00289 0.00116 -0.00511
V1 0.00045 -0.00038 0.00225
V2 0.00013 0.00175 0.00124
As1 0.00248 -0.00013 0.00327
Nb1 0.00004 0.00099 0.00402
Nb2 -0.01383 0.01092 -0.06264
Cs1 0.00137 0.00014 0.00034
Cs2 -0.00068 0.00011 0.00121
Cs3 0.00340 0.00093 -0.00567
Cs4 0.00130 -0.00001 0.00166
Cs5 0.00039 -0.00029 0.00121
Cs6 0.00015 -0.00108 -0.00371
Cs7 -0.00020 0.00041 0.00122
Cs8 -0.00081 -0.00021 0.00086
Cs9 0.00018 -0.00019 -0.00358
Cs10 -0.00020 -0.00006 -0.00013
Cs11 -0.00041 0.00054 -0.00041
Cs12 0.00171 -0.00113 0.00092
Cs13 0.00188 -0.00174 -0.00256
Cs14 -0.00074 -0.00007 0.00134
Cs15 0.00106 0.00047 0.00059

O22 moved by 0.01500 0.00000 0.00000
O1 -0.00234 -0.00116 -0.00041
O2 0.00196 -0.00004 -0.00006
O3 -0.00045 -0.00011 -0.00058
O4 0.00101 0.00257 0.00028
O5 0.00571 0.00700 -0.00296
O6 -0.00179 -0.00028 -0.00072
O7 0.00032 -0.00384 -0.00209
O8 0.00083 0.00222 0.00076
O9 -0.00031 -0.00084 -0.00124
O10 0.00004 0.00080 -0.00151
O11 0.01067 -0.00087 0.01213
O12 0.00014 0.00000 0.00348
O13 0.00006 -0.00032 -0.00283
O14 -0.02143 -0.01831 0.01780
O15 0.00284 -0.00017 -0.00158
O16 0.00069 0.00038 0.00077
O17 0.02770 0.00559 0.01604
O18 -0.00089 0.00034 0.00273
O19 -0.01358 0.02365 -0.00623
O20 -0.00191 -0.00232 -0.00012
O21 0.00031 -0.00185 0.00118
O22 -0.14803 -0.07796 -0.14778
O23 -0.00260 0.00250 0.00147
O24 -0.00169 0.00299 0.00364
Na1 0.00021 -0.00022 -0.00081
Na2 0.00328 0.00674 0.00131
Na3 0.00771 0.00278 0.00319
P1 0.00166 -0.00044 -0.00108
V1 0.13997 0.05791 0.10950
V2 -0.00575 -0.00394 -0.00718
As1 0.00420 -0.00024 0.00036
Nb1 -0.00345 -0.00248 0.00472
Nb2 0.00029 -0.00079 -0.00100
Cs1 -0.00091 -0.00110 -0.00119
Cs2 -0.00213 0.00287 0.00318
Cs3 0.00024 0.00034 -0.00115
Cs4 -0.00202 0.00119 -0.00056
Cs5 -0.00202 -0.00193 0.00212
Cs6 0.00061 0.00021 -0.00132
Cs7 0.00223 -0.00275 0.00158
Cs8 -0.00138 0.00036 -0.00075
Cs9 0.00104 0.00069 -0.00048
Cs10 -0.00044 0.00033 -0.00028
Cs11 0.00125 0.00004 -0.00055
Cs12 -0.00020 0.00003 -0.00015
Cs13 0.00052 -0.00138 -0.00192
Cs14 -0.00533 0.00188 0.00290
Cs15 0.00316 -0.00008 -0.00254

O22 moved by -0.01500 0.00000 0.00000
O1 -0.00266 -0.00091 -0.00248
O2 -0.00455 0.00066 -0.00001
O3 -0.00005 -0.00062 -0.00188
O4 0.00119 0.00324 -0.00199
O5 -0.00548 -0.00691 0.00299
O6 0.00060 -0.00046 0.00025
O7 -0.00033 -0.00119 -0.00041
O8 -0.00165 -0.00223 -0.00079
O9 0.00003 -0.00153 -0.00343
O10 0.00073 0.00103 0.00511
O11 -0.00896 0.00250 -0.00849
O12 -0.00012 0.00007 0.00017
O13 -0.00181 0.00091 -0.00195
O14 0.02251 0.01809 -0.01299
O15 -0.00519 0.00075 -0.00015
O16 0.00184 0.00037 -0.00100
O17 -0.02596 -0.00672 -0.01689
O18 0.00092 0.00240 -0.00346
O19 0.01390 -0.02305 0.00603
O20 0.00015 -0.00218 0.00100
O21 0.00032 -0.00235 -0.00057
O22 0.14717 0.07841 0.15309
O23 0.00135 -0.00153 -0.00096
O24 -0.00105 0.00220 0.00074
Na1 0.00010 -0.00070 0.00084
Na2 -0.00372 -0.00586 -0.00005
Na3 -0.00698 -0.00167 -0.00289
P1 0.00150 -0.00040 0.00312
V1 -0.14200 -0.05941 -0.11604
V2 0.00492 0.00117 0.00699
As1 0.00109 0.00286 0.00111
Nb1 0.00532 0.00286 -0.00459
Nb2 -0.00097 0.00032 0.00185
Cs1 0.00312 0.00154 0.00169
Cs2 0.00071 -0.00272 -0.00463
Cs3 -0.00008 0.00089 0.00136
Cs4 0.00151 -0.00181 0.00227
Cs5 0.00274 0.00127 -0.00238
Cs6 0.00065 0.00012 -0.00014
Cs7 -0.00295 0.00299 -0.00169
Cs8 -0.00020 0.00038 -0.00001
Cs9 -0.00072 -0.00073 -0.00052
Cs10 -0.00030 -0.00027 0.00126
Cs11 -0.00161 0.00131 0.00058
Cs12 0.00015 0.00045 0.00117
Cs13 0.00096 -0.00099 0.00134
Cs14 0.00459 -0.00126 -0.00310
Cs15 -0.00068 -0.00131 0.00059

O22 moved by 0.00045 0.01499 0.00000
O1 -0.00228 -0.00096 -0.00051
O2 -0.00201 0.00162 -0.00130
O3 -0.00010 0.00119 0.00044
O4 0.00110 0.00276 -0.00006
O5 0.00618 0.00483 -0.00353
O6 -0.00166 0.00131 0.00004
O7 -0.00116 0.00094 -0.00073
O8 0.00013 -0.00206 0.00158
O9 -0.00029 -0.00071 -0.00140
O10 0.00027 0.00090 -0.00140
O11 -0.00044 -0.00090 0.00009
O12 0.00016 0.00014 0.00322
O13 -0.00045 -0.00024 -0.00121
O14 -0.01661 -0.02080 0.01337
O15 -0.00111 -0.00057 -0.00070
O16 0.00110 0.00030 0.00065
O17 0.02085 -0.01267 -0.00769
O18 -0.00024 0.00108 0.00070
O19 0.01080 0.02414 0.02164
O20 -0.00057 0.00141 -0.00067
O21 0.00015 -0.00250 0.00101
O22 -0.08243 -0.12540 -0.13017
O23 -0.00195 0.00628 0.00498
O24 -0.00163 0.00308 0.00316
Na1 0.00004 -0.00061 -0.00060
Na2 0.00364 0.00004 0.00415
Na3 0.00267 0.00680 0.00218
P1 0.00154 -0.00077 -0.00071
V1 0.05966 0.12511 0.09495
V2 -0.00036 0.00124 -0.00035
As1 0.00417 -0.00510 -0.00017
Nb1 -0.00087 -0.00501 0.00449
Nb2 -0.00008 0.00002 -0.00137
Cs1 -0.00011 -0.00124 -0.00070
Cs2 0.00265 0.00146 -0.00145
Cs3 -0.00007 0.00073 -0.00116
Cs4 -0.00061 0.00098 0.00086
Cs5 -0.00143 -0.00205 0.00169
Cs6 0.00063 0.00009 -0.00129
Cs7 0.00100 -0.00732 0.00143
Cs8 -0.00109 -0.00049 -0.00078
Cs9 0.00046 0.00080 -0.00008
Cs10 -0.00030 -0.00009 -0.00013
Cs11 0.00099 -0.00066 -0.00124
Cs12 0.00007 0.00031 -0.00045
Cs13 0.00059 -0.00123 -0.00143
Cs14 -0.00233 0.00288 0.00187
Cs15 0.00135 0.00091 -0.00118

O22 moved by -0.00045 -0.01499 0.00000
O1 -0.00271 -0.00110 -0.00238
O2 -0.00064 -0.00100 0.00121
O3 -0.00040 -0.00190 -0.00287
O4 0.00110 0.00304 -0.00165
O5 -0.00591 -0.00481 0.00355
O6 0.00045 -0.00204 -0.00050
O7 0.00116 -0.00591 -0.00178
O8 -0.00094 0.00200 -0.00160
O9 0.00001 -0.00166 -0.00326
O10 0.00051 0.00092 0.00499
O11 0.00205 0.00257 0.00341
O12 -0.00014 -0.00008 0.00043
O13 -0.00131 0.00084 -0.00350
O14 0.01769 0.02036 -0.00851
O15 -0.00129 0.00115 -0.00104
O16 0.00143 0.00046 -0.00087
O17 -0.01875 0.01180 0.00754
O18 0.00028 0.00167 -0.00145
O19 -0.01090 -0.02381 -0.02271
O20 -0.00119 -0.00590 0.00158
O21 0.00047 -0.00171 -0.00039
O22 0.08255 0.12381 0.13389
O23 0.00069 -0.00527 -0.00439
O24 -0.00112 0.00212 0.00124
Na1 0.00026 -0.00032 0.00063
Na2 -0.00403 0.00049 -0.00286
Na3 -0.00211 -0.00596 -0.00210
P1 0.00162 -0.00006 0.00274
V1 -0.06243 -0.12385 -0.09967
V2 -0.00044 -0.00397 0.00022
As1 0.00115 0.00768 0.00159
Nb1 0.00275 0.00538 -0.00435
Nb2 -0.00060 -0.00048 0.00218
Cs1 0.00234 0.00164 0.00120
Cs2 -0.00394 -0.00129 -0.00001
Cs3 0.00022 0.00051 0.00136
Cs4 0.00012 -0.00157 0.00084
Cs5 0.00218 0.00136 -0.00194
Cs6 0.00063 0.00024 -0.00018
Cs7 -0.00172 0.00759 -0.00156
Cs8 -0.00050 0.00123 0.00002
Cs9 -0.00014 -0.00083 -0.00091
Cs10 -0.00044 0.00014 0.00111
Cs11 -0.00138 0.00199 0.00127
Cs12 -0.00011 0.00018 0.00146
Cs13 0.00088 -0.00114 0.00085
Cs14 0.00145 -0.00224 -0.00202
Cs15 0.00112 -0.00230 -0.00077

O22 moved by 0.00408 0.00007 0.01443
O1 -0.00198 -0.00129 0.00174
O2 0.00047 0.00066 -0.00284
O3 -0.00035 0.00035 0.00185
O4 0.00105 0.00198 0.00232
O5 0.00426 0.00517 -0.00635
O6 -0.00316 0.00091 -0.00017
O7 -0.00068 -0.00225 -0.00416
O8 0.00091 0.00229 0.00176
O9 -0.00049 -0.00021 0.00061
O10 -0.00023 0.00054 -0.00258
O11 0.01355 -0.00167 0.00955
O12 0.00040 0.00003 0.00634
O13 0.00055 -0.00099 0.00202
O14 -0.01052 -0.01131 0.04206
O15 0.00045 -0.00085 -0.00073
O16 0.00027 0.00049 0.00258
O17 0.04771 -0.01000 -0.01101
O18 -0.00036 -0.00031 0.00517
O19 -0.01194 0.04566 -0.01246
O20 -0.00195 -0.00327 -0.00198
O21 0.00010 -0.00205 0.00295
O22 -0.17999 -0.14001 -0.31452
O23 -0.00284 0.00809 0.00421
O24 -0.00284 0.00437 0.00895
Na1 -0.00035 0.00018 -0.00255
Na2 -0.00007 0.00851 0.00934
Na3 0.00299 0.00151 0.00738
P1 0.00159 -0.00047 -0.00492
V1 0.14112 0.10591 0.27582
V2 -0.00489 -0.00318 -0.00822
As1 0.00632 -0.00398 -0.00117
Nb1 -0.00173 -0.00277 0.00712
Nb2 0.00134 -0.00152 -0.00700
Cs1 -0.00207 -0.00261 -0.00250
Cs2 0.00259 -0.00002 0.00474
Cs3 -0.00014 -0.00004 -0.00339
Cs4 -0.00295 0.00284 -0.00206
Cs5 0.00049 0.00002 0.00564
Cs6 0.00072 0.00032 -0.00287
Cs7 0.00122 -0.00451 0.00542
Cs8 -0.00162 0.00014 -0.00046
Cs9 0.00203 0.00255 -0.00289
Cs10 0.00003 0.00069 -0.00202
Cs11 0.00246 -0.00182 -0.00304
Cs12 0.00005 -0.00023 -0.00204
Cs13 0.00023 -0.00162 -0.00423
Cs14 -0.00434 0.00147 0.00612
Cs15 0.00259 0.00229 -0.00753

O22 moved by -0.00408 -0.00007 -0.01443
O1 -0.00303 -0.00077 -0.00464
O2 -0.00310 -0.00006 0.00278
O3 -0.00016 -0.00109 -0.00432
O4 0.00116 0.00384 -0.00405
O5 -0.00415 -0.00527 0.00642
O6 0.00197 -0.00166 -0.00031
O7 0.00068 -0.00275 0.00165
O8 -0.00171 -0.00231 -0.00182
O9 0.00021 -0.00217 -0.00529
O10 0.00101 0.00130 0.00628
O11 -0.01190 0.00331 -0.00609
O12 -0.00038 0.00004 -0.00272
O13 -0.00232 0.00158 -0.00672
O14 0.01172 0.01113 -0.03821
O15 -0.00286 0.00145 -0.00102
O16 0.00228 0.00027 -0.00282
O17 -0.04671 0.00951 0.01124
O18 0.00042 0.00307 -0.00595
O19 0.01269 -0.04596 0.01269
O20 0.00020 -0.00125 0.00285
O21 0.00052 -0.00215 -0.00235
O22 0.19060 0.14942 0.33361
O23 0.00160 -0.00711 -0.00372
O24 0.00009 0.00083 -0.00455
Na1 0.00065 -0.00110 0.00258
Na2 -0.00040 -0.00774 -0.00804
Na3 -0.00191 -0.00019 -0.00692
P1 0.00156 -0.00037 0.00698
V1 -0.15473 -0.11631 -0.29697
V2 0.00409 0.00042 0.00814
As1 -0.00102 0.00663 0.00267
Nb1 0.00368 0.00324 -0.00712
Nb2 -0.00203 0.00106 0.00782
Cs1 0.00434 0.00309 0.00303
Cs2 -0.00393 0.00015 -0.00617
Cs3 0.00029 0.00126 0.00360
Cs4 0.00249 -0.00350 0.00377
Cs5 0.00024 -0.00070 -0.00591
Cs6 0.00054 0.00001 0.00141
Cs7 -0.00198 0.00489 -0.00553
Cs8 0.00004 0.00061 -0.00029
Cs9 -0.00175 -0.00262 0.00188
Cs10 -0.00076 -0.00063 0.00301
Cs11 -0.00288 0.00319 0.00307
Cs12 -0.00009 0.00071 0.00307
Cs13 0.00125 -0.00075 0.00369
Cs14 0.00362 -0.00089 -0.00632
Cs15 -0.00012 -0.00369 0.00565

O23 moved by 0.01500 0.00000 0.00000
O1 -0.00163 -0.00087 -0.00177
O2 0.00045 -0.00025 0.00153
O3 -0.01287 0.00152 -0.00158
O4 0.00198 0.00362 -0.00023
O5 0.00344 0.00084 -0.00306
O6 0.02259 -0.02969 -0.00774
O7 0.00027 -0.00212 -0.00148
O8 0.00633 -0.00611 0.00114
O9 -0.00009 -0.00104 -0.00225
O10 0.00043 0.00095 0.00144
O11 0.00130 0.00023 0.00115
O12 0.00123 0.00055 0.00242
O13 -0.00090 0.00027 -0.00240
O14 0.00039 -0.00030 0.00253
O15 0.00311 -0.00024 -0.00150
O16 0.00070 0.00017 -0.00088
O17 -0.00073 0.00022 0.00121
O18 0.00021 0.00067 0.00035
O19 -0.00010 0.00033 -0.00008
O20 -0.01392 0.00070 0.00204
O21 -0.00090 -0.00264 0.00077
O22 -0.00259 -0.00207 -0.00138
O23 -0.11396 0.13146 0.03617
O24 -0.00176 0.00227 0.00213
Na1 0.00054 -0.00044 -0.00011
Na2 0.00009 0.00042 0.00073
Na3 0.00748 -0.00250 -0.00322
P1 0.00036 -0.00123 0.00091
V1 0.00161 0.00061 -0.00033
V2 -0.00472 0.00377 -0.00006
As1 0.10390 -0.09543 -0.02697
Nb1 -0.00182 -0.00106 0.00091
Nb2 0.00068 0.00037 0.00061
Cs1 0.00112 0.00016 0.00009
Cs2 0.00034 -0.00149 -0.00202
Cs3 0.00234 -0.00032 -0.00002
Cs4 -0.00024 -0.00025 0.00055
Cs5 -0.00032 0.00098 -0.00161
Cs6 0.00098 -0.00007 -0.00054
Cs7 0.00235 -0.00050 0.00045
Cs8 -0.00669 -0.00192 -0.00120
Cs9 0.00013 0.00000 -0.00033
Cs10 -0.00110 0.00131 0.00178
Cs11 -0.00020 0.00063 0.00011
Cs12 -0.00214 -0.00101 0.00314
Cs13 0.00035 -0.00089 -0.00046
Cs14 -0.00101 0.00044 0.00001
Cs15 0.00305 -0.00010 -0.00093

O23 moved by -0.01500 0.00000 0.00000
O1 -0.00335 -0.00120 -0.00112
O2 -0.00305 0.00088 -0.00162
O3 0.01240 -0.00243 -0.00102
O4 0.00021 0.00219 -0.00148
O5 -0.00324 -0.00083 0.00305
O6 -0.02447 0.02975 0.00749
O7 -0.00028 -0.00287 -0.00103
O8 -0.00709 0.00600 -0.00114
O9 -0.00020 -0.00133 -0.00241
O10 0.00034 0.00088 0.00216
O11 0.00031 0.00142 0.00236
O12 -0.00122 -0.00049 0.00123
O13 -0.00085 0.00032 -0.00233
O14 0.00054 -0.00016 0.00221
O15 -0.00549 0.00081 -0.00023
O16 0.00184 0.00059 0.00065
O17 0.00269 -0.00109 -0.00148
O18 -0.00019 0.00207 -0.00108
O19 0.00033 0.00019 -0.00032
O20 0.01219 -0.00551 -0.00110
O21 0.00152 -0.00155 -0.00016
O22 0.00135 0.00044 0.00210
O23 0.11222 -0.13271 -0.03598
O24 -0.00097 0.00291 0.00223
Na1 -0.00019 -0.00047 0.00015
Na2 -0.00064 0.00061 0.00046
Na3 -0.00683 0.00268 0.00259
P1 0.00280 0.00039 0.00112
V1 -0.00251 0.00038 -0.00133
V2 0.00392 -0.00647 -0.00010
As1 -0.09788 0.10057 0.02914
Nb1 0.00372 0.00144 -0.00078
Nb2 -0.00138 -0.00082 0.00023
Cs1 0.00111 0.00027 0.00042
Cs2 -0.00184 0.00153 0.00044
Cs3 -0.00214 0.00151 0.00030
Cs4 -0.00024 -0.00038 0.00116
Cs5 0.00104 -0.00164 0.00135
Cs6 0.00029 0.00040 -0.00090
Cs7 -0.00308 0.00070 -0.00058
Cs8 0.00521 0.00267 0.00043
Cs9 0.00018 -0.00005 -0.00067
Cs10 0.00035 -0.00126 -0.00081
Cs11 -0.00019 0.00071 -0.00008
Cs12 0.00208 0.00150 -0.00215
Cs13 0.00112 -0.00148 -0.00011
Cs14 0.00014 0.00018 -0.00016
Cs15 -0.00057 -0.00127 -0.00105

O23 moved by 0.00045 0.01499 0.00000
O1 -0.00294 -0.00164 -0.00078
O2 -0.00150 -0.00088 -0.00010
O3 -0.00085 0.01129 0.02003
O4 0.00021 0.00134 -0.00121
O5 -0.00084 -0.00286 0.00222
O6 -0.02003 -0.00018 0.00314
O7 0.00066 -0.00361 -0.00288
O8 -0.00506 0.00340 -0.00161
O9 0.00009 -0.00127 -0.00177
O10 0.00037 0.00071 0.00256
O11 0.00078 0.00380 0.00269
O12 0.00008 -0.00158 0.00329
O13 -0.00075 0.00041 -0.00182
O14 0.00002 -0.00062 0.00367
O15 -0.00188 0.00287 -0.00123
O16 0.00133 0.00099 0.00028
O17 0.00219 0.00043 0.00000
O18 0.00018 0.00362 -0.00216
O19 -0.00027 0.00389 -0.00165
O20 -0.00279 0.03783 -0.00967
O21 0.00106 -0.00159 -0.00053
O22 0.00133 0.00486 0.00757
O23 0.13420 -0.39140 -0.09536
O24 -0.00140 0.00500 0.00284
Na1 -0.00197 -0.00256 -0.00136
Na2 -0.00266 -0.00274 0.00324
Na3 -0.00237 0.00601 0.00174
P1 0.00219 0.00128 -0.00063
V1 -0.00259 -0.00365 -0.00469
V2 0.00075 -0.00743 0.00083
As1 -0.09887 0.33089 0.07463
Nb1 0.00106 0.00318 -0.00026
Nb2 -0.00056 -0.00174 -0.00010
Cs1 0.00098 0.00000 0.00013
Cs2 -0.00244 0.00246 -0.00122
Cs3 -0.00023 0.00473 0.00150
Cs4 -0.00036 -0.00006 0.00057
Cs5 0.00251 -0.00285 0.00186
Cs6 0.00070 0.00105 -0.00244
Cs7 -0.00042 0.00449 0.00111
Cs8 -0.00197 0.00323 -0.00035
Cs9 0.00029 0.00023 -0.00070
Cs10 0.00112 -0.00211 -0.00077
Cs11 -0.00006 0.00044 -0.00027
Cs12 -0.00079 0.00238 0.00132
Cs13 0.00094 -0.00176 -0.00020
Cs14 -0.00027 -0.00043 -0.00064
Cs15 0.00085 -0.00987 -0.00079

O23 moved by -0.00045 -0.01499 0.00000
O1 -0.00206 -0.00043 -0.00211
O2 -0.00111 0.00149 0.00003
O3 0.00030 -0.01177 -0.02192
O4 0.00198 0.00446 -0.00050
O5 0.00100 0.00285 -0.00214
O6 0.01851 -0.00069 -0.00357
O7 -0.00066 -0.00142 0.00036
O8 0.00425 -0.00335 0.00158
O9 -0.00037 -0.00110 -0.00290
O10 0.00040 0.00112 0.00107
O11 0.00088 -0.00214 0.00084
O12 -0.00006 0.00164 0.00033
O13 -0.00100 0.00018 -0.00289
O14 0.00091 0.00018 0.00105
O15 -0.00055 -0.00228 -0.00051
O16 0.00119 -0.00023 -0.00051
O17 -0.00026 -0.00128 -0.00026
O18 -0.00011 -0.00087 0.00141
O19 0.00049 -0.00337 0.00121
O20 0.00097 -0.04094 0.01009
O21 -0.00043 -0.00259 0.00114
O22 -0.00257 -0.00649 -0.00693
O23 -0.12368 0.36499 0.08755
O24 -0.00135 0.00021 0.00158
Na1 0.00226 0.00163 0.00138
Na2 0.00204 0.00376 -0.00200
Na3 0.00300 -0.00566 -0.00226
P1 0.00096 -0.00211 0.00268
V1 0.00173 0.00461 0.00307
V2 -0.00157 0.00464 -0.00098
As1 0.09243 -0.30208 -0.06458
Nb1 0.00086 -0.00273 0.00033
Nb2 -0.00011 0.00126 0.00090
Cs1 0.00125 0.00043 0.00037
Cs2 0.00113 -0.00242 -0.00029
Cs3 0.00039 -0.00351 -0.00127
Cs4 -0.00012 -0.00057 0.00114
Cs5 -0.00173 0.00219 -0.00210
Cs6 0.00057 -0.00071 0.00097
Cs7 -0.00033 -0.00423 -0.00126
Cs8 0.00043 -0.00242 -0.00040
Cs9 0.00001 -0.00028 -0.00030
Cs10 -0.00184 0.00216 0.00174
Cs11 -0.00033 0.00091 0.00030
Cs12 0.00074 -0.00191 -0.00028
Cs13 0.00054 -0.00061 -0.00037
Cs14 -0.00061 0.00104 0.00049
Cs15 0.00163 0.00842 -0.00122

O23 moved by 0.00408 0.00007 0.01443
O1 -0.00152 -0.00080 0.00001
O2 0.00080 -0.00055 0.00103
O3 -0.00644 0.02695 0.00734
O4 0.00229 0.00372 0.00188
O5 -0.00245 -0.00110 0.00159
O6 -0.00015 -0.00443 -0.01411
O7 -0.00051 -0.00357 -0.00173
O8 0.00213 -0.00213 -0.00312
O9 -0.00017 -0.00040 -0.00071
O10 0.00040 0.00102 0.00548
O11 -0.00050 0.00032 -0.00146
O12 0.00174 0.00108 0.00352
O13 -0.00033 -0.00047 0.00101
O14 -0.00040 -0.00087 0.00551
O15 0.00013 0.00062 -0.00282
O16 0.00055 0.00029 0.00057
O17 0.00210 0.00007 0.00076
O18 0.00146 0.00188 -0.00283
O19 0.00034 -0.00042 0.00063
O20 -0.00159 -0.01807 -0.01094
O21 -0.00123 -0.00355 0.00277
O22 0.00002 0.00333 0.00353
O23 0.00355 -0.05345 -0.07473
O24 -0.00219 0.00422 0.00395
Na1 -0.00176 -0.00205 -0.00085
Na2 0.00066 0.00117 0.00116
Na3 -0.00065 0.00116 0.00573
P1 0.00032 -0.00177 -0.00183
V1 -0.00178 -0.00023 -0.00496
V2 -0.00179 0.00007 0.00445
As1 0.00240 0.04380 0.07562
Nb1 0.00135 0.00230 -0.00301
Nb2 0.00113 0.00086 -0.00344
Cs1 0.00060 0.00051 -0.00156
Cs2 -0.00151 -0.00055 0.00171
Cs3 0.00147 0.00023 0.00532
Cs4 -0.00058 -0.00030 -0.00126
Cs5 -0.00058 0.00018 0.00080
Cs6 0.00128 0.00011 -0.00356
Cs7 -0.00054 0.00166 -0.00211
Cs8 -0.00185 0.00008 0.00319
Cs9 0.00020 0.00012 -0.00232
Cs10 0.00061 -0.00064 0.00081
Cs11 0.00011 0.00075 -0.00179
Cs12 0.00110 0.00060 0.00084
Cs13 0.00024 -0.00072 -0.00142
Cs14 -0.00027 -0.00024 -0.00086
Cs15 0.00182 -0.00082 0.00227

O23 moved by -0.00408 -0.00007 -0.01443
O1 -0.00346 -0.00126 -0.00291
O2 -0.00344 0.00118 -0.00110
O3 0.00584 -0.02712 -0.00960
O4 -0.00008 0.00211 -0.00358
O5 0.00266 0.00109 -0.00154
O6 -0.00085 0.00353 0.01365
O7 0.00051 -0.00141 -0.00075
O8 -0.00295 0.00211 0.00307
O9 -0.00011 -0.00197 -0.00396
O10 0.00039 0.00081 -0.00186
O11 0.00212 0.00133 0.00498
O12 -0.00170 -0.00100 0.00009
O13 -0.00143 0.00106 -0.00573
O14 0.00133 0.00041 -0.00076
O15 -0.00252 -0.00005 0.00109
O16 0.00197 0.00046 -0.00081
O17 -0.00016 -0.00094 -0.00101
O18 -0.00141 0.00086 0.00205
O19 -0.00012 0.00097 -0.00102
O20 -0.00011 0.01341 0.01198
O21 0.00183 -0.00065 -0.00215
O22 -0.00125 -0.00499 -0.00282
O23 -0.00550 0.05580 0.07576
O24 -0.00056 0.00097 0.00042
Na1 0.00208 0.00112 0.00089
Na2 -0.00122 -0.00013 0.00002
Na3 0.00098 -0.00062 -0.00597
P1 0.00282 0.00091 0.00390
V1 0.00091 0.00122 0.00330
V2 0.00098 -0.00282 -0.00458
As1 0.00319 -0.04255 -0.07525
Nb1 0.00055 -0.00191 0.00309
Nb2 -0.00180 -0.00130 0.00427
Cs1 0.00163 -0.00008 0.00207
Cs2 0.00013 0.00059 -0.00328
Cs3 -0.00108 0.00084 -0.00459
Cs4 0.00010 -0.00032 0.00296
Cs5 0.00131 -0.00083 -0.00110
Cs6 -0.00001 0.00022 0.00210
Cs7 -0.00020 -0.00142 0.00179
Cs8 0.00028 0.00066 -0.00394
Cs9 0.00011 -0.00017 0.00133
Cs10 -0.00135 0.00070 0.00020
Cs11 -0.00051 0.00059 0.00183
Cs12 -0.00116 -0.00013 0.00022
Cs13 0.00122 -0.00163 0.00086
Cs14 -0.00061 0.00086 0.00070
Cs15 0.00066 -0.00055 -0.00424

O24 moved by 0.01500 0.00000 0.00000
O1 0.00138 -0.00156 -0.00109
O2 -0.00152 0.00028 -0.00065
O3 -0.00274 -0.00163 -0.00249
O4 0.00169 0.00162 0.00008
O5 0.00031 0.00016 -0.00089
O6 -0.00187 -0.00019 0.00007
O7 0.00008 -0.00263 -0.00210
O8 -0.00011 0.00244 0.00000
O9 0.00459 -0.00727 0.00003
O10 0.00005 0.00073 0.00059
O11 0.00003 0.00013 -0.00082
O12 0.00308 -0.00140 0.00181
O13 -0.01592 0.01535 -0.02417
O14 0.00118 0.00018 0.00251
O15 0.00203 -0.00062 -0.00016
O16 0.02848 -0.00675 -0.00872
O17 0.00033 -0.00031 -0.00080
O18 0.00897 0.00423 -0.00943
O19 0.00026 -0.00005 -0.00085
O20 -0.00118 -0.00267 -0.00040
O21 -0.01590 -0.02706 0.01120
O22 -0.00093 -0.00106 -0.00107
O23 -0.00102 0.00048 -0.00047
O24 -0.14670 0.11663 0.13156
Na1 0.01152 -0.00688 -0.00409
Na2 -0.00030 0.00059 0.00146
Na3 0.00017 0.00012 0.00072
P1 -0.00435 0.00492 0.00178
V1 0.00019 0.00089 0.00021
V2 -0.00462 -0.00420 0.00595
As1 0.00443 0.00152 0.00216
Nb1 0.00102 0.00016 0.00177
Nb2 0.13159 -0.08335 -0.10153
Cs1 0.00213 -0.00006 -0.00093
Cs2 -0.00069 -0.00015 -0.00012
Cs3 0.00079 -0.00229 -0.00002
Cs4 0.00109 -0.00014 0.00104
Cs5 0.00041 -0.00014 0.00053
Cs6 0.00345 0.00291 -0.00213
Cs7 -0.00037 0.00015 0.00051
Cs8 -0.00133 0.00060 0.00021
Cs9 -0.00173 0.00121 0.00009
Cs10 -0.00271 -0.00281 -0.00279
Cs11 -0.00189 -0.00023 0.00077
Cs12 -0.00151 0.00131 -0.00111
Cs13 -0.00510 -0.00260 -0.00169
Cs14 -0.00078 0.00054 0.00164
Cs15 0.00403 -0.00111 0.00184

O24 moved by -0.01500 0.00000 0.00000
O1 -0.00634 -0.00051 -0.00180
O2 -0.00110 0.00034 0.00057
O3 0.00224 0.00093 0.00006
O4 0.00050 0.00418 -0.00179
O5 -0.00011 -0.00017 0.00093
O6 0.00069 -0.00054 -0.00053
O7 -0.00008 -0.00236 -0.00041
O8 -0.00070 -0.00245 -0.00004
O9 -0.00484 0.00484 -0.00468
O10 0.00073 0.00110 0.00302
O11 0.00158 0.00152 0.00431
O12 -0.00305 0.00145 0.00182
O13 0.01423 -0.01492 0.01943
O14 -0.00025 -0.00063 0.00226
O15 -0.00440 0.00120 -0.00157
O16 -0.02596 0.00780 0.00885
O17 0.00161 -0.00055 0.00054
O18 -0.00885 -0.00145 0.00856
O19 -0.00004 0.00058 0.00043
O20 -0.00058 -0.00184 0.00130
O21 0.01659 0.02290 -0.01076
O22 -0.00030 -0.00057 0.00179
O23 -0.00023 0.00051 0.00100
O24 0.14394 -0.11412 -0.13099
Na1 -0.01050 0.00516 0.00365
Na2 -0.00028 0.00043 -0.00025
Na3 0.00004 0.00053 -0.00093
P1 0.00746 -0.00573 0.00028
V1 -0.00107 0.00008 -0.00189
V2 0.00379 0.00142 -0.00603
As1 0.00086 0.00110 -0.00072
Nb1 0.00089 0.00025 -0.00167
Nb2 -0.13325 0.08622 0.10642
Cs1 0.00012 0.00048 0.00144
Cs2 -0.00058 0.00025 -0.00136
Cs3 -0.00059 0.00353 0.00022
Cs4 -0.00156 -0.00048 0.00067
Cs5 0.00033 -0.00052 -0.00079
Cs6 -0.00217 -0.00260 0.00068
Cs7 -0.00037 0.00008 -0.00063
Cs8 -0.00025 0.00014 -0.00097
Cs9 0.00201 -0.00127 -0.00109
Cs10 0.00185 0.00285 0.00375
Cs11 0.00148 0.00158 -0.00074
Cs12 0.00145 -0.00083 0.00213
Cs13 0.00671 0.00028 0.00118
Cs14 -0.00010 0.00008 -0.00179
Cs15 -0.00153 -0.00027 -0.00384

O24 moved by 0.00045 0.01499 0.00000
O1 -0.00299 0.00084 -0.00278
O2 -0.00154 0.00045 0.00076
O3 0.00125 0.00617 0.00635
O4 0.00135 0.00666 -0.00213
O5 0.00000 0.00027 0.00076
O6 0.00107 0.00049 0.00113
O7 0.00001 -0.00278 -0.00048
O8 -0.00025 -0.00108 -0.00057
O9 -0.00524 0.00186 -0.00498
O10 0.00101 0.00159 0.00097
O11 0.00101 0.00086 0.00302
O12 -0.00092 0.00334 0.00106
O13 0.01318 -0.02038 0.02200
O14 -0.00013 -0.00079 0.00400
O15 -0.00099 -0.00060 -0.00050
O16 -0.02742 -0.01131 -0.01043
O17 0.00137 -0.00056 0.00076
O18 -0.00129 -0.00180 0.00063
O19 0.00010 -0.00017 0.00043
O20 -0.00090 -0.00284 0.00298
O21 -0.00191 0.02800 0.00860
O22 -0.00023 -0.00036 0.00205
O23 -0.00096 0.00288 0.00200
O24 0.11144 -0.16309 -0.14615
Na1 -0.00482 0.00865 0.00307
Na2 -0.00016 0.00078 -0.00024
Na3 0.00031 0.00020 -0.00077
P1 0.00372 -0.00660 0.00197
V1 -0.00076 0.00085 -0.00295
V2 -0.00036 0.00002 -0.00153
As1 0.00038 -0.00069 -0.00640
Nb1 0.00123 0.00022 -0.00082
Nb2 -0.08427 0.15538 0.11846
Cs1 0.00077 0.00140 0.00147
Cs2 -0.00076 -0.00013 -0.00142
Cs3 -0.00280 -0.00397 0.00367
Cs4 -0.00118 -0.00184 -0.00012
Cs5 0.00023 -0.00013 -0.00113
Cs6 -0.00133 -0.00635 0.00177
Cs7 -0.00040 -0.00003 -0.00086
Cs8 -0.00047 -0.00019 -0.00122
Cs9 0.00125 -0.00256 -0.00114
Cs10 -0.00354 0.00217 0.00055
Cs11 0.00010 0.00243 0.00040
Cs12 0.00108 -0.00208 0.00227
Cs13 0.00382 0.00224 0.00145
Cs14 -0.00009 0.00007 -0.00185
Cs15 0.00103 0.00246 -0.00410

O24 moved by -0.00045 -0.01499 0.00000
O1 -0.00202 -0.00290 -0.00012
O2 -0.00108 0.00017 -0.00084
O3 -0.00176 -0.00694 -0.00890
O4 0.00085 -0.00088 0.00042
O5 0.00019 -0.00029 -0.00071
O6 -0.00228 -0.00123 -0.00160
O7 -0.00002 -0.00221 -0.00202
O8 -0.00057 0.00103 0.00054
O9 0.00499 -0.00422 0.00032
O10 -0.00024 0.00024 0.00269
O11 0.00062 0.00081 0.00051
O12 0.00095 -0.00329 0.00256
O13 -0.01471 0.02079 -0.02663
O14 0.00105 0.00033 0.00074
O15 -0.00141 0.00119 -0.00123
O16 0.02984 0.01196 0.01003
O17 0.00058 -0.00030 -0.00101
O18 0.00128 0.00455 -0.00135
O19 0.00012 0.00071 -0.00085
O20 -0.00085 -0.00166 -0.00210
O21 0.00228 -0.03211 -0.00764
O22 -0.00100 -0.00128 -0.00132
O23 -0.00029 -0.00192 -0.00149
O24 -0.11069 0.16680 0.14513
Na1 0.00581 -0.01004 -0.00339
Na2 -0.00042 0.00023 0.00145
Na3 -0.00009 0.00045 0.00055
P1 -0.00057 0.00578 0.00008
V1 -0.00012 0.00011 0.00129
V2 -0.00043 -0.00275 0.00136
As1 0.00494 0.00331 0.00791
Nb1 0.00067 0.00019 0.00089
Nb2 0.07956 -0.15344 -0.11215
Cs1 0.00146 -0.00099 -0.00097
Cs2 -0.00050 0.00023 -0.00007
Cs3 0.00293 0.00523 -0.00344
Cs4 0.00069 0.00123 0.00182
Cs5 0.00052 -0.00055 0.00087
Cs6 0.00258 0.00654 -0.00318
Cs7 -0.00033 0.00025 0.00075
Cs8 -0.00112 0.00094 0.00046
Cs9 -0.00093 0.00253 0.00014
Cs10 0.00277 -0.00219 0.00041
Cs11 -0.00049 -0.00110 -0.00038
Cs12 -0.00112 0.00259 -0.00124
Cs13 -0.00229 -0.00461 -0.00199
Cs14 -0.00078 0.00055 0.00169
Cs15 0.00144 -0.00387 0.00206

O24 moved by 0.00408 0.00007 0.01443
O1 -0.00234 -0.00061 -0.00455
O2 -0.00094 0.00022 0.00194
O3 0.00069 0.00561 0.00136
O4 0.00158 0.00410 -0.00355
O5 -0.00052 -0.00059 0.00212
O6 0.00122 0.00036 0.00045
O7 -0.00027 -0.00196 0.00074
O8 -0.00069 -0.00273 -0.00034
O9 0.00162 -0.00403 -0.00515
O10 0.00079 0.00120 0.00502
O11 -0.00014 0.00123 0.00470
O12 -0.00016 0.00109 -0.00350
O13 -0.00475 0.00300 0.02192
O14 -0.00066 -0.00126 0.00629
O15 0.00123 -0.00031 0.00007
O16 -0.02687 -0.01108 -0.02014
O17 0.00188 -0.00057 0.00182
O18 -0.00514 -0.00029 -0.00002
O19 0.00008 0.00060 0.00167
O20 -0.00060 -0.00009 0.00308
O21 0.01050 0.02529 -0.01267
O22 0.00069 0.00000 0.00629
O23 -0.00078 0.00111 0.00185
O24 0.08818 -0.11283 -0.17787
Na1 0.00165 -0.00087 0.00577
Na2 0.00039 0.00016 -0.00203
Na3 0.00080 0.00102 -0.00212
P1 0.00052 0.00022 0.00915
V1 -0.00168 -0.00016 -0.00672
V2 -0.00020 0.00118 -0.00252
As1 0.00000 -0.00070 -0.00292
Nb1 0.00127 0.00028 -0.00435
Nb2 -0.06683 0.09268 0.17493
Cs1 -0.00081 0.00224 -0.00315
Cs2 -0.00113 0.00053 -0.00267
Cs3 0.00086 0.00235 0.00413
Cs4 -0.00148 -0.00150 -0.00125
Cs5 -0.00023 -0.00072 -0.00256
Cs6 0.00071 -0.00189 0.00308
Cs7 -0.00040 -0.00002 -0.00178
Cs8 -0.00027 -0.00022 -0.00103
Cs9 0.00161 -0.00200 -0.00177
Cs10 -0.00402 -0.00146 0.00410
Cs11 0.00096 0.00203 -0.00138
Cs12 -0.00047 0.00060 0.00360
Cs13 0.00250 -0.00021 0.00386
Cs14 0.00005 0.00001 -0.00303
Cs15 0.00164 -0.00104 -0.00085

O24 moved by -0.00408 -0.00007 -0.01443
O1 -0.00265 -0.00145 0.00167
O2 -0.00168 0.00041 -0.00204
O3 -0.00118 -0.00639 -0.00379
O4 0.00061 0.00171 0.00185
O5 0.00072 0.00059 -0.00209
O6 -0.00242 -0.00110 -0.00091
O7 0.00027 -0.00305 -0.00326
O8 -0.00012 0.00271 0.00031
O9 -0.00192 0.00168 0.00048
O10 -0.00002 0.00062 -0.00145
O11 0.00180 0.00044 -0.00118
O12 0.00016 -0.00102 0.00717
O13 0.00272 -0.00214 -0.02652
O14 0.00160 0.00081 -0.00159
O15 -0.00369 0.00090 -0.00180
O16 0.02928 0.01161 0.01972
O17 0.00006 -0.00029 -0.00210
O18 0.00517 0.00302 -0.00066
O19 0.00014 -0.00007 -0.00210
O20 -0.00116 -0.00446 -0.00219
O21 -0.00977 -0.02948 0.01318
O22 -0.00193 -0.00163 -0.00565
O23 -0.00047 -0.00012 -0.00132
O24 -0.08650 0.11373 0.17976
Na1 -0.00132 -0.00007 -0.00574
Na2 -0.00098 0.00087 0.00327
Na3 -0.00060 -0.00038 0.00193
P1 0.00266 -0.00108 -0.00715
V1 0.00081 0.00114 0.00512
V2 -0.00058 -0.00394 0.00234
As1 0.00531 0.00334 0.00435
Nb1 0.00063 0.00013 0.00450
Nb2 0.06198 -0.08890 -0.17099
Cs1 0.00303 -0.00180 0.00366
Cs2 -0.00012 -0.00044 0.00120
Cs3 -0.00068 -0.00110 -0.00398
Cs4 0.00100 0.00087 0.00297
Cs5 0.00099 0.00006 0.00232
Cs6 0.00054 0.00216 -0.00454
Cs7 -0.00033 0.00024 0.00168
Cs8 -0.00131 0.00097 0.00027
Cs9 -0.00130 0.00195 0.00078
Cs10 0.00323 0.00148 -0.00320
Cs11 -0.00136 -0.00068 0.00143
Cs12 0.00043 -0.00013 -0.00261
Cs13 -0.00090 -0.00210 -0.00439
Cs14 -0.00093 0.00061 0.00289
Cs15 0.00081 -0.00026 -0.00158

Na1 moved by 0.01500 0.00000 0.00000
O1 -0.00620 -0.00041 -0.00355
O2 -0.00136 0.00034 -0.00003
O3 0.00503 0.00105 -0.00051
O4 0.00185 0.00589 -0.00341
O5 0.00012 -0.00013 0.00054
O6 -0.00382 -0.00061 -0.00128
O7 -0.00001 -0.00227 -0.00089
O8 0.00001 -0.00219 0.00019
O9 0.00331 -0.00079 -0.00666
O10 0.00022 0.00083 0.00292
O11 0.00239 0.00128 0.00400
O12 0.00924 -0.00596 0.00160
O13 -0.00017 -0.00021 0.00070
O14 0.00047 -0.00020 0.00184
O15 -0.00482 0.00057 -0.00059
O16 -0.00363 -0.00012 -0.00096
O17 0.00091 -0.00044 -0.00010
O18 0.00500 0.00234 0.00117
O19 0.00009 0.00039 -0.00036
O20 -0.00064 -0.00196 -0.00244
O21 0.00091 -0.00022 0.00013
O22 -0.00057 -0.00093 -0.00018
O23 -0.00025 -0.00163 -0.00183
O24 0.00927 -0.00265 0.00087
Na1 -0.05382 0.01292 0.00232
Na2 -0.00091 0.00035 0.00068
Na3 -0.00067 0.00049 -0.00019
P1 0.00860 -0.01087 0.01406
V1 -0.00034 0.00042 -0.00031
V2 0.00326 0.00226 -0.00658
As1 0.00678 0.00397 0.00808
Nb1 0.00100 0.00013 -0.00075
Nb2 0.00551 -0.00564 -0.00594
Cs1 0.00051 0.00043 0.00032
Cs2 -0.00002 0.00023 -0.00084
Cs3 -0.00232 0.00098 0.00016
Cs4 -0.00077 -0.00037 0.00083
Cs5 0.00099 -0.00058 -0.00022
Cs6 0.00380 0.00453 -0.00611
Cs7 -0.00039 0.00018 0.00024
Cs8 -0.00138 -0.00123 -0.00385
Cs9 0.00092 -0.00030 -0.00037
Cs10 0.00704 0.00036 0.00036
Cs11 0.00051 0.00089 0.00023
Cs12 0.00149 -0.00019 0.00059
Cs13 0.00089 0.00295 0.00307
Cs14 -0.00038 0.00031 -0.00045
Cs15 0.00234 -0.00421 0.00349

Na1 moved by -0.01500 0.00000 0.00000
O1 0.00125 -0.00163 0.00066
O2 -0.00126 0.00027 -0.00005
O3 -0.00599 -0.00216 -0.00231
O4 0.00035 -0.00009 0.00171
O5 0.00007 0.00012 -0.00049
O6 0.00260 -0.00012 0.00081
O7 0.00001 -0.00273 -0.00162
O8 -0.00083 0.00217 -0.00023
O9 -0.00350 -0.00161 0.00204
O10 0.00056 0.00100 0.00068
O11 -0.00077 0.00037 -0.00050
O12 -0.00870 0.00533 0.00217
O13 -0.00158 0.00079 -0.00542
O14 0.00046 -0.00025 0.00290
O15 0.00244 0.00000 -0.00114
O16 0.00615 0.00086 0.00072
O17 0.00104 -0.00041 -0.00016
O18 -0.00474 0.00077 -0.00215
O19 0.00013 0.00014 -0.00006
O20 -0.00112 -0.00256 0.00334
O21 -0.00029 -0.00397 0.00048
O22 -0.00067 -0.00070 0.00089
O23 -0.00099 0.00262 0.00235
O24 -0.01274 0.00863 0.00397
Na1 0.05454 -0.01376 -0.00249
Na2 0.00033 0.00067 0.00053
Na3 0.00088 0.00016 -0.00002
P1 -0.00550 0.00991 -0.01196
V1 -0.00054 0.00055 -0.00134
V2 -0.00409 -0.00499 0.00647
As1 -0.00150 -0.00138 -0.00662
Nb1 0.00090 0.00029 0.00085
Nb2 -0.00620 0.00522 0.00677
Cs1 0.00172 0.00000 0.00018
Cs2 -0.00125 -0.00013 -0.00064
Cs3 0.00248 0.00027 0.00005
Cs4 0.00029 -0.00026 0.00088
Cs5 -0.00024 -0.00009 -0.00004
Cs6 -0.00254 -0.00426 0.00473
Cs7 -0.00035 0.00004 -0.00035
Cs8 -0.00022 0.00197 0.00309
Cs9 -0.00061 0.00025 -0.00063
Cs10 -0.00773 -0.00031 0.00061
Cs11 -0.00091 0.00046 -0.00020
Cs12 -0.00154 0.00067 0.00043
Cs13 0.00054 -0.00530 -0.00363
Cs14 -0.00050 0.00031 0.00029
Cs15 0.00016 0.00285 -0.00551

Na1 moved by 0.00045 0.01499 0.00000
O1 0.00019 -0.00107 0.00109
O2 -0.00116 0.00025 -0.00006
O3 0.00117 0.00445 -0.00104
O4 0.00108 -0.00008 0.00212
O5 0.00011 -0.00051 -0.00007
O6 -0.00266 -0.00078 -0.00186
O7 -0.00002 -0.00203 -0.00136
O8 0.00018 -0.00529 -0.00025
O9 0.00045 0.00423 0.00166
O10 0.00032 0.00074 0.00265
O11 0.00179 0.00206 0.00465
O12 -0.00519 0.01033 0.00257
O13 -0.00103 0.00121 -0.00500
O14 0.00037 -0.00031 0.00190
O15 -0.00409 0.00099 -0.00061
O16 0.00253 0.00055 0.00001
O17 0.00108 -0.00044 -0.00012
O18 0.00102 0.00793 0.00149
O19 0.00004 0.00085 -0.00021
O20 -0.00080 -0.00053 -0.00208
O21 -0.00045 -0.00673 0.00092
O22 -0.00037 -0.00097 0.00094
O23 -0.00059 -0.00167 -0.00144
O24 -0.00739 0.01219 0.00356
Na1 0.01167 -0.05886 0.00078
Na2 -0.00052 -0.00020 0.00039
Na3 -0.00025 0.00119 -0.00034
P1 -0.00737 0.00502 -0.01412
V1 -0.00072 -0.00010 -0.00092
V2 0.00408 0.00429 -0.00836
As1 0.00518 0.00359 0.00797
Nb1 0.00079 0.00022 -0.00010
Nb2 -0.00468 0.00567 0.00619
Cs1 0.00127 -0.00046 0.00013
Cs2 -0.00038 0.00082 -0.00088
Cs3 0.00049 0.00748 0.00049
Cs4 -0.00019 0.00037 0.00081
Cs5 0.00056 -0.00108 -0.00028
Cs6 0.00478 0.00152 -0.00506
Cs7 -0.00031 0.00022 0.00019
Cs8 -0.00238 0.00080 0.00356
Cs9 0.00009 0.00097 -0.00068
Cs10 -0.00022 -0.00281 0.00067
Cs11 -0.00028 -0.00013 -0.00013
Cs12 -0.00028 0.00208 0.00071
Cs13 0.00495 0.00314 0.00553
Cs14 -0.00043 0.00037 -0.00019
Cs15 -0.00244 0.00052 -0.00579

Na1 moved by -0.00045 -0.01499 0.00000
O1 -0.00517 -0.00100 -0.00397
O2 -0.00147 0.00037 -0.00002
O3 -0.00200 -0.00543 -0.00169
O4 0.00109 0.00585 -0.00384
O5 0.00009 0.00049 0.00012
O6 0.00145 0.00004 0.00138
O7 0.00002 -0.00296 -0.00114
O8 -0.00100 0.00526 0.00022
O9 -0.00071 -0.00666 -0.00632
O10 0.00046 0.00109 0.00097
O11 -0.00017 -0.00040 -0.00113
O12 0.00599 -0.01105 0.00123
O13 -0.00071 -0.00062 0.00029
O14 0.00056 -0.00014 0.00283
O15 0.00168 -0.00041 -0.00113
O16 -0.00003 0.00020 -0.00024
O17 0.00086 -0.00042 -0.00014
O18 -0.00047 -0.00450 -0.00267
O19 0.00018 -0.00030 -0.00020
O20 -0.00096 -0.00399 0.00297
O21 0.00108 0.00256 -0.00032
O22 -0.00086 -0.00066 -0.00022
O23 -0.00064 0.00264 0.00197
O24 0.00399 -0.00652 0.00117
Na1 -0.01178 0.05786 -0.00070
Na2 -0.00007 0.00122 0.00083
Na3 0.00046 -0.00054 0.00013
P1 0.01066 -0.00581 0.01621
V1 -0.00016 0.00106 -0.00073
V2 -0.00485 -0.00702 0.00821
As1 0.00010 -0.00097 -0.00649
Nb1 0.00111 0.00020 0.00019
Nb2 0.00398 -0.00614 -0.00538
Cs1 0.00096 0.00089 0.00037
Cs2 -0.00088 -0.00071 -0.00061
Cs3 -0.00034 -0.00631 -0.00029
Cs4 -0.00030 -0.00099 0.00090
Cs5 0.00019 0.00041 0.00002
Cs6 -0.00354 -0.00115 0.00363
Cs7 -0.00043 0.00000 -0.00030
Cs8 0.00081 -0.00003 -0.00434
Cs9 0.00022 -0.00101 -0.00031
Cs10 -0.00053 0.00285 0.00032
Cs11 -0.00011 0.00147 0.00016
Cs12 0.00024 -0.00159 0.00031
Cs13 -0.00341 -0.00548 -0.00600
Cs14 -0.00044 0.00025 0.00003
Cs15 0.00488 -0.00192 0.00375

Na1 moved by 0.00408 0.00007 0.01443
O1 -0.00625 0.00079 -0.00010
O2 -0.00140 0.00047 -0.00130
O3 0.00166 0.00028 0.00453
O4 0.00057 0.00675 -0.00002
O5 0.00055 0.00049 -0.00159
O6 -0.00302 -0.00080 -0.00084
O7 0.00026 -0.00300 -0.00275
O8 -0.00027 0.00089 0.00046
O9 -0.00289 0.00276 -0.00199
O10 0.00018 0.00094 -0.00097
O11 0.00129 0.00144 0.00044
O12 0.00210 -0.00054 0.01106
O13 -0.00041 -0.00007 -0.00319
O14 0.00095 0.00029 -0.00013
O15 -0.00067 0.00011 -0.00059
O16 0.00053 0.00027 0.00056
O17 0.00096 -0.00048 -0.00121
O18 0.00082 0.00060 0.00479
O19 0.00000 0.00022 -0.00146
O20 -0.00214 -0.00298 -0.00256
O21 0.00035 -0.00232 0.00111
O22 -0.00140 -0.00142 -0.00212
O23 -0.00065 -0.00141 -0.00115
O24 -0.00212 0.00432 0.00855
Na1 -0.01222 0.00382 -0.03768
Na2 -0.00038 0.00022 0.00220
Na3 -0.00002 0.00035 0.00086
P1 0.01576 -0.01866 -0.00079
V1 -0.00018 0.00067 0.00231
V2 -0.00251 -0.00366 0.00207
As1 0.00753 0.00528 0.00679
Nb1 0.00046 0.00011 0.00348
Nb2 -0.00185 0.00143 0.00098
Cs1 0.00083 0.00039 0.00275
Cs2 -0.00053 0.00014 0.00021
Cs3 -0.00046 0.00113 -0.00295
Cs4 -0.00045 -0.00048 0.00206
Cs5 0.00052 -0.00044 0.00115
Cs6 -0.00380 -0.00298 -0.00036
Cs7 -0.00025 0.00025 0.00119
Cs8 -0.00385 0.00354 0.00251
Cs9 0.00053 -0.00035 0.00035
Cs10 0.00145 0.00021 -0.00256
Cs11 0.00030 0.00095 0.00140
Cs12 0.00034 0.00008 -0.00142
Cs13 0.00454 0.00603 0.00221
Cs14 -0.00054 0.00039 0.00101
Cs15 0.00581 -0.00608 0.00273

Na1 moved by -0.00408 -0.00007 -0.01443
O1 0.00125 -0.00284 -0.00277
O2 -0.00122 0.00015 0.00122
O3 -0.00259 -0.00137 -0.00730
O4 0.00161 -0.00094 -0.00167
O5 -0.00035 -0.00050 0.00164
O6 0.00181 0.00006 0.00035
O7 -0.00027 -0.00200 0.00024
O8 -0.00054 -0.00089 -0.00051
O9 0.00289 -0.00533 -0.00206
O10 0.00060 0.00089 0.00459
O11 0.00030 0.00019 0.00305
O12 -0.00211 0.00064 -0.00739
O13 -0.00133 0.00065 -0.00150
O14 -0.00003 -0.00075 0.00487
O15 -0.00169 0.00047 -0.00115
O16 0.00196 0.00048 -0.00078
O17 0.00099 -0.00038 0.00095
O18 -0.00069 0.00225 -0.00561
O19 0.00022 0.00031 0.00104
O20 0.00042 -0.00150 0.00347
O21 0.00028 -0.00185 -0.00050
O22 0.00016 -0.00022 0.00284
O23 -0.00059 0.00239 0.00166
O24 -0.00061 0.00086 -0.00420
Na1 0.01253 -0.00422 0.03742
Na2 -0.00020 0.00080 -0.00099
Na3 0.00024 0.00030 -0.00107
P1 -0.01245 0.01761 0.00283
V1 -0.00070 0.00029 -0.00396
V2 0.00170 0.00089 -0.00212
As1 -0.00230 -0.00273 -0.00526
Nb1 0.00144 0.00030 -0.00338
Nb2 0.00119 -0.00192 -0.00021
Cs1 0.00140 0.00004 -0.00223
Cs2 -0.00073 -0.00004 -0.00169
Cs3 0.00062 0.00012 0.00316
Cs4 -0.00004 -0.00014 -0.00035
Cs5 0.00023 -0.00022 -0.00141
Cs6 0.00504 0.00330 -0.00114
Cs7 -0.00049 -0.00003 -0.00130
Cs8 0.00231 -0.00284 -0.00328
Cs9 -0.00022 0.00030 -0.00135
Cs10 -0.00220 -0.00016 0.00354
Cs11 -0.00069 0.00039 -0.00137
Cs12 -0.00039 0.00041 0.00244
Cs13 -0.00302 -0.00829 -0.00277
Cs14 -0.00033 0.00023 -0.00117
Cs15 -0.00341 0.00480 -0.00475

Na2 moved by 0.01500 0.00000 0.00000
O1 -0.00255 -0.00102 -0.00164
O2 -0.00613 0.00034 -0.00054
O3 -0.00003 -0.00100 0.00174
O4 0.00118 0.00301 -0.00108
O5 0.00194 0.00149 -0.00097
O6 -0.00300 -0.00111 0.00061
O7 0.01304 -0.00527 -0.00680
O8 -0.00015 -0.00269 -0.00051
O9 -0.00005 -0.00128 -0.00263
O10 0.00094 0.00127 0.00541
O11 0.00890 0.00398 0.00292
O12 0.00006 0.00012 0.00106
O13 -0.00113 0.00046 -0.00156
O14 0.00222 0.00154 -0.00180
O15 -0.00590 0.00107 -0.00062
O16 0.00125 0.00039 -0.00028
O17 -0.00439 0.00062 -0.00031
O18 0.00167 0.00227 -0.00327
O19 0.00687 0.00251 0.00247
O20 0.00709 0.00323 -0.00514
O21 0.00031 -0.00209 0.00027
O22 0.00283 0.00294 -0.00050
O23 -0.00026 -0.00187 0.00115
O24 -0.00138 0.00273 0.00291
Na1 -0.00047 -0.00067 0.00010
Na2 -0.06081 -0.00281 0.00198
Na3 -0.00206 0.00092 -0.00026
P1 0.00154 -0.00044 0.00165
V1 0.00842 -0.01266 0.01206
V2 0.00514 0.00216 0.00801
As1 0.00616 0.00581 -0.00417
Nb1 0.00573 -0.00791 -0.00415
Nb2 -0.00024 -0.00034 -0.00010
Cs1 0.00225 0.00060 0.00070
Cs2 0.00093 -0.00021 -0.00106
Cs3 -0.00054 0.00081 0.00023
Cs4 0.00053 -0.00077 0.00100
Cs5 0.00737 -0.00035 -0.00032
Cs6 0.00072 0.00024 -0.00101
Cs7 -0.00066 0.00374 0.00134
Cs8 -0.00040 -0.00240 0.00261
Cs9 -0.00041 -0.00039 -0.00041
Cs10 0.00023 -0.00027 0.00061
Cs11 -0.00130 0.00115 0.00008
Cs12 0.00045 0.00044 0.00070
Cs13 0.00077 -0.00111 0.00023
Cs14 0.00238 0.00533 -0.00511
Cs15 0.00094 -0.00254 -0.00555

Na2 moved by -0.01500 0.00000 0.00000
O1 -0.00244 -0.00104 -0.00125
O2 0.00351 0.00029 0.00047
O3 -0.00047 0.00027 -0.00418
O4 0.00102 0.00279 -0.00063
O5 -0.00175 -0.00151 0.00103
O6 0.00178 0.00038 -0.00108
O7 -0.01214 -0.00040 0.00361
O8 -0.00067 0.00266 0.00047
O9 -0.00024 -0.00109 -0.00204
O10 -0.00017 0.00056 -0.00179
O11 -0.00673 -0.00183 0.00112
O12 -0.00004 -0.00006 0.00257
O13 -0.00062 0.00013 -0.00316
O14 -0.00129 -0.00199 0.00654
O15 0.00350 -0.00050 -0.00113
O16 0.00128 0.00037 0.00005
O17 0.00630 -0.00148 0.00007
O18 -0.00163 0.00048 0.00252
O19 -0.00711 -0.00193 -0.00344
O20 -0.00915 -0.00819 0.00648
O21 0.00031 -0.00210 0.00034
O22 -0.00417 -0.00452 0.00117
O23 -0.00099 0.00285 -0.00062
O24 -0.00136 0.00247 0.00148
Na1 0.00078 -0.00026 -0.00007
Na2 0.05967 0.00422 -0.00025
Na3 0.00226 -0.00028 0.00005
P1 0.00161 -0.00040 0.00039
V1 -0.00928 0.01375 -0.01389
V2 -0.00593 -0.00489 -0.00814
As1 -0.00085 -0.00319 0.00562
Nb1 -0.00382 0.00831 0.00420
Nb2 -0.00044 -0.00012 0.00092
Cs1 -0.00002 -0.00017 -0.00020
Cs2 -0.00218 0.00031 -0.00042
Cs3 0.00070 0.00042 -0.00002
Cs4 -0.00101 0.00014 0.00070
Cs5 -0.00664 -0.00033 0.00007
Cs6 0.00054 0.00010 -0.00045
Cs7 -0.00005 -0.00352 -0.00145
Cs8 -0.00120 0.00312 -0.00336
Cs9 0.00071 0.00034 -0.00059
Cs10 -0.00096 0.00031 0.00038
Cs11 0.00090 0.00019 -0.00003
Cs12 -0.00050 0.00005 0.00033
Cs13 0.00070 -0.00125 -0.00080
Cs14 -0.00327 -0.00464 0.00489
Cs15 0.00157 0.00115 0.00357

Na2 moved by 0.00045 0.01499 0.00000
O1 -0.00238 -0.00106 -0.00125
O2 -0.00018 -0.00003 -0.00013
O3 -0.00024 -0.00084 0.00186
O4 0.00106 0.00267 -0.00061
O5 0.00013 -0.00396 0.00049
O6 -0.00254 -0.00158 0.00078
O7 -0.00444 0.00298 0.00126
O8 -0.00018 -0.00389 -0.00007
O9 -0.00017 -0.00095 -0.00215
O10 0.00030 0.00037 -0.00078
O11 0.00407 0.00788 0.00268
O12 0.00015 -0.00001 0.00279
O13 -0.00095 0.00053 -0.00148
O14 0.00018 -0.00135 0.00519
O15 -0.00349 0.00094 -0.00089
O16 0.00139 0.00045 -0.00007
O17 0.00322 -0.00067 -0.00010
O18 0.00066 0.00254 -0.00241
O19 0.00032 0.01088 0.00067
O20 0.00411 0.00681 -0.00530
O21 0.00022 -0.00256 0.00039
O22 0.00570 -0.00086 0.00695
O23 -0.00069 -0.00284 0.00100
O24 -0.00129 0.00288 0.00182
Na1 -0.00002 -0.00118 -0.00023
Na2 -0.00561 -0.04666 0.00358
Na3 0.00061 0.00529 0.00087
P1 0.00152 -0.00039 0.00029
V1 -0.01298 -0.00255 -0.01642
V2 0.00345 0.00209 0.00609
As1 0.00582 0.00735 -0.00498
Nb1 -0.00312 0.00724 0.00383
Nb2 -0.00055 0.00018 0.00010
Cs1 0.00091 -0.00057 0.00036
Cs2 -0.00076 0.00164 -0.00053
Cs3 -0.00011 0.00133 -0.00003
Cs4 -0.00038 0.00048 0.00071
Cs5 0.00087 -0.00245 -0.00007
Cs6 0.00063 0.00017 -0.00080
Cs7 0.00332 0.00676 0.00306
Cs8 -0.00373 0.00272 -0.00436
Cs9 0.00036 0.00065 -0.00057
Cs10 -0.00023 -0.00070 0.00036
Cs11 0.00007 -0.00029 0.00033
Cs12 0.00009 0.00084 0.00041
Cs13 0.00075 -0.00122 -0.00027
Cs14 0.00468 0.00272 -0.00487
Cs15 -0.00052 -0.00178 0.00255

Na2 moved by -0.00045 -0.01499 0.00000
O1 -0.00261 -0.00101 -0.00164
O2 -0.00242 0.00064 0.00006
O3 -0.00026 0.00010 -0.00431
O4 0.00114 0.00314 -0.00110
O5 0.00001 0.00393 -0.00041
O6 0.00132 0.00083 -0.00124
O7 0.00480 -0.00814 -0.00401
O8 -0.00064 0.00388 0.00003
O9 -0.00011 -0.00142 -0.00252
O10 0.00047 0.00146 0.00439
O11 -0.00207 -0.00599 0.00116
O12 -0.00013 0.00008 0.00084
O13 -0.00081 0.00006 -0.00323
O14 0.00075 0.00090 -0.00045
O15 0.00110 -0.00036 -0.00084
O16 0.00114 0.00031 -0.00016
O17 -0.00128 -0.00019 -0.00016
O18 -0.00063 0.00021 0.00167
O19 -0.00006 -0.01026 -0.00102
O20 -0.00636 -0.01175 0.00675
O21 0.00040 -0.00163 0.00022
O22 -0.00709 -0.00026 -0.00631
O23 -0.00054 0.00380 -0.00049
O24 -0.00145 0.00232 0.00256
Na1 0.00033 0.00025 0.00026
Na2 0.00500 0.04752 -0.00283
Na3 -0.00038 -0.00457 -0.00104
P1 0.00163 -0.00045 0.00175
V1 0.01198 0.00343 0.01464
V2 -0.00424 -0.00485 -0.00624
As1 -0.00055 -0.00469 0.00644
Nb1 0.00507 -0.00675 -0.00377
Nb2 -0.00013 -0.00064 0.00072
Cs1 0.00132 0.00100 0.00014
Cs2 -0.00050 -0.00154 -0.00095
Cs3 0.00026 -0.00010 0.00024
Cs4 -0.00011 -0.00110 0.00099
Cs5 -0.00011 0.00179 -0.00018
Cs6 0.00064 0.00017 -0.00067
Cs7 -0.00413 -0.00662 -0.00323
Cs8 0.00217 -0.00197 0.00364
Cs9 -0.00005 -0.00069 -0.00043
Cs10 -0.00051 0.00075 0.00062
Cs11 -0.00047 0.00164 -0.00029
Cs12 -0.00014 -0.00036 0.00061
Cs13 0.00073 -0.00115 -0.00029
Cs14 -0.00549 -0.00211 0.00465
Cs15 0.00300 0.00035 -0.00454

Na2 moved by 0.00408 0.00007 0.01443
O1 -0.00298 -0.00113 -0.00319
O2 -0.00065 0.00017 0.00093
O3 0.00025 0.00051 -0.00263
O4 0.00110 0.00327 -0.00238
O5 0.00007 -0.00052 0.00263
O6 0.00075 0.00039 -0.00038
O7 -0.00174 -0.00153 0.00609
O8 -0.00050 -0.00297 -0.00017
O9 0.00003 -0.00167 -0.00395
O10 0.00055 0.00074 0.00073
O11 0.00664 0.00440 0.00872
O12 -0.00025 0.00014 -0.00094
O13 -0.00116 0.00106 -0.00530
O14 0.00104 0.00187 -0.00166
O15 -0.00453 0.00082 -0.00037
O16 0.00124 0.00041 -0.00145
O17 -0.00362 0.00067 0.00067
O18 0.00052 0.00197 -0.00385
O19 0.00376 0.00476 0.00888
O20 -0.00378 -0.00646 0.00918
O21 0.00048 -0.00193 -0.00089
O22 0.00100 0.00354 0.00861
O23 -0.00040 0.00234 0.00104
O24 -0.00055 0.00180 -0.00049
Na1 0.00006 -0.00074 0.00162
Na2 -0.01528 0.00211 -0.05715
Na3 -0.00070 0.00148 -0.00280
P1 0.00188 -0.00030 0.00431
V1 0.01280 -0.01837 0.00694
V2 0.00541 0.00291 0.00785
As1 0.00034 -0.00263 0.00370
Nb1 -0.00103 0.00345 -0.00014
Nb2 -0.00082 0.00000 0.00418
Cs1 0.00182 0.00052 0.00158
Cs2 0.00003 -0.00009 -0.00318
Cs3 -0.00018 0.00083 0.00145
Cs4 0.00002 -0.00072 0.00200
Cs5 0.00203 -0.00036 -0.00348
Cs6 0.00051 0.00014 0.00048
Cs7 0.00085 0.00351 -0.00168
Cs8 0.00213 -0.00413 0.00180
Cs9 0.00002 -0.00043 0.00069
Cs10 -0.00026 -0.00026 0.00182
Cs11 -0.00080 0.00130 0.00354
Cs12 0.00022 0.00039 0.00161
Cs13 0.00092 -0.00112 0.00125
Cs14 -0.00430 -0.00270 -0.00006
Cs15 -0.00291 0.00253 0.00389

Na2 moved by -0.00408 -0.00007 -0.01443
O1 -0.00201 -0.00093 0.00030
O2 -0.00195 0.00045 -0.00101
O3 -0.00074 -0.00123 0.00020
O4 0.00110 0.00253 0.00067
O5 0.00012 0.00049 -0.00257
O6 -0.00198 -0.00114 -0.00007
O7 0.00181 -0.00353 -0.00859
O8 -0.00032 0.00295 0.00013
O9 -0.00031 -0.00070 -0.00072
O10 0.00022 0.00109 0.00285
O11 -0.00426 -0.00213 -0.00465
O12 0.00027 -0.00008 0.00457
O13 -0.00060 -0.00047 0.00058
O14 -0.00009 -0.00234 0.00640
O15 0.00214 -0.00024 -0.00136
O16 0.00128 0.00034 0.00122
O17 0.00557 -0.00152 -0.00092
O18 -0.00050 0.00075 0.00310
O19 -0.00454 -0.00416 -0.01040
O20 0.00180 0.00172 -0.00813
O21 0.00014 -0.00227 0.00150
O22 -0.00227 -0.00519 -0.00797
O23 -0.00085 -0.00138 -0.00050
O24 -0.00219 0.00340 0.00487
Na1 0.00025 -0.00019 -0.00158
Na2 0.01540 -0.00167 0.05885
Na3 0.00091 -0.00084 0.00258
P1 0.00127 -0.00054 -0.00227
V1 -0.01394 0.01955 -0.00871
V2 -0.00617 -0.00562 -0.00800
As1 0.00495 0.00527 -0.00230
Nb1 0.00293 -0.00300 0.00026
Nb2 0.00014 -0.00046 -0.00335
Cs1 0.00041 -0.00009 -0.00107
Cs2 -0.00129 0.00019 0.00169
Cs3 0.00033 0.00041 -0.00125
Cs4 -0.00051 0.00010 -0.00029
Cs5 -0.00127 -0.00031 0.00322
Cs6 0.00076 0.00020 -0.00194
Cs7 -0.00158 -0.00330 0.00160
Cs8 -0.00368 0.00481 -0.00255
Cs9 0.00029 0.00038 -0.00168
Cs10 -0.00047 0.00031 -0.00084
Cs11 0.00041 0.00004 -0.00355
Cs12 -0.00026 0.00010 -0.00059
Cs13 0.00055 -0.00125 -0.00182
Cs14 0.00344 0.00333 -0.00005
Cs15 0.00530 -0.00387 -0.00583

Na3 moved by 0.01500 0.00000 0.00000
O1 -0.00253 -0.00102 -0.00169
O2 -0.00499 0.00048 -0.00019
O3 -0.00002 0.00152 0.00138
O4 0.00123 0.00306 -0.00106
O5 0.00720 0.00110 -0.00278
O6 -0.00388 0.00079 0.00012
O7 0.00099 -0.00372 -0.00131
O8 0.00599 0.00242 0.00190
O9 -0.00005 -0.00122 -0.00262
O10 0.00078 0.00087 0.00435
O11 0.00475 0.00412 0.00142
O12 0.00013 0.00016 0.00114
O13 -0.00107 0.00039 -0.00180
O14 0.00175 0.00069 -0.00088
O15 -0.00625 0.00141 -0.00106
O16 0.00109 0.00039 -0.00034
O17 -0.00379 0.00025 0.00020
O18 0.00230 0.00309 -0.00416
O19 0.00040 -0.00219 -0.00076
O20 -0.00060 0.00023 0.00006
O21 0.00028 -0.00209 0.00024
O22 0.00647 0.00113 0.00055
O23 0.00629 -0.00217 -0.00240
O24 -0.00131 0.00280 0.00290
Na1 -0.00062 -0.00080 0.00010
Na2 -0.00245 0.00107 0.00038
Na3 -0.04977 -0.00078 -0.00467
P1 0.00153 -0.00052 0.00166
V1 0.00530 0.00420 0.00727
V2 0.00724 -0.01484 0.01226
As1 0.00705 -0.00584 -0.00203
Nb1 0.00468 0.00514 -0.00442
Nb2 -0.00012 -0.00032 0.00006
Cs1 0.00176 0.00048 0.00049
Cs2 0.00638 0.00018 -0.00103
Cs3 -0.00141 0.00100 -0.00032
Cs4 0.00034 -0.00063 0.00102
Cs5 0.00197 -0.00064 -0.00049
Cs6 0.00072 0.00022 -0.00099
Cs7 0.00071 -0.00383 0.00317
Cs8 -0.00125 0.00318 0.00111
Cs9 -0.00029 -0.00029 -0.00040
Cs10 0.00032 -0.00039 0.00071
Cs11 -0.00071 0.00089 0.00026
Cs12 0.00085 0.00061 0.00088
Cs13 0.00075 -0.00110 0.00030
Cs14 -0.00022 -0.00201 -0.00429
Cs15 0.00211 0.00251 -0.00421

Na3 moved by -0.01500 0.00000 0.00000
O1 -0.00246 -0.00105 -0.00120
O2 0.00240 0.00013 0.00013
O3 -0.00048 -0.00224 -0.00384
O4 0.00097 0.00274 -0.00065
O5 -0.00677 -0.00080 0.00242
O6 0.00266 -0.00152 -0.00059
O7 -0.00100 -0.00126 -0.00119
O8 -0.00637 -0.00250 -0.00143
O9 -0.00023 -0.00115 -0.00205
O10 -0.00001 0.00095 -0.00075
O11 -0.00301 -0.00251 0.00215
O12 -0.00011 -0.00009 0.00249
O13 -0.00068 0.00020 -0.00291
O14 -0.00082 -0.00114 0.00562
O15 0.00389 -0.00082 -0.00069
O16 0.00143 0.00037 0.00011
O17 0.00572 -0.00110 -0.00044
O18 -0.00226 -0.00034 0.00341
O19 -0.00018 0.00273 0.00035
O20 -0.00116 -0.00476 0.00084
O21 0.00034 -0.00211 0.00038
O22 -0.00822 -0.00322 -0.00037
O23 -0.00801 0.00363 0.00332
O24 -0.00144 0.00240 0.00148
Na1 0.00093 -0.00013 -0.00007
Na2 0.00187 -0.00004 0.00083
Na3 0.05024 0.00136 0.00428
P1 0.00163 -0.00031 0.00038
V1 -0.00619 -0.00326 -0.00894
V2 -0.00807 0.01196 -0.01223
As1 -0.00177 0.00845 0.00352
Nb1 -0.00279 -0.00473 0.00451
Nb2 -0.00056 -0.00013 0.00077
Cs1 0.00047 -0.00005 0.00001
Cs2 -0.00763 -0.00007 -0.00046
Cs3 0.00157 0.00022 0.00050
Cs4 -0.00083 0.00001 0.00068
Cs5 -0.00122 -0.00003 0.00022
Cs6 0.00055 0.00011 -0.00047
Cs7 -0.00141 0.00408 -0.00330
Cs8 -0.00035 -0.00244 -0.00187
Cs9 0.00060 0.00024 -0.00060
Cs10 -0.00106 0.00044 0.00028
Cs11 0.00031 0.00045 -0.00023
Cs12 -0.00090 -0.00012 0.00015
Cs13 0.00072 -0.00126 -0.00087
Cs14 -0.00069 0.00262 0.00413
Cs15 0.00038 -0.00393 0.00225

Na3 moved by 0.00045 0.01499 0.00000
O1 -0.00264 -0.00112 -0.00150
O2 -0.00251 0.00012 -0.00001
O3 -0.00025 -0.00229 -0.00318
O4 0.00108 0.00298 -0.00099
O5 0.00222 0.00594 -0.00282
O6 0.00112 -0.00171 -0.00066
O7 0.00062 -0.00635 -0.00192
O8 -0.00007 0.01063 0.00050
O9 -0.00011 -0.00147 -0.00243
O10 0.00054 0.00092 0.00454
O11 0.00702 0.00117 0.00827
O12 -0.00017 -0.00004 0.00101
O13 -0.00076 0.00013 -0.00281
O14 0.00100 0.00086 0.00010
O15 0.00154 -0.00012 -0.00073
O16 0.00120 0.00039 -0.00002
O17 -0.00108 0.00011 -0.00013
O18 -0.00036 0.00005 0.00238
O19 0.00045 -0.00381 -0.00026
O20 -0.00022 -0.00610 0.00021
O21 0.00047 -0.00153 0.00028
O22 0.00166 0.00546 0.00044
O23 -0.00317 0.00646 0.00194
O24 -0.00158 0.00248 0.00300
Na1 0.00029 0.00038 0.00000
Na2 0.00024 0.00540 0.00160
Na3 -0.00236 -0.04420 0.00422
P1 0.00168 -0.00023 0.00153
V1 0.00335 0.00429 0.00533
V2 -0.01306 -0.00375 -0.01591
As1 -0.00103 0.00870 0.00395
Nb1 0.00455 0.00652 -0.00483
Nb2 -0.00014 -0.00086 0.00021
Cs1 0.00127 0.00093 0.00018
Cs2 -0.00050 -0.00205 -0.00067
Cs3 0.00035 -0.00052 0.00113
Cs4 -0.00006 -0.00097 0.00078
Cs5 0.00009 0.00126 0.00012
Cs6 0.00063 0.00024 -0.00076
Cs7 -0.00483 0.00358 -0.00447
Cs8 0.00230 0.00562 0.00300
Cs9 -0.00008 -0.00057 -0.00071
Cs10 -0.00043 0.00088 0.00038
Cs11 -0.00038 0.00130 0.00001
Cs12 -0.00026 -0.00043 0.00062
Cs13 0.00073 -0.00124 -0.00049
Cs14 -0.00268 0.00066 0.00400
Cs15 0.00434 0.00189 -0.00441

Na3 moved by -0.00045 -0.01499 0.00000
O1 -0.00236 -0.00094 -0.00139
O2 -0.00009 0.00050 -0.00006
O3 -0.00024 0.00159 0.00073
O4 0.00112 0.00283 -0.00072
O5 -0.00169 -0.00571 0.00242
O6 -0.00235 0.00100 0.00019
O7 -0.00065 0.00138 -0.00056
O8 -0.00078 -0.01075 -0.00059
O9 -0.00017 -0.00090 -0.00224
O10 0.00023 0.00090 -0.00094
O11 -0.00520 -0.00008 -0.00467
O12 0.00019 0.00011 0.00262
O13 -0.00100 0.00046 -0.00191
O14 -0.00007 -0.00130 0.00463
O15 -0.00394 0.00070 -0.00101
O16 0.00133 0.00036 -0.00021
O17 0.00302 -0.00097 -0.00013
O18 0.00039 0.00269 -0.00314
O19 -0.00022 0.00432 -0.00015
O20 -0.00151 0.00160 0.00066
O21 0.00015 -0.00267 0.00034
O22 -0.00323 -0.00730 -0.00003
O23 0.00158 -0.00519 -0.00115
O24 -0.00116 0.00271 0.00138
Na1 0.00002 -0.00131 0.00004
Na2 -0.00083 -0.00446 -0.00042
Na3 0.00274 0.04515 -0.00412
P1 0.00148 -0.00061 0.00052
V1 -0.00423 -0.00331 -0.00697
V2 0.01239 0.00107 0.01589
As1 0.00628 -0.00616 -0.00244
Nb1 -0.00264 -0.00615 0.00491
Nb2 -0.00054 0.00041 0.00062
Cs1 0.00096 -0.00050 0.00033
Cs2 -0.00076 0.00214 -0.00082
Cs3 -0.00019 0.00174 -0.00094
Cs4 -0.00042 0.00035 0.00092
Cs5 0.00066 -0.00192 -0.00039
Cs6 0.00063 0.00010 -0.00071
Cs7 0.00404 -0.00336 0.00430
Cs8 -0.00383 -0.00482 -0.00370
Cs9 0.00038 0.00052 -0.00028
Cs10 -0.00030 -0.00083 0.00060
Cs11 -0.00001 0.00005 0.00002
Cs12 0.00022 0.00091 0.00040
Cs13 0.00074 -0.00113 -0.00007
Cs14 0.00181 0.00000 -0.00417
Cs15 -0.00191 -0.00327 0.00247

Na3 moved by 0.00408 0.00007 0.01443
O1 -0.00298 -0.00098 -0.00304
O2 -0.00009 0.00050 0.00081
O3 0.00017 -0.00088 -0.00135
O4 0.00092 0.00314 -0.00263
O5 -0.00063 -0.00123 0.00879
O6 0.00047 -0.00122 0.00035
O7 -0.00005 -0.00072 0.00079
O8 0.00300 0.00449 0.00819
O9 0.00012 -0.00162 -0.00382
O10 0.00019 0.00083 -0.00100
O11 0.00256 0.00489 0.01040
O12 -0.00034 -0.00020 -0.00053
O13 -0.00120 0.00085 -0.00568
O14 0.00116 0.00066 -0.00138
O15 -0.00602 0.00164 -0.00020
O16 0.00102 0.00028 -0.00137
O17 -0.00231 -0.00004 0.00045
O18 0.00074 0.00340 -0.00406
O19 0.00005 -0.00235 -0.00040
O20 -0.00093 -0.00331 0.00344
O21 0.00080 -0.00163 -0.00129
O22 0.00395 0.00149 0.00652
O23 -0.00152 0.00177 0.00614
O24 -0.00056 0.00199 0.00014
Na1 -0.00014 -0.00078 0.00103
Na2 -0.00102 0.00161 -0.00209
Na3 -0.01813 0.00421 -0.05677
P1 0.00188 -0.00020 0.00412
V1 0.00526 0.00466 0.00730
V2 0.01238 -0.02078 0.00735
As1 0.00142 0.00489 0.00016
Nb1 -0.00232 -0.00479 0.00316
Nb2 -0.00060 -0.00038 0.00409
Cs1 0.00136 0.00028 0.00142
Cs2 0.00123 0.00010 -0.00419
Cs3 -0.00080 0.00174 0.00514
Cs4 -0.00010 -0.00054 0.00226
Cs5 0.00098 -0.00058 -0.00260
Cs6 0.00048 0.00019 0.00053
Cs7 0.00368 -0.00583 0.00127
Cs8 0.00043 0.00379 -0.00114
Cs9 0.00019 -0.00037 0.00114
Cs10 -0.00010 -0.00036 0.00155
Cs11 -0.00034 0.00089 0.00145
Cs12 0.00049 0.00058 0.00179
Cs13 0.00092 -0.00117 0.00130
Cs14 -0.00432 0.00417 0.00346
Cs15 -0.00130 -0.00308 -0.00094

Na3 moved by -0.00408 -0.00007 -0.01443
O1 -0.00201 -0.00109 0.00016
O2 -0.00250 0.00012 -0.00089
O3 -0.00067 0.00016 -0.00109
O4 0.00128 0.00266 0.00092
O5 0.00116 0.00153 -0.00908
O6 -0.00169 0.00050 -0.00081
O7 0.00004 -0.00425 -0.00329
O8 -0.00292 -0.00460 -0.00725
O9 -0.00040 -0.00075 -0.00085
O10 0.00058 0.00099 0.00460
O11 -0.00089 -0.00321 -0.00681
O12 0.00036 0.00026 0.00417
O13 -0.00056 -0.00026 0.00097
O14 -0.00021 -0.00109 0.00611
O15 0.00361 -0.00106 -0.00154
O16 0.00151 0.00047 0.00114
O17 0.00425 -0.00081 -0.00071
O18 -0.00071 -0.00063 0.00331
O19 0.00018 0.00288 -0.00002
O20 -0.00083 -0.00120 -0.00255
O21 -0.00017 -0.00256 0.00190
O22 -0.00591 -0.00370 -0.00637
O23 0.00020 -0.00071 -0.00558
O24 -0.00219 0.00321 0.00425
Na1 0.00045 -0.00016 -0.00100
Na2 0.00044 -0.00059 0.00332
Na3 0.01770 -0.00311 0.05625
P1 0.00128 -0.00063 -0.00208
V1 -0.00618 -0.00373 -0.00894
V2 -0.01293 0.01781 -0.00739
As1 0.00388 -0.00233 0.00128
Nb1 0.00423 0.00518 -0.00304
Nb2 -0.00009 -0.00008 -0.00327
Cs1 0.00087 0.00015 -0.00091
Cs2 -0.00250 0.00000 0.00271
Cs3 0.00094 -0.00049 -0.00486
Cs4 -0.00038 -0.00008 -0.00055
Cs5 -0.00023 -0.00009 0.00234
Cs6 0.00079 0.00014 -0.00199
Cs7 -0.00446 0.00614 -0.00138
Cs8 -0.00201 -0.00303 0.00036
Cs9 0.00012 0.00032 -0.00214
Cs10 -0.00063 0.00041 -0.00057
Cs11 -0.00005 0.00045 -0.00142
Cs12 -0.00053 -0.00009 -0.00077
Cs13 0.00056 -0.00120 -0.00187
Cs14 0.00350 -0.00359 -0.00364
Cs15 0.00376 0.00169 -0.00107

P1 moved by 0.01500 0.00000 0.00000
O1 0.44987 0.02712 0.07595
O2 -0.00358 -0.00011 0.00121
O3 -0.00351 0.00009 -0.00245
O4 0.14658 0.11175 -0.04611
O5 0.00009 0.00007 -0.00051
O6 -0.00237 -0.00001 0.00144
O7 -0.00067 -0.00256 -0.00181
O8 0.00132 -0.00072 -0.00040
O9 0.18098 -0.13004 -0.06397
O10 -0.00407 0.00138 -0.00161
O11 0.00086 0.00092 0.00146
O12 0.10309 -0.00292 0.03808
O13 -0.00499 0.00066 -0.00294
O14 0.00456 0.00051 0.00141
O15 0.00280 -0.00151 0.00173
O16 -0.00050 -0.00222 -0.00049
O17 0.00269 -0.00047 0.00110
O18 0.00273 0.00258 -0.00469
O19 0.00218 0.00003 -0.00048
O20 -0.00147 -0.00223 0.00027
O21 -0.00494 -0.00063 0.00042
O22 -0.00053 -0.00086 0.00036
O23 -0.00185 0.00115 -0.00069
O24 -0.00727 0.00490 0.00274
Na1 0.00720 -0.00959 0.01263
Na2 -0.00033 0.00046 0.00093
Na3 0.00006 0.00043 0.00022
P1 -0.92003 0.00128 -0.01161
V1 -0.00258 0.00067 -0.00037
V2 -0.00511 -0.00143 0.00214
As1 0.00597 0.00072 0.00099
Nb1 0.00409 0.00041 0.00204
Nb2 0.00829 -0.00163 -0.00065
Cs1 0.00346 -0.00203 -0.00628
Cs2 -0.00060 0.00004 -0.00129
Cs3 0.00603 0.00723 0.00912
Cs4 0.00300 0.00210 -0.00389
Cs5 0.00038 -0.00040 -0.00089
Cs6 0.02834 0.00119 -0.00126
Cs7 -0.00103 0.00018 0.00001
Cs8 -0.00134 0.00024 0.00106
Cs9 -0.00053 -0.01417 0.00947
Cs10 0.00335 0.01126 -0.01149
Cs11 -0.00124 0.00809 0.00825
Cs12 0.00169 -0.00951 -0.00922
Cs13 -0.00411 -0.00220 0.00060
Cs14 0.00058 0.00026 0.00029
Cs15 0.00244 -0.00050 -0.00078

P1 moved by -0.01500 0.00000 0.00000
O1 -0.40611 -0.02517 -0.06698
O2 0.00096 0.00072 -0.00128
O3 0.00302 -0.00081 0.00005
O4 -0.14358 -0.10959 0.04606
O5 0.00011 -0.00008 0.00056
O6 0.00118 -0.00072 -0.00188
O7 0.00067 -0.00245 -0.00070
O8 -0.00213 0.00069 0.00037
O9 -0.18384 0.13651 0.06378
O10 0.00485 0.00044 0.00519
O11 0.00077 0.00075 0.00208
O12 -0.10187 0.00295 -0.03143
O13 0.00323 -0.00007 -0.00182
O14 -0.00364 -0.00095 0.00334
O15 -0.00519 0.00208 -0.00345
O16 0.00306 0.00297 0.00024
O17 -0.00075 -0.00038 -0.00136
O18 -0.00269 0.00018 0.00392
O19 -0.00197 0.00051 0.00007
O20 -0.00030 -0.00229 0.00065
O21 0.00558 -0.00349 0.00018
O22 -0.00069 -0.00077 0.00037
O23 0.00060 -0.00015 0.00123
O24 0.00453 0.00025 0.00164
Na1 -0.00690 0.00886 -0.01277
Na2 -0.00026 0.00056 0.00028
Na3 0.00016 0.00022 -0.00044
P1 0.87513 -0.01136 -0.00715
V1 0.00171 0.00030 -0.00131
V2 0.00428 -0.00134 -0.00228
As1 -0.00067 0.00189 0.00041
Nb1 -0.00219 0.00001 -0.00193
Nb2 -0.00900 0.00115 0.00153
Cs1 -0.00123 0.00248 0.00683
Cs2 -0.00066 0.00006 -0.00020
Cs3 -0.00589 -0.00613 -0.00902
Cs4 -0.00348 -0.00276 0.00563
Cs5 0.00037 -0.00027 0.00062
Cs6 -0.02732 -0.00085 -0.00016
Cs7 0.00030 0.00004 -0.00013
Cs8 -0.00024 0.00051 -0.00185
Cs9 0.00086 0.01404 -0.01037
Cs10 -0.00405 -0.01107 0.01236
Cs11 0.00087 -0.00669 -0.00814
Cs12 -0.00172 0.00986 0.01013
Cs13 0.00559 -0.00015 -0.00117
Cs14 -0.00146 0.00036 -0.00045
Cs15 0.00004 -0.00087 -0.00121

P1 moved by 0.00045 0.01499 0.00000
O1 0.03432 0.09993 0.00693
O2 -0.00123 0.00279 -0.00012
O3 -0.00042 0.00218 0.00025
O4 0.10768 0.34713 -0.10104
O5 0.00032 0.00039 0.00002
O6 -0.00079 0.00103 0.00009
O7 -0.00004 -0.00126 -0.00172
O8 0.00063 -0.00273 -0.00150
O9 -0.13656 0.30621 0.10238
O10 0.00100 0.00574 0.00240
O11 0.00099 0.00071 0.00207
O12 0.00046 0.09961 -0.00110
O13 -0.00003 -0.00450 -0.00165
O14 0.00028 -0.00443 0.00460
O15 -0.00107 -0.00078 -0.00046
O16 0.00081 -0.00439 -0.00038
O17 0.00144 -0.00308 0.00044
O18 -0.00062 -0.00221 0.00329
O19 -0.00024 -0.00289 -0.00207
O20 -0.00083 -0.00171 0.00060
O21 -0.00394 -0.00832 -0.00019
O22 -0.00063 -0.00117 0.00032
O23 -0.00146 0.00223 -0.00093
O24 0.00379 -0.00368 0.00140
Na1 -0.01014 0.00500 -0.01563
Na2 -0.00031 0.00053 0.00074
Na3 0.00000 0.00052 0.00015
P1 -0.00104 -0.88863 -0.00347
V1 -0.00040 0.00444 -0.00191
V2 -0.00013 0.00202 -0.00169
As1 0.00320 -0.00106 -0.00045
Nb1 0.00064 -0.00293 -0.00068
Nb2 -0.00219 0.01076 0.00239
Cs1 -0.00133 0.00095 0.00780
Cs2 -0.00055 0.00017 -0.00074
Cs3 0.00791 0.00489 0.01219
Cs4 0.00378 0.00294 -0.00634
Cs5 0.00042 -0.00031 0.00032
Cs6 0.00073 -0.00738 -0.00065
Cs7 -0.00033 -0.00083 -0.00041
Cs8 -0.00098 -0.00023 -0.00080
Cs9 -0.01200 0.00418 -0.00969
Cs10 0.00835 0.00492 -0.00890
Cs11 0.00516 0.00364 0.00684
Cs12 -0.00837 0.00420 0.00926
Cs13 0.00279 0.02336 -0.00033
Cs14 -0.00043 0.00173 -0.00020
Cs15 0.00135 0.00027 -0.00137

P1 moved by -0.00045 -0.01499 0.00000
O1 -0.04281 -0.10291 -0.01033
O2 -0.00140 -0.00217 0.00006
O3 -0.00010 -0.00291 -0.00271
O4 -0.12130 -0.37375 0.11502
O5 -0.00012 -0.00041 0.00004
O6 -0.00041 -0.00177 -0.00054
O7 0.00003 -0.00373 -0.00078
O8 -0.00145 0.00269 0.00149
O9 0.12019 -0.28830 -0.09478
O10 -0.00025 -0.00392 0.00121
O11 0.00065 0.00096 0.00149
O12 -0.00024 -0.09981 0.00860
O13 -0.00175 0.00510 -0.00313
O14 0.00066 0.00398 0.00010
O15 -0.00135 0.00136 -0.00126
O16 0.00162 0.00514 0.00013
O17 0.00053 0.00222 -0.00068
O18 0.00065 0.00494 -0.00396
O19 0.00047 0.00344 0.00166
O20 -0.00093 -0.00281 0.00031
O21 0.00457 0.00410 0.00077
O22 -0.00060 -0.00046 0.00041
O23 0.00022 -0.00125 0.00148
O24 -0.00650 0.00887 0.00297
Na1 0.01021 -0.00590 0.01546
Na2 -0.00027 0.00048 0.00046
Na3 0.00021 0.00013 -0.00037
P1 0.03947 0.90114 -0.02563
V1 -0.00051 -0.00349 0.00026
V2 -0.00064 -0.00476 0.00149
As1 0.00210 0.00369 0.00189
Nb1 0.00129 0.00335 0.00076
Nb2 0.00156 -0.01121 -0.00149
Cs1 0.00352 -0.00052 -0.00722
Cs2 -0.00072 -0.00007 -0.00076
Cs3 -0.00790 -0.00370 -0.01211
Cs4 -0.00433 -0.00358 0.00812
Cs5 0.00033 -0.00036 -0.00060
Cs6 0.00056 0.00772 -0.00080
Cs7 -0.00041 0.00105 0.00028
Cs8 -0.00060 0.00098 0.00000
Cs9 0.01244 -0.00428 0.00886
Cs10 -0.00894 -0.00485 0.00975
Cs11 -0.00550 -0.00228 -0.00671
Cs12 0.00846 -0.00374 -0.00837
Cs13 -0.00135 -0.02566 -0.00019
Cs14 -0.00044 -0.00111 0.00004
Cs15 0.00111 -0.00165 -0.00063

P1 moved by 0.00408 0.00007 0.01443
O1 0.18850 0.01325 0.13039
O2 -0.00161 0.00044 -0.00330
O3 -0.00675 -0.00060 -0.00412
O4 -0.00425 -0.07013 0.12695
O5 0.00102 0.00135 -0.00503
O6 0.00022 -0.00050 -0.00315
O7 0.00022 -0.00378 -0.00588
O8 0.00033 -0.00449 -0.00250
O9 -0.01485 0.06406 0.12771
O10 -0.00226 0.00044 -0.00587
O11 -0.00087 0.00057 -0.00314
O12 0.06227 -0.01007 0.39285
O13 -0.00059 -0.00155 0.00124
O14 0.00320 0.00200 -0.00356
O15 0.00157 -0.00027 -0.00174
O16 -0.00056 0.00028 0.00532
O17 0.00208 -0.00054 -0.00281
O18 0.00102 0.00699 -0.00109
O19 0.00063 -0.00032 -0.00343
O20 -0.00142 -0.00115 -0.00382
O21 -0.00093 -0.00097 0.00638
O22 -0.00262 -0.00243 -0.00502
O23 -0.00106 -0.00091 -0.00283
O24 -0.00224 0.00410 0.01027
Na1 0.01442 -0.01777 -0.00195
Na2 0.00030 -0.00023 0.00382
Na3 0.00071 0.00082 0.00291
P1 -0.24631 0.00723 -0.80378
V1 -0.00101 0.00120 0.00675
V2 -0.00250 0.00073 0.00499
As1 0.00279 0.00201 0.00748
Nb1 0.00039 0.00020 0.01035
Nb2 0.00153 -0.00051 -0.00847
Cs1 -0.00208 0.00294 0.00628
Cs2 -0.00117 0.00064 0.00260
Cs3 0.01130 0.01461 -0.00069
Cs4 -0.00287 -0.00282 0.00477
Cs5 -0.00013 -0.00075 0.00341
Cs6 0.00739 0.00011 -0.00711
Cs7 -0.00023 0.00035 0.00358
Cs8 0.00031 -0.00001 0.01445
Cs9 0.00910 -0.01341 0.00882
Cs10 -0.01044 -0.00662 -0.00416
Cs11 0.00489 0.00833 0.00862
Cs12 -0.00971 0.00861 -0.00338
Cs13 0.00051 -0.00072 -0.00559
Cs14 -0.00017 0.00033 0.00272
Cs15 0.00189 -0.00113 -0.00020

P1 moved by -0.00408 -0.00007 -0.01443
O1 -0.18451 -0.01461 -0.13406
O2 -0.00101 0.00019 0.00322
O3 0.00630 -0.00013 0.00169
O4 0.00618 0.07613 -0.13040
O5 -0.00083 -0.00136 0.00506
O6 -0.00140 -0.00024 0.00269
O7 -0.00023 -0.00121 0.00336
O8 -0.00116 0.00447 0.00248
O9 0.01448 -0.06682 -0.13418
O10 0.00300 0.00138 0.00947
O11 0.00250 0.00110 0.00665
O12 -0.06693 0.01139 -0.43796
O13 -0.00117 0.00213 -0.00592
O14 -0.00225 -0.00244 0.00828
O15 -0.00399 0.00085 -0.00001
O16 0.00309 0.00047 -0.00552
O17 -0.00012 -0.00032 0.00254
O18 -0.00098 -0.00426 0.00034
O19 -0.00041 0.00085 0.00300
O20 -0.00034 -0.00337 0.00471
O21 0.00154 -0.00323 -0.00576
O22 0.00138 0.00079 0.00572
O23 -0.00019 0.00190 0.00336
O24 -0.00051 0.00111 -0.00590
Na1 -0.01437 0.01715 0.00185
Na2 -0.00089 0.00124 -0.00260
Na3 -0.00050 -0.00017 -0.00311
P1 0.24560 -0.00991 0.85888
V1 0.00013 -0.00023 -0.00838
V2 0.00172 -0.00349 -0.00514
As1 0.00249 0.00060 -0.00605
Nb1 0.00151 0.00021 -0.01021
Nb2 -0.00220 0.00004 0.00924
Cs1 0.00426 -0.00248 -0.00576
Cs2 -0.00010 -0.00054 -0.00408
Cs3 -0.01126 -0.01352 0.00084
Cs4 0.00236 0.00218 -0.00307
Cs5 0.00087 0.00008 -0.00366
Cs6 -0.00609 0.00022 0.00564
Cs7 -0.00051 -0.00013 -0.00367
Cs8 -0.00188 0.00075 -0.01529
Cs9 -0.00862 0.01314 -0.00973
Cs10 0.00972 0.00668 0.00519
Cs11 -0.00518 -0.00686 -0.00851
Cs12 0.00970 -0.00815 0.00444
Cs13 0.00096 -0.00164 0.00500
Cs14 -0.00070 0.00029 -0.00287
Cs15 0.00057 -0.00025 -0.00178

V1 moved by 0.01500 0.00000 0.00000
O1 -0.00126 -0.00095 -0.00019
O2 -0.00511 0.00217 -0.00044
O3 0.00046 -0.00037 -0.00184
O4 0.00291 0.00296 -0.00176
O5 -0.00485 -0.00201 0.00101
O6 0.00275 -0.00047 0.00198
O7 -0.00470 -0.00071 -0.00130
O8 -0.00162 -0.00088 0.00018
O9 0.00139 -0.00125 -0.00367
O10 -0.00254 0.00113 0.00094
O11 -0.00465 0.00098 -0.00140
O12 0.00027 -0.00004 0.00173
O13 -0.00527 0.00031 -0.00673
O14 0.11090 0.04011 -0.09367
O15 -0.00392 0.00085 0.00140
O16 -0.00119 0.00027 0.00081
O17 0.35921 -0.05230 -0.01312
O18 -0.00058 0.00137 0.00013
O19 0.08111 -0.04259 0.00242
O20 0.00149 -0.00145 -0.00106
O21 -0.00078 -0.00211 -0.00031
O22 0.14078 0.05793 0.11716
O23 0.00142 -0.00172 -0.00169
O24 -0.00075 0.00227 0.00073
Na1 0.00026 -0.00075 0.00026
Na2 0.00852 -0.01235 0.01214
Na3 0.00582 0.00397 0.00422
P1 -0.00056 -0.00030 0.00105
V1 -0.73757 0.00212 -0.01328
V2 0.00405 -0.00028 0.00085
As1 -0.00242 0.00217 0.00173
Nb1 0.00929 -0.00057 -0.00030
Nb2 0.00208 -0.00024 0.00339
Cs1 0.00441 0.01191 0.01050
Cs2 -0.00083 -0.00733 -0.01089
Cs3 0.00014 0.00086 0.00056
Cs4 0.00172 -0.00934 0.01306
Cs5 0.00362 0.00968 -0.01098
Cs6 0.00144 0.00003 -0.00020
Cs7 -0.00324 0.00158 0.00036
Cs8 0.00043 0.00036 -0.00058
Cs9 0.00335 0.00406 -0.00426
Cs10 -0.00043 -0.00016 0.00004
Cs11 0.00471 -0.00621 -0.00786
Cs12 0.00000 0.00036 -0.00010
Cs13 -0.00046 -0.00162 -0.00121
Cs14 0.03009 0.00008 -0.00113
Cs15 0.00011 -0.00158 0.00138

V1 moved by -0.01500 0.00000 0.00000
O1 -0.00374 -0.00111 -0.00272
O2 0.00244 -0.00159 0.00038
O3 -0.00098 -0.00035 -0.00059
O4 -0.00073 0.00285 0.00005
O5 0.00509 0.00189 -0.00098
O6 -0.00401 -0.00027 -0.00247
O7 0.00475 -0.00420 -0.00121
O8 0.00082 0.00082 -0.00024
O9 -0.00169 -0.00112 -0.00100
O10 0.00336 0.00069 0.00275
O11 0.00628 0.00069 0.00482
O12 -0.00026 0.00010 0.00189
O13 0.00356 0.00030 0.00217
O14 -0.11136 -0.03840 0.09508
O15 0.00152 -0.00027 -0.00318
O16 0.00378 0.00048 -0.00105
O17 -0.39078 0.05821 0.01464
O18 0.00065 0.00140 -0.00094
O19 -0.08270 0.04310 -0.00259
O20 -0.00328 -0.00309 0.00202
O21 0.00141 -0.00210 0.00093
O22 -0.14115 -0.05591 -0.10994
O23 -0.00270 0.00273 0.00226
O24 -0.00201 0.00294 0.00368
Na1 0.00005 -0.00018 -0.00023
Na2 -0.00919 0.01316 -0.01076
Na3 -0.00568 -0.00327 -0.00439
P1 0.00372 -0.00054 0.00102
V1 0.77246 -0.01354 0.00625
V2 -0.00486 -0.00246 -0.00091
As1 0.00782 0.00046 -0.00031
Nb1 -0.00742 0.00101 0.00032
Nb2 -0.00280 -0.00020 -0.00265
Cs1 -0.00210 -0.01165 -0.01015
Cs2 -0.00040 0.00759 0.00961
Cs3 0.00001 0.00037 -0.00035
Cs4 -0.00218 0.00891 -0.01159
Cs5 -0.00281 -0.01053 0.01091
Cs6 -0.00018 0.00030 -0.00127
Cs7 0.00250 -0.00132 -0.00050
Cs8 -0.00203 0.00038 -0.00017
Cs9 -0.00309 -0.00413 0.00327
Cs10 -0.00031 0.00020 0.00096
Cs11 -0.00515 0.00749 0.00784
Cs12 -0.00004 0.00013 0.00114
Cs13 0.00195 -0.00073 0.00068
Cs14 -0.03090 0.00052 0.00096
Cs15 0.00237 0.00020 -0.00338

V1 moved by 0.00045 0.01499 0.00000
O1 -0.00274 -0.00322 -0.00197
O2 -0.00180 -0.00517 0.00045
O3 -0.00020 -0.00109 0.00018
O4 0.00073 0.00049 0.00033
O5 -0.00216 -0.00560 0.00225
O6 -0.00116 -0.00231 0.00049
O7 0.00673 -0.00793 -0.00141
O8 -0.00032 -0.00026 -0.00062
O9 0.00064 -0.00253 -0.00492
O10 0.00010 -0.00269 0.00011
O11 -0.00209 0.00333 0.00007
O12 0.00003 -0.00080 0.00149
O13 -0.00166 0.00502 -0.00387
O14 0.04374 0.11394 -0.10184
O15 -0.00205 0.00196 -0.00039
O16 0.00042 0.00192 -0.00015
O17 -0.04001 0.07941 0.00219
O18 -0.00008 0.00183 -0.00044
O19 -0.04321 0.35101 -0.00545
O20 -0.00139 -0.00627 0.00674
O21 0.00062 -0.00128 0.00109
O22 0.06371 0.12314 0.10405
O23 -0.00044 -0.00370 -0.00059
O24 -0.00095 0.00294 0.00136
Na1 0.00010 -0.00104 0.00024
Na2 -0.01307 -0.00242 -0.01483
Na3 0.00403 0.00408 0.00332
P1 0.00170 0.00353 0.00169
V1 -0.02076 -0.70072 0.00394
V2 0.00102 -0.00156 0.00110
As1 0.00365 0.00710 -0.00235
Nb1 0.00046 0.01018 0.00016
Nb2 -0.00036 -0.00238 0.00205
Cs1 0.01436 0.00500 0.01316
Cs2 -0.00693 0.00526 0.00661
Cs3 0.00000 0.00114 0.00017
Cs4 -0.00908 0.00731 -0.00806
Cs5 0.01076 0.00100 -0.01026
Cs6 0.00073 0.00126 -0.00011
Cs7 -0.00052 0.02187 -0.00086
Cs8 -0.00097 0.00117 -0.00114
Cs9 0.00401 0.00533 -0.00468
Cs10 -0.00031 -0.00043 0.00062
Cs11 -0.00710 0.00179 0.01159
Cs12 0.00002 0.00066 0.00058
Cs13 0.00030 -0.00286 -0.00149
Cs14 0.00070 -0.00477 -0.00063
Cs15 0.00082 -0.00265 0.00008

V1 moved by -0.00045 -0.01499 0.00000
O1 -0.00225 0.00118 -0.00091
O2 -0.00071 0.00583 -0.00054
O3 -0.00031 0.00036 -0.00269
O4 0.00147 0.00534 -0.00205
O5 0.00231 0.00569 -0.00223
O6 0.00001 0.00159 -0.00097
O7 -0.00685 0.00293 -0.00111
O8 -0.00050 0.00027 0.00058
O9 -0.00093 0.00017 0.00029
O10 0.00068 0.00456 0.00358
O11 0.00379 -0.00171 0.00352
O12 -0.00001 0.00087 0.00215
O13 -0.00008 -0.00450 -0.00087
O14 -0.04067 -0.11578 0.10271
O15 -0.00034 -0.00139 -0.00134
O16 0.00212 -0.00118 -0.00009
O17 0.04214 -0.08233 -0.00235
O18 0.00012 0.00091 -0.00032
O19 0.04958 -0.38337 0.00554
O20 -0.00034 0.00177 -0.00601
O21 0.00000 -0.00289 -0.00048
O22 -0.06187 -0.12567 -0.09902
O23 -0.00080 0.00471 0.00106
O24 -0.00180 0.00224 0.00303
Na1 0.00022 0.00013 -0.00021
Na2 0.01280 0.00354 0.01638
Na3 -0.00378 -0.00352 -0.00351
P1 0.00146 -0.00440 0.00034
V1 0.00832 0.73895 -0.00660
V2 -0.00185 -0.00123 -0.00128
As1 0.00159 -0.00454 0.00392
Nb1 0.00144 -0.00986 -0.00009
Nb2 -0.00033 0.00191 -0.00122
Cs1 -0.01236 -0.00453 -0.01288
Cs2 0.00559 -0.00522 -0.00804
Cs3 0.00016 0.00007 0.00004
Cs4 0.00850 -0.00796 0.00967
Cs5 -0.01016 -0.00158 0.01014
Cs6 0.00053 -0.00093 -0.00136
Cs7 -0.00020 -0.02170 0.00082
Cs8 -0.00059 -0.00043 0.00040
Cs9 -0.00372 -0.00545 0.00369
Cs10 -0.00042 0.00049 0.00036
Cs11 0.00687 -0.00042 -0.01178
Cs12 -0.00007 -0.00019 0.00044
Cs13 0.00118 0.00051 0.00095
Cs14 -0.00155 0.00541 0.00046
Cs15 0.00165 0.00129 -0.00208

V1 moved by 0.00408 0.00007 0.01443
O1 -0.00310 0.00029 -0.00547
O2 -0.00158 0.00063 0.00462
O3 -0.00058 -0.00098 -0.00625
O4 0.00095 0.00500 -0.00505
O5 -0.00563 -0.00590 0.00569
O6 0.00160 -0.00084 -0.00215
O7 -0.00193 0.00005 0.00245
O8 -0.00089 -0.00163 -0.00242
O9 -0.00007 -0.00242 -0.00518
O10 0.00170 0.00267 0.01167
O11 -0.00749 0.00096 -0.00535
O12 -0.00045 0.00029 -0.00409
O13 -0.00255 0.00027 -0.00489
O14 -0.05310 -0.07822 0.27640
O15 -0.00107 0.00088 -0.00280
O16 0.00355 -0.00047 -0.00371
O17 0.08756 -0.01178 0.07238
O18 0.00116 0.00323 -0.00764
O19 0.02441 -0.00968 0.07624
O20 0.00015 0.00064 -0.00165
O21 0.00071 -0.00230 -0.00314
O22 0.15331 0.11171 0.29701
O23 0.00044 -0.00393 -0.00454
O24 -0.00017 0.00043 -0.00444
Na1 0.00068 -0.00066 0.00308
Na2 0.01470 -0.01854 0.00803
Na3 0.00960 0.00710 0.00702
P1 0.00146 -0.00142 0.00848
V1 -0.22638 -0.00651 -0.75060
V2 0.00134 -0.00041 0.00857
As1 -0.00050 0.00383 0.00671
Nb1 0.00448 0.00112 -0.01256
Nb2 -0.00264 0.00202 0.00752
Cs1 0.01061 0.01295 0.00460
Cs2 -0.00973 0.00593 0.00178
Cs3 0.00028 0.00082 0.00419
Cs4 0.01075 -0.01205 0.00751
Cs5 -0.00783 -0.00579 0.00044
Cs6 0.00048 -0.00036 0.00140
Cs7 -0.00160 0.00353 -0.00510
Cs8 -0.00007 0.00029 0.00096
Cs9 -0.00517 -0.00728 0.00377
Cs10 -0.00078 -0.00031 0.00380
Cs11 -0.00713 0.00924 0.00314
Cs12 -0.00011 0.00044 0.00404
Cs13 0.00170 0.00004 0.00661
Cs14 0.00804 -0.00037 -0.00880
Cs15 0.00089 -0.00255 0.00773

V1 moved by -0.00408 -0.00007 -0.01443
O1 -0.00191 -0.00236 0.00256
O2 -0.00108 -0.00001 -0.00470
O3 0.00009 0.00026 0.00380
O4 0.00125 0.00079 0.00333
O5 0.00578 0.00585 -0.00558
O6 -0.00275 0.00009 0.00172
O7 0.00198 -0.00509 -0.00493
O8 0.00005 0.00156 0.00238
O9 -0.00021 0.00006 0.00049
O10 -0.00093 -0.00086 -0.00811
O11 0.00896 0.00074 0.00880
O12 0.00046 -0.00023 0.00772
O13 0.00080 0.00035 0.00010
O14 0.06257 0.08605 -0.28713
O15 -0.00136 -0.00028 0.00109
O16 -0.00106 0.00123 0.00347
O17 -0.08621 0.01229 -0.07161
O18 -0.00113 -0.00047 0.00690
O19 -0.02326 0.01154 -0.07642
O20 -0.00188 -0.00514 0.00261
O21 -0.00009 -0.00190 0.00374
O22 -0.14109 -0.10149 -0.27624
O23 -0.00165 0.00481 0.00504
O24 -0.00255 0.00476 0.00876
Na1 -0.00037 -0.00028 -0.00305
Na2 -0.01497 0.01907 -0.00679
Na3 -0.00915 -0.00627 -0.00713
P1 0.00172 0.00060 -0.00642
V1 0.20290 -0.01521 0.74305
V2 -0.00205 -0.00231 -0.00867
As1 0.00573 -0.00115 -0.00527
Nb1 -0.00255 -0.00065 0.01269
Nb2 0.00195 -0.00248 -0.00663
Cs1 -0.00847 -0.01265 -0.00404
Cs2 0.00834 -0.00574 -0.00332
Cs3 -0.00013 0.00042 -0.00396
Cs4 -0.01142 0.01164 -0.00581
Cs5 0.00854 0.00509 -0.00082
Cs6 0.00078 0.00070 -0.00285
Cs7 0.00084 -0.00316 0.00492
Cs8 -0.00150 0.00046 -0.00174
Cs9 0.00555 0.00732 -0.00479
Cs10 0.00004 0.00035 -0.00281
Cs11 0.00684 -0.00800 -0.00306
Cs12 0.00007 0.00006 -0.00302
Cs13 -0.00023 -0.00242 -0.00723
Cs14 -0.00878 0.00096 0.00860
Cs15 0.00156 0.00113 -0.00960

V2 moved by 0.01500 0.00000 0.00000
O1 0.00073 -0.00030 -0.00348
O2 0.00289 0.00024 0.00338
O3 -0.00375 -0.00039 -0.00206
O4 0.00238 0.00361 -0.00040
O5 0.00157 0.00178 -0.00117
O6 -0.00473 0.00081 -0.00035
O7 0.00210 -0.00638 -0.00397
O8 0.08095 -0.03720 0.00244
O9 0.00067 -0.00258 -0.00161
O10 0.00047 0.00095 0.00147
O11 0.13576 0.04837 0.11067
O12 0.00337 -0.00099 0.00303
O13 -0.00105 0.00014 -0.00351
O14 0.00013 -0.00025 0.00317
O15 0.39026 -0.05912 -0.00419
O16 0.00002 -0.00021 -0.00335
O17 -0.00158 -0.00003 0.00249
O18 0.12544 0.05023 -0.10062
O19 -0.00108 -0.00068 0.00015
O20 -0.00507 -0.00342 0.00082
O21 -0.00099 -0.00187 0.00013
O22 -0.00596 -0.00062 -0.00277
O23 -0.00498 0.00177 0.00004
O24 -0.00558 0.00275 0.00351
Na1 0.00387 0.00388 -0.00322
Na2 0.00529 0.00417 0.00503
Na3 0.00781 -0.01255 0.01086
P1 -0.00315 -0.00002 0.00013
V1 0.00403 0.00178 -0.00037
V2 -0.78219 0.01151 -0.00705
As1 0.01078 0.00117 0.00081
Nb1 -0.00412 0.00148 0.00057
Nb2 0.00399 -0.00085 0.00184
Cs1 0.00107 0.00049 -0.00054
Cs2 0.00448 0.01076 -0.01233
Cs3 0.00545 -0.00757 -0.00676
Cs4 -0.00026 -0.00059 0.00041
Cs5 0.00155 -0.00869 -0.01139
Cs6 0.00168 0.00000 -0.00042
Cs7 0.00107 0.00003 -0.00025
Cs8 -0.00370 0.00220 -0.00039
Cs9 0.00005 -0.00041 0.00001
Cs10 -0.00013 -0.01109 0.01318
Cs11 -0.00025 0.00099 0.00048
Cs12 0.00095 0.00866 0.00772
Cs13 -0.00094 -0.00176 -0.00367
Cs14 -0.00223 -0.00024 0.00269
Cs15 0.03298 -0.00001 -0.00109

V2 moved by -0.01500 0.00000 0.00000
O1 -0.00566 -0.00175 0.00057
O2 -0.00543 0.00037 -0.00341
O3 0.00321 -0.00029 -0.00042
O4 -0.00017 0.00220 -0.00129
O5 -0.00136 -0.00174 0.00114
O6 0.00354 -0.00152 -0.00012
O7 -0.00209 0.00132 0.00141
O8 -0.07987 0.03670 -0.00252
O9 -0.00095 0.00019 -0.00303
O10 0.00031 0.00087 0.00213
O11 -0.13468 -0.04989 -0.11316
O12 -0.00331 0.00103 0.00067
O13 -0.00071 0.00045 -0.00125
O14 0.00079 -0.00022 0.00161
O15 -0.35927 0.05267 0.00200
O16 0.00253 0.00095 0.00308
O17 0.00353 -0.00083 -0.00271
O18 -0.12534 -0.05062 0.10492
O19 0.00128 0.00123 -0.00055
O20 0.00327 -0.00103 0.00010
O21 0.00160 -0.00236 0.00049
O22 0.00471 -0.00102 0.00356
O23 0.00367 -0.00080 0.00048
O24 0.00283 0.00244 0.00075
Na1 -0.00348 -0.00483 0.00327
Na2 -0.00579 -0.00319 -0.00385
Na3 -0.00751 0.01337 -0.01122
P1 0.00623 -0.00081 0.00186
V1 -0.00489 -0.00083 -0.00136
V2 0.74666 -0.00053 0.00859
As1 -0.00543 0.00140 0.00068
Nb1 0.00593 -0.00106 -0.00044
Nb2 -0.00466 0.00044 -0.00094
Cs1 0.00116 -0.00006 0.00103
Cs2 -0.00577 -0.01046 0.01064
Cs3 -0.00524 0.00889 0.00701
Cs4 -0.00023 -0.00004 0.00129
Cs5 -0.00082 0.00785 0.01091
Cs6 -0.00040 0.00033 -0.00103
Cs7 -0.00178 0.00019 0.00013
Cs8 0.00213 -0.00150 -0.00036
Cs9 0.00025 0.00036 -0.00100
Cs10 -0.00067 0.01093 -0.01198
Cs11 -0.00014 0.00036 -0.00045
Cs12 -0.00107 -0.00804 -0.00660
Cs13 0.00241 -0.00061 0.00307
Cs14 0.00134 0.00086 -0.00281
Cs15 -0.03064 -0.00141 -0.00086

V2 moved by 0.00045 0.01499 0.00000
O1 -0.00276 -0.00285 -0.00203
O2 -0.00161 -0.00100 0.00055
O3 -0.00050 -0.00478 -0.00219
O4 0.00047 0.00168 -0.00238
O5 -0.00073 -0.00353 0.00750
O6 -0.00054 -0.00577 -0.00022
O7 0.00077 -0.00738 -0.00373
O8 -0.03716 0.39615 -0.00657
O9 0.00049 -0.00370 -0.00274
O10 0.00042 0.00071 0.00274
O11 0.05425 0.11832 0.09706
O12 -0.00026 -0.00536 -0.00003
O13 -0.00093 0.00033 -0.00287
O14 0.00051 0.00023 0.00249
O15 -0.04936 0.08420 -0.00005
O16 0.00247 0.00216 0.00017
O17 0.00035 0.00117 0.00042
O18 0.05135 0.12407 -0.09714
O19 0.00016 -0.00004 -0.00072
O20 -0.00203 -0.00739 0.00202
O21 0.00153 0.00281 -0.00332
O22 -0.00337 0.00190 -0.00094
O23 0.00442 -0.00568 0.00034
O24 -0.00434 0.00407 0.00572
Na1 0.00387 0.00525 -0.00348
Na2 0.00338 0.00403 0.00415
Na3 -0.01322 -0.00212 -0.01620
P1 0.00140 0.00300 0.00326
V1 0.00080 0.00034 -0.00011
V2 -0.01197 -0.75417 0.01217
As1 0.00262 0.01111 0.00107
Nb1 0.00180 0.00629 -0.00233
Nb2 0.00009 -0.00616 -0.00069
Cs1 0.00118 0.00073 0.00029
Cs2 0.01048 0.00181 -0.01089
Cs3 -0.00991 0.00402 0.01349
Cs4 -0.00012 -0.00085 0.00090
Cs5 -0.00629 0.00511 0.00726
Cs6 0.00059 0.00152 -0.00024
Cs7 -0.00057 0.00116 -0.00092
Cs8 -0.00068 0.02320 -0.00117
Cs9 -0.00002 -0.00061 0.00001
Cs10 -0.00940 0.00938 -0.00898
Cs11 -0.00032 0.00121 0.00002
Cs12 0.00877 0.00440 0.01106
Cs13 0.00011 -0.00320 -0.00313
Cs14 -0.00115 -0.00137 0.00143
Cs15 0.00496 -0.00445 -0.00100

V2 moved by -0.00045 -0.01499 0.00000
O1 -0.00226 0.00077 -0.00089
O2 -0.00105 0.00161 -0.00063
O3 0.00002 0.00400 -0.00029
O4 0.00173 0.00414 0.00061
O5 0.00092 0.00350 -0.00731
O6 -0.00070 0.00498 -0.00023
O7 -0.00077 0.00235 0.00127
O8 0.03157 -0.36199 0.00583
O9 -0.00076 0.00128 -0.00197
O10 0.00036 0.00112 0.00092
O11 -0.05507 -0.11529 -0.09709
O12 0.00026 0.00539 0.00352
O13 -0.00082 0.00025 -0.00185
O14 0.00042 -0.00067 0.00225
O15 0.04697 -0.08139 -0.00164
O16 0.00008 -0.00139 -0.00038
O17 0.00158 -0.00202 -0.00068
O18 -0.05410 -0.12072 0.10101
O19 0.00007 0.00054 0.00031
O20 0.00030 0.00278 -0.00110
O21 -0.00089 -0.00692 0.00388
O22 0.00206 -0.00348 0.00158
O23 -0.00556 0.00662 0.00020
O24 0.00153 0.00113 -0.00126
Na1 -0.00360 -0.00609 0.00355
Na2 -0.00399 -0.00292 -0.00295
Na3 0.01310 0.00267 0.01564
P1 0.00177 -0.00381 -0.00107
V1 -0.00165 0.00066 -0.00150
V2 0.02131 0.71296 -0.01269
As1 0.00268 -0.00837 0.00038
Nb1 0.00015 -0.00583 0.00234
Nb2 -0.00076 0.00560 0.00147
Cs1 0.00106 -0.00028 0.00022
Cs2 -0.01158 -0.00179 0.00925
Cs3 0.00985 -0.00278 -0.01303
Cs4 -0.00037 0.00021 0.00081
Cs5 0.00711 -0.00572 -0.00757
Cs6 0.00067 -0.00117 -0.00121
Cs7 -0.00018 -0.00093 0.00079
Cs8 -0.00092 -0.02242 0.00038
Cs9 0.00032 0.00055 -0.00100
Cs10 0.00878 -0.00928 0.01005
Cs11 -0.00007 0.00016 0.00001
Cs12 -0.00865 -0.00394 -0.00984
Cs13 0.00135 0.00082 0.00253
Cs14 0.00026 0.00199 -0.00156
Cs15 -0.00251 0.00309 -0.00099

V2 moved by 0.00408 0.00007 0.01443
O1 -0.00331 -0.00042 -0.00435
O2 0.00174 0.00034 -0.00048
O3 0.00065 0.00109 0.00485
O4 0.00143 0.00354 -0.00351
O5 0.00083 0.00439 -0.00185
O6 -0.00180 0.00013 0.00497
O7 0.00184 -0.00983 -0.00698
O8 0.02300 -0.01022 0.07482
O9 0.00018 0.00006 -0.00544
O10 -0.00047 0.00050 -0.00502
O11 0.14174 0.09780 0.29891
O12 0.00004 0.00270 0.00015
O13 -0.00130 0.00159 -0.01096
O14 0.00141 0.00168 -0.00455
O15 0.09529 -0.01403 0.07146
O16 -0.00308 -0.00024 -0.00455
O17 0.00134 -0.00013 -0.00168
O18 -0.06910 -0.08350 0.24623
O19 -0.00063 -0.00143 -0.00234
O20 -0.00425 -0.00577 0.00581
O21 0.00014 -0.00388 -0.00110
O22 -0.00881 -0.00084 -0.00672
O23 -0.00177 0.00171 0.00469
O24 0.00324 0.00110 -0.00144
Na1 -0.00514 -0.00709 0.00302
Na2 0.00888 0.00713 0.00748
Na3 0.01377 -0.01862 0.00692
P1 0.00243 -0.00190 0.00522
V1 0.00158 0.00194 0.00767
V2 -0.20481 0.02008 -0.71672
As1 0.00484 0.00162 -0.00965
Nb1 -0.00304 0.00273 0.00698
Nb2 0.00142 0.00179 0.00909
Cs1 0.00103 0.00014 0.00360
Cs2 -0.00789 -0.00459 -0.00158
Cs3 -0.00552 0.00806 0.00036
Cs4 -0.00058 -0.00046 0.00416
Cs5 -0.00864 0.00525 0.00112
Cs6 0.00049 -0.00030 0.00122
Cs7 0.00035 0.00004 0.00042
Cs8 -0.00178 0.00257 -0.00710
Cs9 0.00078 -0.00030 0.00267
Cs10 0.01058 -0.01372 0.00777
Cs11 0.00014 0.00081 0.00379
Cs12 0.00589 0.00971 0.00394
Cs13 0.00061 -0.00005 0.00947
Cs14 -0.00193 -0.00059 0.00981
Cs15 0.00821 -0.00061 -0.01051

V2 moved by -0.00408 -0.00007 -0.01443
O1 -0.00168 -0.00163 0.00150
O2 -0.00444 0.00029 0.00035
O3 -0.00116 -0.00181 -0.00729
O4 0.00076 0.00225 0.00183
O5 -0.00064 -0.00445 0.00183
O6 0.00063 -0.00085 -0.00543
O7 -0.00189 0.00500 0.00454
O8 -0.02466 0.00874 -0.07544
O9 -0.00047 -0.00239 0.00080
O10 0.00125 0.00133 0.00865
O11 -0.15390 -0.10780 -0.31799
O12 -0.00001 -0.00261 0.00356
O13 -0.00046 -0.00100 0.00631
O14 -0.00048 -0.00214 0.00930
O15 -0.09646 0.01321 -0.07460
O16 0.00554 0.00100 0.00431
O17 0.00062 -0.00074 0.00139
O18 0.06097 0.07897 -0.23651
O19 0.00088 0.00200 0.00193
O20 0.00252 0.00130 -0.00498
O21 0.00047 -0.00037 0.00176
O22 0.00775 -0.00083 0.00751
O23 0.00049 -0.00068 -0.00420
O24 -0.00598 0.00412 0.00588
Na1 0.00538 0.00606 -0.00300
Na2 -0.00970 -0.00631 -0.00638
Na3 -0.01386 0.01977 -0.00717
P1 0.00074 0.00104 -0.00327
V1 -0.00254 -0.00101 -0.00937
V2 0.22592 -0.00113 0.73076
As1 0.00043 0.00094 0.01113
Nb1 0.00502 -0.00240 -0.00688
Nb2 -0.00207 -0.00221 -0.00833
Cs1 0.00120 0.00027 -0.00310
Cs2 0.00665 0.00471 0.00023
Cs3 0.00564 -0.00677 -0.00025
Cs4 0.00009 -0.00015 -0.00246
Cs5 0.00952 -0.00599 -0.00131
Cs6 0.00078 0.00063 -0.00271
Cs7 -0.00110 0.00018 -0.00051
Cs8 0.00022 -0.00196 0.00639
Cs9 -0.00047 0.00027 -0.00369
Cs10 -0.01116 0.01356 -0.00680
Cs11 -0.00053 0.00052 -0.00378
Cs12 -0.00587 -0.00912 -0.00295
Cs13 0.00085 -0.00232 -0.00999
Cs14 0.00109 0.00124 -0.01012
Cs15 -0.00588 -0.00074 0.00856

As1 moved by 0.01500 0.00000 0.00000
O1 -0.00424 -0.00136 0.00009
O2 -0.00382 0.00013 -0.00425
O3 0.09851 0.03138 0.09523
O4 -0.00056 0.00218 -0.00108
O5 -0.00305 -0.00038 0.00142
O6 0.37042 0.00287 0.00228
O7 -0.00226 -0.00235 -0.00079
O8 -0.00519 0.00102 0.00013
O9 -0.00128 -0.00091 -0.00221
O10 0.00012 0.00100 0.00055
O11 -0.00258 -0.00026 0.00060
O12 -0.00442 -0.00030 0.00174
O13 -0.00082 0.00018 -0.00263
O14 0.00043 -0.00019 0.00280
O15 -0.00589 0.00286 -0.00044
O16 0.00472 0.00112 0.00302
O17 0.00562 -0.00071 -0.00319
O18 -0.00358 0.00073 0.00084
O19 0.00128 -0.00193 0.00128
O20 0.09909 0.07030 -0.07265
O21 0.00219 -0.00120 -0.00006
O22 0.00093 0.00064 0.00371
O23 0.09985 -0.09925 -0.02858
O24 0.00041 0.00027 -0.00105
Na1 0.00429 0.00198 0.00397
Na2 0.00321 0.00361 -0.00282
Na3 0.00451 -0.00349 -0.00263
P1 0.00489 0.00003 0.00027
V1 -0.00554 0.00166 -0.00261
V2 0.00770 -0.00166 -0.00008
As1 -0.70390 -0.00330 -0.00065
Nb1 0.00655 0.00064 0.00118
Nb2 -0.00517 0.00030 0.00132
Cs1 0.00096 0.00034 0.00081
Cs2 0.00041 0.00977 0.00640
Cs3 0.00485 -0.00588 0.00813
Cs4 -0.00033 -0.00045 0.00125
Cs5 0.00199 -0.00925 0.00941
Cs6 -0.00082 -0.00027 0.00090
Cs7 -0.00465 -0.00072 -0.00378
Cs8 0.03121 0.00034 -0.00037
Cs9 0.00013 -0.00008 -0.00121
Cs10 0.00181 -0.00713 -0.00851
Cs11 -0.00013 0.00079 -0.00047
Cs12 0.00252 0.00648 -0.00698
Cs13 0.00189 -0.00143 -0.00043
Cs14 0.00050 0.00013 0.00025
Cs15 -0.00276 0.00171 -0.00008

As1 moved by -0.01500 0.00000 0.00000
O1 -0.00076 -0.00070 -0.00300
O2 0.00119 0.00050 0.00419
O3 -0.09995 -0.03141 -0.09535
O4 0.00277 0.00363 -0.00064
O5 0.00325 0.00037 -0.00135
O6 -0.41183 -0.00414 -0.00311
O7 0.00227 -0.00265 -0.00170
O8 0.00437 -0.00100 -0.00017
O9 0.00100 -0.00147 -0.00248
O10 0.00066 0.00082 0.00309
O11 0.00422 0.00191 0.00294
O12 0.00443 0.00037 0.00182
O13 -0.00093 0.00041 -0.00208
O14 0.00051 -0.00026 0.00192
O15 0.00347 -0.00229 -0.00130
O16 -0.00221 -0.00037 -0.00327
O17 -0.00371 -0.00014 0.00295
O18 0.00363 0.00201 -0.00160
O19 -0.00106 0.00248 -0.00172
O20 -0.10156 -0.07277 0.07148
O21 -0.00157 -0.00300 0.00067
O22 -0.00217 -0.00228 -0.00303
O23 -0.10193 0.09761 0.02838
O24 -0.00316 0.00494 0.00545
Na1 -0.00399 -0.00286 -0.00388
Na2 -0.00380 -0.00255 0.00398
Na3 -0.00431 0.00409 0.00239
P1 -0.00175 -0.00087 0.00183
V1 0.00470 -0.00070 0.00097
V2 -0.00851 -0.00112 -0.00007
As1 0.75155 0.00636 0.00290
Nb1 -0.00465 -0.00023 -0.00112
Nb2 0.00452 -0.00076 -0.00050
Cs1 0.00127 0.00009 -0.00031
Cs2 -0.00166 -0.00974 -0.00793
Cs3 -0.00473 0.00704 -0.00786
Cs4 -0.00015 -0.00017 0.00046
Cs5 -0.00123 0.00863 -0.00973
Cs6 0.00209 0.00061 -0.00236
Cs7 0.00389 0.00095 0.00371
Cs8 -0.03234 0.00041 -0.00042
Cs9 0.00017 0.00003 0.00022
Cs10 -0.00255 0.00724 0.00956
Cs11 -0.00026 0.00056 0.00051
Cs12 -0.00258 -0.00604 0.00805
Cs13 -0.00042 -0.00093 -0.00013
Cs14 -0.00138 0.00049 -0.00041
Cs15 0.00520 -0.00312 -0.00190

As1 moved by 0.00045 0.01499 0.00000
O1 -0.00192 0.00002 -0.00175
O2 -0.00180 0.00243 -0.00071
O3 0.03316 0.08721 0.07858
O4 0.00192 0.00476 0.00001
O5 0.00234 0.00337 -0.00446
O6 0.01477 0.06412 -0.00036
O7 -0.00194 0.00072 0.00186
O8 0.00425 -0.00817 0.00148
O9 -0.00068 -0.00070 -0.00255
O10 0.00049 0.00128 0.00072
O11 -0.00185 -0.00360 -0.00049
O12 -0.00076 0.00254 0.00116
O13 -0.00091 -0.00003 -0.00254
O14 0.00058 -0.00032 0.00221
O15 0.00148 -0.00370 -0.00064
O16 0.00161 -0.00045 -0.00005
O17 0.00121 -0.00218 -0.00061
O18 -0.00165 -0.00121 0.00098
O19 0.00082 -0.00454 0.00322
O20 0.07676 0.20066 -0.14345
O21 -0.00066 -0.00339 0.00207
O22 -0.00212 -0.00712 -0.00457
O23 -0.08992 0.30368 0.06638
O24 -0.00110 0.00052 -0.00009
Na1 0.00297 0.00180 0.00355
Na2 0.00433 0.00649 -0.00494
Na3 -0.00688 0.00783 0.00553
P1 0.00109 -0.00276 0.00190
V1 0.00027 0.00630 0.00143
V2 -0.00029 0.00836 0.00026
As1 -0.03417 -0.68556 -0.00153
Nb1 0.00136 -0.00581 0.00109
Nb2 -0.00081 0.00278 0.00111
Cs1 0.00121 0.00024 0.00007
Cs2 0.00890 0.00640 0.00636
Cs3 -0.00641 0.00255 -0.01241
Cs4 -0.00020 -0.00041 0.00099
Cs5 -0.00841 0.00387 -0.00615
Cs6 0.00037 -0.00100 0.00073
Cs7 -0.00061 -0.00801 0.00366
Cs8 0.00169 -0.00724 -0.00010
Cs9 0.00003 -0.00010 -0.00060
Cs10 -0.00573 0.00235 0.00495
Cs11 -0.00030 0.00073 0.00000
Cs12 0.00423 0.00116 -0.00447
Cs13 0.00062 -0.00034 -0.00044
Cs14 -0.00041 0.00153 0.00029
Cs15 0.00307 0.02289 0.00237

As1 moved by -0.00045 -0.01499 0.00000
O1 -0.00307 -0.00208 -0.00114
O2 -0.00083 -0.00182 0.00064
O3 -0.03321 -0.08900 -0.08006
O4 0.00027 0.00103 -0.00173
O5 -0.00212 -0.00339 0.00451
O6 -0.01334 -0.06474 -0.00019
O7 0.00196 -0.00571 -0.00437
O8 -0.00505 0.00812 -0.00151
O9 0.00040 -0.00167 -0.00212
O10 0.00029 0.00054 0.00289
O11 0.00347 0.00527 0.00405
O12 0.00079 -0.00249 0.00248
O13 -0.00085 0.00063 -0.00220
O14 0.00035 -0.00014 0.00253
O15 -0.00381 0.00428 -0.00110
O16 0.00093 0.00120 -0.00018
O17 0.00071 0.00133 0.00037
O18 0.00166 0.00396 -0.00174
O19 -0.00061 0.00511 -0.00365
O20 -0.07226 -0.19664 0.13248
O21 0.00129 -0.00081 -0.00147
O22 0.00088 0.00549 0.00532
O23 0.10053 -0.32926 -0.07449
O24 -0.00163 0.00467 0.00441
Na1 -0.00262 -0.00275 -0.00347
Na2 -0.00487 -0.00546 0.00607
Na3 0.00715 -0.00723 -0.00580
P1 0.00206 0.00193 0.00013
V1 -0.00113 -0.00536 -0.00310
V2 -0.00055 -0.01110 -0.00042
As1 0.01830 0.70696 0.02262
Nb1 0.00053 0.00623 -0.00099
Nb2 0.00011 -0.00323 -0.00024
Cs1 0.00102 0.00018 0.00044
Cs2 -0.01025 -0.00634 -0.00795
Cs3 0.00664 -0.00130 0.01269
Cs4 -0.00029 -0.00021 0.00072
Cs5 0.00911 -0.00455 0.00581
Cs6 0.00089 0.00134 -0.00218
Cs7 -0.00012 0.00827 -0.00371
Cs8 -0.00336 0.00797 -0.00067
Cs9 0.00028 0.00006 -0.00039
Cs10 0.00495 -0.00233 -0.00391
Cs11 -0.00010 0.00061 0.00004
Cs12 -0.00432 -0.00066 0.00555
Cs13 0.00086 -0.00203 -0.00012
Cs14 -0.00047 -0.00091 -0.00045
Cs15 -0.00055 -0.02399 -0.00434

As1 moved by 0.00408 0.00007 0.01443
O1 -0.00309 -0.00060 -0.00454
O2 -0.00575 0.00010 -0.00382
O3 0.12547 0.09029 0.35356
O4 0.00057 0.00445 -0.00398
O5 0.00217 -0.00030 -0.00065
O6 0.10918 0.00069 0.06520
O7 0.00147 -0.00344 -0.00359
O8 -0.00134 0.00017 0.00426
O9 -0.00102 -0.00201 -0.00573
O10 0.00017 0.00080 -0.00677
O11 0.00388 0.00423 0.00743
O12 -0.00530 0.00123 -0.00150
O13 -0.00200 0.00143 -0.00881
O14 0.00200 0.00107 -0.00300
O15 -0.00330 0.00040 0.00356
O16 0.00367 -0.00008 -0.00079
O17 0.00095 -0.00005 -0.00275
O18 -0.00371 -0.00265 0.00735
O19 -0.00020 0.00373 -0.00415
O20 -0.04087 -0.10892 0.17240
O21 0.00151 0.00030 -0.00253
O22 -0.00057 -0.00128 -0.00058
O23 -0.00071 0.04339 0.07615
O24 0.00050 -0.00497 -0.00269
Na1 0.00839 0.00698 0.00512
Na2 -0.00401 -0.00396 0.00401
Na3 -0.00138 0.00247 -0.00057
P1 0.00276 -0.00144 0.00750
V1 -0.00084 -0.00221 0.00443
V2 0.00186 -0.00108 -0.01049
As1 -0.20482 -0.02440 -0.69121
Nb1 0.00208 0.00107 0.00721
Nb2 -0.00394 0.00052 0.00779
Cs1 0.00199 -0.00005 0.00434
Cs2 0.00489 0.00748 0.00140
Cs3 0.00925 -0.01350 0.00436
Cs4 0.00042 -0.00054 0.00446
Cs5 0.00956 -0.00889 0.00530
Cs6 -0.00087 -0.00114 0.00958
Cs7 -0.00290 0.00499 0.01584
Cs8 0.00577 0.00071 -0.00964
Cs9 -0.00018 -0.00061 0.00254
Cs10 -0.00797 0.00475 -0.00048
Cs11 -0.00081 0.00090 0.00358
Cs12 -0.00408 -0.00276 -0.00186
Cs13 0.00144 -0.00087 0.00128
Cs14 -0.00046 0.00027 0.00175
Cs15 0.00021 0.00325 -0.01025

As1 moved by -0.00408 -0.00007 -0.01443
O1 -0.00190 -0.00147 0.00166
O2 0.00320 0.00052 0.00377
O3 -0.11388 -0.08006 -0.32440
O4 0.00162 0.00135 0.00227
O5 -0.00198 0.00031 0.00067
O6 -0.11110 -0.00135 -0.06417
O7 -0.00146 -0.00158 0.00106
O8 0.00052 -0.00020 -0.00428
O9 0.00074 -0.00036 0.00108
O10 0.00061 0.00103 0.01040
O11 -0.00223 -0.00256 -0.00392
O12 0.00531 -0.00118 0.00514
O13 0.00025 -0.00085 0.00411
O14 -0.00107 -0.00153 0.00774
O15 0.00090 0.00017 -0.00531
O16 -0.00114 0.00083 0.00057
O17 0.00099 -0.00081 0.00250
O18 0.00376 0.00541 -0.00809
O19 0.00041 -0.00323 0.00374
O20 0.04364 0.11163 -0.17612
O21 -0.00087 -0.00447 0.00314
O22 -0.00068 -0.00034 0.00125
O23 -0.00075 -0.04110 -0.07449
O24 -0.00326 0.01018 0.00710
Na1 -0.00803 -0.00785 -0.00502
Na2 0.00346 0.00503 -0.00280
Na3 0.00162 -0.00184 0.00038
P1 0.00040 0.00061 -0.00547
V1 -0.00002 0.00319 -0.00607
V2 -0.00267 -0.00168 0.01034
As1 0.19439 0.00754 0.66323
Nb1 -0.00022 -0.00065 -0.00711
Nb2 0.00326 -0.00101 -0.00700
Cs1 0.00024 0.00048 -0.00385
Cs2 -0.00621 -0.00748 -0.00286
Cs3 -0.00899 0.01460 -0.00409
Cs4 -0.00091 -0.00009 -0.00277
Cs5 -0.00891 0.00836 -0.00559
Cs6 0.00214 0.00149 -0.01101
Cs7 0.00226 -0.00482 -0.01623
Cs8 -0.00743 0.00004 0.00886
Cs9 0.00049 0.00056 -0.00354
Cs10 0.00721 -0.00468 0.00143
Cs11 0.00042 0.00045 -0.00356
Cs12 0.00401 0.00322 0.00285
Cs13 0.00004 -0.00150 -0.00185
Cs14 -0.00042 0.00035 -0.00190
Cs15 0.00224 -0.00468 0.00825

Nb1 moved by 0.01500 0.00000 0.00000
O1 -0.00431 -0.00109 -0.00248
O2 0.38334 -0.01829 0.04183
O3 -0.00135 -0.00051 -0.00139
O4 -0.00065 0.00238 0.00052
O5 0.11552 0.09540 -0.06859
O6 -0.00337 -0.00069 -0.00324
O7 0.09371 -0.09195 -0.03442
O8 0.00093 -0.00177 0.00156
O9 -0.00194 -0.00001 -0.00010
O10 0.07060 0.00504 0.05289
O11 0.00260 0.00227 0.00601
O12 -0.00037 0.00006 0.00352
O13 0.00339 -0.00062 -0.00183
O14 -0.00279 -0.00043 0.00291
O15 0.00356 -0.00012 -0.00352
O16 0.00215 0.00057 -0.00076
O17 -0.00338 0.00222 0.00008
O18 -0.00017 0.00133 0.00059
O19 -0.00611 0.00162 -0.00083
O20 -0.00442 -0.00225 0.00197
O21 0.00158 -0.00233 0.00090
O22 -0.00502 -0.00247 -0.00122
O23 -0.00341 0.00068 0.00143
O24 -0.00130 0.00288 0.00250
Na1 0.00020 -0.00063 -0.00051
Na2 0.00454 -0.00372 -0.00278
Na3 0.00389 0.00380 -0.00457
P1 0.00474 -0.00084 -0.00045
V1 0.00795 -0.00023 0.00044
V2 -0.00548 -0.00040 -0.00287
As1 0.00828 0.00156 0.00041
Nb1 -0.70694 0.00515 0.00610
Nb2 -0.00218 -0.00043 -0.00065
Cs1 0.00496 0.01171 -0.01025
Cs2 -0.00002 -0.00894 0.00889
Cs3 0.00025 0.00076 -0.00054
Cs4 0.00176 -0.00877 -0.00926
Cs5 0.00211 0.01152 0.00929
Cs6 -0.00063 -0.00003 -0.00025
Cs7 0.03498 -0.00126 0.00020
Cs8 -0.00372 0.00004 -0.00420
Cs9 0.00396 0.00320 0.00469
Cs10 -0.00052 -0.00007 0.00078
Cs11 0.00402 -0.00449 0.00642
Cs12 -0.00024 0.00034 0.00091
Cs13 0.00163 -0.00117 -0.00092
Cs14 -0.00449 0.00183 0.00174
Cs15 0.00216 -0.00087 -0.00089

Nb1 moved by -0.01500 0.00000 0.00000
O1 -0.00072 -0.00097 -0.00042
O2 -0.35595 0.01695 -0.03764
O3 0.00082 -0.00022 -0.00114
O4 0.00283 0.00342 -0.00222
O5 -0.11534 -0.09988 0.07217
O6 0.00217 -0.00005 0.00270
O7 -0.09247 0.08965 0.03339
O8 -0.00172 0.00172 -0.00157
O9 0.00164 -0.00234 -0.00453
O10 -0.06806 -0.00349 -0.04963
O11 -0.00096 -0.00056 -0.00239
O12 0.00038 0.00000 0.00013
O13 -0.00507 0.00120 -0.00289
O14 0.00366 -0.00003 0.00191
O15 -0.00586 0.00069 0.00173
O16 0.00037 0.00019 0.00052
O17 0.00536 -0.00305 -0.00032
O18 0.00021 0.00142 -0.00134
O19 0.00629 -0.00123 0.00044
O20 0.00263 -0.00230 -0.00117
O21 -0.00094 -0.00189 -0.00029
O22 0.00374 0.00089 0.00191
O23 0.00213 0.00031 -0.00097
O24 -0.00144 0.00232 0.00187
Na1 0.00011 -0.00031 0.00054
Na2 -0.00501 0.00476 0.00400
Na3 -0.00358 -0.00317 0.00438
P1 -0.00155 0.00000 0.00248
V1 -0.00877 0.00125 -0.00214
V2 0.00457 -0.00235 0.00268
As1 -0.00293 0.00107 0.00118
Nb1 0.67587 -0.00080 -0.01485
Nb2 0.00149 -0.00002 0.00148
Cs1 -0.00281 -0.01111 0.01057
Cs2 -0.00131 0.00887 -0.01018
Cs3 -0.00009 0.00047 0.00076
Cs4 -0.00233 0.00804 0.01080
Cs5 -0.00146 -0.01199 -0.00940
Cs6 0.00187 0.00035 -0.00116
Cs7 -0.03571 0.00150 -0.00028
Cs8 0.00214 0.00071 0.00339
Cs9 -0.00357 -0.00323 -0.00571
Cs10 -0.00022 0.00012 0.00022
Cs11 -0.00434 0.00585 -0.00643
Cs12 0.00019 0.00015 0.00013
Cs13 -0.00015 -0.00120 0.00034
Cs14 0.00361 -0.00122 -0.00191
Cs15 0.00032 -0.00051 -0.00107

Nb1 moved by 0.00045 0.01499 0.00000
O1 -0.00264 0.00047 -0.00123
O2 -0.00636 0.06226 -0.00100
O3 -0.00017 0.00057 -0.00150
O4 0.00162 0.00453 -0.00200
O5 0.09621 0.21812 -0.11444
O6 -0.00087 0.00247 -0.00069
O7 -0.09714 0.32123 0.09491
O8 0.00007 -0.00508 0.00343
O9 -0.00073 0.00033 -0.00058
O10 0.00636 0.06559 0.02431
O11 -0.00054 -0.00599 -0.00323
O12 -0.00008 0.00072 0.00168
O13 -0.00076 -0.00298 -0.00082
O14 -0.00007 -0.00291 0.00338
O15 -0.00121 -0.00156 -0.00118
O16 0.00114 -0.00050 0.00014
O17 0.00347 -0.00571 -0.00006
O18 0.00003 0.00117 -0.00048
O19 0.00483 -0.00741 0.00047
O20 0.00028 0.00151 -0.00203
O21 -0.00014 -0.00357 -0.00037
O22 -0.00336 -0.00598 -0.00202
O23 -0.00195 0.00349 0.00282
O24 -0.00141 0.00262 0.00228
Na1 0.00007 -0.00047 -0.00007
Na2 -0.00838 0.00765 0.00619
Na3 0.00509 0.00661 -0.00678
P1 0.00189 -0.00359 0.00096
V1 -0.00098 0.01052 0.00025
V2 0.00076 0.00469 0.00221
As1 0.00324 -0.00473 0.00153
Nb1 -0.00709 -0.70615 -0.00607
Nb2 -0.00006 0.00173 -0.00050
Cs1 0.01024 0.00498 -0.00842
Cs2 -0.00879 0.00510 -0.00891
Cs3 0.00000 0.00052 -0.00014
Cs4 -0.00731 0.00497 0.00921
Cs5 0.01228 0.00661 0.00968
Cs6 0.00045 -0.00065 -0.00047
Cs7 0.00281 -0.00800 -0.00021
Cs8 -0.00111 -0.00499 0.00167
Cs9 0.00356 0.00175 0.00455
Cs10 -0.00032 -0.00003 0.00063
Cs11 -0.00494 0.00356 -0.00812
Cs12 0.00006 0.00016 0.00024
Cs13 0.00063 -0.00039 -0.00042
Cs14 0.00009 0.02643 0.00181
Cs15 0.00126 0.00033 -0.00057

Nb1 moved by -0.00045 -0.01499 0.00000
O1 -0.00238 -0.00252 -0.00169
O2 0.00301 -0.06118 0.00177
O3 -0.00033 -0.00129 -0.00100
O4 0.00057 0.00128 0.00026
O5 -0.10416 -0.22803 0.12418
O6 -0.00031 -0.00319 0.00023
O7 0.08813 -0.30604 -0.08860
O8 -0.00088 0.00501 -0.00350
O9 0.00045 -0.00268 -0.00409
O10 -0.00651 -0.06310 -0.02026
O11 0.00212 0.00758 0.00653
O12 0.00009 -0.00065 0.00191
O13 -0.00103 0.00357 -0.00378
O14 0.00101 0.00240 0.00148
O15 -0.00125 0.00214 -0.00057
O16 0.00140 0.00124 -0.00039
O17 -0.00164 0.00483 -0.00016
O18 0.00004 0.00161 -0.00036
O19 -0.00452 0.00798 -0.00084
O20 -0.00202 -0.00597 0.00291
O21 0.00076 -0.00068 0.00095
O22 0.00223 0.00435 0.00276
O23 0.00071 -0.00251 -0.00230
O24 -0.00133 0.00258 0.00208
Na1 0.00023 -0.00048 0.00012
Na2 0.00756 -0.00656 -0.00482
Na3 -0.00499 -0.00597 0.00670
P1 0.00129 0.00273 0.00114
V1 0.00010 -0.00953 -0.00202
V2 -0.00148 -0.00741 -0.00218
As1 0.00204 0.00733 -0.00004
Nb1 0.02788 0.69515 -0.01378
Nb2 -0.00063 -0.00213 0.00130
Cs1 -0.00794 -0.00465 0.00883
Cs2 0.00764 -0.00492 0.00748
Cs3 0.00015 0.00072 0.00038
Cs4 0.00686 -0.00549 -0.00757
Cs5 -0.01135 -0.00733 -0.00982
Cs6 0.00080 0.00097 -0.00090
Cs7 -0.00369 0.00823 0.00003
Cs8 -0.00045 0.00571 -0.00238
Cs9 -0.00323 -0.00171 -0.00558
Cs10 -0.00041 0.00007 0.00038
Cs11 0.00449 -0.00229 0.00801
Cs12 -0.00010 0.00033 0.00081
Cs13 0.00085 -0.00197 -0.00013
Cs14 -0.00095 -0.02584 -0.00203
Cs15 0.00120 -0.00171 -0.00139

Nb1 moved by 0.00408 0.00007 0.01443
O1 -0.00579 -0.00032 -0.00676
O2 0.14267 -0.00743 0.07654
O3 -0.00099 -0.00116 -0.00788
O4 0.00030 0.00425 -0.00511
O5 -0.03475 -0.08371 0.12173
O6 -0.00328 -0.00078 -0.00493
O7 -0.00979 0.06393 0.08266
O8 -0.00003 0.00264 -0.00393
O9 0.00006 -0.00109 -0.00500
O10 0.06481 0.01890 0.34887
O11 0.00081 -0.00082 -0.00071
O12 -0.00103 0.00047 -0.00662
O13 -0.00002 0.00163 -0.00250
O14 -0.00267 -0.00404 0.01339
O15 -0.00092 0.00058 -0.00428
O16 0.00137 -0.00031 -0.00366
O17 -0.00196 0.00016 0.00519
O18 0.00187 0.00271 -0.00630
O19 0.00014 -0.00020 0.00509
O20 -0.00025 -0.00221 -0.00185
O21 0.00109 -0.00514 -0.00360
O22 0.00261 0.00280 0.00575
O23 -0.00058 0.00026 -0.00264
O24 0.00030 0.00180 -0.00259
Na1 -0.00060 -0.00062 0.00351
Na2 -0.00302 0.00314 0.00057
Na3 -0.00315 -0.00326 0.00293
P1 0.00430 -0.00129 0.01034
V1 0.00154 0.00043 -0.01293
V2 -0.00129 -0.00336 0.00593
As1 0.00530 0.00232 0.00740
Nb1 -0.17510 0.00405 -0.65647
Nb2 -0.00186 0.00243 0.00554
Cs1 -0.00684 -0.00540 -0.00389
Cs2 0.00754 -0.00990 0.00704
Cs3 -0.00075 0.00067 0.00441
Cs4 -0.00939 0.00792 -0.00094
Cs5 0.00914 0.01127 0.00577
Cs6 -0.00175 -0.00124 0.00900
Cs7 0.00509 0.00038 -0.00617
Cs8 -0.00294 0.00186 0.01359
Cs9 0.00927 0.00840 0.00516
Cs10 0.00017 -0.00019 0.00468
Cs11 0.00756 -0.01012 0.00219
Cs12 0.00056 0.00024 0.00499
Cs13 0.00133 -0.00089 0.00197
Cs14 -0.00043 0.00073 -0.00688
Cs15 0.00135 -0.00052 0.00146

Nb1 moved by -0.00408 -0.00007 -0.01443
O1 0.00088 -0.00176 0.00394
O2 -0.14104 0.00750 -0.07872
O3 0.00049 0.00044 0.00553
O4 0.00193 0.00155 0.00342
O5 0.03237 0.07999 -0.12151
O6 0.00203 0.00004 0.00450
O7 0.00883 -0.06775 -0.08678
O8 -0.00079 -0.00262 0.00393
O9 -0.00033 -0.00131 0.00031
O10 -0.06835 -0.01919 -0.37416
O11 0.00087 0.00250 0.00436
O12 0.00107 -0.00041 0.01030
O13 -0.00178 -0.00104 -0.00233
O14 0.00366 0.00366 -0.00886
O15 -0.00146 0.00000 0.00258
O16 0.00114 0.00108 0.00346
O17 0.00394 -0.00103 -0.00547
O18 -0.00185 0.00002 0.00561
O19 0.00002 0.00080 -0.00557
O20 -0.00154 -0.00233 0.00285
O21 -0.00048 0.00104 0.00425
O22 -0.00393 -0.00449 -0.00505
O23 -0.00069 0.00075 0.00324
O24 -0.00305 0.00338 0.00701
Na1 0.00092 -0.00030 -0.00351
Na2 0.00249 -0.00217 0.00053
Na3 0.00336 0.00391 -0.00325
P1 -0.00123 0.00047 -0.00835
V1 -0.00241 0.00049 0.01144
V2 0.00046 0.00058 -0.00619
As1 0.00004 0.00030 -0.00609
Nb1 0.18062 0.00158 0.68901
Nb2 0.00122 -0.00296 -0.00469
Cs1 0.00913 0.00587 0.00457
Cs2 -0.00873 0.00988 -0.00854
Cs3 0.00091 0.00055 -0.00425
Cs4 0.00903 -0.00867 0.00279
Cs5 -0.00835 -0.01184 -0.00608
Cs6 0.00308 0.00161 -0.01063
Cs7 -0.00577 -0.00015 0.00607
Cs8 0.00132 -0.00110 -0.01428
Cs9 -0.00917 -0.00865 -0.00623
Cs10 -0.00091 0.00025 -0.00373
Cs11 -0.00812 0.01171 -0.00212
Cs12 -0.00061 0.00024 -0.00401
Cs13 0.00013 -0.00148 -0.00255
Cs14 -0.00046 -0.00012 0.00677
Cs15 0.00112 -0.00086 -0.00348

Nb2 moved by 0.01500 0.00000 0.00000
O1 -0.00695 -0.00189 -0.00253
O2 -0.00023 0.00013 -0.00082
O3 0.00209 0.00111 0.00182
O4 -0.00391 0.00303 -0.00079
O5 0.00027 -0.00045 0.00019
O6 0.00258 -0.00053 -0.00221
O7 0.00061 -0.00239 -0.00098
O8 -0.00193 0.00005 -0.00005
O9 -0.00570 0.00193 -0.00205
O10 0.00458 0.00119 0.00277
O11 -0.00007 0.00075 0.00114
O12 -0.00393 0.00014 0.00170
O13 0.07121 -0.01842 0.05604
O14 -0.00329 -0.00091 0.00657
O15 -0.00344 0.00096 -0.00337
O16 0.35499 0.02825 0.04516
O17 -0.00162 0.00013 -0.00114
O18 -0.00518 0.00087 0.00128
O19 -0.00122 0.00062 0.00058
O20 -0.00025 -0.00152 0.00142
O21 0.07577 0.06956 -0.00765
O22 0.00001 -0.00058 0.00192
O23 0.00040 0.00024 0.00149
O24 0.13141 -0.08541 -0.10446
Na1 0.00597 -0.00500 -0.00323
Na2 -0.00019 0.00030 0.00008
Na3 0.00032 0.00052 -0.00044
P1 0.01022 -0.00256 0.00050
V1 0.00197 0.00039 -0.00386
V2 0.00392 -0.00106 0.00045
As1 -0.00216 0.00100 -0.00162
Nb1 -0.00088 0.00055 -0.00104
Nb2 -0.67951 0.00371 0.01252
Cs1 0.00480 -0.00347 0.00476
Cs2 -0.00079 0.00024 -0.00033
Cs3 0.00591 0.00602 -0.00615
Cs4 0.00494 0.00499 0.00835
Cs5 0.00024 -0.00045 0.00021
Cs6 -0.00330 0.00029 0.00010
Cs7 0.00005 0.00010 -0.00059
Cs8 0.00021 0.00039 -0.00023
Cs9 0.00313 -0.01293 -0.00907
Cs10 0.00022 0.00898 0.01052
Cs11 0.00295 0.00829 -0.00986
Cs12 0.00127 -0.00719 0.00751
Cs13 0.03666 -0.00015 0.00007
Cs14 -0.00178 0.00067 0.00049
Cs15 -0.00037 -0.00051 -0.00512

Nb2 moved by -0.01500 0.00000 0.00000
O1 0.00193 -0.00014 -0.00035
O2 -0.00238 0.00049 0.00075
O3 -0.00261 -0.00186 -0.00433
O4 0.00615 0.00273 -0.00093
O5 -0.00007 0.00046 -0.00013
O6 -0.00382 -0.00019 0.00178
O7 -0.00062 -0.00262 -0.00151
O8 0.00113 -0.00012 0.00002
O9 0.00546 -0.00420 -0.00263
O10 -0.00387 0.00062 0.00086
O11 0.00173 0.00093 0.00245
O12 0.00398 -0.00006 0.00197
O13 -0.07458 0.01825 -0.05984
O14 0.00426 0.00046 -0.00198
O15 0.00102 -0.00039 0.00168
O16 -0.38223 -0.03059 -0.05025
O17 0.00363 -0.00100 0.00090
O18 0.00522 0.00186 -0.00186
O19 0.00146 -0.00006 -0.00100
O20 -0.00152 -0.00301 -0.00053
O21 -0.07682 -0.07245 0.00759
O22 -0.00126 -0.00106 -0.00123
O23 -0.00166 0.00075 -0.00097
O24 -0.13340 0.08626 0.10341
Na1 -0.00574 0.00401 0.00321
Na2 -0.00039 0.00072 0.00113
Na3 -0.00012 0.00013 0.00022
P1 -0.00707 0.00170 0.00150
V1 -0.00290 0.00056 0.00229
V2 -0.00473 -0.00165 -0.00073
As1 0.00753 0.00162 0.00311
Nb1 0.00279 -0.00013 0.00112
Nb2 0.71109 0.00275 -0.00167
Cs1 -0.00266 0.00392 -0.00425
Cs2 -0.00047 -0.00014 -0.00118
Cs3 -0.00582 -0.00474 0.00633
Cs4 -0.00549 -0.00557 -0.00659
Cs5 0.00051 -0.00022 -0.00049
Cs6 0.00457 0.00002 -0.00154
Cs7 -0.00079 0.00012 0.00048
Cs8 -0.00181 0.00034 -0.00055
Cs9 -0.00270 0.01303 0.00819
Cs10 -0.00090 -0.00911 -0.00972
Cs11 -0.00329 -0.00708 0.01008
Cs12 -0.00125 0.00779 -0.00659
Cs13 -0.03524 -0.00222 -0.00063
Cs14 0.00092 -0.00006 -0.00071
Cs15 0.00284 -0.00086 0.00316

Nb2 moved by 0.00045 0.01499 0.00000
O1 -0.00222 -0.00753 -0.00115
O2 -0.00149 -0.00109 -0.00052
O3 -0.00019 -0.00527 -0.00229
O4 -0.00138 -0.00299 0.00068
O5 0.00027 0.00088 -0.00047
O6 -0.00093 -0.00210 -0.00022
O7 0.00049 -0.00453 -0.00130
O8 -0.00125 0.00559 0.00274
O9 0.00336 -0.00751 -0.00331
O10 -0.00008 -0.00360 -0.00153
O11 0.00130 0.00094 0.00178
O12 -0.00017 -0.00495 0.00193
O13 -0.01642 0.08496 -0.07804
O14 0.00123 0.00404 -0.00021
O15 -0.00216 0.00186 -0.00144
O16 0.03970 0.06473 0.00462
O17 0.00142 0.00113 -0.00032
O18 0.00324 0.00415 -0.00436
O19 -0.00025 0.00194 0.00085
O20 -0.00109 -0.00371 0.00021
O21 0.07834 0.36553 -0.03384
O22 -0.00116 -0.00054 -0.00078
O23 0.00001 -0.00103 0.00129
O24 -0.07967 0.15576 0.11337
Na1 -0.00506 0.00550 0.00314
Na2 -0.00040 0.00092 0.00086
Na3 0.00002 -0.00031 -0.00025
P1 0.00042 0.01058 0.00106
V1 -0.00039 -0.00166 0.00143
V2 -0.00092 -0.00727 0.00225
As1 0.00301 0.00430 0.00123
Nb1 0.00069 0.00216 0.00291
Nb2 -0.02763 -0.71075 -0.00785
Cs1 -0.00294 0.00467 -0.00448
Cs2 -0.00057 -0.00046 -0.00085
Cs3 0.00753 0.00253 -0.00993
Cs4 0.00633 0.00025 0.01153
Cs5 0.00048 0.00003 0.00010
Cs6 0.00235 0.02863 -0.00168
Cs7 -0.00037 0.00077 0.00039
Cs8 -0.00077 0.00149 -0.00076
Cs9 -0.01253 0.00550 0.00954
Cs10 0.00747 0.00723 0.00859
Cs11 0.00701 0.00660 -0.00716
Cs12 -0.00726 0.00364 -0.00823
Cs13 0.00119 -0.00715 -0.00104
Cs14 0.00009 -0.00126 -0.00139
Cs15 0.00135 -0.00262 0.00294

Nb2 moved by -0.00045 -0.01499 0.00000
O1 -0.00270 0.00541 -0.00175
O2 -0.00116 0.00170 0.00044
O3 -0.00030 0.00452 -0.00005
O4 0.00352 0.00879 -0.00239
O5 -0.00006 -0.00085 0.00051
O6 -0.00025 0.00135 -0.00022
O7 -0.00048 -0.00052 -0.00120
O8 0.00042 -0.00552 -0.00273
O9 -0.00367 0.00506 -0.00139
O10 0.00087 0.00539 0.00500
O11 0.00034 0.00073 0.00176
O12 0.00018 0.00497 0.00172
O13 0.01591 -0.08312 0.07521
O14 -0.00031 -0.00443 0.00495
O15 -0.00026 -0.00128 -0.00030
O16 -0.03687 -0.06242 -0.00529
O17 0.00056 -0.00197 0.00008
O18 -0.00317 -0.00139 0.00353
O19 0.00047 -0.00141 -0.00126
O20 -0.00067 -0.00084 0.00072
O21 -0.07013 -0.34213 0.03108
O22 -0.00008 -0.00108 0.00150
O23 -0.00124 0.00202 -0.00071
O24 0.08208 -0.15297 -0.11563
Na1 0.00545 -0.00637 -0.00316
Na2 -0.00018 0.00011 0.00035
Na3 0.00019 0.00094 0.00002
P1 0.00269 -0.01134 0.00097
V1 -0.00050 0.00263 -0.00309
V2 0.00011 0.00443 -0.00236
As1 0.00225 -0.00167 0.00011
Nb1 0.00122 -0.00173 -0.00272
Nb2 0.01264 0.68233 0.01729
Cs1 0.00517 -0.00416 0.00501
Cs2 -0.00069 0.00054 -0.00064
Cs3 -0.00720 -0.00131 0.00993
Cs4 -0.00670 -0.00095 -0.00964
Cs5 0.00027 -0.00069 -0.00037
Cs6 -0.00108 -0.02824 0.00023
Cs7 -0.00037 -0.00054 -0.00051
Cs8 -0.00081 -0.00074 -0.00002
Cs9 0.01267 -0.00566 -0.01040
Cs10 -0.00828 -0.00710 -0.00767
Cs11 -0.00745 -0.00518 0.00725
Cs12 0.00710 -0.00321 0.00912
Cs13 0.00037 0.00477 0.00050
Cs14 -0.00096 0.00186 0.00117
Cs15 0.00111 0.00125 -0.00491

Nb2 moved by 0.00408 0.00007 0.01443
O1 -0.00275 -0.00222 0.00452
O2 -0.00085 0.00093 -0.00399
O3 -0.00040 -0.00303 -0.00511
O4 0.00003 0.00117 0.00509
O5 0.00097 -0.00047 -0.00375
O6 -0.00045 -0.00060 -0.00425
O7 0.00056 -0.00164 -0.00482
O8 -0.00067 0.00137 -0.00230
O9 -0.00035 -0.00118 0.00482
O10 0.00172 0.00132 0.00078
O11 -0.00087 -0.00067 -0.00643
O12 -0.00082 -0.00033 0.00767
O13 0.07815 -0.08350 0.34309
O14 0.00099 -0.00020 0.00191
O15 -0.00405 0.00076 -0.00535
O16 0.14246 0.01173 0.08117
O17 -0.00305 -0.00058 -0.00451
O18 0.00313 0.00328 -0.00510
O19 -0.00061 -0.00035 -0.00329
O20 -0.00044 -0.00250 -0.00414
O21 0.01377 -0.01328 0.06379
O22 -0.00181 -0.00242 -0.00625
O23 -0.00016 -0.00008 -0.00333
O24 -0.06334 0.09111 0.17339
Na1 -0.00438 0.00407 0.00148
Na2 -0.00076 0.00016 0.00438
Na3 -0.00018 0.00019 0.00360
P1 0.00288 0.00093 -0.00766
V1 0.00317 0.00194 0.00458
V2 0.00209 -0.00238 0.00849
As1 0.00222 0.00185 0.00728
Nb1 -0.00059 -0.00054 0.00515
Nb2 -0.18558 -0.00731 -0.68852
Cs1 0.00951 -0.00831 0.00536
Cs2 -0.00044 0.00010 0.00351
Cs3 -0.00427 -0.00419 0.00170
Cs4 0.00887 0.01000 0.00540
Cs5 0.00078 -0.00029 0.00446
Cs6 0.00025 0.00074 -0.00786
Cs7 -0.00008 0.00014 0.00260
Cs8 -0.00067 0.00053 0.00242
Cs9 -0.00737 0.00613 -0.00471
Cs10 0.00824 0.01117 0.00810
Cs11 -0.00841 -0.00489 -0.00212
Cs12 0.00629 -0.00904 0.00649
Cs13 0.01040 -0.00164 -0.00770
Cs14 -0.00298 0.00200 0.01039
Cs15 -0.00015 -0.00004 0.00961

Nb2 moved by -0.00408 -0.00007 -0.01443
O1 -0.00225 0.00017 -0.00741
O2 -0.00175 -0.00030 0.00388
O3 -0.00013 0.00231 0.00256
O4 0.00219 0.00466 -0.00677
O5 -0.00077 0.00042 0.00378
O6 -0.00076 -0.00013 0.00375
O7 -0.00056 -0.00330 0.00229
O8 -0.00012 -0.00145 0.00222
O9 0.00008 -0.00120 -0.00942
O10 -0.00089 0.00053 0.00294
O11 0.00246 0.00232 0.00986
O12 0.00086 0.00040 -0.00406
O13 -0.07451 0.07564 -0.32282
O14 -0.00009 -0.00031 0.00293
O15 0.00171 -0.00018 0.00362
O16 -0.14460 -0.01216 -0.07982
O17 0.00488 -0.00029 0.00419
O18 -0.00306 -0.00050 0.00425
O19 0.00081 0.00089 0.00286
O20 -0.00131 -0.00199 0.00499
O21 -0.01284 0.00841 -0.06198
O22 0.00059 0.00077 0.00694
O23 -0.00110 0.00105 0.00380
O24 0.06557 -0.09150 -0.17254
Na1 0.00470 -0.00503 -0.00139
Na2 0.00017 0.00084 -0.00315
Na3 0.00039 0.00047 -0.00377
P1 0.00028 -0.00179 0.00975
V1 -0.00396 -0.00096 -0.00626
V2 -0.00292 -0.00033 -0.00852
As1 0.00310 0.00075 -0.00573
Nb1 0.00246 0.00093 -0.00510
Nb2 0.17877 0.02287 0.66507
Cs1 -0.00711 0.00855 -0.00481
Cs2 -0.00082 0.00001 -0.00496
Cs3 0.00441 0.00543 -0.00137
Cs4 -0.00920 -0.01040 -0.00372
Cs5 -0.00002 -0.00039 -0.00469
Cs6 0.00101 -0.00049 0.00635
Cs7 -0.00065 0.00008 -0.00271
Cs8 -0.00091 0.00020 -0.00315
Cs9 0.00768 -0.00615 0.00355
Cs10 -0.00905 -0.01127 -0.00711
Cs11 0.00790 0.00615 0.00203
Cs12 -0.00638 0.00962 -0.00546
Cs13 -0.00890 -0.00069 0.00711
Cs14 0.00204 -0.00134 -0.01037
Cs15 0.00265 -0.00135 -0.01162

Cs1 moved by 0.01500 0.00000 0.00000
O1 -0.00408 -0.00048 -0.00069
O2 0.00327 0.00122 -0.00070
O3 -0.00025 -0.00048 -0.00208
O4 0.00107 0.00428 -0.00001
O5 -0.00138 -0.00136 0.00151
O6 -0.00048 -0.00042 -0.00047
O7 -0.00212 -0.00349 0.00072
O8 -0.00037 -0.00010 -0.00006
O9 0.00299 -0.00195 -0.00558
O10 -0.00106 -0.00067 0.00345
O11 0.00060 0.00090 0.00200
O12 -0.00022 0.00025 0.00312
O13 0.00616 -0.00609 -0.00109
O14 -0.00152 -0.00304 0.00273
O15 -0.00115 0.00031 -0.00102
O16 -0.00231 0.00013 -0.00034
O17 0.00640 -0.00207 -0.00070
O18 0.00005 0.00137 -0.00016
O19 0.00575 -0.00105 0.00400
O20 -0.00085 -0.00218 -0.00038
O21 0.00076 -0.00031 -0.00008
O22 -0.00263 -0.00198 -0.00241
O23 -0.00061 0.00036 -0.00027
O24 -0.00037 0.00223 -0.00008
Na1 -0.00045 -0.00029 -0.00011
Na2 0.00084 0.00026 0.00103
Na3 0.00075 0.00046 -0.00004
P1 0.00389 -0.00290 -0.00293
V1 0.00280 0.01383 0.00817
V2 -0.00044 -0.00131 -0.00014
As1 0.00249 0.00141 0.00169
Nb1 0.00487 0.00913 -0.00935
Nb2 0.00338 -0.00437 0.00799
Cs1 -0.03903 -0.00220 -0.00681
Cs2 -0.00116 0.00033 -0.00054
Cs3 -0.00032 0.00053 0.00029
Cs4 -0.00228 -0.00016 0.00041
Cs5 -0.00120 -0.00056 -0.00011
Cs6 0.00217 0.00317 0.00416
Cs7 0.00107 -0.00169 0.00184
Cs8 -0.00076 0.00037 -0.00062
Cs9 0.00147 -0.00009 -0.00066
Cs10 0.00004 0.00021 0.00061
Cs11 0.01000 0.00085 -0.00150
Cs12 0.00029 0.00005 0.00068
Cs13 0.00092 0.00055 -0.00249
Cs14 0.00182 -0.00222 -0.00246
Cs15 0.00122 -0.00073 -0.00044

Cs1 moved by -0.01500 0.00000 0.00000
O1 -0.00088 -0.00157 -0.00218
O2 -0.00595 -0.00064 0.00066
O3 -0.00026 -0.00024 -0.00038
O4 0.00114 0.00152 -0.00170
O5 0.00157 0.00135 -0.00147
O6 -0.00071 -0.00031 0.00001
O7 0.00209 -0.00149 -0.00323
O8 -0.00044 0.00007 0.00002
O9 -0.00323 -0.00046 0.00076
O10 0.00171 0.00242 0.00016
O11 0.00102 0.00076 0.00152
O12 0.00025 -0.00020 0.00051
O13 -0.00819 0.00708 -0.00386
O14 0.00246 0.00256 0.00201
O15 -0.00126 0.00028 -0.00071
O16 0.00485 0.00061 0.00012
O17 -0.00439 0.00121 0.00046
O18 -0.00001 0.00139 -0.00060
O19 -0.00517 0.00168 -0.00409
O20 -0.00091 -0.00234 0.00128
O21 -0.00015 -0.00390 0.00070
O22 0.00139 0.00035 0.00311
O23 -0.00063 0.00063 0.00080
O24 -0.00238 0.00297 0.00448
Na1 0.00076 -0.00064 0.00015
Na2 -0.00142 0.00075 0.00020
Na3 -0.00054 0.00019 -0.00017
P1 -0.00080 0.00209 0.00496
V1 -0.00372 -0.01271 -0.00971
V2 -0.00035 -0.00144 0.00001
As1 0.00280 0.00121 -0.00023
Nb1 -0.00290 -0.00882 0.00954
Nb2 -0.00407 0.00396 -0.00723
Cs1 0.04114 0.00220 0.00727
Cs2 -0.00011 -0.00023 -0.00094
Cs3 0.00048 0.00071 -0.00008
Cs4 0.00181 -0.00044 0.00130
Cs5 0.00196 -0.00012 -0.00019
Cs6 -0.00089 -0.00287 -0.00569
Cs7 -0.00181 0.00189 -0.00193
Cs8 -0.00082 0.00037 -0.00014
Cs9 -0.00117 0.00004 -0.00034
Cs10 -0.00077 -0.00016 0.00037
Cs11 -0.01024 0.00050 0.00148
Cs12 -0.00033 0.00043 0.00034
Cs13 0.00053 -0.00291 0.00192
Cs14 -0.00271 0.00289 0.00234
Cs15 0.00125 -0.00065 -0.00154

Cs1 moved by 0.00045 0.01499 0.00000
O1 -0.00166 -0.00112 -0.00176
O2 -0.00241 0.00267 -0.00092
O3 -0.00026 -0.00027 -0.00138
O4 0.00194 0.00144 -0.00256
O5 -0.00109 -0.00341 0.00183
O6 -0.00067 -0.00033 -0.00010
O7 -0.00137 0.00106 -0.00005
O8 -0.00036 -0.00052 0.00013
O9 -0.00042 0.00050 -0.00175
O10 -0.00241 -0.00014 0.00171
O11 0.00063 0.00104 0.00143
O12 0.00021 -0.00004 0.00062
O13 -0.00772 0.00916 -0.00401
O14 -0.00161 -0.00257 0.00174
O15 -0.00133 0.00034 -0.00075
O16 0.00296 0.00047 0.00031
O17 -0.00081 -0.00001 -0.00107
O18 -0.00015 0.00145 0.00023
O19 0.00119 0.00618 0.00141
O20 -0.00096 -0.00183 0.00074
O21 -0.00020 -0.00578 0.00054
O22 -0.00199 -0.00225 -0.00231
O23 -0.00068 0.00028 0.00057
O24 -0.00161 0.00379 0.00430
Na1 0.00035 -0.00115 0.00014
Na2 0.00012 -0.00030 0.00083
Na3 0.00039 0.00103 -0.00011
P1 -0.00062 0.00037 0.00437
V1 0.01152 0.00527 0.00946
V2 -0.00013 -0.00088 -0.00021
As1 0.00277 0.00134 0.00045
Nb1 0.01240 0.00495 -0.00927
Nb2 -0.00395 0.00418 -0.00712
Cs1 -0.00201 -0.03676 0.00234
Cs2 -0.00094 0.00108 -0.00083
Cs3 0.00025 0.00112 0.00009
Cs4 -0.00006 0.00802 0.00088
Cs5 0.00003 -0.00222 0.00030
Cs6 0.00356 0.00126 0.00403
Cs7 -0.00222 0.00115 -0.00191
Cs8 -0.00079 0.00031 -0.00068
Cs9 0.00019 0.00155 -0.00044
Cs10 -0.00051 -0.00052 0.00043
Cs11 -0.00006 -0.00190 -0.00006
Cs12 -0.00018 0.00070 0.00045
Cs13 0.00249 -0.00007 -0.00321
Cs14 -0.00302 0.00216 0.00229
Cs15 0.00122 -0.00080 -0.00107

Cs1 moved by -0.00045 -0.01499 0.00000
O1 -0.00331 -0.00097 -0.00113
O2 -0.00027 -0.00225 0.00102
O3 -0.00025 -0.00046 -0.00108
O4 0.00024 0.00433 0.00088
O5 0.00130 0.00342 -0.00180
O6 -0.00053 -0.00041 -0.00037
O7 0.00137 -0.00609 -0.00246
O8 -0.00046 0.00049 -0.00017
O9 0.00017 -0.00290 -0.00298
O10 0.00318 0.00190 0.00193
O11 0.00100 0.00063 0.00208
O12 -0.00018 0.00008 0.00299
O13 0.00555 -0.00824 -0.00095
O14 0.00253 0.00215 0.00298
O15 -0.00108 0.00025 -0.00098
O16 -0.00042 0.00029 -0.00054
O17 0.00276 -0.00063 0.00097
O18 0.00020 0.00130 -0.00099
O19 -0.00093 -0.00556 -0.00175
O20 -0.00079 -0.00269 0.00016
O21 0.00083 0.00159 0.00009
O22 0.00076 0.00062 0.00301
O23 -0.00057 0.00071 -0.00005
O24 -0.00114 0.00141 0.00009
Na1 -0.00004 0.00021 -0.00010
Na2 -0.00072 0.00132 0.00038
Na3 -0.00018 -0.00039 -0.00009
P1 0.00375 -0.00108 -0.00231
V1 -0.01223 -0.00435 -0.01097
V2 -0.00067 -0.00187 0.00008
As1 0.00253 0.00128 0.00101
Nb1 -0.01064 -0.00454 0.00949
Nb2 0.00322 -0.00463 0.00788
Cs1 0.00476 0.03687 -0.00211
Cs2 -0.00032 -0.00098 -0.00065
Cs3 -0.00010 0.00011 0.00011
Cs4 -0.00043 -0.00870 0.00080
Cs5 0.00073 0.00155 -0.00058
Cs6 -0.00231 -0.00090 -0.00554
Cs7 0.00150 -0.00092 0.00182
Cs8 -0.00079 0.00043 -0.00007
Cs9 0.00011 -0.00159 -0.00056
Cs10 -0.00023 0.00057 0.00055
Cs11 -0.00038 0.00324 0.00010
Cs12 0.00013 -0.00021 0.00058
Cs13 -0.00100 -0.00230 0.00260
Cs14 0.00210 -0.00154 -0.00242
Cs15 0.00125 -0.00059 -0.00091

Cs1 moved by 0.00408 0.00007 0.01443
O1 -0.00010 -0.00232 -0.00170
O2 0.00194 -0.00100 0.00370
O3 -0.00079 -0.00074 -0.00449
O4 0.00206 -0.00019 -0.00130
O5 -0.00004 0.00082 -0.00068
O6 -0.00089 -0.00005 -0.00234
O7 0.00131 -0.00155 -0.00149
O8 -0.00020 -0.00022 -0.00121
O9 -0.00134 -0.00122 0.00347
O10 0.00068 0.00038 0.00981
O11 0.00015 0.00003 -0.00061
O12 0.00066 -0.00089 -0.00162
O13 0.00362 -0.00399 0.00156
O14 -0.00200 -0.00314 0.00887
O15 -0.00048 -0.00014 -0.00272
O16 -0.00098 0.00043 -0.00043
O17 0.00212 -0.00336 0.00059
O18 0.00101 0.00234 -0.00354
O19 0.00437 -0.00077 0.00585
O20 -0.00111 -0.00158 -0.00222
O21 0.00049 -0.00042 0.00009
O22 -0.00256 -0.00202 -0.00278
O23 -0.00078 0.00035 -0.00165
O24 -0.00222 0.00368 -0.00150
Na1 0.00006 -0.00054 0.00244
Na2 0.00046 0.00053 0.00192
Na3 0.00052 0.00029 0.00101
P1 -0.00408 0.00630 0.00772
V1 0.01051 0.01649 0.00311
V2 -0.00117 -0.00130 0.00347
As1 0.00315 0.00113 0.00493
Nb1 -0.00795 -0.00532 -0.00399
Nb2 0.00496 -0.00599 0.00635
Cs1 -0.01676 0.00168 -0.04607
Cs2 -0.00097 0.00019 0.00081
Cs3 -0.00008 0.00069 0.00185
Cs4 -0.00109 0.00000 -0.00289
Cs5 -0.00077 0.00041 0.00809
Cs6 0.00648 0.00605 0.00606
Cs7 0.00210 -0.00237 0.00172
Cs8 -0.00087 0.00021 0.00122
Cs9 0.00041 0.00044 -0.00252
Cs10 -0.00035 -0.00007 0.00226
Cs11 0.00252 0.00040 -0.00418
Cs12 0.00006 0.00030 0.00197
Cs13 -0.00202 -0.00448 0.00173
Cs14 -0.00140 0.00114 -0.00151
Cs15 0.00141 -0.00065 0.00087

Cs1 moved by -0.00408 -0.00007 -0.01443
O1 -0.00490 0.00026 -0.00119
O2 -0.00460 0.00144 -0.00359
O3 0.00029 0.00001 0.00204
O4 0.00014 0.00602 -0.00042
O5 0.00022 -0.00084 0.00074
O6 -0.00030 -0.00068 0.00187
O7 -0.00133 -0.00345 -0.00097
O8 -0.00061 0.00018 0.00117
O9 0.00130 -0.00128 -0.00858
O10 0.00005 0.00140 -0.00617
O11 0.00148 0.00163 0.00414
O12 -0.00064 0.00095 0.00525
O13 -0.00563 0.00488 -0.00643
O14 0.00293 0.00268 -0.00408
O15 -0.00192 0.00071 0.00098
O16 0.00350 0.00032 0.00020
O17 -0.00009 0.00253 -0.00075
O18 -0.00097 0.00042 0.00278
O19 -0.00375 0.00144 -0.00593
O20 -0.00065 -0.00293 0.00310
O21 0.00013 -0.00377 0.00051
O22 0.00131 0.00038 0.00348
O23 -0.00047 0.00064 0.00218
O24 -0.00048 0.00146 0.00590
Na1 0.00026 -0.00039 -0.00243
Na2 -0.00103 0.00049 -0.00071
Na3 -0.00030 0.00036 -0.00123
P1 0.00729 -0.00718 -0.00572
V1 -0.01124 -0.01525 -0.00475
V2 0.00036 -0.00145 -0.00361
As1 0.00216 0.00148 -0.00347
Nb1 0.00986 0.00576 0.00395
Nb2 -0.00571 0.00563 -0.00549
Cs1 0.01861 -0.00150 0.04661
Cs2 -0.00030 -0.00009 -0.00230
Cs3 0.00023 0.00054 -0.00164
Cs4 0.00060 -0.00060 0.00460
Cs5 0.00149 -0.00106 -0.00816
Cs6 -0.00539 -0.00589 -0.00772
Cs7 -0.00280 0.00255 -0.00182
Cs8 -0.00071 0.00053 -0.00198
Cs9 -0.00010 -0.00048 0.00153
Cs10 -0.00039 0.00012 -0.00128
Cs11 -0.00293 0.00094 0.00422
Cs12 -0.00011 0.00018 -0.00095
Cs13 0.00353 0.00216 -0.00231
Cs14 0.00054 -0.00054 0.00132
Cs15 0.00106 -0.00073 -0.00286

Cs2 moved by 0.01500 0.00000 0.00000
O1 -0.00246 -0.00104 -0.00124
O2 0.00381 0.00040 -0.00007
O3 -0.00072 -0.00158 -0.00316
O4 0.00100 0.00277 -0.00068
O5 -0.00240 0.00294 -0.00366
O6 0.00249 -0.00090 -0.00042
O7 -0.00094 -0.00140 -0.00134
O8 0.00001 -0.00204 0.00146
O9 -0.00022 -0.00115 -0.00209
O10 0.00000 0.00104 -0.00025
O11 -0.00194 -0.00107 0.00195
O12 -0.00007 -0.00007 0.00245
O13 -0.00072 0.00023 -0.00270
O14 -0.00056 -0.00064 0.00472
O15 0.00301 -0.00012 -0.00134
O16 0.00140 0.00036 0.00005
O17 0.00579 -0.00011 0.00051
O18 -0.00177 0.00006 0.00247
O19 -0.00013 0.00184 0.00035
O20 -0.00155 -0.00412 0.00040
O21 0.00034 -0.00211 0.00035
O22 -0.00195 0.00251 0.00413
O23 0.00061 -0.00129 -0.00084
O24 -0.00142 0.00247 0.00168
Na1 0.00077 -0.00024 -0.00006
Na2 0.00126 0.00033 0.00085
Na3 0.00710 0.00024 -0.00015
P1 0.00161 -0.00033 0.00046
V1 -0.00069 -0.00580 -0.01017
V2 0.00473 0.00944 -0.00906
As1 0.00367 0.01092 0.00619
Nb1 0.00163 -0.00800 0.00832
Nb2 -0.00050 -0.00016 0.00066
Cs1 0.00059 -0.00008 0.00006
Cs2 -0.03111 -0.00601 0.00396
Cs3 0.00112 0.00026 0.00023
Cs4 -0.00092 0.00001 0.00068
Cs5 -0.00154 0.00023 0.00014
Cs6 0.00057 0.00013 -0.00051
Cs7 0.00520 0.00534 -0.00481
Cs8 0.00147 -0.00220 -0.00193
Cs9 0.00053 0.00018 -0.00058
Cs10 -0.00096 0.00045 0.00031
Cs11 0.00021 0.00051 -0.00017
Cs12 -0.00133 -0.00013 -0.00027
Cs13 0.00072 -0.00125 -0.00072
Cs14 0.00128 0.00227 0.00249
Cs15 0.00298 -0.00311 0.00139

Cs2 moved by -0.01500 0.00000 0.00000
O1 -0.00253 -0.00102 -0.00165
O2 -0.00649 0.00021 -0.00001
O3 0.00023 0.00085 0.00069
O4 0.00120 0.00303 -0.00103
O5 0.00242 -0.00293 0.00367
O6 -0.00366 0.00013 -0.00004
O7 0.00093 -0.00360 -0.00116
O8 -0.00106 0.00198 -0.00133
O9 -0.00006 -0.00122 -0.00258
O10 0.00078 0.00079 0.00387
O11 0.00355 0.00276 0.00156
O12 0.00009 0.00014 0.00118
O13 -0.00103 0.00036 -0.00202
O14 0.00150 0.00018 0.00002
O15 -0.00544 0.00071 -0.00038
O16 0.00113 0.00039 -0.00028
O17 -0.00377 -0.00075 -0.00075
O18 0.00182 0.00270 -0.00324
O19 0.00036 -0.00130 -0.00076
O20 -0.00020 -0.00041 0.00049
O21 0.00028 -0.00208 0.00026
O22 0.00089 -0.00417 -0.00343
O23 -0.00157 0.00236 0.00147
O24 -0.00132 0.00273 0.00270
Na1 -0.00046 -0.00070 0.00009
Na2 -0.00185 0.00068 0.00036
Na3 -0.00690 0.00040 -0.00006
P1 0.00154 -0.00050 0.00159
V1 -0.00026 0.00670 0.00842
V2 -0.00553 -0.01232 0.00905
As1 0.00159 -0.00819 -0.00467
Nb1 0.00035 0.00848 -0.00830
Nb2 -0.00018 -0.00029 0.00017
Cs1 0.00164 0.00051 0.00045
Cs2 0.02973 0.00598 -0.00557
Cs3 -0.00097 0.00097 -0.00001
Cs4 0.00043 -0.00064 0.00104
Cs5 0.00229 -0.00088 -0.00040
Cs6 0.00070 0.00021 -0.00095
Cs7 -0.00584 -0.00498 0.00456
Cs8 -0.00306 0.00299 0.00120
Cs9 -0.00022 -0.00023 -0.00042
Cs10 0.00023 -0.00040 0.00067
Cs11 -0.00060 0.00084 0.00021
Cs12 0.00129 0.00061 0.00127
Cs13 0.00075 -0.00111 0.00016
Cs14 -0.00216 -0.00167 -0.00269
Cs15 -0.00051 0.00169 -0.00334

Cs2 moved by 0.00045 0.01499 0.00000
O1 -0.00256 -0.00111 -0.00161
O2 0.00022 0.00257 -0.00081
O3 -0.00176 -0.00151 -0.00312
O4 0.00115 0.00303 -0.00103
O5 0.00213 0.00350 0.00028
O6 -0.00069 0.00292 0.00141
O7 0.00072 -0.00593 -0.00166
O8 -0.00156 0.00537 0.00035
O9 -0.00011 -0.00146 -0.00249
O10 0.00086 0.00100 0.00446
O11 -0.00102 -0.00089 0.00224
O12 -0.00003 -0.00004 0.00108
O13 -0.00084 0.00018 -0.00281
O14 0.00145 0.00084 -0.00031
O15 -0.00232 0.00367 -0.00313
O16 0.00120 0.00040 -0.00016
O17 0.00178 0.00174 0.00111
O18 -0.00090 0.00001 0.00209
O19 0.00086 -0.00373 -0.00049
O20 -0.00234 -0.00521 0.00089
O21 0.00034 -0.00161 0.00024
O22 0.00214 0.00054 -0.00043
O23 -0.00209 0.00296 0.00007
O24 -0.00157 0.00242 0.00273
Na1 0.00036 0.00030 0.00006
Na2 -0.00050 0.00210 0.00053
Na3 0.00044 -0.00177 -0.00008
P1 0.00157 -0.00030 0.00162
V1 -0.00787 0.00577 0.00700
V2 0.01031 0.00046 -0.00814
As1 0.01250 0.00768 0.00593
Nb1 -0.00797 0.00521 -0.00753
Nb2 -0.00016 -0.00073 0.00041
Cs1 0.00138 0.00123 0.00030
Cs2 -0.00756 -0.04347 0.00305
Cs3 0.00040 -0.00016 0.00028
Cs4 0.00005 -0.00148 0.00096
Cs5 0.00043 0.00929 0.00021
Cs6 0.00066 0.00021 -0.00067
Cs7 0.00495 0.00221 -0.00373
Cs8 -0.00347 0.00241 0.00131
Cs9 -0.00011 -0.00058 -0.00050
Cs10 -0.00066 0.00127 0.00046
Cs11 -0.00045 0.00130 0.00012
Cs12 -0.00039 -0.00139 0.00147
Cs13 0.00072 -0.00120 -0.00039
Cs14 0.00135 0.00060 0.00169
Cs15 -0.00104 0.00137 -0.00318

Cs2 moved by -0.00045 -0.01499 0.00000
O1 -0.00243 -0.00095 -0.00128
O2 -0.00288 -0.00171 0.00048
O3 0.00125 0.00079 0.00066
O4 0.00105 0.00277 -0.00068
O5 -0.00195 -0.00345 -0.00028
O6 -0.00042 -0.00332 -0.00163
O7 -0.00071 0.00095 -0.00082
O8 0.00073 -0.00546 -0.00036
O9 -0.00018 -0.00091 -0.00218
O10 -0.00009 0.00083 -0.00084
O11 0.00266 0.00253 0.00127
O12 0.00005 0.00010 0.00255
O13 -0.00092 0.00041 -0.00191
O14 -0.00052 -0.00130 0.00505
O15 -0.00017 -0.00336 0.00166
O16 0.00133 0.00035 -0.00007
O17 0.00023 -0.00276 -0.00156
O18 0.00094 0.00275 -0.00285
O19 -0.00065 0.00425 0.00009
O20 0.00055 0.00070 -0.00001
O21 0.00028 -0.00259 0.00037
O22 -0.00337 -0.00223 0.00111
O23 0.00086 -0.00191 0.00049
O24 -0.00117 0.00278 0.00164
Na1 -0.00005 -0.00123 -0.00002
Na2 -0.00008 -0.00108 0.00068
Na3 -0.00022 0.00243 -0.00013
P1 0.00159 -0.00054 0.00042
V1 0.00706 -0.00478 -0.00874
V2 -0.01121 -0.00315 0.00808
As1 -0.00706 -0.00505 -0.00436
Nb1 0.00979 -0.00484 0.00754
Nb2 -0.00052 0.00027 0.00041
Cs1 0.00085 -0.00080 0.00020
Cs2 0.00622 0.04348 -0.00455
Cs3 -0.00025 0.00139 -0.00008
Cs4 -0.00053 0.00085 0.00076
Cs5 0.00031 -0.01006 -0.00050
Cs6 0.00060 0.00012 -0.00079
Cs7 -0.00560 -0.00199 0.00356
Cs8 0.00184 -0.00167 -0.00204
Cs9 0.00042 0.00053 -0.00050
Cs10 -0.00008 -0.00122 0.00053
Cs11 0.00006 0.00005 -0.00008
Cs12 0.00035 0.00187 -0.00048
Cs13 0.00076 -0.00116 -0.00018
Cs14 -0.00224 0.00004 -0.00185
Cs15 0.00354 -0.00275 0.00123

Cs2 moved by 0.00408 0.00007 0.01443
O1 -0.00249 -0.00116 -0.00332
O2 -0.00117 0.00043 0.00311
O3 -0.00144 -0.00141 -0.00277
O4 0.00148 0.00340 -0.00283
O5 -0.00349 0.00071 0.00196
O6 -0.00021 -0.00011 0.00280
O7 -0.00095 0.00021 0.00070
O8 0.00130 0.00032 0.00134
O9 0.00032 -0.00174 -0.00397
O10 -0.00051 0.00121 -0.00192
O11 0.00233 0.00198 0.00746
O12 0.00026 -0.00031 -0.00052
O13 -0.00156 0.00084 -0.00586
O14 0.00145 0.00008 -0.00008
O15 0.00037 -0.00048 0.00223
O16 0.00074 0.00047 -0.00177
O17 0.00363 0.00048 0.00467
O18 0.00064 0.00224 -0.00218
O19 0.00052 -0.00197 -0.00005
O20 -0.00219 -0.00423 0.00388
O21 0.00009 -0.00177 -0.00157
O22 0.00276 -0.00072 0.00574
O23 -0.00146 -0.00037 0.00282
O24 -0.00079 0.00189 -0.00004
Na1 0.00023 -0.00053 0.00097
Na2 -0.00018 0.00068 -0.00167
Na3 0.00175 0.00038 -0.00349
P1 0.00106 -0.00037 0.00435
V1 -0.01035 0.00612 0.00200
V2 -0.01001 -0.00777 -0.00034
As1 0.00989 0.01066 0.00237
Nb1 0.01019 -0.01009 0.00748
Nb2 0.00002 -0.00033 0.00460
Cs1 0.00117 0.00005 0.00170
Cs2 -0.00433 0.00167 -0.04142
Cs3 0.00022 0.00072 0.00174
Cs4 -0.00021 -0.00048 0.00463
Cs5 0.00002 0.00016 -0.00412
Cs6 0.00068 0.00012 0.00086
Cs7 -0.00354 -0.00210 -0.00158
Cs8 -0.00188 0.00135 -0.00204
Cs9 0.00030 -0.00025 0.00111
Cs10 -0.00047 0.00000 0.00184
Cs11 -0.00019 0.00078 0.00141
Cs12 -0.00075 0.00098 0.00714
Cs13 0.00067 -0.00114 0.00114
Cs14 0.00238 0.00283 0.00152
Cs15 0.00374 -0.00348 0.00002

Cs2 moved by -0.00408 -0.00007 -0.01443
O1 -0.00249 -0.00090 0.00043
O2 -0.00152 0.00040 -0.00342
O3 0.00093 0.00068 0.00032
O4 0.00072 0.00239 0.00112
O5 0.00365 -0.00067 -0.00202
O6 -0.00093 -0.00046 -0.00315
O7 0.00095 -0.00522 -0.00322
O8 -0.00214 -0.00039 -0.00132
O9 -0.00060 -0.00063 -0.00070
O10 0.00129 0.00061 0.00553
O11 -0.00072 -0.00033 -0.00394
O12 -0.00023 0.00037 0.00417
O13 -0.00019 -0.00025 0.00115
O14 -0.00052 -0.00052 0.00481
O15 -0.00284 0.00092 -0.00382
O16 0.00179 0.00029 0.00154
O17 -0.00163 -0.00160 -0.00526
O18 -0.00061 0.00051 0.00145
O19 -0.00030 0.00251 -0.00037
O20 0.00043 -0.00029 -0.00298
O21 0.00053 -0.00242 0.00218
O22 -0.00400 -0.00094 -0.00509
O23 0.00034 0.00143 -0.00221
O24 -0.00196 0.00331 0.00444
Na1 0.00008 -0.00040 -0.00095
Na2 -0.00041 0.00033 0.00289
Na3 -0.00153 0.00027 0.00329
P1 0.00209 -0.00046 -0.00232
V1 0.00956 -0.00521 -0.00363
V2 0.00920 0.00502 0.00013
As1 -0.00454 -0.00796 -0.00092
Nb1 -0.00844 0.01068 -0.00745
Nb2 -0.00070 -0.00014 -0.00378
Cs1 0.00106 0.00039 -0.00120
Cs2 0.00308 -0.00174 0.04022
Cs3 -0.00006 0.00051 -0.00154
Cs4 -0.00028 -0.00015 -0.00296
Cs5 0.00073 -0.00080 0.00388
Cs6 0.00059 0.00022 -0.00232
Cs7 0.00280 0.00231 0.00152
Cs8 0.00031 -0.00062 0.00127
Cs9 0.00001 0.00020 -0.00210
Cs10 -0.00026 0.00005 -0.00087
Cs11 -0.00020 0.00057 -0.00138
Cs12 0.00068 -0.00048 -0.00600
Cs13 0.00081 -0.00122 -0.00171
Cs14 -0.00331 -0.00225 -0.00169
Cs15 -0.00124 0.00205 -0.00200

Cs3 moved by 0.01500 0.00000 0.00000
O1 -0.00584 -0.00179 -0.00311
O2 -0.00150 0.00035 0.00006
O3 0.00227 -0.00212 -0.00120
O4 0.00378 0.00444 -0.00138
O5 0.00016 -0.00023 0.00065
O6 -0.00322 0.00014 -0.00091
O7 -0.00002 -0.00224 -0.00074
O8 0.00582 -0.00048 -0.00658
O9 0.00104 -0.00361 -0.00464
O10 0.00026 0.00083 0.00275
O11 0.00232 0.00191 0.00435
O12 0.00480 0.00489 0.00238
O13 -0.00043 -0.00032 0.00018
O14 0.00047 -0.00022 0.00211
O15 -0.00508 0.00111 -0.00052
O16 -0.00273 0.00017 -0.00056
O17 0.00090 -0.00043 -0.00001
O18 0.00181 0.00462 -0.00095
O19 0.00010 0.00041 -0.00023
O20 -0.00052 -0.00109 -0.00139
O21 0.00465 -0.00283 -0.00415
O22 -0.00046 -0.00097 0.00009
O23 0.00158 0.00014 0.00090
O24 -0.00070 -0.00028 0.00282
Na1 -0.00225 0.00001 0.00013
Na2 -0.00091 0.00034 0.00052
Na3 -0.00138 0.00064 -0.00057
P1 0.00753 0.00736 0.01108
V1 -0.00037 0.00040 -0.00063
V2 0.00494 -0.01147 -0.00738
As1 0.00748 -0.00535 0.00885
Nb1 0.00113 0.00013 -0.00086
Nb2 0.00553 0.00693 -0.00575
Cs1 0.00072 0.00040 0.00020
Cs2 0.00042 0.00034 -0.00090
Cs3 -0.04864 0.00116 0.00543
Cs4 -0.00096 -0.00048 0.00061
Cs5 0.00095 -0.00061 -0.00030
Cs6 0.00175 -0.00384 -0.00478
Cs7 -0.00039 0.00012 0.00030
Cs8 -0.00072 0.00319 -0.00389
Cs9 0.00116 -0.00032 -0.00032
Cs10 0.00141 0.00006 0.00073
Cs11 0.00024 0.00085 0.00001
Cs12 0.00992 -0.00020 0.00136
Cs13 0.00143 -0.00583 0.00448
Cs14 -0.00036 0.00029 -0.00055
Cs15 0.00196 0.00342 0.00234

Cs3 moved by -0.01500 0.00000 0.00000
O1 0.00087 -0.00029 0.00021
O2 -0.00113 0.00027 -0.00014
O3 -0.00282 0.00151 -0.00130
O4 -0.00149 0.00145 -0.00024
O5 0.00004 0.00022 -0.00060
O6 0.00200 -0.00089 0.00046
O7 0.00002 -0.00275 -0.00177
O8 -0.00636 0.00031 0.00617
O9 -0.00131 0.00123 -0.00004
O10 0.00051 0.00099 0.00086
O11 -0.00068 -0.00024 -0.00082
O12 -0.00454 -0.00451 0.00136
O13 -0.00133 0.00091 -0.00491
O14 0.00046 -0.00023 0.00263
O15 0.00269 -0.00052 -0.00120
O16 0.00525 0.00059 0.00032
O17 0.00104 -0.00042 -0.00025
O18 -0.00170 -0.00188 0.00017
O19 0.00012 0.00013 -0.00019
O20 -0.00125 -0.00343 0.00228
O21 -0.00425 -0.00145 0.00507
O22 -0.00078 -0.00067 0.00062
O23 -0.00289 0.00089 -0.00048
O24 -0.00208 0.00549 0.00158
Na1 0.00255 -0.00096 -0.00010
Na2 0.00033 0.00067 0.00070
Na3 0.00159 0.00002 0.00039
P1 -0.00439 -0.00811 -0.00893
V1 -0.00050 0.00057 -0.00102
V2 -0.00575 0.00861 0.00714
As1 -0.00211 0.00800 -0.00745
Nb1 0.00078 0.00028 0.00096
Nb2 -0.00621 -0.00747 0.00665
Cs1 0.00152 0.00003 0.00030
Cs2 -0.00168 -0.00025 -0.00059
Cs3 0.04843 -0.00021 -0.00524
Cs4 0.00048 -0.00015 0.00109
Cs5 -0.00020 -0.00006 0.00004
Cs6 -0.00046 0.00422 0.00335
Cs7 -0.00034 0.00010 -0.00041
Cs8 -0.00089 -0.00242 0.00310
Cs9 -0.00086 0.00027 -0.00067
Cs10 -0.00214 -0.00001 0.00025
Cs11 -0.00063 0.00049 0.00003
Cs12 -0.00991 0.00069 -0.00033
Cs13 -0.00001 0.00344 -0.00503
Cs14 -0.00052 0.00033 0.00039
Cs15 0.00053 -0.00484 -0.00435

Cs3 moved by 0.00045 0.01499 0.00000
O1 -0.00477 -0.00140 -0.00365
O2 -0.00143 0.00038 0.00001
O3 -0.00150 0.00675 -0.00110
O4 0.00230 0.00738 -0.00211
O5 0.00008 0.00051 0.00008
O6 0.00126 -0.00009 0.00136
O7 -0.00001 -0.00286 -0.00103
O8 -0.00099 0.00433 0.00055
O9 -0.00012 -0.00425 -0.00519
O10 0.00044 0.00107 0.00122
O11 0.00039 -0.00054 -0.00065
O12 0.00375 0.00790 0.00191
O13 -0.00082 -0.00051 -0.00045
O14 0.00054 -0.00015 0.00269
O15 0.00092 -0.00050 -0.00125
O16 0.00072 0.00001 0.00001
O17 0.00088 -0.00044 -0.00012
O18 0.00288 -0.00223 -0.00281
O19 0.00017 -0.00026 -0.00017
O20 -0.00077 -0.00405 0.00283
O21 0.00121 0.00086 -0.00036
O22 -0.00089 -0.00070 -0.00025
O23 -0.00148 0.00465 0.00021
O24 -0.00424 -0.00201 0.00482
Na1 0.00044 0.00647 0.00042
Na2 -0.00011 0.00121 0.00076
Na3 0.00045 -0.00080 0.00094
P1 0.00849 0.00390 0.01410
V1 -0.00020 0.00101 -0.00069
V2 -0.00841 0.00199 0.00965
As1 -0.00370 0.00321 -0.01187
Nb1 0.00110 0.00010 0.00004
Nb2 0.00519 0.00179 -0.00626
Cs1 0.00101 0.00073 0.00036
Cs2 -0.00096 -0.00071 -0.00053
Cs3 -0.00081 -0.04989 0.00008
Cs4 -0.00042 -0.00096 0.00074
Cs5 0.00024 0.00038 -0.00005
Cs6 -0.00324 0.00297 0.00460
Cs7 -0.00043 0.00000 -0.00036
Cs8 0.00175 0.00244 -0.00493
Cs9 0.00039 -0.00084 -0.00036
Cs10 -0.00037 0.00224 0.00028
Cs11 -0.00016 0.00130 0.00013
Cs12 0.00059 -0.00260 0.00039
Cs13 -0.00456 0.00541 -0.00854
Cs14 -0.00045 0.00028 0.00004
Cs15 0.00564 0.00649 0.00456

Cs3 moved by -0.00045 -0.01499 0.00000
O1 -0.00023 -0.00065 0.00075
O2 -0.00120 0.00024 -0.00009
O3 0.00073 -0.00692 -0.00154
O4 -0.00006 -0.00152 0.00040
O5 0.00012 -0.00052 -0.00003
O6 -0.00245 -0.00064 -0.00181
O7 0.00001 -0.00214 -0.00147
O8 0.00015 -0.00441 -0.00054
O9 -0.00019 0.00189 0.00049
O10 0.00033 0.00076 0.00240
O11 0.00123 0.00220 0.00418
O12 -0.00331 -0.00737 0.00185
O13 -0.00093 0.00110 -0.00427
O14 0.00038 -0.00031 0.00205
O15 -0.00333 0.00108 -0.00049
O16 0.00181 0.00073 -0.00024
O17 0.00107 -0.00042 -0.00014
O18 -0.00281 0.00484 0.00206
O19 0.00005 0.00080 -0.00025
O20 -0.00098 -0.00046 -0.00192
O21 -0.00059 -0.00509 0.00097
O22 -0.00034 -0.00093 0.00096
O23 0.00021 -0.00363 0.00031
O24 0.00154 0.00719 -0.00049
Na1 -0.00012 -0.00733 -0.00037
Na2 -0.00047 -0.00020 0.00045
Na3 -0.00024 0.00147 -0.00113
P1 -0.00522 -0.00476 -0.01191
V1 -0.00068 -0.00004 -0.00097
V2 0.00773 -0.00470 -0.00994
As1 0.00893 -0.00063 0.01320
Nb1 0.00080 0.00031 0.00005
Nb2 -0.00592 -0.00217 0.00716
Cs1 0.00122 -0.00030 0.00015
Cs2 -0.00030 0.00081 -0.00095
Cs3 0.00069 0.05031 0.00014
Cs4 -0.00007 0.00034 0.00096
Cs5 0.00051 -0.00105 -0.00021
Cs6 0.00442 -0.00261 -0.00595
Cs7 -0.00030 0.00023 0.00025
Cs8 -0.00329 -0.00169 0.00409
Cs9 -0.00008 0.00079 -0.00064
Cs10 -0.00037 -0.00219 0.00070
Cs11 -0.00023 0.00004 -0.00010
Cs12 -0.00064 0.00308 0.00064
Cs13 0.00616 -0.00787 0.00818
Cs14 -0.00043 0.00035 -0.00020
Cs15 -0.00330 -0.00802 -0.00670

Cs3 moved by 0.00408 0.00007 0.01443
O1 -0.00595 -0.00293 -0.00081
O2 -0.00152 0.00029 -0.00158
O3 0.00097 -0.00077 0.00430
O4 0.00128 0.00217 0.00337
O5 0.00098 0.00100 -0.00231
O6 -0.00370 0.00122 0.00042
O7 0.00024 -0.00302 -0.00273
O8 -0.00251 -0.00201 0.00657
O9 -0.00039 -0.00401 -0.00253
O10 0.00013 0.00045 -0.00177
O11 0.00090 0.00003 -0.00007
O12 0.00129 0.00060 0.00920
O13 -0.00080 0.00105 -0.00477
O14 0.00112 0.00085 -0.00082
O15 0.00074 -0.00056 -0.00042
O16 0.00202 0.00093 0.00078
O17 0.00078 -0.00025 -0.00156
O18 -0.00025 -0.00140 0.00595
O19 0.00007 0.00040 -0.00144
O20 -0.00120 0.00007 -0.00132
O21 -0.00140 -0.00021 0.00564
O22 -0.00178 -0.00203 -0.00286
O23 -0.00030 0.00182 0.00515
O24 -0.00132 0.00521 0.00646
Na1 -0.00044 0.00007 -0.00303
Na2 -0.00034 0.00033 0.00190
Na3 -0.00068 0.00140 0.00484
P1 0.01203 0.01325 0.00049
V1 0.00002 0.00051 0.00317
V2 -0.00559 0.00886 0.00015
As1 0.01156 -0.01269 0.00497
Nb1 0.00037 -0.00004 0.00431
Nb2 -0.00474 -0.00765 0.00195
Cs1 0.00118 0.00025 0.00194
Cs2 -0.00024 0.00029 0.00082
Cs3 -0.00805 0.00027 -0.05763
Cs4 -0.00046 -0.00073 0.00438
Cs5 0.00046 -0.00041 0.00114
Cs6 -0.00308 0.00472 0.00089
Cs7 -0.00018 0.00005 0.00178
Cs8 -0.00378 -0.00301 0.00086
Cs9 0.00079 -0.00032 0.00106
Cs10 0.00012 0.00028 -0.00209
Cs11 -0.00016 0.00079 0.00134
Cs12 0.00200 0.00001 -0.00354
Cs13 0.00599 -0.01087 0.00544
Cs14 -0.00061 0.00038 0.00141
Cs15 0.00444 0.00533 0.00063

Cs3 moved by -0.00408 -0.00007 -0.01443
O1 0.00094 0.00085 -0.00206
O2 -0.00110 0.00032 0.00150
O3 -0.00152 0.00010 -0.00682
O4 0.00119 0.00382 -0.00463
O5 -0.00079 -0.00101 0.00236
O6 0.00252 -0.00198 -0.00089
O7 -0.00024 -0.00198 0.00022
O8 0.00192 0.00193 -0.00681
O9 0.00010 0.00161 -0.00212
O10 0.00066 0.00138 0.00539
O11 0.00071 0.00164 0.00357
O12 -0.00123 -0.00050 -0.00549
O13 -0.00095 -0.00046 0.00007
O14 -0.00020 -0.00131 0.00556
O15 -0.00313 0.00114 -0.00133
O16 0.00050 -0.00018 -0.00100
O17 0.00117 -0.00060 0.00130
O18 0.00031 0.00413 -0.00673
O19 0.00015 0.00014 0.00102
O20 -0.00055 -0.00462 0.00221
O21 0.00182 -0.00402 -0.00484
O22 0.00055 0.00041 0.00358
O23 -0.00121 -0.00068 -0.00521
O24 -0.00144 -0.00003 -0.00204
Na1 0.00075 -0.00101 0.00305
Na2 -0.00024 0.00069 -0.00068
Na3 0.00092 -0.00078 -0.00512
P1 -0.00872 -0.01387 0.00150
V1 -0.00090 0.00045 -0.00483
V2 0.00482 -0.01163 -0.00022
As1 -0.00639 0.01556 -0.00356
Nb1 0.00153 0.00046 -0.00421
Nb2 0.00404 0.00718 -0.00117
Cs1 0.00105 0.00018 -0.00143
Cs2 -0.00103 -0.00020 -0.00230
Cs3 0.00809 0.00069 0.05794
Cs4 -0.00003 0.00010 -0.00264
Cs5 0.00029 -0.00025 -0.00140
Cs6 0.00430 -0.00434 -0.00236
Cs7 -0.00056 0.00017 -0.00190
Cs8 0.00223 0.00378 -0.00161
Cs9 -0.00048 0.00027 -0.00205
Cs10 -0.00086 -0.00023 0.00307
Cs11 -0.00023 0.00056 -0.00131
Cs12 -0.00206 0.00047 0.00456
Cs13 -0.00439 0.00824 -0.00587
Cs14 -0.00027 0.00024 -0.00157
Cs15 -0.00202 -0.00683 -0.00263

Cs4 moved by 0.01500 0.00000 0.00000
O1 -0.00447 -0.00181 -0.00108
O2 0.00325 0.00042 0.00086
O3 -0.00023 -0.00047 -0.00187
O4 0.00366 0.00359 -0.00285
O5 -0.00159 -0.00003 0.00183
O6 -0.00052 -0.00038 -0.00040
O7 -0.00098 -0.00088 -0.00035
O8 -0.00037 -0.00016 0.00000
O9 0.00015 -0.00256 -0.00178
O10 0.00182 0.00041 0.00351
O11 0.00072 0.00091 0.00221
O12 -0.00038 -0.00048 0.00340
O13 -0.00009 -0.00214 -0.00289
O14 0.00160 0.00072 0.00045
O15 -0.00117 0.00029 -0.00097
O16 -0.00227 0.00017 -0.00044
O17 0.00646 0.00016 -0.00147
O18 -0.00001 0.00134 0.00019
O19 -0.00049 0.00290 -0.00036
O20 -0.00086 -0.00230 -0.00019
O21 0.00100 -0.00227 -0.00147
O22 -0.00238 -0.00113 -0.00197
O23 -0.00062 0.00037 -0.00009
O24 -0.00005 0.00163 0.00054
Na1 -0.00037 -0.00039 -0.00005
Na2 0.00048 0.00035 0.00067
Na3 0.00069 0.00049 -0.00013
P1 0.00480 0.00354 -0.00265
V1 0.00147 -0.00842 0.01025
V2 -0.00041 -0.00125 -0.00042
As1 0.00256 0.00136 0.00145
Nb1 0.00304 -0.00690 -0.01002
Nb2 0.00488 0.00609 0.00826
Cs1 -0.00093 0.00046 -0.00005
Cs2 -0.00131 0.00036 -0.00052
Cs3 -0.00064 0.00046 0.00009
Cs4 -0.03337 0.00869 0.00428
Cs5 -0.00020 -0.00063 -0.00002
Cs6 0.00060 -0.00245 0.00198
Cs7 0.00082 0.00119 0.00159
Cs8 -0.00077 0.00035 -0.00067
Cs9 0.00898 0.00098 -0.00066
Cs10 -0.00001 0.00016 0.00060
Cs11 0.00129 0.00029 -0.00023
Cs12 0.00048 0.00005 0.00063
Cs13 0.00191 -0.00540 -0.00506
Cs14 0.00264 0.00300 -0.00353
Cs15 0.00122 -0.00072 -0.00055

Cs4 moved by -0.01500 0.00000 0.00000
O1 -0.00050 -0.00027 -0.00179
O2 -0.00593 0.00024 -0.00092
O3 -0.00028 -0.00025 -0.00059
O4 -0.00135 0.00231 0.00096
O5 0.00178 0.00001 -0.00179
O6 -0.00067 -0.00036 -0.00005
O7 0.00097 -0.00413 -0.00216
O8 -0.00044 0.00012 -0.00003
O9 -0.00042 0.00018 -0.00290
O10 -0.00129 0.00162 0.00013
O11 0.00091 0.00075 0.00131
O12 0.00040 0.00055 0.00023
O13 -0.00176 0.00268 -0.00188
O14 -0.00038 -0.00134 0.00433
O15 -0.00123 0.00029 -0.00076
O16 0.00479 0.00060 0.00022
O17 -0.00443 -0.00105 0.00120
O18 0.00006 0.00142 -0.00094
O19 0.00072 -0.00236 -0.00005
O20 -0.00090 -0.00222 0.00109
O21 -0.00047 -0.00196 0.00201
O22 0.00115 -0.00050 0.00268
O23 -0.00062 0.00061 0.00062
O24 -0.00270 0.00357 0.00385
Na1 0.00068 -0.00054 0.00008
Na2 -0.00106 0.00066 0.00055
Na3 -0.00048 0.00016 -0.00008
P1 -0.00168 -0.00438 0.00465
V1 -0.00243 0.00928 -0.01177
V2 -0.00039 -0.00150 0.00028
As1 0.00274 0.00126 0.00001
Nb1 -0.00105 0.00738 0.01021
Nb2 -0.00555 -0.00664 -0.00752
Cs1 0.00316 -0.00004 0.00056
Cs2 0.00004 -0.00026 -0.00098
Cs3 0.00080 0.00077 0.00012
Cs4 0.03289 -0.00918 -0.00246
Cs5 0.00095 -0.00004 -0.00025
Cs6 0.00069 0.00280 -0.00345
Cs7 -0.00156 -0.00095 -0.00168
Cs8 -0.00081 0.00040 -0.00009
Cs9 -0.00864 -0.00101 -0.00038
Cs10 -0.00073 -0.00011 0.00038
Cs11 -0.00168 0.00105 0.00027
Cs12 -0.00052 0.00044 0.00039
Cs13 -0.00046 0.00299 0.00445
Cs14 -0.00355 -0.00244 0.00344
Cs15 0.00125 -0.00066 -0.00144

Cs4 moved by 0.00045 0.01499 0.00000
O1 -0.00348 -0.00171 -0.00121
O2 -0.00141 0.00038 -0.00223
O3 -0.00020 -0.00041 -0.00073
O4 0.00133 0.00425 -0.00121
O5 0.00133 0.00288 -0.00158
O6 -0.00052 -0.00036 -0.00018
O7 0.00118 -0.00623 -0.00235
O8 -0.00050 0.00052 -0.00002
O9 -0.00092 -0.00374 -0.00121
O10 0.00116 0.00193 0.00088
O11 0.00105 0.00066 0.00228
O12 -0.00024 -0.00040 0.00331
O13 -0.00264 -0.00026 -0.00483
O14 0.00299 0.00128 0.00222
O15 -0.00107 0.00023 -0.00083
O16 0.00046 0.00024 -0.00059
O17 0.00093 0.00227 -0.00082
O18 0.00013 0.00126 -0.00091
O19 0.00070 -0.00426 -0.00005
O20 -0.00080 -0.00267 0.00043
O21 0.00069 0.00348 -0.00018
O22 0.00083 0.00040 0.00314
O23 -0.00056 0.00075 0.00024
O24 -0.00116 0.00103 0.00087
Na1 0.00009 0.00022 -0.00015
Na2 -0.00073 0.00130 0.00031
Na3 -0.00020 -0.00032 -0.00025
P1 0.00410 0.00284 -0.00239
V1 -0.00943 0.00812 -0.01020
V2 -0.00067 -0.00189 -0.00015
As1 0.00251 0.00121 0.00056
Nb1 -0.00744 0.00547 0.01078
Nb2 0.00506 0.00043 0.00970
Cs1 0.00120 0.00860 0.00048
Cs2 -0.00033 -0.00112 -0.00099
Cs3 -0.00011 -0.00003 -0.00027
Cs4 0.00780 -0.03439 0.00026
Cs5 0.00076 0.00072 -0.00030
Cs6 -0.00187 0.00335 -0.00509
Cs7 0.00070 0.00029 0.00116
Cs8 -0.00079 0.00043 -0.00023
Cs9 -0.00026 -0.00254 -0.00025
Cs10 -0.00031 0.00059 0.00043
Cs11 -0.00051 0.00251 0.00027
Cs12 0.00014 -0.00023 0.00040
Cs13 -0.00287 0.00230 0.00553
Cs14 0.00264 0.00116 -0.00290
Cs15 0.00125 -0.00058 -0.00109

Cs4 moved by -0.00045 -0.01499 0.00000
O1 -0.00150 -0.00033 -0.00167
O2 -0.00125 0.00034 0.00221
O3 -0.00031 -0.00031 -0.00173
O4 0.00094 0.00162 -0.00060
O5 -0.00114 -0.00288 0.00163
O6 -0.00067 -0.00038 -0.00028
O7 -0.00118 0.00122 -0.00016
O8 -0.00031 -0.00055 -0.00002
O9 0.00061 0.00139 -0.00341
O10 -0.00048 0.00002 0.00278
O11 0.00057 0.00100 0.00124
O12 0.00026 0.00048 0.00032
O13 0.00077 0.00063 0.00008
O14 -0.00204 -0.00183 0.00259
O15 -0.00133 0.00035 -0.00091
O16 0.00207 0.00051 0.00036
O17 0.00108 -0.00331 0.00077
O18 -0.00008 0.00150 0.00015
O19 -0.00049 0.00479 -0.00037
O20 -0.00095 -0.00184 0.00047
O21 -0.00012 -0.00773 0.00077
O22 -0.00206 -0.00204 -0.00244
O23 -0.00069 0.00024 0.00028
O24 -0.00158 0.00416 0.00351
Na1 0.00023 -0.00115 0.00018
Na2 0.00014 -0.00029 0.00091
Na3 0.00041 0.00097 0.00004
P1 -0.00095 -0.00378 0.00442
V1 0.00870 -0.00717 0.00867
V2 -0.00013 -0.00086 0.00002
As1 0.00279 0.00140 0.00090
Nb1 0.00925 -0.00506 -0.01056
Nb2 -0.00580 -0.00083 -0.00898
Cs1 0.00104 -0.00812 0.00003
Cs2 -0.00093 0.00122 -0.00049
Cs3 0.00026 0.00126 0.00050
Cs4 -0.00809 0.03399 0.00120
Cs5 -0.00001 -0.00139 0.00005
Cs6 0.00309 -0.00298 0.00354
Cs7 -0.00143 -0.00008 -0.00127
Cs8 -0.00079 0.00031 -0.00053
Cs9 0.00055 0.00249 -0.00074
Cs10 -0.00042 -0.00054 0.00056
Cs11 0.00012 -0.00117 -0.00025
Cs12 -0.00019 0.00072 0.00063
Cs13 0.00441 -0.00469 -0.00621
Cs14 -0.00356 -0.00053 0.00278
Cs15 0.00122 -0.00080 -0.00090

Cs4 moved by 0.00408 0.00007 0.01443
O1 -0.00064 0.00027 -0.00135
O2 0.00244 -0.00166 0.00100
O3 -0.00075 -0.00049 -0.00402
O4 0.00163 0.00348 0.00133
O5 0.00054 -0.00089 -0.00087
O6 -0.00080 -0.00053 -0.00205
O7 0.00019 -0.00350 -0.00166
O8 0.00002 -0.00024 -0.00152
O9 0.00028 0.00073 -0.00191
O10 0.00150 0.00143 0.00955
O11 0.00001 0.00030 -0.00068
O12 0.00045 0.00108 -0.00064
O13 -0.00111 -0.00317 0.00407
O14 -0.00254 -0.00035 0.00848
O15 -0.00076 0.00044 -0.00234
O16 -0.00112 -0.00021 -0.00032
O17 0.00036 -0.00043 0.00314
O18 0.00089 0.00203 -0.00309
O19 -0.00062 0.00403 0.00029
O20 -0.00075 -0.00201 -0.00182
O21 -0.00224 -0.00476 -0.00024
O22 -0.00246 -0.00084 -0.00279
O23 -0.00092 0.00019 -0.00186
O24 -0.00083 0.00139 -0.00042
Na1 -0.00001 -0.00049 0.00121
Na2 0.00006 0.00033 0.00172
Na3 0.00043 0.00030 0.00125
P1 -0.00210 -0.00615 0.00526
V1 0.01200 -0.01089 0.00550
V2 -0.00083 -0.00129 0.00327
As1 0.00301 0.00144 0.00443
Nb1 -0.00819 0.00666 -0.00188
Nb2 0.00821 0.01138 0.00505
Cs1 0.00013 0.00036 -0.00346
Cs2 -0.00099 0.00023 0.00318
Cs3 -0.00034 0.00047 0.00365
Cs4 -0.00598 0.00167 -0.03700
Cs5 0.00012 -0.00050 0.00138
Cs6 0.00324 -0.00480 0.00207
Cs7 0.00174 0.00169 0.00183
Cs8 -0.00083 0.00033 0.00112
Cs9 0.00219 0.00074 -0.00363
Cs10 -0.00027 0.00000 0.00182
Cs11 0.00050 0.00031 -0.00257
Cs12 0.00015 0.00018 0.00219
Cs13 -0.00344 0.00393 0.00302
Cs14 -0.00290 -0.00153 -0.00035
Cs15 0.00135 -0.00069 0.00071

Cs4 moved by -0.00408 -0.00007 -0.01443
O1 -0.00434 -0.00233 -0.00155
O2 -0.00508 0.00241 -0.00089
O3 0.00025 -0.00024 0.00156
O4 0.00069 0.00241 -0.00322
O5 -0.00035 0.00086 0.00094
O6 -0.00040 -0.00021 0.00158
O7 -0.00020 -0.00149 -0.00084
O8 -0.00084 0.00021 0.00149
O9 -0.00056 -0.00311 -0.00277
O10 -0.00074 0.00043 -0.00590
O11 0.00162 0.00136 0.00421
O12 -0.00044 -0.00102 0.00426
O13 -0.00070 0.00376 -0.00890
O14 0.00349 -0.00018 -0.00365
O15 -0.00164 0.00015 0.00060
O16 0.00368 0.00097 0.00009
O17 0.00166 -0.00071 -0.00310
O18 -0.00084 0.00073 0.00233
O19 0.00085 -0.00347 -0.00070
O20 -0.00100 -0.00251 0.00272
O21 0.00269 0.00053 0.00057
O22 0.00121 -0.00078 0.00351
O23 -0.00033 0.00079 0.00239
O24 -0.00191 0.00381 0.00480
Na1 0.00033 -0.00044 -0.00118
Na2 -0.00064 0.00069 -0.00051
Na3 -0.00022 0.00035 -0.00146
P1 0.00527 0.00532 -0.00322
V1 -0.01270 0.01164 -0.00710
V2 0.00003 -0.00147 -0.00341
As1 0.00229 0.00118 -0.00297
Nb1 0.01008 -0.00623 0.00187
Nb2 -0.00905 -0.01204 -0.00428
Cs1 0.00210 0.00005 0.00395
Cs2 -0.00028 -0.00013 -0.00463
Cs3 0.00051 0.00076 -0.00348
Cs4 0.00548 -0.00181 0.03882
Cs5 0.00063 -0.00017 -0.00165
Cs6 -0.00202 0.00525 -0.00357
Cs7 -0.00244 -0.00144 -0.00192
Cs8 -0.00075 0.00041 -0.00188
Cs9 -0.00191 -0.00078 0.00266
Cs10 -0.00046 0.00005 -0.00083
Cs11 -0.00089 0.00103 0.00260
Cs12 -0.00020 0.00031 -0.00117
Cs13 0.00499 -0.00638 -0.00361
Cs14 0.00202 0.00215 0.00016
Cs15 0.00112 -0.00069 -0.00270

Cs5 moved by 0.01500 0.00000 0.00000
O1 -0.00244 -0.00104 -0.00129
O2 0.00424 -0.00071 -0.00017
O3 -0.00081 0.00031 -0.00385
O4 0.00103 0.00279 -0.00069
O5 -0.00163 -0.00116 0.00037
O6 0.00281 0.00009 -0.00076
O7 0.00137 -0.00487 -0.00268
O8 -0.00073 0.00188 0.00051
O9 -0.00022 -0.00113 -0.00213
O10 -0.00012 0.00056 -0.00090
O11 -0.00160 0.00411 0.00523
O12 -0.00004 -0.00008 0.00251
O13 -0.00070 0.00022 -0.00298
O14 -0.00081 -0.00146 0.00538
O15 0.00309 0.00031 -0.00038
O16 0.00132 0.00039 0.00000
O17 0.00566 -0.00041 -0.00108
O18 -0.00149 0.00091 0.00192
O19 0.00067 -0.00216 0.00178
O20 0.00286 -0.00203 -0.00010
O21 0.00030 -0.00210 0.00029
O22 -0.00299 -0.00256 0.00118
O23 -0.00130 0.00264 -0.00054
O24 -0.00133 0.00245 0.00154
Na1 0.00077 -0.00030 -0.00001
Na2 0.00673 0.00080 0.00033
Na3 0.00170 -0.00001 0.00008
P1 0.00159 -0.00037 0.00050
V1 0.00276 0.01090 -0.01035
V2 0.00083 -0.00807 -0.00975
As1 0.00424 -0.00755 0.00996
Nb1 0.00276 0.01191 0.00854
Nb2 -0.00047 -0.00012 0.00087
Cs1 -0.00047 -0.00009 -0.00045
Cs2 -0.00254 0.00016 -0.00057
Cs3 0.00065 0.00046 0.00003
Cs4 -0.00082 0.00009 0.00075
Cs5 -0.03780 -0.00452 -0.00124
Cs6 0.00055 0.00011 -0.00044
Cs7 0.00206 -0.00338 -0.00194
Cs8 0.00420 0.00472 -0.00479
Cs9 0.00056 0.00023 -0.00056
Cs10 -0.00121 0.00042 0.00031
Cs11 0.00056 0.00031 -0.00010
Cs12 -0.00048 -0.00003 0.00039
Cs13 0.00072 -0.00124 -0.00066
Cs14 0.00198 -0.00308 0.00324
Cs15 0.00398 0.00169 0.00275

Cs5 moved by -0.01500 0.00000 0.00000
O1 -0.00255 -0.00102 -0.00159
O2 -0.00692 0.00136 0.00009
O3 0.00031 -0.00102 0.00138
O4 0.00117 0.00301 -0.00102
O5 0.00182 0.00115 -0.00033
O6 -0.00397 -0.00082 0.00029
O7 -0.00174 -0.00019 0.00002
O8 -0.00009 -0.00191 -0.00054
O9 -0.00006 -0.00124 -0.00254
O10 0.00090 0.00127 0.00454
O11 0.00306 -0.00242 -0.00172
O12 0.00006 0.00014 0.00112
O13 -0.00106 0.00037 -0.00174
O14 0.00174 0.00100 -0.00063
O15 -0.00558 0.00027 -0.00139
O16 0.00121 0.00037 -0.00023
O17 -0.00369 -0.00046 0.00079
O18 0.00153 0.00184 -0.00267
O19 -0.00025 0.00270 -0.00233
O20 -0.00417 -0.00265 0.00115
O21 0.00032 -0.00209 0.00032
O22 0.00178 0.00091 -0.00045
O23 0.00006 -0.00164 0.00106
O24 -0.00141 0.00275 0.00284
Na1 -0.00046 -0.00063 0.00004
Na2 -0.00728 0.00023 0.00087
Na3 -0.00149 0.00066 -0.00028
P1 0.00157 -0.00047 0.00154
V1 -0.00367 -0.00984 0.00858
V2 -0.00154 0.00540 0.00972
As1 0.00101 0.01007 -0.00840
Nb1 -0.00081 -0.01163 -0.00854
Nb2 -0.00021 -0.00034 -0.00004
Cs1 0.00269 0.00052 0.00099
Cs2 0.00128 -0.00008 -0.00092
Cs3 -0.00050 0.00077 0.00017
Cs4 0.00034 -0.00072 0.00096
Cs5 0.03850 0.00414 0.00108
Cs6 0.00071 0.00023 -0.00102
Cs7 -0.00280 0.00355 0.00180
Cs8 -0.00586 -0.00409 0.00415
Cs9 -0.00026 -0.00028 -0.00044
Cs10 0.00047 -0.00037 0.00065
Cs11 -0.00095 0.00104 0.00013
Cs12 0.00044 0.00052 0.00063
Cs13 0.00076 -0.00112 0.00009
Cs14 -0.00288 0.00377 -0.00345
Cs15 -0.00150 -0.00303 -0.00468

Cs5 moved by 0.00045 0.01499 0.00000
O1 -0.00241 -0.00103 -0.00137
O2 -0.00237 0.00266 0.00049
O3 0.00114 -0.00001 0.00082
O4 0.00107 0.00272 -0.00076
O5 -0.00071 -0.00343 0.00083
O6 -0.00035 0.00190 -0.00142
O7 -0.00122 0.00232 -0.00075
O8 0.00035 -0.00412 -0.00029
O9 -0.00009 -0.00102 -0.00233
O10 -0.00022 0.00046 -0.00115
O11 0.00397 0.00194 0.00132
O12 0.00010 0.00000 0.00245
O13 -0.00103 0.00056 -0.00196
O14 -0.00032 -0.00143 0.00502
O15 -0.00086 0.00375 0.00218
O16 0.00128 0.00042 -0.00014
O17 -0.00013 0.00380 -0.00309
O18 0.00109 0.00261 -0.00295
O19 -0.00091 0.00582 0.00002
O20 -0.00079 0.00051 0.00012
O21 0.00026 -0.00250 0.00027
O22 -0.00229 -0.00251 0.00122
O23 0.00066 -0.00202 0.00040
O24 -0.00118 0.00280 0.00172
Na1 -0.00007 -0.00120 -0.00003
Na2 -0.00010 -0.00161 0.00058
Na3 -0.00016 0.00191 -0.00027
P1 0.00151 -0.00038 0.00059
V1 0.00981 0.00175 -0.00967
V2 -0.00867 0.00407 0.00784
As1 -0.00619 0.00554 -0.00542
Nb1 0.01267 0.00718 0.00888
Nb2 -0.00045 0.00014 0.00051
Cs1 0.00085 -0.00167 0.00108
Cs2 -0.00013 0.00976 -0.00043
Cs3 -0.00018 0.00133 0.00009
Cs4 -0.00055 0.00077 0.00075
Cs5 -0.00503 -0.04683 -0.00069
Cs6 0.00062 0.00016 -0.00070
Cs7 -0.00358 0.00277 0.00157
Cs8 0.00350 0.00222 -0.00382
Cs9 0.00042 0.00056 -0.00047
Cs10 -0.00006 -0.00144 0.00043
Cs11 0.00008 -0.00001 0.00001
Cs12 0.00022 0.00117 0.00048
Cs13 0.00073 -0.00121 -0.00012
Cs14 -0.00351 0.00195 -0.00286
Cs15 0.00326 -0.00118 0.00105

Cs5 moved by -0.00045 -0.01499 0.00000
O1 -0.00258 -0.00104 -0.00152
O2 -0.00029 -0.00239 -0.00083
O3 -0.00165 -0.00072 -0.00328
O4 0.00113 0.00309 -0.00095
O5 0.00091 0.00341 -0.00077
O6 -0.00078 -0.00287 0.00119
O7 0.00119 -0.00739 -0.00182
O8 -0.00115 0.00411 0.00024
O9 -0.00019 -0.00135 -0.00234
O10 0.00100 0.00136 0.00479
O11 -0.00235 -0.00023 0.00222
O12 -0.00008 0.00006 0.00119
O13 -0.00073 0.00003 -0.00276
O14 0.00125 0.00097 -0.00028
O15 -0.00162 -0.00299 -0.00368
O16 0.00124 0.00034 -0.00009
O17 0.00215 -0.00439 0.00255
O18 -0.00104 0.00015 0.00219
O19 0.00114 -0.00523 -0.00047
O20 -0.00093 -0.00506 0.00082
O21 0.00036 -0.00169 0.00034
O22 0.00104 0.00090 -0.00050
O23 -0.00192 0.00298 0.00012
O24 -0.00156 0.00240 0.00267
Na1 0.00038 0.00027 0.00006
Na2 -0.00050 0.00261 0.00063
Na3 0.00037 -0.00126 0.00007
P1 0.00164 -0.00045 0.00144
V1 -0.01059 -0.00084 0.00792
V2 0.00780 -0.00684 -0.00789
As1 0.01158 -0.00288 0.00694
Nb1 -0.01093 -0.00676 -0.00893
Nb2 -0.00022 -0.00060 0.00031
Cs1 0.00138 0.00210 -0.00054
Cs2 -0.00113 -0.00956 -0.00103
Cs3 0.00034 -0.00010 0.00012
Cs4 0.00007 -0.00139 0.00094
Cs5 0.00588 0.04624 0.00054
Cs6 0.00064 0.00017 -0.00077
Cs7 0.00290 -0.00255 -0.00170
Cs8 -0.00515 -0.00147 0.00311
Cs9 -0.00011 -0.00061 -0.00053
Cs10 -0.00067 0.00149 0.00054
Cs11 -0.00048 0.00135 0.00002
Cs12 -0.00027 -0.00068 0.00055
Cs13 0.00074 -0.00116 -0.00045
Cs14 0.00259 -0.00133 0.00267
Cs15 -0.00078 -0.00022 -0.00303

Cs5 moved by 0.00408 0.00007 0.01443
O1 -0.00240 -0.00084 -0.00336
O2 -0.00011 -0.00072 0.00259
O3 -0.00184 0.00025 -0.00351
O4 0.00135 0.00328 -0.00257
O5 -0.00135 -0.00209 0.00324
O6 -0.00007 -0.00150 0.00322
O7 -0.00076 -0.00252 0.00171
O8 -0.00003 -0.00226 0.00027
O9 0.00065 -0.00203 -0.00464
O10 -0.00056 0.00024 -0.00144
O11 0.00396 0.00125 0.00789
O12 0.00018 0.00015 -0.00091
O13 -0.00190 0.00154 -0.00632
O14 0.00118 0.00081 0.00031
O15 0.00094 0.00351 0.00636
O16 0.00064 -0.00001 -0.00179
O17 0.00229 -0.00183 0.00314
O18 0.00072 0.00151 -0.00251
O19 0.00196 0.00056 0.00082
O20 -0.00008 -0.00281 0.00433
O21 0.00037 -0.00192 -0.00105
O22 0.00090 0.00039 0.00573
O23 -0.00223 0.00302 0.00139
O24 -0.00073 0.00158 -0.00061
Na1 0.00024 -0.00056 0.00132
Na2 0.00142 0.00063 -0.00277
Na3 0.00020 0.00049 -0.00243
P1 0.00085 0.00005 0.00462
V1 -0.01003 -0.00619 0.00025
V2 -0.01088 0.00430 0.00151
As1 0.01232 -0.00717 0.00607
Nb1 0.01042 0.01246 0.00574
Nb2 -0.00004 0.00002 0.00502
Cs1 0.00073 0.00054 0.00808
Cs2 -0.00089 0.00044 -0.00478
Cs3 0.00007 0.00066 0.00140
Cs4 -0.00029 -0.00037 0.00231
Cs5 -0.01111 -0.00220 -0.04991
Cs6 0.00074 0.00010 0.00096
Cs7 -0.00155 0.00077 -0.00237
Cs8 -0.00367 -0.00156 -0.00106
Cs9 0.00032 -0.00020 0.00071
Cs10 -0.00080 -0.00018 0.00499
Cs11 -0.00020 0.00076 0.00163
Cs12 -0.00007 0.00011 0.00191
Cs13 0.00064 -0.00116 0.00122
Cs14 0.00313 -0.00332 0.00142
Cs15 0.00538 0.00200 0.00191

Cs5 moved by -0.00408 -0.00007 -0.01443
O1 -0.00259 -0.00122 0.00046
O2 -0.00259 0.00120 -0.00281
O3 0.00132 -0.00096 0.00106
O4 0.00085 0.00253 0.00085
O5 0.00156 0.00208 -0.00321
O6 -0.00105 0.00052 -0.00346
O7 0.00058 -0.00256 -0.00435
O8 -0.00079 0.00222 -0.00030
O9 -0.00094 -0.00033 -0.00003
O10 0.00135 0.00159 0.00504
O11 -0.00234 0.00044 -0.00433
O12 -0.00016 -0.00008 0.00455
O13 0.00015 -0.00096 0.00160
O14 -0.00024 -0.00125 0.00440
O15 -0.00344 -0.00259 -0.00772
O16 0.00189 0.00076 0.00156
O17 -0.00028 0.00113 -0.00356
O18 -0.00068 0.00123 0.00176
O19 -0.00172 0.00001 -0.00131
O20 -0.00152 -0.00180 -0.00334
O21 0.00025 -0.00228 0.00166
O22 -0.00212 -0.00201 -0.00503
O23 0.00098 -0.00202 -0.00086
O24 -0.00202 0.00362 0.00499
Na1 0.00008 -0.00037 -0.00129
Na2 -0.00202 0.00038 0.00398
Na3 0.00002 0.00015 0.00222
P1 0.00230 -0.00090 -0.00257
V1 0.00919 0.00717 -0.00183
V2 0.01001 -0.00700 -0.00169
As1 -0.00690 0.00965 -0.00460
Nb1 -0.00864 -0.01224 -0.00566
Nb2 -0.00064 -0.00047 -0.00419
Cs1 0.00152 -0.00012 -0.00776
Cs2 -0.00038 -0.00037 0.00328
Cs3 0.00008 0.00057 -0.00119
Cs4 -0.00019 -0.00026 -0.00060
Cs5 0.01190 0.00167 0.04955
Cs6 0.00053 0.00023 -0.00242
Cs7 0.00080 -0.00053 0.00228
Cs8 0.00209 0.00231 0.00026
Cs9 -0.00001 0.00015 -0.00170
Cs10 0.00005 0.00022 -0.00396
Cs11 -0.00020 0.00058 -0.00159
Cs12 0.00002 0.00038 -0.00089
Cs13 0.00083 -0.00120 -0.00179
Cs14 -0.00407 0.00401 -0.00159
Cs15 -0.00282 -0.00332 -0.00385

Cs6 moved by 0.01500 0.00000 0.00000
O1 -0.00846 -0.00120 -0.00174
O2 -0.00002 0.00044 -0.00036
O3 0.00168 -0.00021 -0.00029
O4 -0.00691 0.00373 -0.00053
O5 -0.00013 -0.00042 0.00046
O6 0.00037 -0.00036 -0.00057
O7 0.00002 -0.00200 -0.00089
O8 -0.00102 0.00018 0.00013
O9 -0.00365 0.00072 -0.00171
O10 0.00278 0.00106 0.00299
O11 0.00078 0.00083 0.00189
O12 -0.00634 0.00048 0.00254
O13 0.00083 -0.00024 -0.00217
O14 -0.00064 -0.00059 0.00312
O15 -0.00200 0.00069 -0.00145
O16 0.00231 0.00156 -0.00003
O17 0.00032 -0.00038 -0.00059
O18 -0.00084 0.00113 0.00040
O19 -0.00057 0.00028 -0.00013
O20 -0.00077 -0.00234 0.00095
O21 0.00228 -0.00270 0.00026
O22 -0.00064 -0.00082 0.00045
O23 -0.00028 0.00054 0.00083
O24 0.00146 0.00056 0.00149
Na1 0.00332 0.00363 -0.00554
Na2 -0.00020 0.00049 0.00045
Na3 0.00019 0.00032 -0.00029
P1 0.02945 -0.00118 0.00013
V1 0.00037 0.00056 -0.00120
V2 0.00064 -0.00144 -0.00052
As1 0.00121 0.00110 -0.00039
Nb1 -0.00030 0.00006 -0.00212
Nb2 -0.00424 0.00162 0.00111
Cs1 0.00264 0.00313 0.00601
Cs2 -0.00070 0.00008 -0.00068
Cs3 0.00116 -0.00327 -0.00404
Cs4 -0.00030 -0.00280 0.00361
Cs5 0.00030 -0.00034 0.00000
Cs6 -0.02759 -0.00173 -0.00051
Cs7 -0.00013 0.00006 -0.00015
Cs8 -0.00049 0.00040 -0.00075
Cs9 0.00370 0.00408 -0.00304
Cs10 0.00337 -0.00386 0.00578
Cs11 0.00314 -0.00280 -0.00383
Cs12 0.00167 0.00180 0.00258
Cs13 0.00207 -0.00063 -0.00030
Cs14 -0.00073 0.00037 -0.00015
Cs15 0.00091 -0.00065 -0.00117

Cs6 moved by -0.01500 0.00000 0.00000
O1 0.00294 -0.00089 -0.00118
O2 -0.00259 0.00018 0.00028
O3 -0.00218 -0.00052 -0.00220
O4 0.00917 0.00214 -0.00119
O5 0.00032 0.00041 -0.00041
O6 -0.00158 -0.00038 0.00010
O7 -0.00003 -0.00299 -0.00161
O8 0.00022 -0.00021 -0.00017
O9 0.00375 -0.00303 -0.00296
O10 -0.00202 0.00076 0.00067
O11 0.00085 0.00083 0.00164
O12 0.00635 -0.00040 0.00120
O13 -0.00258 0.00083 -0.00251
O14 0.00158 0.00014 0.00161
O15 -0.00040 -0.00011 -0.00028
O16 0.00015 -0.00081 -0.00020
O17 0.00163 -0.00048 0.00033
O18 0.00088 0.00161 -0.00114
O19 0.00079 0.00026 -0.00029
O20 -0.00099 -0.00218 -0.00007
O21 -0.00166 -0.00150 0.00036
O22 -0.00060 -0.00082 0.00026
O23 -0.00097 0.00043 -0.00031
O24 -0.00417 0.00464 0.00289
Na1 -0.00302 -0.00450 0.00548
Na2 -0.00038 0.00052 0.00076
Na3 0.00002 0.00033 0.00008
P1 -0.02621 0.00032 0.00185
V1 -0.00125 0.00041 -0.00044
V2 -0.00144 -0.00131 0.00037
As1 0.00412 0.00153 0.00190
Nb1 0.00220 0.00034 0.00219
Nb2 0.00362 -0.00207 -0.00030
Cs1 -0.00043 -0.00266 -0.00543
Cs2 -0.00056 0.00002 -0.00081
Cs3 -0.00105 0.00446 0.00421
Cs4 -0.00022 0.00216 -0.00190
Cs5 0.00046 -0.00033 -0.00026
Cs6 0.02898 0.00185 -0.00094
Cs7 -0.00060 0.00017 0.00004
Cs8 -0.00109 0.00035 -0.00002
Cs9 -0.00340 -0.00420 0.00210
Cs10 -0.00414 0.00400 -0.00492
Cs11 -0.00356 0.00421 0.00395
Cs12 -0.00170 -0.00135 -0.00159
Cs13 -0.00060 -0.00172 -0.00027
Cs14 -0.00015 0.00025 -0.00001
Cs15 0.00156 -0.00074 -0.00081

Cs6 moved by 0.00045 0.01499 0.00000
O1 -0.00277 0.00230 -0.00148
O2 -0.00084 0.00095 0.00007
O3 -0.00004 0.00189 0.00045
O4 0.00287 0.00616 -0.00151
O5 -0.00007 -0.00028 0.00029
O6 -0.00031 0.00024 0.00004
O7 -0.00017 -0.00177 -0.00115
O8 -0.00012 -0.00119 -0.00071
O9 -0.00193 0.00255 -0.00176
O10 0.00078 0.00354 0.00228
O11 0.00077 0.00075 0.00182
O12 -0.00029 0.00239 0.00203
O13 -0.00037 -0.00552 -0.00168
O14 0.00026 -0.00154 0.00320
O15 -0.00087 -0.00030 -0.00063
O16 0.00051 -0.00277 -0.00028
O17 0.00114 -0.00112 0.00007
O18 -0.00022 0.00041 0.00036
O19 0.00005 -0.00070 -0.00077
O20 -0.00085 -0.00218 0.00093
O21 -0.00145 -0.00003 0.00198
O22 -0.00057 -0.00089 0.00051
O23 -0.00085 0.00137 0.00029
O24 0.00148 -0.00386 -0.00070
Na1 0.00467 0.00083 -0.00468
Na2 -0.00022 0.00050 0.00055
Na3 0.00017 0.00039 -0.00010
P1 0.00344 -0.00801 0.00070
V1 -0.00055 0.00158 -0.00135
V2 -0.00053 -0.00003 -0.00054
As1 0.00217 0.00016 -0.00052
Nb1 0.00072 -0.00060 -0.00146
Nb2 -0.00037 0.02825 0.00092
Cs1 0.00420 0.00127 0.00579
Cs2 -0.00067 0.00010 -0.00078
Cs3 -0.00388 0.00341 0.00576
Cs4 -0.00284 0.00285 -0.00351
Cs5 0.00031 -0.00034 -0.00018
Cs6 -0.00201 -0.03781 -0.00107
Cs7 -0.00033 -0.00014 -0.00018
Cs8 -0.00078 0.00007 -0.00047
Cs9 0.00380 0.00225 -0.00278
Cs10 -0.00442 0.00124 -0.00334
Cs11 -0.00289 0.00149 0.00275
Cs12 0.00186 0.00086 0.00260
Cs13 0.00118 0.00063 -0.00024
Cs14 -0.00046 0.00073 0.00000
Cs15 0.00131 -0.00012 -0.00144

Cs6 moved by -0.00045 -0.01499 0.00000
O1 -0.00225 -0.00437 -0.00141
O2 -0.00176 -0.00034 -0.00015
O3 -0.00046 -0.00261 -0.00292
O4 -0.00065 -0.00043 -0.00020
O5 0.00026 0.00025 -0.00024
O6 -0.00090 -0.00099 -0.00051
O7 0.00016 -0.00321 -0.00135
O8 -0.00070 0.00116 0.00069
O9 0.00168 -0.00489 -0.00291
O10 -0.00001 -0.00173 0.00141
O11 0.00086 0.00092 0.00171
O12 0.00031 -0.00234 0.00158
O13 -0.00138 0.00613 -0.00314
O14 0.00067 0.00109 0.00153
O15 -0.00154 0.00089 -0.00110
O16 0.00210 0.00353 0.00005
O17 0.00080 0.00026 -0.00033
O18 0.00026 0.00235 -0.00110
O19 0.00017 0.00125 0.00036
O20 -0.00090 -0.00233 -0.00005
O21 0.00202 -0.00526 -0.00145
O22 -0.00066 -0.00074 0.00020
O23 -0.00040 -0.00040 0.00024
O24 -0.00420 0.00931 0.00505
Na1 -0.00432 -0.00182 0.00467
Na2 -0.00037 0.00051 0.00066
Na3 0.00005 0.00026 -0.00011
P1 -0.00027 0.00719 0.00137
V1 -0.00033 -0.00063 -0.00030
V2 -0.00026 -0.00272 0.00038
As1 0.00314 0.00248 0.00202
Nb1 0.00117 0.00102 0.00151
Nb2 -0.00040 -0.02873 -0.00007
Cs1 -0.00194 -0.00088 -0.00524
Cs2 -0.00059 0.00001 -0.00071
Cs3 0.00412 -0.00219 -0.00566
Cs4 0.00241 -0.00349 0.00530
Cs5 0.00044 -0.00033 -0.00008
Cs6 0.00323 0.03914 -0.00023
Cs7 -0.00041 0.00036 0.00007
Cs8 -0.00081 0.00067 -0.00029
Cs9 -0.00355 -0.00227 0.00182
Cs10 0.00364 -0.00124 0.00429
Cs11 0.00248 -0.00018 -0.00270
Cs12 -0.00194 -0.00035 -0.00160
Cs13 0.00031 -0.00300 -0.00032
Cs14 -0.00042 -0.00010 -0.00015
Cs15 0.00116 -0.00127 -0.00056

Cs6 moved by 0.00408 0.00007 0.01443
O1 -0.00358 -0.00115 0.00194
O2 -0.00298 0.00055 -0.00187
O3 0.00019 -0.00063 -0.00281
O4 -0.00152 0.00255 0.00260
O5 0.00135 0.00196 -0.00248
O6 -0.00214 -0.00072 -0.00292
O7 0.00080 -0.00463 -0.00324
O8 -0.00024 -0.00044 -0.00103
O9 -0.00143 -0.00009 0.00117
O10 0.00038 0.00077 -0.00027
O11 0.00031 0.00039 -0.00020
O12 0.00005 0.00004 0.00517
O13 0.00060 -0.00252 0.00192
O14 0.00040 0.00011 0.00159
O15 -0.00163 0.00065 -0.00203
O16 0.00138 0.00103 0.00178
O17 0.00053 -0.00035 -0.00137
O18 0.00022 0.00191 -0.00082
O19 -0.00018 -0.00019 -0.00132
O20 -0.00048 -0.00135 -0.00297
O21 0.00081 -0.00045 0.00329
O22 -0.00119 -0.00133 -0.00159
O23 -0.00036 -0.00113 -0.00245
O24 -0.00194 0.00445 0.00615
Na1 -0.00416 -0.00338 0.00041
Na2 -0.00054 0.00045 0.00185
Na3 -0.00012 0.00031 0.00118
P1 0.00862 -0.00056 -0.00543
V1 0.00030 0.00109 0.00103
V2 0.00017 -0.00094 0.00169
As1 0.00382 0.00260 0.01020
Nb1 0.00104 0.00036 0.00919
Nb2 -0.00060 -0.00053 -0.00673
Cs1 0.00637 0.00556 0.00747
Cs2 -0.00044 0.00011 0.00080
Cs3 -0.00353 0.00474 0.00173
Cs4 0.00237 -0.00526 0.00370
Cs5 0.00063 -0.00031 0.00152
Cs6 -0.00688 -0.00099 -0.03186
Cs7 -0.00037 0.00019 0.00119
Cs8 -0.00105 0.00041 0.00088
Cs9 -0.00173 -0.00134 -0.00181
Cs10 0.00584 -0.00477 0.00458
Cs11 -0.00284 0.00266 0.00003
Cs12 0.00215 0.00219 0.00142
Cs13 0.00102 -0.00107 -0.00172
Cs14 -0.00058 0.00025 0.00061
Cs15 0.00117 -0.00124 -0.00014

Cs6 moved by -0.00408 -0.00007 -0.01443
O1 -0.00144 -0.00091 -0.00483
O2 0.00035 0.00007 0.00178
O3 -0.00067 -0.00008 0.00003
O4 0.00373 0.00324 -0.00430
O5 -0.00114 -0.00195 0.00252
O6 0.00096 -0.00001 0.00248
O7 -0.00080 -0.00038 0.00072
O8 -0.00057 0.00041 0.00099
O9 0.00117 -0.00227 -0.00583
O10 0.00031 0.00100 0.00420
O11 0.00132 0.00127 0.00372
O12 -0.00002 0.00002 -0.00157
O13 -0.00234 0.00310 -0.00658
O14 0.00052 -0.00057 0.00317
O15 -0.00077 -0.00007 0.00029
O16 0.00112 -0.00027 -0.00202
O17 0.00141 -0.00051 0.00111
O18 -0.00018 0.00084 0.00005
O19 0.00040 0.00072 0.00091
O20 -0.00128 -0.00317 0.00387
O21 -0.00019 -0.00374 -0.00264
O22 -0.00004 -0.00030 0.00231
O23 -0.00089 0.00213 0.00299
O24 -0.00080 0.00077 -0.00181
Na1 0.00450 0.00246 -0.00033
Na2 -0.00005 0.00057 -0.00064
Na3 0.00034 0.00034 -0.00138
P1 -0.00548 -0.00027 0.00749
V1 -0.00117 -0.00012 -0.00270
V2 -0.00098 -0.00182 -0.00182
As1 0.00149 0.00002 -0.00886
Nb1 0.00085 0.00005 -0.00901
Nb2 -0.00005 0.00010 0.00754
Cs1 -0.00397 -0.00495 -0.00675
Cs2 -0.00083 -0.00001 -0.00229
Cs3 0.00372 -0.00356 -0.00150
Cs4 -0.00281 0.00453 -0.00196
Cs5 0.00012 -0.00036 -0.00178
Cs6 0.00810 0.00114 0.03023
Cs7 -0.00037 0.00003 -0.00131
Cs8 -0.00053 0.00033 -0.00164
Cs9 0.00204 0.00130 0.00077
Cs10 -0.00675 0.00495 -0.00370
Cs11 0.00243 -0.00131 -0.00003
Cs12 -0.00223 -0.00173 -0.00040
Cs13 0.00045 -0.00130 0.00116
Cs14 -0.00030 0.00037 -0.00078
Cs15 0.00131 -0.00013 -0.00184

Cs7 moved by 0.01500 0.00000 0.00000
O1 -0.00215 -0.00110 -0.00116
O2 -0.00304 0.00025 -0.00073
O3 0.00023 -0.00038 -0.00134
O4 0.00150 0.00295 -0.00118
O5 0.00068 -0.00522 0.00416
O6 0.00043 -0.00007 0.00166
O7 -0.00558 -0.00280 0.00006
O8 -0.00106 0.00056 -0.00026
O9 0.00019 -0.00135 -0.00277
O10 -0.00282 0.00062 0.00283
O11 0.00012 0.00063 0.00105
O12 0.00006 0.00004 0.00141
O13 -0.00171 0.00054 -0.00256
O14 0.00165 0.00006 0.00187
O15 -0.00241 0.00033 -0.00006
O16 0.00102 0.00040 0.00011
O17 0.00193 -0.00169 -0.00061
O18 -0.00003 0.00129 -0.00042
O19 0.00230 0.00067 -0.00014
O20 0.00174 -0.00232 -0.00006
O21 0.00003 -0.00208 0.00021
O22 0.00198 0.00045 0.00128
O23 0.00209 0.00036 -0.00065
O24 -0.00137 0.00257 0.00216
Na1 0.00013 -0.00040 0.00014
Na2 -0.00063 0.00424 0.00194
Na3 0.00114 -0.00416 0.00386
P1 0.00091 -0.00036 0.00135
V1 -0.00328 0.00040 -0.00127
V2 0.00102 -0.00162 0.00028
As1 -0.00157 0.00119 -0.00081
Nb1 0.03639 0.00244 -0.00438
Nb2 0.00008 -0.00025 0.00058
Cs1 0.00256 -0.00167 0.00238
Cs2 0.00485 0.00510 -0.00556
Cs3 0.00005 0.00055 0.00030
Cs4 0.00095 0.00070 0.00267
Cs5 0.00281 -0.00362 -0.00200
Cs6 0.00087 0.00020 -0.00081
Cs7 -0.04420 0.00321 -0.00080
Cs8 0.00074 0.00068 0.00144
Cs9 -0.00015 -0.00066 -0.00216
Cs10 -0.00031 0.00004 0.00036
Cs11 -0.00048 0.00155 -0.00105
Cs12 0.00004 0.00022 0.00030
Cs13 0.00057 -0.00119 -0.00021
Cs14 0.00078 -0.00071 -0.00038
Cs15 0.00093 -0.00063 -0.00101

Cs7 moved by -0.01500 0.00000 0.00000
O1 -0.00284 -0.00097 -0.00172
O2 -0.00055 0.00045 0.00053
O3 -0.00074 -0.00034 -0.00107
O4 0.00069 0.00286 -0.00053
O5 0.00014 0.00504 -0.00402
O6 -0.00168 -0.00068 -0.00213
O7 0.00567 -0.00228 -0.00257
O8 0.00025 -0.00059 0.00022
O9 -0.00048 -0.00102 -0.00190
O10 0.00362 0.00120 0.00088
O11 0.00152 0.00103 0.00246
O12 -0.00004 0.00002 0.00222
O13 -0.00004 0.00005 -0.00214
O14 -0.00071 -0.00052 0.00283
O15 0.00001 0.00025 -0.00168
O16 0.00151 0.00035 -0.00034
O17 -0.00006 0.00085 0.00035
O18 0.00008 0.00146 -0.00034
O19 -0.00209 -0.00008 -0.00029
O20 -0.00351 -0.00219 0.00101
O21 0.00059 -0.00211 0.00041
O22 -0.00320 -0.00211 -0.00057
O23 -0.00334 0.00061 0.00124
O24 -0.00137 0.00264 0.00223
Na1 0.00017 -0.00053 -0.00012
Na2 -0.00002 -0.00323 -0.00073
Na3 -0.00098 0.00478 -0.00404
P1 0.00224 -0.00048 0.00068
V1 0.00247 0.00053 -0.00036
V2 -0.00183 -0.00114 -0.00041
As1 0.00696 0.00143 0.00212
Nb1 -0.03431 -0.00195 0.00435
Nb2 -0.00076 -0.00021 0.00022
Cs1 -0.00031 0.00214 -0.00191
Cs2 -0.00619 -0.00513 0.00421
Cs3 0.00010 0.00068 -0.00010
Cs4 -0.00143 -0.00135 -0.00099
Cs5 -0.00205 0.00301 0.00178
Cs6 0.00040 0.00014 -0.00067
Cs7 0.04367 -0.00277 0.00065
Cs8 -0.00233 0.00007 -0.00217
Cs9 0.00043 0.00060 0.00116
Cs10 -0.00042 0.00000 0.00062
Cs11 0.00006 -0.00020 0.00109
Cs12 -0.00008 0.00026 0.00072
Cs13 0.00091 -0.00117 -0.00036
Cs14 -0.00166 0.00132 0.00021
Cs15 0.00154 -0.00076 -0.00098

Cs7 moved by 0.00045 0.01499 0.00000
O1 -0.00253 -0.00050 -0.00152
O2 -0.00132 0.00219 -0.00001
O3 -0.00027 0.00077 -0.00253
O4 0.00112 0.00344 -0.00133
O5 0.00116 0.00449 -0.00191
O6 0.00017 0.00154 -0.00108
O7 -0.00339 0.00026 0.00021
O8 -0.00037 -0.00072 0.00059
O9 -0.00027 -0.00086 -0.00198
O10 0.00060 0.00208 0.00150
O11 0.00072 -0.00025 0.00154
O12 -0.00003 0.00027 0.00158
O13 -0.00074 -0.00051 -0.00224
O14 -0.00050 -0.00480 0.00298
O15 -0.00102 -0.00049 -0.00092
O16 0.00124 -0.00002 -0.00016
O17 0.00163 -0.00332 -0.00032
O18 -0.00008 0.00120 -0.00030
O19 0.00165 -0.00444 0.00020
O20 0.00003 0.00346 0.00128
O21 0.00029 -0.00247 0.00000
O22 -0.00340 -0.00821 -0.00365
O23 -0.00115 0.00486 0.00201
O24 -0.00134 0.00246 0.00204
Na1 0.00022 -0.00036 0.00014
Na2 0.00337 0.00724 0.00317
Na3 -0.00379 0.00379 -0.00507
P1 0.00163 -0.00136 0.00126
V1 0.00088 0.02223 0.00209
V2 -0.00043 -0.00033 -0.00010
As1 0.00169 -0.00684 0.00602
Nb1 0.00062 -0.00782 0.00063
Nb2 -0.00034 0.00043 0.00044
Cs1 -0.00065 0.00123 -0.00175
Cs2 0.00465 0.00216 -0.00462
Cs3 0.00008 0.00050 0.00004
Cs4 0.00086 -0.00011 0.00223
Cs5 -0.00305 0.00233 0.00147
Cs6 0.00059 -0.00008 -0.00063
Cs7 0.00130 -0.02616 -0.00115
Cs8 -0.00033 -0.00040 0.00000
Cs9 -0.00050 -0.00011 0.00147
Cs10 -0.00044 0.00013 0.00066
Cs11 0.00075 0.00142 -0.00194
Cs12 -0.00002 0.00012 0.00051
Cs13 0.00074 -0.00091 -0.00022
Cs14 -0.00129 0.00219 0.00019
Cs15 0.00125 0.00025 -0.00080

Cs7 moved by -0.00045 -0.01499 0.00000
O1 -0.00246 -0.00156 -0.00137
O2 -0.00131 -0.00156 -0.00007
O3 -0.00023 -0.00149 0.00008
O4 0.00108 0.00236 -0.00038
O5 -0.00092 -0.00452 0.00197
O6 -0.00137 -0.00226 0.00063
O7 0.00341 -0.00517 -0.00271
O8 -0.00045 0.00067 -0.00062
O9 -0.00002 -0.00150 -0.00269
O10 0.00019 -0.00025 0.00208
O11 0.00089 0.00191 0.00196
O12 0.00005 -0.00020 0.00206
O13 -0.00101 0.00110 -0.00247
O14 0.00141 0.00433 0.00184
O15 -0.00138 0.00107 -0.00081
O16 0.00128 0.00077 -0.00007
O17 0.00039 0.00245 0.00006
O18 0.00012 0.00156 -0.00046
O19 -0.00144 0.00560 -0.00073
O20 -0.00178 -0.00782 -0.00016
O21 0.00033 -0.00173 0.00061
O22 0.00217 0.00645 0.00437
O23 -0.00011 -0.00389 -0.00143
O24 -0.00141 0.00274 0.00234
Na1 0.00009 -0.00058 -0.00012
Na2 -0.00386 -0.00615 -0.00188
Na3 0.00406 -0.00312 0.00493
P1 0.00152 0.00052 0.00078
V1 -0.00183 -0.02125 -0.00382
V2 -0.00036 -0.00242 -0.00002
As1 0.00361 0.00940 -0.00463
Nb1 0.00126 0.00820 -0.00051
Nb2 -0.00034 -0.00088 0.00037
Cs1 0.00285 -0.00083 0.00223
Cs2 -0.00600 -0.00204 0.00319
Cs3 0.00007 0.00073 0.00016
Cs4 -0.00135 -0.00049 -0.00053
Cs5 0.00374 -0.00300 -0.00170
Cs6 0.00068 0.00041 -0.00083
Cs7 -0.00206 0.02565 0.00074
Cs8 -0.00126 0.00114 -0.00078
Cs9 0.00081 0.00009 -0.00247
Cs10 -0.00029 -0.00009 0.00031
Cs11 -0.00112 -0.00009 0.00194
Cs12 -0.00003 0.00037 0.00051
Cs13 0.00073 -0.00145 -0.00036
Cs14 0.00043 -0.00157 -0.00035
Cs15 0.00122 -0.00164 -0.00117

Cs7 moved by 0.00408 0.00007 0.01443
O1 -0.00260 -0.00083 -0.00320
O2 -0.00301 0.00039 0.00172
O3 -0.00059 -0.00132 -0.00536
O4 0.00108 0.00330 -0.00309
O5 0.00054 -0.00312 0.00484
O6 0.00270 -0.00079 -0.00234
O7 -0.00196 -0.00161 0.00201
O8 -0.00103 0.00107 -0.00057
O9 0.00001 -0.00143 -0.00408
O10 0.00161 0.00120 0.00351
O11 0.00045 0.00056 0.00223
O12 -0.00024 0.00010 -0.00101
O13 -0.00159 0.00098 -0.00417
O14 -0.00002 -0.00277 0.00369
O15 -0.00134 0.00038 -0.00091
O16 0.00130 0.00017 -0.00131
O17 0.00008 -0.00101 0.00129
O18 0.00012 0.00151 -0.00157
O19 0.00054 0.00126 0.00238
O20 0.00065 0.00021 0.00616
O21 0.00050 -0.00206 -0.00108
O22 0.00165 0.00088 0.00563
O23 0.00061 0.00160 -0.00197
O24 -0.00082 0.00179 0.00030
Na1 0.00044 -0.00022 0.00121
Na2 0.00098 0.00455 -0.00108
Na3 0.00351 -0.00523 0.00141
P1 0.00147 -0.00074 0.00472
V1 -0.00078 -0.00027 -0.00605
V2 -0.00019 -0.00226 0.00054
As1 -0.00217 0.00494 0.01756
Nb1 0.01075 0.00064 -0.00732
Nb2 -0.00074 0.00022 0.00327
Cs1 0.00330 -0.00213 0.00209
Cs2 -0.00361 -0.00192 -0.00237
Cs3 0.00041 0.00029 0.00191
Cs4 0.00165 0.00108 0.00278
Cs5 -0.00077 0.00040 -0.00248
Cs6 0.00060 0.00006 0.00053
Cs7 -0.01299 -0.00020 -0.02739
Cs8 0.00131 0.00068 0.00120
Cs9 -0.00119 0.00097 0.00220
Cs10 -0.00060 0.00032 0.00174
Cs11 -0.00131 -0.00053 0.00146
Cs12 -0.00022 -0.00003 0.00184
Cs13 0.00080 -0.00114 0.00074
Cs14 -0.00037 0.00027 -0.00126
Cs15 0.00110 -0.00023 -0.00033

Cs7 moved by -0.00408 -0.00007 -0.01443
O1 -0.00239 -0.00124 0.00031
O2 0.00035 0.00024 -0.00176
O3 0.00009 0.00059 0.00288
O4 0.00111 0.00251 0.00138
O5 -0.00026 0.00309 -0.00479
O6 -0.00386 0.00004 0.00186
O7 0.00198 -0.00338 -0.00450
O8 0.00020 -0.00109 0.00054
O9 -0.00029 -0.00094 -0.00059
O10 -0.00081 0.00063 0.00007
O11 0.00118 0.00110 0.00131
O12 0.00026 -0.00004 0.00464
O13 -0.00016 -0.00039 -0.00056
O14 0.00095 0.00232 0.00101
O15 -0.00107 0.00020 -0.00081
O16 0.00123 0.00058 0.00107
O17 0.00184 0.00015 -0.00156
O18 -0.00008 0.00124 0.00081
O19 -0.00033 -0.00069 -0.00279
O20 -0.00241 -0.00445 -0.00481
O21 0.00012 -0.00213 0.00168
O22 -0.00288 -0.00253 -0.00489
O23 -0.00185 -0.00062 0.00272
O24 -0.00192 0.00340 0.00408
Na1 -0.00012 -0.00071 -0.00118
Na2 -0.00157 -0.00352 0.00224
Na3 -0.00325 0.00580 -0.00163
P1 0.00169 -0.00010 -0.00268
V1 -0.00007 0.00122 0.00442
V2 -0.00060 -0.00050 -0.00069
As1 0.00738 -0.00224 -0.01576
Nb1 -0.00894 -0.00024 0.00741
Nb2 0.00006 -0.00068 -0.00243
Cs1 -0.00110 0.00260 -0.00159
Cs2 0.00235 0.00202 0.00083
Cs3 -0.00026 0.00094 -0.00169
Cs4 -0.00216 -0.00173 -0.00108
Cs5 0.00153 -0.00108 0.00219
Cs6 0.00066 0.00027 -0.00199
Cs7 0.01227 0.00017 0.02638
Cs8 -0.00286 0.00007 -0.00194
Cs9 0.00152 -0.00104 -0.00322
Cs10 -0.00013 -0.00026 -0.00076
Cs11 0.00092 0.00189 -0.00142
Cs12 0.00017 0.00051 -0.00081
Cs13 0.00067 -0.00122 -0.00130
Cs14 -0.00052 0.00036 0.00110
Cs15 0.00137 -0.00115 -0.00166

Cs8 moved by 0.01500 0.00000 0.00000
O1 -0.00219 -0.00092 -0.00193
O2 -0.00078 0.00051 0.00168
O3 -0.00617 -0.00084 0.00028
O4 0.00153 0.00335 -0.00105
O5 0.00219 0.00005 -0.00073
O6 -0.00711 -0.00040 -0.00024
O7 0.00189 -0.00254 -0.00169
O8 0.00179 0.00033 0.00009
O9 0.00019 -0.00147 -0.00265
O10 0.00051 0.00090 0.00189
O11 0.00302 0.00161 0.00258
O12 0.00207 0.00004 0.00132
O13 -0.00087 0.00030 -0.00233
O14 0.00047 -0.00025 0.00223
O15 -0.00025 -0.00119 -0.00114
O16 0.00059 0.00017 -0.00076
O17 -0.00004 -0.00041 0.00055
O18 0.00166 0.00172 -0.00084
O19 -0.00038 0.00081 -0.00049
O20 -0.00441 -0.00297 0.00128
O21 -0.00022 -0.00227 0.00048
O22 -0.00120 -0.00109 -0.00034
O23 -0.00664 -0.00052 0.00085
O24 -0.00192 0.00294 0.00288
Na1 -0.00040 -0.00204 -0.00302
Na2 0.00013 -0.00245 0.00352
Na3 -0.00032 0.00341 0.00128
P1 0.00102 -0.00059 0.00228
V1 0.00079 0.00026 -0.00044
V2 -0.00334 -0.00115 -0.00029
As1 0.03425 0.00286 -0.00137
Nb1 -0.00200 -0.00004 -0.00129
Nb2 0.00067 -0.00024 0.00026
Cs1 0.00115 0.00021 0.00016
Cs2 0.00164 -0.00270 -0.00253
Cs3 0.00018 0.00313 -0.00305
Cs4 -0.00022 -0.00031 0.00081
Cs5 0.00544 0.00390 -0.00463
Cs6 0.00094 0.00017 -0.00109
Cs7 0.00117 0.00053 0.00166
Cs8 -0.03040 -0.00106 0.00106
Cs9 0.00016 -0.00005 -0.00030
Cs10 0.00187 0.00226 0.00367
Cs11 -0.00021 0.00067 0.00020
Cs12 0.00147 -0.00189 0.00301
Cs13 0.00048 -0.00110 -0.00029
Cs14 -0.00071 0.00036 -0.00009
Cs15 0.00257 -0.00201 -0.00140

Cs8 moved by -0.01500 0.00000 0.00000
O1 -0.00278 -0.00114 -0.00094
O2 -0.00180 0.00011 -0.00174
O3 0.00556 0.00011 -0.00278
O4 0.00067 0.00244 -0.00064
O5 -0.00199 -0.00007 0.00073
O6 0.00628 -0.00035 -0.00020
O7 -0.00190 -0.00245 -0.00085
O8 -0.00261 -0.00039 -0.00012
O9 -0.00048 -0.00088 -0.00200
O10 0.00027 0.00092 0.00171
O11 -0.00140 0.00007 0.00092
O12 -0.00205 0.00002 0.00233
O13 -0.00088 0.00029 -0.00240
O14 0.00046 -0.00021 0.00251
O15 -0.00209 0.00176 -0.00060
O16 0.00194 0.00059 0.00053
O17 0.00198 -0.00045 -0.00080
O18 -0.00162 0.00105 0.00010
O19 0.00060 -0.00028 0.00009
O20 0.00232 -0.00151 -0.00042
O21 0.00084 -0.00192 0.00014
O22 -0.00003 -0.00053 0.00106
O23 0.00527 0.00153 -0.00032
O24 -0.00083 0.00225 0.00150
Na1 0.00076 0.00111 0.00304
Na2 -0.00067 0.00348 -0.00232
Na3 0.00058 -0.00276 -0.00149
P1 0.00212 -0.00024 -0.00032
V1 -0.00166 0.00071 -0.00123
V2 0.00249 -0.00158 0.00014
As1 -0.02930 -0.00029 0.00290
Nb1 0.00386 0.00045 0.00147
Nb2 -0.00135 -0.00022 0.00058
Cs1 0.00108 0.00022 0.00035
Cs2 -0.00290 0.00275 0.00101
Cs3 0.00002 -0.00192 0.00327
Cs4 -0.00027 -0.00031 0.00090
Cs5 -0.00462 -0.00446 0.00425
Cs6 0.00033 0.00016 -0.00037
Cs7 -0.00191 -0.00031 -0.00180
Cs8 0.02921 0.00171 -0.00176
Cs9 0.00015 0.00000 -0.00070
Cs10 -0.00260 -0.00217 -0.00263
Cs11 -0.00018 0.00068 -0.00017
Cs12 -0.00154 0.00235 -0.00195
Cs13 0.00099 -0.00127 -0.00028
Cs14 -0.00017 0.00026 -0.00006
Cs15 -0.00009 0.00065 -0.00058

Cs8 moved by 0.00045 0.01499 0.00000
O1 -0.00229 -0.00063 -0.00142
O2 -0.00121 0.00102 -0.00020
O3 0.00044 0.00229 -0.00141
O4 0.00133 0.00335 -0.00066
O5 0.00111 0.00219 -0.00350
O6 -0.00089 0.00241 -0.00045
O7 -0.00083 0.00062 0.00152
O8 0.00079 -0.00501 0.00006
O9 -0.00031 -0.00079 -0.00220
O10 0.00039 0.00111 0.00160
O11 -0.00144 -0.00595 -0.00144
O12 -0.00003 0.00211 0.00119
O13 -0.00087 0.00022 -0.00226
O14 0.00041 -0.00038 0.00255
O15 -0.00044 -0.00280 -0.00111
O16 0.00115 -0.00009 -0.00022
O17 0.00101 -0.00104 -0.00010
O18 -0.00139 -0.00437 0.00042
O19 0.00017 -0.00023 0.00029
O20 0.00026 0.00114 -0.00056
O21 -0.00005 -0.00288 0.00101
O22 -0.00064 -0.00168 0.00011
O23 -0.00312 0.00331 0.00061
O24 -0.00116 0.00204 0.00153
Na1 -0.00146 -0.00008 0.00369
Na2 -0.00306 0.00283 -0.00320
Na3 0.00286 0.00553 0.00263
P1 0.00142 -0.00102 0.00066
V1 -0.00041 0.00127 -0.00091
V2 0.00138 0.02137 0.00168
As1 0.00359 -0.00623 0.00106
Nb1 0.00052 -0.00513 0.00169
Nb2 -0.00029 0.00088 0.00057
Cs1 0.00112 0.00015 0.00008
Cs2 -0.00313 0.00209 0.00093
Cs3 0.00286 0.00268 -0.00428
Cs4 -0.00027 -0.00025 0.00082
Cs5 0.00497 0.00150 -0.00355
Cs6 0.00067 -0.00013 -0.00071
Cs7 -0.00001 -0.00065 0.00023
Cs8 -0.00307 -0.02439 0.00375
Cs9 0.00018 0.00004 -0.00056
Cs10 0.00156 0.00047 0.00282
Cs11 -0.00021 0.00064 -0.00008
Cs12 -0.00189 0.00119 -0.00169
Cs13 0.00069 -0.00085 -0.00017
Cs14 -0.00043 0.00097 -0.00021
Cs15 0.00003 0.00113 -0.00055

Cs8 moved by -0.00045 -0.01499 0.00000
O1 -0.00268 -0.00144 -0.00145
O2 -0.00141 -0.00041 0.00011
O3 -0.00097 -0.00302 -0.00103
O4 0.00086 0.00244 -0.00103
O5 -0.00091 -0.00226 0.00350
O6 -0.00029 -0.00316 -0.00001
O7 0.00084 -0.00560 -0.00406
O8 -0.00158 0.00432 0.00000
O9 0.00003 -0.00156 -0.00244
O10 0.00039 0.00072 0.00201
O11 0.00307 0.00771 0.00498
O12 0.00005 -0.00206 0.00249
O13 -0.00088 0.00038 -0.00247
O14 0.00052 -0.00008 0.00219
O15 -0.00204 0.00339 -0.00063
O16 0.00138 0.00084 -0.00001
O17 0.00094 0.00019 -0.00016
O18 0.00145 0.00715 -0.00125
O19 0.00005 0.00078 -0.00070
O20 -0.00205 -0.00565 0.00143
O21 0.00067 -0.00132 -0.00040
O22 -0.00058 0.00006 0.00063
O23 0.00183 -0.00241 -0.00009
O24 -0.00158 0.00316 0.00285
Na1 0.00177 -0.00090 -0.00366
Na2 0.00244 -0.00184 0.00437
Na3 -0.00273 -0.00493 -0.00291
P1 0.00172 0.00019 0.00129
V1 -0.00047 -0.00032 -0.00076
V2 -0.00212 -0.02415 -0.00176
As1 0.00177 0.00889 0.00040
Nb1 0.00137 0.00556 -0.00154
Nb2 -0.00040 -0.00135 0.00026
Cs1 0.00111 0.00028 0.00042
Cs2 0.00193 -0.00198 -0.00245
Cs3 -0.00276 -0.00144 0.00457
Cs4 -0.00022 -0.00037 0.00089
Cs5 -0.00414 -0.00218 0.00324
Cs6 0.00060 0.00047 -0.00076
Cs7 -0.00072 0.00088 -0.00033
Cs8 0.00147 0.02587 -0.00451
Cs9 0.00013 -0.00008 -0.00043
Cs10 -0.00228 -0.00045 -0.00182
Cs11 -0.00018 0.00071 0.00011
Cs12 0.00187 -0.00068 0.00274
Cs13 0.00078 -0.00152 -0.00038
Cs14 -0.00045 -0.00035 0.00003
Cs15 0.00242 -0.00252 -0.00143

Cs8 moved by 0.00408 0.00007 0.01443
O1 -0.00511 -0.00100 -0.00538
O2 0.00133 0.00003 -0.00120
O3 0.00077 -0.00009 0.00313
O4 0.00171 0.00521 -0.00495
O5 0.00108 -0.00183 -0.00374
O6 -0.00258 -0.00050 0.00348
O7 0.00136 -0.00180 -0.00570
O8 0.00019 -0.00003 0.00315
O9 0.00095 -0.00326 -0.00671
O10 -0.00029 0.00051 -0.00387
O11 0.00320 0.00394 0.00690
O12 0.00033 0.00041 0.00332
O13 -0.00125 0.00087 -0.00494
O14 0.00086 0.00021 0.00059
O15 -0.00141 -0.00024 0.00096
O16 0.00067 0.00013 -0.00138
O17 0.00099 -0.00034 -0.00053
O18 -0.00078 -0.00184 0.00256
O19 -0.00038 0.00127 -0.00109
O20 -0.00318 -0.00355 0.00522
O21 0.00050 -0.00162 -0.00098
O22 -0.00113 -0.00127 0.00017
O23 -0.00305 0.00027 0.00420
O24 -0.00095 0.00187 0.00158
Na1 -0.00338 0.00304 0.00303
Na2 0.00266 -0.00420 0.00276
Na3 0.00143 0.00436 -0.00087
P1 0.00283 -0.00090 0.01597
V1 -0.00031 -0.00031 0.00070
V2 -0.00121 -0.00195 -0.00687
As1 0.01135 0.00198 -0.00910
Nb1 -0.00347 0.00216 0.01454
Nb2 0.00009 -0.00059 0.00311
Cs1 0.00090 -0.00007 0.00189
Cs2 -0.00154 0.00098 -0.00244
Cs3 -0.00327 -0.00295 0.00141
Cs4 -0.00051 -0.00016 0.00242
Cs5 -0.00254 -0.00240 -0.00076
Cs6 0.00036 0.00009 0.00053
Cs7 0.00177 0.00054 0.00149
Cs8 -0.00753 0.00382 -0.02878
Cs9 0.00066 -0.00023 0.00118
Cs10 0.00339 0.00326 0.00264
Cs11 0.00014 0.00063 0.00184
Cs12 0.00286 -0.00290 0.00205
Cs13 0.00076 -0.00096 0.00058
Cs14 -0.00063 0.00040 0.00065
Cs15 0.00139 -0.00102 -0.00270

Cs8 moved by -0.00408 -0.00007 -0.01443
O1 0.00009 -0.00106 0.00246
O2 -0.00397 0.00059 0.00111
O3 -0.00131 -0.00063 -0.00553
O4 0.00049 0.00061 0.00321
O5 -0.00090 0.00182 0.00367
O6 0.00145 -0.00023 -0.00392
O7 -0.00139 -0.00321 0.00310
O8 -0.00100 -0.00005 -0.00318
O9 -0.00123 0.00087 0.00201
O10 0.00108 0.00132 0.00750
O11 -0.00158 -0.00226 -0.00341
O12 -0.00028 -0.00037 0.00098
O13 -0.00050 -0.00028 0.00022
O14 0.00008 -0.00066 0.00413
O15 -0.00096 0.00082 -0.00268
O16 0.00185 0.00062 0.00115
O17 0.00096 -0.00052 0.00026
O18 0.00082 0.00459 -0.00325
O19 0.00061 -0.00074 0.00067
O20 0.00133 -0.00094 -0.00436
O21 0.00012 -0.00257 0.00159
O22 -0.00010 -0.00036 0.00052
O23 0.00178 0.00070 -0.00369
O24 -0.00179 0.00333 0.00282
Na1 0.00363 -0.00392 -0.00300
Na2 -0.00328 0.00528 -0.00155
Na3 -0.00121 -0.00373 0.00070
P1 0.00034 0.00005 -0.01369
V1 -0.00058 0.00128 -0.00234
V2 0.00039 -0.00078 0.00670
As1 -0.00599 0.00064 0.01058
Nb1 0.00544 -0.00179 -0.01465
Nb2 -0.00076 0.00012 -0.00229
Cs1 0.00133 0.00051 -0.00138
Cs2 0.00026 -0.00087 0.00098
Cs3 0.00339 0.00414 -0.00124
Cs4 0.00003 -0.00047 -0.00071
Cs5 0.00329 0.00172 0.00055
Cs6 0.00090 0.00025 -0.00200
Cs7 -0.00254 -0.00033 -0.00161
Cs8 0.00597 -0.00308 0.02746
Cs9 -0.00035 0.00018 -0.00217
Cs10 -0.00405 -0.00315 -0.00163
Cs11 -0.00053 0.00072 -0.00180
Cs12 -0.00286 0.00334 -0.00103
Cs13 0.00071 -0.00140 -0.00115
Cs14 -0.00024 0.00023 -0.00080
Cs15 0.00109 -0.00038 0.00070

Cs9 moved by 0.01500 0.00000 0.00000
O1 0.00297 -0.00144 0.00000
O2 -0.00471 0.00041 -0.00035
O3 -0.00035 -0.00022 -0.00072
O4 0.00597 0.00248 0.00102
O5 0.00088 0.00078 -0.00252
O6 -0.00060 -0.00034 -0.00027
O7 0.00082 -0.00451 -0.00230
O8 -0.00039 0.00015 -0.00021
O9 -0.00102 0.00119 -0.00283
O10 0.00704 0.00706 0.00320
O11 0.00079 0.00069 0.00123
O12 0.00037 0.00141 -0.00096
O13 -0.00231 0.00223 -0.00226
O14 0.00640 0.00619 -0.00039
O15 -0.00111 0.00030 -0.00094
O16 0.00671 -0.00006 -0.00053
O17 -0.00176 -0.00022 0.00027
O18 0.00010 0.00149 -0.00127
O19 0.00041 -0.00186 -0.00005
O20 -0.00086 -0.00222 0.00077
O21 0.00170 0.00014 -0.00019
O22 0.00026 -0.00054 0.00207
O23 -0.00065 0.00063 0.00032
O24 -0.00324 0.00374 0.00424
Na1 0.00092 -0.00055 0.00019
Na2 -0.00085 0.00073 0.00062
Na3 -0.00033 0.00011 0.00006
P1 0.00094 -0.01256 0.01043
V1 0.00279 0.00424 -0.00732
V2 -0.00050 -0.00154 0.00061
As1 0.00263 0.00119 0.00039
Nb1 0.00472 0.00352 0.00860
Nb2 0.00253 -0.01299 -0.00822
Cs1 0.00244 0.00022 0.00014
Cs2 -0.00026 -0.00022 -0.00069
Cs3 0.00109 0.00082 0.00047
Cs4 0.00856 -0.00099 0.00052
Cs5 0.00079 -0.00008 -0.00008
Cs6 0.00420 0.00377 -0.00374
Cs7 -0.00065 -0.00054 -0.00138
Cs8 -0.00079 0.00039 0.00015
Cs9 -0.04557 -0.00570 -0.00233
Cs10 -0.00091 -0.00017 0.00052
Cs11 -0.00226 0.00186 -0.00010
Cs12 -0.00134 0.00044 0.00041
Cs13 0.00340 0.00279 0.00250
Cs14 -0.00020 -0.00158 0.00224
Cs15 0.00126 -0.00065 -0.00128

Cs9 moved by -0.01500 0.00000 0.00000
O1 -0.00800 -0.00064 -0.00290
O2 0.00208 0.00020 0.00025
O3 -0.00015 -0.00050 -0.00173
O4 -0.00420 0.00350 -0.00303
O5 -0.00066 -0.00078 0.00255
O6 -0.00060 -0.00039 -0.00020
O7 -0.00081 -0.00051 -0.00021
O8 -0.00043 -0.00018 0.00017
O9 0.00071 -0.00357 -0.00182
O10 -0.00598 -0.00489 0.00064
O11 0.00084 0.00097 0.00229
O12 -0.00037 -0.00136 0.00460
O13 0.00061 -0.00164 -0.00247
O14 -0.00562 -0.00696 0.00539
O15 -0.00129 0.00029 -0.00080
O16 -0.00414 0.00078 0.00027
O17 0.00369 -0.00062 -0.00054
O18 -0.00006 0.00126 0.00052
O19 -0.00020 0.00239 -0.00036
O20 -0.00090 -0.00229 0.00013
O21 -0.00084 -0.00436 0.00063
O22 -0.00149 -0.00109 -0.00136
O23 -0.00060 0.00035 0.00021
O24 0.00050 0.00146 0.00016
Na1 -0.00061 -0.00038 -0.00016
Na2 0.00027 0.00029 0.00059
Na3 0.00055 0.00054 -0.00027
P1 0.00233 0.01185 -0.00849
V1 -0.00365 -0.00330 0.00568
V2 -0.00030 -0.00121 -0.00075
As1 0.00267 0.00143 0.00107
Nb1 -0.00282 -0.00305 -0.00842
Nb2 -0.00330 0.01239 0.00896
Cs1 -0.00020 0.00022 0.00037
Cs2 -0.00100 0.00032 -0.00079
Cs3 -0.00093 0.00041 -0.00028
Cs4 -0.00906 0.00034 0.00124
Cs5 -0.00003 -0.00059 -0.00018
Cs6 -0.00291 -0.00336 0.00222
Cs7 -0.00007 0.00076 0.00126
Cs8 -0.00080 0.00035 -0.00090
Cs9 0.04592 0.00559 0.00149
Cs10 0.00017 0.00022 0.00046
Cs11 0.00187 -0.00052 0.00012
Cs12 0.00129 0.00004 0.00064
Cs13 -0.00194 -0.00522 -0.00311
Cs14 -0.00070 0.00219 -0.00239
Cs15 0.00121 -0.00074 -0.00071

Cs9 moved by 0.00045 0.01499 0.00000
O1 -0.00315 0.00820 -0.00804
O2 -0.00338 0.00041 -0.00041
O3 -0.00018 -0.00044 -0.00049
O4 0.00279 0.00810 -0.00200
O5 0.00067 0.00240 -0.00164
O6 -0.00057 -0.00034 0.00003
O7 0.00053 -0.00527 -0.00215
O8 -0.00045 0.00058 0.00009
O9 0.00270 -0.00416 -0.00205
O10 0.00654 0.00862 0.00279
O11 0.00109 0.00073 0.00243
O12 0.00196 -0.00017 0.00503
O13 0.00115 -0.00209 -0.00292
O14 0.00522 0.00585 0.00056
O15 -0.00100 0.00015 -0.00066
O16 0.00348 0.00128 0.00012
O17 -0.00161 -0.00005 0.00040
O18 0.00018 0.00116 -0.00093
O19 0.00062 -0.00411 -0.00027
O20 -0.00086 -0.00267 0.00071
O21 0.00048 0.00349 0.00040
O22 0.00012 -0.00002 0.00288
O23 -0.00060 0.00075 0.00041
O24 -0.00019 0.00006 -0.00013
Na1 -0.00010 0.00053 -0.00024
Na2 -0.00067 0.00119 0.00029
Na3 -0.00017 -0.00022 -0.00038
P1 -0.01263 0.00383 -0.00858
V1 0.00373 0.00585 -0.00975
V2 -0.00079 -0.00195 -0.00023
As1 0.00260 0.00123 0.00013
Nb1 0.00429 0.00193 0.00826
Nb2 -0.01315 0.00538 0.01011
Cs1 0.00109 0.00178 0.00074
Cs2 -0.00042 -0.00052 -0.00103
Cs3 -0.00019 -0.00019 -0.00010
Cs4 0.00102 -0.00287 0.00135
Cs5 0.00064 0.00024 -0.00039
Cs6 0.00491 0.00241 -0.00339
Cs7 -0.00100 0.00001 0.00113
Cs8 -0.00081 0.00043 -0.00057
Cs9 -0.00683 -0.05441 0.00881
Cs10 0.00000 0.00150 0.00003
Cs11 -0.00066 0.00986 0.00148
Cs12 0.00016 -0.00156 0.00003
Cs13 0.00458 0.00192 0.00267
Cs14 -0.00239 0.00174 -0.00344
Cs15 0.00127 -0.00059 -0.00102

Cs9 moved by -0.00045 -0.01499 0.00000
O1 -0.00197 -0.00974 0.00465
O2 0.00076 0.00021 0.00034
O3 -0.00033 -0.00028 -0.00197
O4 -0.00060 -0.00221 0.00023
O5 -0.00047 -0.00241 0.00169
O6 -0.00062 -0.00039 -0.00050
O7 -0.00054 0.00029 -0.00036
O8 -0.00036 -0.00062 -0.00013
O9 -0.00296 0.00181 -0.00259
O10 -0.00537 -0.00651 0.00108
O11 0.00054 0.00093 0.00109
O12 -0.00193 0.00025 -0.00139
O13 -0.00291 0.00263 -0.00179
O14 -0.00463 -0.00661 0.00449
O15 -0.00141 0.00043 -0.00107
O16 -0.00094 -0.00076 -0.00053
O17 0.00358 -0.00081 -0.00066
O18 -0.00014 0.00159 0.00018
O19 -0.00038 0.00465 -0.00017
O20 -0.00090 -0.00185 0.00019
O21 0.00018 -0.00775 0.00017
O22 -0.00135 -0.00162 -0.00218
O23 -0.00065 0.00024 0.00012
O24 -0.00256 0.00515 0.00453
Na1 0.00041 -0.00146 0.00027
Na2 0.00009 -0.00018 0.00093
Na3 0.00038 0.00087 0.00017
P1 0.01560 -0.00474 0.01050
V1 -0.00466 -0.00491 0.00818
V2 -0.00001 -0.00080 0.00009
As1 0.00270 0.00139 0.00133
Nb1 -0.00236 -0.00153 -0.00814
Nb2 0.01263 -0.00579 -0.00941
Cs1 0.00114 -0.00136 -0.00023
Cs2 -0.00085 0.00062 -0.00046
Cs3 0.00034 0.00142 0.00032
Cs4 -0.00150 0.00226 0.00034
Cs5 0.00011 -0.00092 0.00013
Cs6 -0.00358 -0.00208 0.00189
Cs7 0.00027 0.00020 -0.00125
Cs8 -0.00077 0.00031 -0.00019
Cs9 0.00716 0.05410 -0.00946
Cs10 -0.00074 -0.00145 0.00094
Cs11 0.00026 -0.00847 -0.00142
Cs12 -0.00021 0.00205 0.00102
Cs13 -0.00317 -0.00429 -0.00329
Cs14 0.00153 -0.00111 0.00332
Cs15 0.00120 -0.00079 -0.00096

Cs9 moved by 0.00408 0.00007 0.01443
O1 0.00114 -0.00659 0.00554
O2 -0.00354 0.00004 -0.00045
O3 -0.00042 -0.00039 -0.00316
O4 0.00251 0.00086 0.00349
O5 -0.00156 -0.00086 -0.00412
O6 -0.00020 -0.00009 -0.00201
O7 0.00025 -0.00427 -0.00260
O8 -0.00059 -0.00035 -0.00153
O9 -0.00249 0.00224 -0.00127
O10 0.00607 0.00602 0.00721
O11 -0.00008 0.00021 -0.00109
O12 -0.00131 0.00145 -0.00172
O13 -0.00101 0.00034 0.00398
O14 -0.00213 -0.00382 0.00560
O15 -0.00139 0.00026 -0.00225
O16 0.00335 0.00062 0.00304
O17 0.00212 -0.00047 -0.00026
O18 0.00048 0.00192 -0.00258
O19 0.00029 0.00155 0.00002
O20 -0.00055 -0.00205 -0.00168
O21 0.00047 -0.00249 0.00333
O22 -0.00034 -0.00033 -0.00155
O23 -0.00046 0.00033 -0.00159
O24 -0.00130 0.00226 0.00129
Na1 0.00049 -0.00067 0.00088
Na2 -0.00037 0.00050 0.00177
Na3 0.00008 0.00005 0.00155
P1 0.01080 -0.01282 0.01013
V1 -0.00317 -0.00239 0.00265
V2 0.00005 -0.00096 0.00316
As1 0.00196 0.00120 0.00387
Nb1 0.00705 0.00590 0.00668
Nb2 -0.00793 0.00621 -0.00366
Cs1 0.00132 0.00029 -0.00176
Cs2 -0.00060 -0.00003 0.00089
Cs3 0.00051 0.00080 0.00171
Cs4 0.00204 -0.00027 -0.00236
Cs5 0.00043 -0.00023 0.00111
Cs6 -0.00086 -0.00100 -0.00212
Cs7 -0.00207 0.00190 0.00276
Cs8 -0.00060 0.00031 0.00139
Cs9 -0.01407 0.00671 -0.04310
Cs10 -0.00065 -0.00045 0.00185
Cs11 -0.00078 0.00056 -0.00339
Cs12 -0.00024 0.00034 0.00631
Cs13 0.00369 0.00218 0.00028
Cs14 0.00242 -0.00393 0.00360
Cs15 0.00117 -0.00062 0.00020

Cs9 moved by -0.00408 -0.00007 -0.01443
O1 -0.00624 0.00488 -0.00865
O2 0.00090 0.00058 0.00037
O3 -0.00009 -0.00034 0.00069
O4 -0.00059 0.00512 -0.00541
O5 0.00172 0.00082 0.00411
O6 -0.00100 -0.00065 0.00155
O7 -0.00025 -0.00074 0.00009
O8 -0.00022 0.00033 0.00149
O9 0.00222 -0.00464 -0.00340
O10 -0.00502 -0.00391 -0.00342
O11 0.00171 0.00145 0.00461
O12 0.00135 -0.00141 0.00535
O13 -0.00072 0.00023 -0.00869
O14 0.00294 0.00325 -0.00078
O15 -0.00102 0.00033 0.00051
O16 -0.00078 -0.00001 -0.00340
O17 -0.00020 -0.00038 0.00001
O18 -0.00043 0.00083 0.00182
O19 -0.00007 -0.00103 -0.00042
O20 -0.00121 -0.00247 0.00257
O21 0.00021 -0.00173 -0.00278
O22 -0.00086 -0.00128 0.00228
O23 -0.00078 0.00065 0.00212
O24 -0.00143 0.00292 0.00307
Na1 -0.00018 -0.00026 -0.00084
Na2 -0.00022 0.00052 -0.00056
Na3 0.00013 0.00059 -0.00176
P1 -0.00780 0.01221 -0.00816
V1 0.00229 0.00336 -0.00438
V2 -0.00086 -0.00180 -0.00329
As1 0.00335 0.00143 -0.00241
Nb1 -0.00503 -0.00536 -0.00654
Nb2 0.00721 -0.00662 0.00458
Cs1 0.00091 0.00015 0.00226
Cs2 -0.00066 0.00013 -0.00238
Cs3 -0.00037 0.00043 -0.00151
Cs4 -0.00250 -0.00036 0.00405
Cs5 0.00032 -0.00043 -0.00137
Cs6 0.00212 0.00132 0.00068
Cs7 0.00130 -0.00165 -0.00283
Cs8 -0.00099 0.00043 -0.00215
Cs9 0.01455 -0.00744 0.04247
Cs10 -0.00008 0.00050 -0.00087
Cs11 0.00038 0.00079 0.00341
Cs12 0.00020 0.00015 -0.00541
Cs13 -0.00226 -0.00459 -0.00084
Cs14 -0.00323 0.00444 -0.00368
Cs15 0.00130 -0.00076 -0.00218

Cs10 moved by 0.01500 0.00000 0.00000
O1 0.00159 0.00005 -0.00144
O2 -0.00116 0.00029 -0.00001
O3 -0.00063 0.00118 0.00047
O4 0.00033 0.00087 0.00105
O5 0.00008 0.00009 -0.00044
O6 0.00173 -0.00026 0.00021
O7 0.00002 -0.00266 -0.00158
O8 -0.00076 0.00175 -0.00031
O9 -0.00271 -0.00168 0.00108
O10 0.00053 0.00097 0.00110
O11 -0.00069 0.00072 -0.00028
O12 0.00394 0.00081 0.00206
O13 -0.00143 0.00049 -0.00444
O14 0.00043 -0.00026 0.00277
O15 0.00484 -0.00102 -0.00056
O16 0.00586 -0.00007 -0.00053
O17 0.00102 -0.00043 -0.00013
O18 0.00016 0.00427 -0.00302
O19 0.00012 0.00016 -0.00008
O20 -0.00183 -0.00219 0.00258
O21 -0.00017 -0.00331 0.00027
O22 -0.00069 -0.00074 0.00079
O23 -0.00135 0.00200 0.00148
O24 -0.00357 -0.00048 -0.00091
Na1 0.00752 -0.00053 -0.00017
Na2 0.00030 0.00063 0.00054
Na3 0.00080 0.00024 -0.00003
P1 0.00528 0.00805 -0.01049
V1 -0.00050 0.00054 -0.00124
V2 -0.00009 -0.01044 0.01114
As1 0.00482 -0.00413 -0.00780
Nb1 0.00080 0.00025 0.00065
Nb2 0.00017 0.00768 0.00925
Cs1 0.00152 0.00006 0.00016
Cs2 -0.00123 -0.00022 -0.00068
Cs3 0.00186 0.00056 0.00011
Cs4 0.00012 -0.00027 0.00085
Cs5 -0.00047 0.00000 -0.00033
Cs6 0.00441 -0.00403 0.00483
Cs7 -0.00031 0.00003 -0.00032
Cs8 0.00144 0.00221 0.00282
Cs9 -0.00039 0.00036 -0.00064
Cs10 -0.03741 -0.00307 -0.00062
Cs11 -0.00083 0.00040 -0.00023
Cs12 -0.00216 0.00096 0.00051
Cs13 0.00242 -0.00359 -0.00285
Cs14 -0.00050 0.00032 0.00022
Cs15 0.00679 0.00338 -0.00577

Cs10 moved by -0.01500 0.00000 0.00000
O1 -0.00659 -0.00212 -0.00148
O2 -0.00146 0.00032 -0.00007
O3 0.00034 -0.00198 -0.00297
O4 0.00187 0.00495 -0.00276
O5 0.00011 -0.00010 0.00049
O6 -0.00291 -0.00047 -0.00065
O7 -0.00003 -0.00234 -0.00092
O8 -0.00006 -0.00178 0.00027
O9 0.00242 -0.00067 -0.00579
O10 0.00025 0.00086 0.00251
O11 0.00231 0.00093 0.00380
O12 -0.00427 -0.00102 0.00167
O13 -0.00032 0.00010 -0.00029
O14 0.00049 -0.00020 0.00197
O15 -0.00728 0.00157 -0.00113
O16 -0.00327 0.00080 0.00029
O17 0.00093 -0.00043 -0.00013
O18 -0.00040 -0.00138 0.00220
O19 0.00010 0.00037 -0.00033
O20 0.00008 -0.00233 -0.00166
O21 0.00080 -0.00089 0.00034
O22 -0.00054 -0.00089 -0.00007
O23 0.00010 -0.00100 -0.00094
O24 0.00099 0.00569 0.00530
Na1 -0.00726 -0.00040 0.00021
Na2 -0.00088 0.00039 0.00067
Na3 -0.00058 0.00041 -0.00018
P1 -0.00213 -0.00903 0.01264
V1 -0.00038 0.00043 -0.00042
V2 -0.00064 0.00777 -0.01138
As1 0.00046 0.00668 0.00916
Nb1 0.00110 0.00016 -0.00055
Nb2 -0.00094 -0.00806 -0.00834
Cs1 0.00071 0.00037 0.00035
Cs2 -0.00004 0.00032 -0.00080
Cs3 -0.00170 0.00066 0.00010
Cs4 -0.00060 -0.00036 0.00086
Cs5 0.00121 -0.00066 0.00008
Cs6 -0.00309 0.00427 -0.00616
Cs7 -0.00043 0.00019 0.00020
Cs8 -0.00303 -0.00150 -0.00363
Cs9 0.00069 -0.00041 -0.00035
Cs10 0.03684 0.00334 0.00158
Cs11 0.00044 0.00094 0.00025
Cs12 0.00212 -0.00046 0.00051
Cs13 -0.00094 0.00125 0.00232
Cs14 -0.00038 0.00030 -0.00038
Cs15 -0.00423 -0.00465 0.00367

Cs10 moved by 0.00045 0.01499 0.00000
O1 -0.00153 0.00140 -0.00253
O2 -0.00122 0.00028 -0.00007
O3 0.00134 0.00086 -0.00200
O4 -0.00088 -0.00021 0.00117
O5 0.00014 -0.00049 -0.00004
O6 -0.00024 0.00171 0.00057
O7 0.00001 -0.00200 -0.00130
O8 0.00020 -0.00541 0.00008
O9 -0.00251 0.00180 -0.00006
O10 0.00041 0.00082 0.00253
O11 0.00223 0.00199 0.00487
O12 0.00050 0.00180 0.00163
O13 -0.00147 0.00113 -0.00511
O14 0.00034 -0.00040 0.00225
O15 -0.00148 0.00641 -0.00561
O16 0.00059 0.00503 0.00247
O17 0.00101 -0.00044 -0.00012
O18 0.00305 0.00319 -0.00049
O19 0.00004 0.00074 -0.00020
O20 0.00025 -0.00033 -0.00126
O21 -0.00036 -0.00661 0.00057
O22 -0.00032 -0.00094 0.00097
O23 0.00064 -0.00164 -0.00075
O24 -0.00426 0.00481 0.00139
Na1 0.00072 -0.00331 0.00011
Na2 -0.00057 -0.00020 0.00039
Na3 -0.00029 0.00119 -0.00039
P1 0.01279 0.00439 -0.00936
V1 -0.00062 0.00003 -0.00113
V2 -0.01148 0.00802 -0.01091
As1 -0.00445 0.00372 0.00739
Nb1 0.00085 0.00016 -0.00013
Nb2 0.00877 0.00689 0.00980
Cs1 0.00131 -0.00034 0.00011
Cs2 -0.00022 0.00128 -0.00090
Cs3 0.00017 0.00283 0.00035
Cs4 -0.00010 0.00025 0.00079
Cs5 0.00075 -0.00180 -0.00044
Cs6 -0.00316 0.00142 -0.00450
Cs7 -0.00035 0.00022 0.00023
Cs8 0.00148 0.00083 0.00241
Cs9 -0.00006 0.00147 -0.00094
Cs10 -0.00452 -0.05019 0.01000
Cs11 -0.00043 -0.00065 -0.00024
Cs12 0.00000 0.01063 0.00065
Cs13 -0.00182 -0.00045 0.00217
Cs14 -0.00045 0.00040 -0.00022
Cs15 0.00522 -0.00030 -0.00415

Cs10 moved by -0.00045 -0.01499 0.00000
O1 -0.00357 -0.00362 -0.00018
O2 -0.00140 0.00033 -0.00001
O3 -0.00180 -0.00164 -0.00050
O4 0.00309 0.00600 -0.00289
O5 0.00006 0.00048 0.00008
O6 -0.00089 -0.00260 -0.00121
O7 -0.00001 -0.00300 -0.00121
O8 -0.00100 0.00539 -0.00010
O9 0.00223 -0.00420 -0.00461
O10 0.00037 0.00101 0.00109
O11 -0.00060 -0.00033 -0.00134
O12 -0.00066 -0.00189 0.00209
O13 -0.00028 -0.00054 0.00038
O14 0.00059 -0.00006 0.00249
O15 -0.00103 -0.00553 0.00351
O16 0.00199 -0.00397 -0.00238
O17 0.00094 -0.00042 -0.00014
O18 -0.00303 -0.00034 -0.00032
O19 0.00018 -0.00020 -0.00022
O20 -0.00200 -0.00420 0.00216
O21 0.00097 0.00242 0.00003
O22 -0.00091 -0.00069 -0.00026
O23 -0.00188 0.00262 0.00128
O24 0.00153 0.00047 0.00304
Na1 -0.00040 0.00238 -0.00009
Na2 -0.00002 0.00122 0.00082
Na3 0.00050 -0.00054 0.00018
P1 -0.00975 -0.00522 0.01151
V1 -0.00026 0.00093 -0.00052
V2 0.01052 -0.01075 0.01061
As1 0.00979 -0.00107 -0.00595
Nb1 0.00105 0.00025 0.00023
Nb2 -0.00934 -0.00736 -0.00887
Cs1 0.00092 0.00077 0.00040
Cs2 -0.00103 -0.00118 -0.00060
Cs3 -0.00002 -0.00160 -0.00014
Cs4 -0.00039 -0.00088 0.00092
Cs5 0.00000 0.00113 0.00020
Cs6 0.00446 -0.00105 0.00306
Cs7 -0.00039 0.00001 -0.00034
Cs8 -0.00308 -0.00007 -0.00319
Cs9 0.00037 -0.00152 -0.00004
Cs10 0.00408 0.05009 -0.00905
Cs11 0.00003 0.00199 0.00026
Cs12 -0.00005 -0.01025 0.00037
Cs13 0.00327 -0.00193 -0.00272
Cs14 -0.00042 0.00022 0.00007
Cs15 -0.00271 -0.00111 0.00214

Cs10 moved by 0.00408 0.00007 0.01443
O1 -0.00171 -0.00313 0.00472
O2 -0.00189 0.00019 -0.00166
O3 0.00129 0.00002 0.00341
O4 0.00253 0.00431 0.00018
O5 0.00046 0.00059 -0.00176
O6 0.00055 0.00098 0.00389
O7 -0.00010 -0.00326 -0.00313
O8 -0.00106 0.00339 0.00044
O9 0.00208 -0.00036 -0.00175
O10 -0.00025 0.00101 -0.00201
O11 -0.00094 0.00095 -0.00133
O12 0.00276 0.00069 0.00834
O13 -0.00197 0.00032 -0.00576
O14 0.00143 0.00041 -0.00036
O15 -0.00072 -0.00458 0.00636
O16 0.00133 0.00258 0.00467
O17 0.00152 -0.00029 -0.00159
O18 -0.00313 0.00191 0.00514
O19 0.00053 0.00010 -0.00176
O20 0.00038 -0.00257 -0.00013
O21 -0.00058 -0.00431 0.00113
O22 -0.00138 -0.00138 -0.00183
O23 0.00044 -0.00035 0.00054
O24 -0.00514 0.00196 0.00591
Na1 0.00206 -0.00033 -0.00305
Na2 -0.00002 0.00041 0.00189
Na3 0.00050 0.00019 0.00092
P1 -0.00886 -0.00672 -0.00363
V1 -0.00090 0.00064 0.00249
V2 0.01165 -0.01322 0.00682
As1 -0.00547 0.00436 -0.00003
Nb1 0.00118 0.00033 0.00434
Nb2 0.00966 0.00957 0.00769
Cs1 0.00134 0.00011 0.00196
Cs2 -0.00096 -0.00004 0.00068
Cs3 0.00079 0.00040 -0.00254
Cs4 -0.00003 -0.00036 0.00214
Cs5 -0.00001 -0.00030 0.00431
Cs6 0.00687 -0.00485 0.00350
Cs7 -0.00048 0.00026 0.00116
Cs8 0.00282 0.00299 0.00176
Cs9 0.00003 -0.00035 0.00081
Cs10 -0.01154 0.00784 -0.05243
Cs11 -0.00053 0.00090 0.00411
Cs12 -0.00070 0.00045 -0.00345
Cs13 -0.00169 0.00047 -0.00073
Cs14 -0.00040 0.00036 0.00155
Cs15 -0.00169 -0.00232 -0.00192

Cs10 moved by -0.00408 -0.00007 -0.01443
O1 -0.00338 0.00083 -0.00735
O2 -0.00073 0.00044 0.00158
O3 -0.00178 -0.00076 -0.00589
O4 -0.00034 0.00148 -0.00187
O5 -0.00026 -0.00060 0.00180
O6 -0.00166 -0.00192 -0.00457
O7 0.00010 -0.00173 0.00062
O8 0.00025 -0.00345 -0.00048
O9 -0.00235 -0.00200 -0.00288
O10 0.00102 0.00083 0.00563
O11 0.00258 0.00070 0.00485
O12 -0.00275 -0.00063 -0.00465
O13 0.00020 0.00026 0.00105
O14 -0.00050 -0.00087 0.00510
O15 -0.00176 0.00563 -0.00848
O16 0.00126 -0.00152 -0.00463
O17 0.00042 -0.00057 0.00133
O18 0.00314 0.00092 -0.00598
O19 -0.00030 0.00043 0.00134
O20 -0.00214 -0.00193 0.00100
O21 0.00120 0.00010 -0.00051
O22 0.00015 -0.00026 0.00253
O23 -0.00168 0.00133 -0.00003
O24 0.00242 0.00329 -0.00146
Na1 -0.00172 -0.00061 0.00308
Na2 -0.00056 0.00060 -0.00068
Na3 -0.00029 0.00046 -0.00112
P1 0.01197 0.00586 0.00554
V1 0.00002 0.00034 -0.00414
V2 -0.01261 0.01069 -0.00702
As1 0.01079 -0.00177 0.00156
Nb1 0.00073 0.00008 -0.00424
Nb2 -0.01020 -0.00984 -0.00681
Cs1 0.00089 0.00032 -0.00146
Cs2 -0.00030 0.00015 -0.00216
Cs3 -0.00064 0.00083 0.00274
Cs4 -0.00045 -0.00026 -0.00044
Cs5 0.00077 -0.00037 -0.00462
Cs6 -0.00543 0.00505 -0.00487
Cs7 -0.00026 -0.00004 -0.00127
Cs8 -0.00448 -0.00231 -0.00255
Cs9 0.00027 0.00031 -0.00181
Cs10 0.01080 -0.00839 0.05343
Cs11 0.00013 0.00045 -0.00403
Cs12 0.00066 0.00008 0.00447
Cs13 0.00315 -0.00284 0.00013
Cs14 -0.00048 0.00026 -0.00171
Cs15 0.00416 0.00093 -0.00003

Cs11 moved by 0.01500 0.00000 0.00000
O1 0.00078 -0.00072 -0.00082
O2 -0.00443 0.00037 -0.00029
O3 -0.00030 -0.00026 -0.00054
O4 0.00095 0.00155 -0.00135
O5 0.00117 0.00109 -0.00121
O6 -0.00066 -0.00035 -0.00007
O7 0.00050 -0.00240 -0.00447
O8 -0.00043 0.00011 -0.00004
O9 -0.00168 -0.00293 -0.00495
O10 0.00234 0.00046 0.00090
O11 0.00092 0.00070 0.00137
O12 0.00038 -0.00066 -0.00004
O13 -0.00058 -0.00021 -0.00122
O14 0.00173 0.00230 0.00284
O15 -0.00119 0.00028 -0.00076
O16 0.00601 -0.00034 0.00103
O17 -0.00261 0.00038 0.00030
O18 0.00009 0.00146 -0.00098
O19 0.00228 -0.00016 -0.00132
O20 -0.00087 -0.00237 0.00101
O21 -0.00031 -0.00345 0.00070
O22 0.00081 0.00033 0.00272
O23 -0.00063 0.00063 0.00059
O24 -0.00306 0.00294 0.00388
Na1 0.00086 -0.00057 0.00033
Na2 -0.00139 0.00081 0.00028
Na3 -0.00040 0.00016 -0.00011
P1 0.00058 0.00493 0.00652
V1 0.00450 -0.00661 -0.00940
V2 -0.00045 -0.00150 0.00029
As1 0.00271 0.00121 0.00008
Nb1 0.00512 -0.00467 0.00707
Nb2 0.00276 0.00696 -0.00904
Cs1 0.01116 0.00007 0.00024
Cs2 -0.00022 -0.00022 -0.00085
Cs3 0.00051 0.00064 0.00001
Cs4 0.00124 -0.00067 0.00116
Cs5 0.00113 -0.00008 -0.00034
Cs6 0.00400 -0.00265 -0.00445
Cs7 -0.00063 0.00105 -0.00114
Cs8 -0.00080 0.00036 -0.00003
Cs9 -0.00191 -0.00041 -0.00051
Cs10 -0.00100 -0.00019 0.00034
Cs11 -0.03353 0.00330 0.00592
Cs12 -0.00038 0.00047 0.00040
Cs13 0.00314 -0.00445 0.00352
Cs14 0.00055 0.00394 0.00391
Cs15 0.00126 -0.00065 -0.00142

Cs11 moved by -0.01500 0.00000 0.00000
O1 -0.00581 -0.00135 -0.00210
O2 0.00181 0.00026 0.00020
O3 -0.00021 -0.00047 -0.00192
O4 0.00122 0.00425 -0.00035
O5 -0.00097 -0.00110 0.00125
O6 -0.00053 -0.00039 -0.00039
O7 -0.00046 -0.00262 0.00196
O8 -0.00038 -0.00015 0.00001
O9 0.00130 0.00055 0.00026
O10 -0.00144 0.00123 0.00278
O11 0.00070 0.00096 0.00215
O12 -0.00038 0.00073 0.00367
O13 -0.00090 0.00097 -0.00353
O14 -0.00085 -0.00274 0.00194
O15 -0.00122 0.00031 -0.00098
O16 -0.00342 0.00112 -0.00127
O17 0.00454 -0.00124 -0.00057
O18 -0.00005 0.00130 0.00023
O19 -0.00218 0.00076 0.00106
O20 -0.00089 -0.00215 -0.00011
O21 0.00093 -0.00076 -0.00009
O22 -0.00205 -0.00196 -0.00201
O23 -0.00062 0.00036 -0.00006
O24 0.00032 0.00225 0.00051
Na1 -0.00055 -0.00036 -0.00030
Na2 0.00081 0.00020 0.00092
Na3 0.00062 0.00049 -0.00010
P1 0.00269 -0.00580 -0.00451
V1 -0.00537 0.00766 0.00784
V2 -0.00035 -0.00125 -0.00043
As1 0.00259 0.00141 0.00138
Nb1 -0.00324 0.00502 -0.00691
Nb2 -0.00348 -0.00732 0.00974
Cs1 -0.00907 0.00035 0.00031
Cs2 -0.00104 0.00032 -0.00063
Cs3 -0.00036 0.00059 0.00019
Cs4 -0.00172 0.00005 0.00055
Cs5 -0.00038 -0.00059 0.00009
Cs6 -0.00270 0.00292 0.00290
Cs7 -0.00009 -0.00083 0.00103
Cs8 -0.00078 0.00038 -0.00073
Cs9 0.00222 0.00038 -0.00048
Cs10 0.00027 0.00023 0.00067
Cs11 0.03303 -0.00216 -0.00602
Cs12 0.00033 0.00002 0.00063
Cs13 -0.00168 0.00214 -0.00415
Cs14 -0.00144 -0.00327 -0.00402
Cs15 0.00121 -0.00073 -0.00057

Cs11 moved by 0.00045 0.01499 0.00000
O1 -0.00286 0.00219 0.00097
O2 0.00074 0.00005 0.00043
O3 -0.00032 -0.00030 -0.00169
O4 -0.00075 0.00056 -0.00129
O5 -0.00058 -0.00293 0.00141
O6 -0.00066 -0.00038 -0.00032
O7 0.00033 0.00112 0.00106
O8 -0.00036 -0.00056 -0.00002
O9 -0.00262 0.00093 -0.00344
O10 0.00084 0.00240 0.00438
O11 0.00059 0.00102 0.00117
O12 -0.00110 -0.00034 -0.00063
O13 -0.00249 0.00202 -0.00196
O14 0.00165 0.00015 0.00030
O15 -0.00136 0.00040 -0.00094
O16 0.00091 0.00077 0.00192
O17 0.00295 -0.00097 -0.00066
O18 -0.00011 0.00156 0.00013
O19 0.00090 0.00569 -0.00148
O20 -0.00094 -0.00182 0.00044
O21 -0.00023 -0.00603 0.00062
O22 -0.00121 -0.00209 -0.00199
O23 -0.00066 0.00026 0.00037
O24 -0.00233 0.00440 0.00390
Na1 0.00039 -0.00128 0.00026
Na2 0.00015 -0.00046 0.00111
Na3 0.00031 0.00094 0.00006
P1 0.00890 0.00251 0.00695
V1 -0.00718 0.00154 0.00987
V2 -0.00009 -0.00087 0.00000
As1 0.00277 0.00136 0.00091
Nb1 -0.00406 0.00315 -0.00959
Nb2 0.00749 0.00564 -0.00785
Cs1 0.00161 -0.00237 -0.00007
Cs2 -0.00078 0.00067 -0.00059
Cs3 0.00027 0.00124 0.00016
Cs4 -0.00058 0.00153 0.00059
Cs5 0.00004 -0.00099 0.00006
Cs6 -0.00275 0.00104 0.00220
Cs7 0.00049 0.00087 -0.00159
Cs8 -0.00080 0.00034 -0.00042
Cs9 0.00128 0.00907 -0.00101
Cs10 -0.00066 -0.00129 0.00081
Cs11 0.00142 -0.03482 -0.00576
Cs12 -0.00024 0.00114 0.00069
Cs13 -0.00267 -0.00014 -0.00368
Cs14 0.00314 0.00384 0.00527
Cs15 0.00122 -0.00080 -0.00100

Cs11 moved by -0.00045 -0.01499 0.00000
O1 -0.00220 -0.00446 -0.00412
O2 -0.00337 0.00056 -0.00051
O3 -0.00018 -0.00043 -0.00076
O4 0.00297 0.00523 -0.00040
O5 0.00077 0.00292 -0.00137
O6 -0.00053 -0.00036 -0.00014
O7 -0.00030 -0.00618 -0.00355
O8 -0.00046 0.00053 -0.00002
O9 0.00233 -0.00334 -0.00125
O10 0.00013 -0.00084 -0.00070
O11 0.00104 0.00065 0.00235
O12 0.00112 0.00039 0.00427
O13 0.00080 -0.00132 -0.00282
O14 -0.00083 -0.00033 0.00450
O15 -0.00104 0.00018 -0.00079
O16 0.00166 0.00011 -0.00222
O17 -0.00101 0.00012 0.00040
O18 0.00015 0.00119 -0.00088
O19 -0.00071 -0.00504 0.00107
O20 -0.00082 -0.00270 0.00046
O21 0.00084 0.00184 0.00000
O22 -0.00002 0.00046 0.00270
O23 -0.00058 0.00072 0.00016
O24 -0.00042 0.00080 0.00049
Na1 -0.00008 0.00035 -0.00023
Na2 -0.00074 0.00147 0.00008
Na3 -0.00010 -0.00029 -0.00027
P1 -0.00580 -0.00329 -0.00497
V1 0.00623 -0.00065 -0.01139
V2 -0.00071 -0.00189 -0.00015
As1 0.00253 0.00126 0.00054
Nb1 0.00602 -0.00271 0.00978
Nb2 -0.00806 -0.00610 0.00857
Cs1 0.00065 0.00280 0.00057
Cs2 -0.00048 -0.00057 -0.00089
Cs3 -0.00012 -0.00001 0.00004
Cs4 0.00009 -0.00215 0.00112
Cs5 0.00071 0.00033 -0.00033
Cs6 0.00406 -0.00068 -0.00368
Cs7 -0.00124 -0.00064 0.00149
Cs8 -0.00078 0.00041 -0.00034
Cs9 -0.00097 -0.00916 -0.00001
Cs10 -0.00008 0.00134 0.00018
Cs11 -0.00207 0.03615 0.00596
Cs12 0.00019 -0.00065 0.00033
Cs13 0.00410 -0.00224 0.00308
Cs14 -0.00395 -0.00319 -0.00533
Cs15 0.00125 -0.00059 -0.00098

Cs11 moved by 0.00408 0.00007 0.01443
O1 -0.00178 0.00066 0.00292
O2 -0.00347 0.00064 -0.00010
O3 -0.00042 -0.00068 -0.00365
O4 -0.00094 -0.00031 -0.00021
O5 0.00026 0.00079 -0.00160
O6 -0.00034 -0.00050 -0.00205
O7 -0.00405 0.00112 -0.00544
O8 -0.00038 -0.00001 -0.00119
O9 -0.00414 -0.00222 -0.00288
O10 0.00138 0.00131 0.00822
O11 -0.00026 -0.00008 -0.00147
O12 -0.00127 -0.00094 -0.00200
O13 0.00111 -0.00012 0.00498
O14 0.00088 -0.00342 0.00809
O15 -0.00145 0.00062 -0.00242
O16 0.00499 0.00252 0.00065
O17 0.00298 -0.00111 -0.00009
O18 0.00060 0.00234 -0.00327
O19 0.00104 -0.00151 0.00370
O20 -0.00047 -0.00172 -0.00189
O21 0.00069 -0.00114 0.00068
O22 -0.00076 -0.00170 -0.00190
O23 -0.00053 0.00026 -0.00148
O24 -0.00110 0.00304 0.00104
Na1 0.00055 -0.00064 0.00143
Na2 -0.00054 0.00089 0.00407
Na3 0.00020 0.00027 0.00126
P1 0.00915 0.00727 0.00880
V1 -0.00671 0.01006 0.00204
V2 0.00003 -0.00142 0.00369
As1 0.00220 0.00128 0.00425
Nb1 0.00831 -0.00913 0.00235
Nb2 -0.00903 -0.00491 -0.00145
Cs1 0.00245 0.00013 -0.00355
Cs2 -0.00070 0.00008 0.00067
Cs3 0.00018 0.00074 0.00141
Cs4 -0.00008 -0.00015 -0.00158
Cs5 0.00047 -0.00026 0.00145
Cs6 -0.00220 0.00215 -0.00063
Cs7 -0.00147 -0.00148 0.00138
Cs8 -0.00061 0.00027 0.00148
Cs9 -0.00050 0.00130 -0.00387
Cs10 -0.00077 -0.00027 0.00456
Cs11 -0.00341 -0.00451 -0.03504
Cs12 -0.00011 0.00056 0.00198
Cs13 0.00518 -0.00556 0.00235
Cs14 0.00374 0.00619 0.00389
Cs15 0.00115 -0.00071 0.00048

Cs11 moved by -0.00408 -0.00007 -0.01443
O1 -0.00332 -0.00302 -0.00613
O2 0.00084 -0.00002 0.00002
O3 -0.00009 -0.00004 0.00119
O4 0.00316 0.00615 -0.00151
O5 -0.00007 -0.00080 0.00164
O6 -0.00086 -0.00024 0.00160
O7 0.00404 -0.00610 0.00298
O8 -0.00044 -0.00003 0.00116
O9 0.00387 -0.00018 -0.00185
O10 -0.00054 0.00046 -0.00450
O11 0.00188 0.00174 0.00499
O12 0.00130 0.00102 0.00565
O13 -0.00283 0.00076 -0.00976
O14 0.00001 0.00297 -0.00328
O15 -0.00095 -0.00004 0.00069
O16 -0.00246 -0.00166 -0.00105
O17 -0.00104 0.00026 -0.00016
O18 -0.00056 0.00041 0.00252
O19 -0.00098 0.00209 -0.00386
O20 -0.00128 -0.00280 0.00278
O21 -0.00006 -0.00304 -0.00008
O22 -0.00045 0.00007 0.00263
O23 -0.00071 0.00073 0.00201
O24 -0.00163 0.00213 0.00332
Na1 -0.00025 -0.00028 -0.00140
Na2 -0.00005 0.00014 -0.00282
Na3 0.00001 0.00037 -0.00147
P1 -0.00611 -0.00825 -0.00686
V1 0.00577 -0.00901 -0.00374
V2 -0.00083 -0.00133 -0.00383
As1 0.00311 0.00134 -0.00280
Nb1 -0.00630 0.00939 -0.00226
Nb2 0.00838 0.00446 0.00239
Cs1 -0.00020 0.00030 0.00405
Cs2 -0.00056 0.00002 -0.00216
Cs3 -0.00003 0.00049 -0.00120
Cs4 -0.00040 -0.00048 0.00329
Cs5 0.00028 -0.00040 -0.00172
Cs6 0.00349 -0.00182 -0.00081
Cs7 0.00072 0.00168 -0.00149
Cs8 -0.00097 0.00047 -0.00225
Cs9 0.00082 -0.00136 0.00290
Cs10 0.00004 0.00033 -0.00362
Cs11 0.00318 0.00594 0.03518
Cs12 0.00007 -0.00008 -0.00096
Cs13 -0.00380 0.00330 -0.00296
Cs14 -0.00452 -0.00542 -0.00397
Cs15 0.00132 -0.00067 -0.00246

Cs12 moved by 0.01500 0.00000 0.00000
O1 0.00147 -0.00046 0.00021
O2 -0.00112 0.00025 -0.00005
O3 -0.00265 -0.00204 -0.00008
O4 -0.00044 0.00354 0.00264
O5 0.00008 0.00014 -0.00047
O6 0.00130 -0.00053 -0.00006
O7 0.00004 -0.00271 -0.00168
O8 0.00190 -0.00225 0.00108
O9 -0.00111 0.00059 -0.00055
O10 0.00045 0.00095 0.00115
O11 -0.00049 0.00009 -0.00023
O12 0.00307 -0.00128 0.00264
O13 -0.00141 0.00086 -0.00442
O14 0.00051 -0.00019 0.00254
O15 0.00314 -0.00069 -0.00116
O16 0.00469 0.00155 -0.00085
O17 0.00096 -0.00040 -0.00016
O18 -0.00159 -0.00021 -0.00045
O19 0.00010 0.00019 -0.00021
O20 -0.00148 -0.00293 0.00156
O21 -0.00050 -0.00018 -0.00127
O22 -0.00079 -0.00072 0.00048
O23 -0.00272 -0.00021 0.00205
O24 -0.00285 0.00375 0.00213
Na1 0.00167 -0.00077 -0.00003
Na2 0.00018 0.00061 0.00072
Na3 0.00098 0.00006 0.00018
P1 0.00330 -0.00883 -0.00945
V1 -0.00042 0.00053 -0.00093
V2 0.00063 0.00727 0.00569
As1 0.00518 0.00553 -0.00425
Nb1 0.00074 0.00029 0.00072
Nb2 0.00089 -0.00748 0.00669
Cs1 0.00143 0.00005 0.00026
Cs2 -0.00194 -0.00028 -0.00110
Cs3 0.00996 0.00093 -0.00059
Cs4 0.00026 -0.00016 0.00090
Cs5 -0.00009 -0.00007 -0.00004
Cs6 0.00232 0.00203 0.00107
Cs7 -0.00031 0.00011 -0.00028
Cs8 0.00072 -0.00154 0.00216
Cs9 -0.00116 0.00020 -0.00037
Cs10 -0.00251 0.00011 0.00039
Cs11 -0.00056 0.00047 0.00002
Cs12 -0.02533 0.00537 -0.00328
Cs13 0.00149 -0.00001 -0.00154
Cs14 -0.00052 0.00032 0.00030
Cs15 0.00252 -0.00188 -0.00204

Cs12 moved by -0.01500 0.00000 0.00000
O1 -0.00650 -0.00159 -0.00310
O2 -0.00151 0.00037 -0.00004
O3 0.00217 0.00128 -0.00236
O4 0.00260 0.00227 -0.00438
O5 0.00011 -0.00015 0.00052
O6 -0.00247 -0.00019 -0.00042
O7 -0.00005 -0.00229 -0.00082
O8 -0.00292 0.00215 -0.00132
O9 0.00082 -0.00296 -0.00412
O10 0.00033 0.00088 0.00246
O11 0.00212 0.00157 0.00376
O12 -0.00329 0.00156 0.00106
O13 -0.00035 -0.00028 -0.00031
O14 0.00042 -0.00027 0.00220
O15 -0.00559 0.00126 -0.00061
O16 -0.00211 -0.00081 0.00065
O17 0.00098 -0.00046 -0.00011
O18 0.00162 0.00298 -0.00029
O19 0.00012 0.00035 -0.00021
O20 -0.00026 -0.00159 -0.00065
O21 0.00124 -0.00402 0.00196
O22 -0.00044 -0.00091 0.00024
O23 0.00149 0.00119 -0.00150
O24 0.00011 0.00146 0.00224
Na1 -0.00136 -0.00016 0.00007
Na2 -0.00077 0.00041 0.00049
Na3 -0.00077 0.00059 -0.00039
P1 -0.00012 0.00810 0.01160
V1 -0.00046 0.00044 -0.00073
V2 -0.00138 -0.01009 -0.00589
As1 0.00008 -0.00286 0.00564
Nb1 0.00117 0.00012 -0.00062
Nb2 -0.00164 0.00697 -0.00582
Cs1 0.00080 0.00038 0.00025
Cs2 0.00067 0.00038 -0.00036
Cs3 -0.00986 0.00029 0.00080
Cs4 -0.00074 -0.00047 0.00081
Cs5 0.00084 -0.00059 -0.00022
Cs6 -0.00105 -0.00167 -0.00251
Cs7 -0.00043 0.00011 0.00016
Cs8 -0.00229 0.00231 -0.00295
Cs9 0.00147 -0.00025 -0.00065
Cs10 0.00177 -0.00007 0.00059
Cs11 0.00016 0.00088 0.00001
Cs12 0.02571 -0.00509 0.00433
Cs13 0.00000 -0.00236 0.00099
Cs14 -0.00036 0.00030 -0.00046
Cs15 -0.00006 0.00048 0.00004

Cs12 moved by 0.00045 0.01499 0.00000
O1 -0.00242 -0.00080 -0.00397
O2 -0.00138 0.00042 0.00001
O3 -0.00263 -0.00141 -0.00029
O4 0.00305 0.00597 -0.00317
O5 0.00005 0.00044 0.00007
O6 -0.00134 0.00169 -0.00056
O7 -0.00002 -0.00282 -0.00110
O8 -0.00104 0.00356 -0.00039
O9 0.00169 -0.00379 -0.00442
O10 0.00041 0.00106 0.00137
O11 -0.00039 -0.00042 -0.00060
O12 -0.00019 0.00257 0.00117
O13 -0.00039 -0.00060 -0.00010
O14 0.00053 -0.00015 0.00253
O15 -0.00301 -0.00221 -0.00325
O16 0.00310 -0.00125 0.00219
O17 0.00098 -0.00050 -0.00012
O18 -0.00167 -0.00129 -0.00061
O19 0.00017 -0.00016 -0.00019
O20 -0.00177 -0.00376 0.00176
O21 0.00171 0.00134 0.00130
O22 -0.00083 -0.00075 -0.00007
O23 -0.00194 0.00267 0.00104
O24 -0.00035 0.00026 0.00227
Na1 -0.00023 0.00137 -0.00004
Na2 -0.00008 0.00110 0.00070
Na3 0.00050 -0.00036 0.00015
P1 -0.00811 0.00358 0.01219
V1 -0.00032 0.00091 -0.00067
V2 0.00792 0.00282 0.00745
As1 0.00900 0.00214 -0.00432
Nb1 0.00104 0.00012 0.00004
Nb2 -0.00775 0.00323 -0.00695
Cs1 0.00094 0.00067 0.00037
Cs2 -0.00104 -0.00157 0.00013
Cs3 -0.00007 -0.00220 -0.00002
Cs4 -0.00042 -0.00078 0.00085
Cs5 0.00009 0.00061 -0.00020
Cs6 0.00227 0.00077 0.00092
Cs7 -0.00039 -0.00001 -0.00033
Cs8 -0.00287 0.00131 -0.00296
Cs9 0.00032 -0.00183 -0.00046
Cs10 0.00028 0.01052 0.00043
Cs11 0.00002 0.00156 0.00028
Cs12 0.00458 -0.02563 -0.00067
Cs13 0.00251 0.00022 -0.00184
Cs14 -0.00042 0.00027 0.00001
Cs15 -0.00002 0.00111 0.00012

Cs12 moved by -0.00045 -0.01499 0.00000
O1 -0.00262 -0.00115 0.00114
O2 -0.00124 0.00020 -0.00009
O3 0.00211 0.00071 -0.00216
O4 -0.00085 -0.00012 0.00146
O5 0.00015 -0.00045 -0.00002
O6 0.00021 -0.00228 -0.00006
O7 0.00002 -0.00217 -0.00141
O8 0.00021 -0.00367 0.00032
O9 -0.00196 0.00143 -0.00026
O10 0.00037 0.00077 0.00225
O11 0.00202 0.00208 0.00414
O12 0.00004 -0.00233 0.00253
O13 -0.00136 0.00119 -0.00463
O14 0.00040 -0.00030 0.00221
O15 0.00061 0.00270 0.00148
O16 -0.00058 0.00187 -0.00234
O17 0.00097 -0.00037 -0.00014
O18 0.00173 0.00403 -0.00011
O19 0.00005 0.00070 -0.00023
O20 0.00002 -0.00075 -0.00086
O21 -0.00108 -0.00560 -0.00065
O22 -0.00040 -0.00089 0.00078
O23 0.00069 -0.00165 -0.00052
O24 -0.00240 0.00493 0.00209
Na1 0.00054 -0.00230 0.00008
Na2 -0.00050 -0.00009 0.00051
Na3 -0.00029 0.00102 -0.00036
P1 0.01116 -0.00443 -0.01003
V1 -0.00055 0.00006 -0.00099
V2 -0.00882 -0.00554 -0.00772
As1 -0.00367 0.00044 0.00573
Nb1 0.00086 0.00029 0.00006
Nb2 0.00715 -0.00363 0.00786
Cs1 0.00130 -0.00024 0.00014
Cs2 -0.00023 0.00168 -0.00159
Cs3 0.00023 0.00343 0.00022
Cs4 -0.00006 0.00015 0.00086
Cs5 0.00066 -0.00128 -0.00007
Cs6 -0.00098 -0.00045 -0.00237
Cs7 -0.00035 0.00023 0.00022
Cs8 0.00127 -0.00058 0.00218
Cs9 -0.00001 0.00178 -0.00057
Cs10 -0.00100 -0.01033 0.00055
Cs11 -0.00041 -0.00021 -0.00024
Cs12 -0.00436 0.02580 0.00162
Cs13 -0.00106 -0.00258 0.00129
Cs14 -0.00046 0.00035 -0.00017
Cs15 0.00251 -0.00249 -0.00212

Cs12 moved by 0.00408 0.00007 0.01443
O1 -0.00033 -0.00259 0.00042
O2 -0.00200 0.00067 -0.00183
O3 0.00083 0.00012 0.00267
O4 0.00396 0.00165 -0.00029
O5 0.00029 0.00092 -0.00217
O6 0.00113 -0.00028 0.00240
O7 0.00009 -0.00304 -0.00279
O8 -0.00014 -0.00311 0.00218
O9 0.00087 -0.00221 -0.00145
O10 -0.00053 0.00030 -0.00219
O11 -0.00084 -0.00025 -0.00118
O12 0.00207 -0.00090 0.00830
O13 -0.00178 0.00136 -0.00585
O14 0.00175 0.00115 -0.00082
O15 -0.00034 -0.00306 -0.00116
O16 0.00172 0.00338 -0.00009
O17 0.00166 -0.00080 -0.00182
O18 -0.00231 -0.00099 0.00459
O19 0.00023 0.00023 -0.00134
O20 -0.00018 -0.00149 -0.00015
O21 -0.00231 -0.00023 0.00017
O22 -0.00130 -0.00169 -0.00198
O23 0.00134 0.00101 0.00032
O24 -0.00333 0.00465 0.00572
Na1 0.00064 -0.00036 -0.00195
Na2 0.00001 0.00043 0.00169
Na3 0.00069 0.00035 0.00116
P1 -0.00733 0.00607 -0.00318
V1 -0.00103 0.00058 0.00285
V2 0.00675 0.01077 0.00298
As1 -0.00386 -0.00215 -0.00090
Nb1 0.00127 -0.00006 0.00462
Nb2 0.00681 -0.01082 0.00621
Cs1 0.00136 0.00011 0.00166
Cs2 -0.00172 0.00090 0.00587
Cs3 0.00359 0.00055 -0.00436
Cs4 0.00001 -0.00038 0.00251
Cs5 0.00014 -0.00029 0.00133
Cs6 0.00312 0.00266 0.00009
Cs7 -0.00055 0.00012 0.00127
Cs8 0.00198 -0.00233 0.00117
Cs9 -0.00032 -0.00044 0.00548
Cs10 -0.00095 0.00021 -0.00350
Cs11 -0.00041 0.00080 0.00152
Cs12 -0.01054 0.00062 -0.02663
Cs13 -0.00067 -0.00231 -0.00093
Cs14 -0.00037 0.00036 0.00160
Cs15 0.00082 -0.00019 -0.00221

Cs12 moved by -0.00408 -0.00007 -0.01443
O1 -0.00468 0.00063 -0.00317
O2 -0.00062 -0.00006 0.00175
O3 -0.00132 -0.00083 -0.00515
O4 -0.00176 0.00415 -0.00137
O5 -0.00009 -0.00093 0.00222
O6 -0.00226 -0.00033 -0.00301
O7 -0.00009 -0.00197 0.00028
O8 -0.00091 0.00299 -0.00246
O9 -0.00116 -0.00014 -0.00319
O10 0.00130 0.00152 0.00580
O11 0.00248 0.00192 0.00470
O12 -0.00207 0.00099 -0.00461
O13 0.00002 -0.00077 0.00112
O14 -0.00081 -0.00160 0.00555
O15 -0.00212 0.00365 -0.00063
O16 0.00086 -0.00265 -0.00005
O17 0.00028 -0.00005 0.00157
O18 0.00236 0.00376 -0.00539
O19 -0.00001 0.00032 0.00092
O20 -0.00156 -0.00302 0.00103
O21 0.00302 -0.00401 0.00059
O22 0.00006 0.00006 0.00269
O23 -0.00259 -0.00002 0.00018
O24 0.00058 0.00056 -0.00132
Na1 -0.00033 -0.00058 0.00198
Na2 -0.00060 0.00058 -0.00047
Na3 -0.00049 0.00030 -0.00137
P1 0.01045 -0.00689 0.00508
V1 0.00016 0.00038 -0.00450
V2 -0.00764 -0.01370 -0.00314
As1 0.00916 0.00477 0.00242
Nb1 0.00063 0.00048 -0.00452
Nb2 -0.00739 0.01019 -0.00533
Cs1 0.00087 0.00032 -0.00116
Cs2 0.00048 -0.00082 -0.00749
Cs3 -0.00343 0.00069 0.00457
Cs4 -0.00049 -0.00024 -0.00081
Cs5 0.00062 -0.00038 -0.00158
Cs6 -0.00182 -0.00228 -0.00156
Cs7 -0.00018 0.00011 -0.00138
Cs8 -0.00360 0.00312 -0.00194
Cs9 0.00061 0.00039 -0.00638
Cs10 0.00021 -0.00020 0.00448
Cs11 0.00001 0.00055 -0.00149
Cs12 0.01062 -0.00001 0.02772
Cs13 0.00214 -0.00005 0.00034
Cs14 -0.00051 0.00026 -0.00176
Cs15 0.00164 -0.00118 0.00024

Cs13 moved by 0.01500 0.00000 0.00000
O1 -0.00002 -0.00051 -0.00115
O2 -0.00192 0.00027 0.00037
O3 -0.00113 -0.00023 -0.00177
O4 0.00357 0.00260 -0.00093
O5 0.00003 0.00002 -0.00007
O6 -0.00129 -0.00030 0.00028
O7 -0.00025 -0.00240 -0.00140
O8 0.00015 0.00020 0.00002
O9 0.00231 -0.00257 -0.00248
O10 -0.00099 0.00089 0.00124
O11 0.00076 0.00076 0.00149
O12 0.00163 -0.00025 0.00134
O13 -0.00620 0.00076 -0.00327
O14 0.00243 -0.00003 0.00065
O15 -0.00015 0.00002 -0.00012
O16 0.01055 -0.00125 -0.00387
O17 0.00206 -0.00061 0.00031
O18 0.00292 0.00170 -0.00266
O19 0.00062 0.00057 -0.00037
O20 -0.00104 -0.00233 0.00024
O21 -0.00482 -0.00333 0.00056
O22 -0.00083 -0.00095 -0.00011
O23 -0.00101 0.00071 -0.00014
O24 -0.00742 0.00581 0.00559
Na1 0.00036 0.00371 0.00387
Na2 -0.00026 0.00052 0.00079
Na3 0.00012 0.00032 0.00008
P1 -0.00333 0.00183 0.00217
V1 -0.00164 0.00009 0.00051
V2 -0.00210 -0.00196 0.00032
As1 0.00381 0.00115 0.00113
Nb1 0.00184 0.00007 0.00043
Nb2 0.03562 -0.00087 0.00030
Cs1 0.00133 0.00195 -0.00269
Cs2 -0.00064 0.00003 -0.00081
Cs3 0.00083 -0.00475 0.00530
Cs4 0.00096 -0.00397 -0.00383
Cs5 0.00036 -0.00033 -0.00022
Cs6 0.00197 0.00056 -0.00081
Cs7 -0.00054 0.00012 0.00006
Cs8 -0.00105 0.00034 -0.00028
Cs9 0.00282 0.00381 0.00185
Cs10 0.00130 -0.00260 -0.00252
Cs11 0.00221 -0.00282 0.00405
Cs12 0.00071 0.00203 -0.00118
Cs13 -0.04643 0.00152 -0.00188
Cs14 -0.00006 0.00031 -0.00003
Cs15 0.00184 -0.00059 -0.00031

Cs13 moved by -0.01500 0.00000 0.00000
O1 -0.00491 -0.00155 -0.00173
O2 -0.00071 0.00035 -0.00045
O3 0.00062 -0.00048 -0.00068
O4 -0.00136 0.00321 -0.00077
O5 0.00017 -0.00003 0.00011
O6 0.00009 -0.00044 -0.00074
O7 0.00024 -0.00260 -0.00111
O8 -0.00096 -0.00021 -0.00006
O9 -0.00259 0.00020 -0.00219
O10 0.00175 0.00094 0.00236
O11 0.00086 0.00090 0.00201
O12 -0.00159 0.00030 0.00226
O13 0.00439 -0.00016 -0.00155
O14 -0.00148 -0.00042 0.00414
O15 -0.00221 0.00056 -0.00160
O16 -0.00652 0.00197 0.00350
O17 -0.00013 -0.00024 -0.00057
O18 -0.00287 0.00108 0.00184
O19 -0.00040 -0.00005 -0.00005
O20 -0.00072 -0.00219 0.00066
O21 0.00539 -0.00095 0.00005
O22 -0.00040 -0.00068 0.00083
O23 -0.00024 0.00028 0.00066
O24 0.00439 -0.00065 -0.00126
Na1 0.00001 -0.00465 -0.00384
Na2 -0.00033 0.00050 0.00042
Na3 0.00010 0.00033 -0.00029
P1 0.00638 -0.00262 -0.00008
V1 0.00077 0.00089 -0.00219
V2 0.00125 -0.00082 -0.00039
As1 0.00150 0.00146 0.00032
Nb1 0.00007 0.00034 -0.00032
Nb2 -0.03630 0.00046 0.00057
Cs1 0.00093 -0.00153 0.00320
Cs2 -0.00062 0.00007 -0.00068
Cs3 -0.00062 0.00602 -0.00513
Cs4 -0.00141 0.00338 0.00557
Cs5 0.00039 -0.00033 -0.00004
Cs6 -0.00070 -0.00023 -0.00065
Cs7 -0.00020 0.00010 -0.00017
Cs8 -0.00054 0.00041 -0.00048
Cs9 -0.00251 -0.00379 -0.00280
Cs10 -0.00205 0.00260 0.00344
Cs11 -0.00260 0.00410 -0.00395
Cs12 -0.00078 -0.00151 0.00217
Cs13 0.04661 -0.00388 0.00148
Cs14 -0.00082 0.00032 -0.00012
Cs15 0.00064 -0.00080 -0.00169

Cs13 moved by 0.00045 0.01499 0.00000
O1 -0.00153 -0.00679 -0.00143
O2 -0.00136 -0.00039 -0.00003
O3 -0.00022 -0.00145 -0.00166
O4 0.00025 -0.00534 -0.00033
O5 0.00003 -0.00012 -0.00004
O6 -0.00053 -0.00096 -0.00038
O7 0.00008 -0.00286 -0.00116
O8 -0.00074 0.00152 0.00075
O9 0.00232 0.00391 -0.00314
O10 0.00018 -0.00059 0.00145
O11 0.00059 0.00078 0.00134
O12 0.00030 -0.00570 0.00058
O13 -0.00135 0.00222 -0.00266
O14 0.00053 0.00177 0.00001
O15 -0.00089 0.00073 -0.00102
O16 -0.00113 0.00199 0.00003
O17 0.00130 0.00013 -0.00030
O18 0.00078 0.00452 -0.00102
O19 0.00004 0.00169 0.00040
O20 -0.00093 -0.00244 0.00036
O21 0.00264 -0.00007 0.00020
O22 -0.00082 -0.00086 -0.00005
O23 -0.00034 -0.00008 0.00064
O24 -0.00300 0.00615 0.00366
Na1 0.00425 0.00385 0.00633
Na2 -0.00022 0.00047 0.00066
Na3 0.00019 0.00027 -0.00011
P1 0.00043 0.02412 0.00169
V1 -0.00092 -0.00120 0.00061
V2 -0.00104 -0.00340 0.00133
As1 0.00244 0.00216 0.00113
Nb1 0.00099 0.00099 0.00036
Nb2 0.00174 -0.00626 -0.00037
Cs1 0.00284 0.00133 -0.00375
Cs2 -0.00070 0.00003 -0.00068
Cs3 -0.00460 0.00728 -0.00849
Cs4 -0.00444 0.00321 0.00730
Cs5 0.00031 -0.00035 -0.00009
Cs6 0.00121 0.00198 -0.00078
Cs7 -0.00038 0.00038 -0.00001
Cs8 -0.00071 0.00070 -0.00018
Cs9 0.00427 0.00307 0.00197
Cs10 -0.00272 0.00078 0.00279
Cs11 -0.00340 0.00174 -0.00351
Cs12 0.00118 0.00165 -0.00106
Cs13 0.00225 -0.03946 -0.00050
Cs14 -0.00043 -0.00007 -0.00002
Cs15 0.00128 -0.00109 -0.00077

Cs13 moved by -0.00045 -0.01499 0.00000
O1 -0.00355 0.00475 -0.00145
O2 -0.00126 0.00101 -0.00006
O3 -0.00028 0.00073 -0.00079
O4 0.00198 0.01140 -0.00140
O5 0.00017 0.00011 0.00008
O6 -0.00067 0.00022 -0.00008
O7 -0.00008 -0.00214 -0.00135
O8 -0.00008 -0.00152 -0.00078
O9 -0.00273 -0.00733 -0.00145
O10 0.00060 0.00241 0.00215
O11 0.00103 0.00087 0.00216
O12 -0.00030 0.00580 0.00315
O13 -0.00040 -0.00165 -0.00202
O14 0.00040 -0.00221 0.00476
O15 -0.00149 -0.00015 -0.00072
O16 0.00366 -0.00122 -0.00023
O17 0.00063 -0.00099 0.00004
O18 -0.00072 -0.00176 0.00018
O19 0.00018 -0.00117 -0.00082
O20 -0.00083 -0.00208 0.00054
O21 -0.00201 -0.00404 0.00041
O22 -0.00041 -0.00077 0.00077
O23 -0.00091 0.00107 -0.00011
O24 0.00024 -0.00098 0.00070
Na1 -0.00401 -0.00478 -0.00641
Na2 -0.00036 0.00055 0.00055
Na3 0.00003 0.00038 -0.00010
P1 0.00278 -0.02509 0.00030
V1 0.00005 0.00218 -0.00229
V2 0.00021 0.00062 -0.00140
As1 0.00287 0.00046 0.00031
Nb1 0.00091 -0.00058 -0.00025
Nb2 -0.00248 0.00577 0.00116
Cs1 -0.00064 -0.00090 0.00432
Cs2 -0.00056 0.00007 -0.00080
Cs3 0.00463 -0.00596 0.00849
Cs4 0.00387 -0.00381 -0.00547
Cs5 0.00044 -0.00031 -0.00016
Cs6 0.00004 -0.00165 -0.00069
Cs7 -0.00035 -0.00016 -0.00010
Cs8 -0.00087 0.00004 -0.00059
Cs9 -0.00389 -0.00312 -0.00291
Cs10 0.00202 -0.00069 -0.00183
Cs11 0.00305 -0.00036 0.00359
Cs12 -0.00121 -0.00118 0.00206
Cs13 -0.00039 0.03776 -0.00008
Cs14 -0.00045 0.00069 -0.00014
Cs15 0.00120 -0.00029 -0.00121

Cs13 moved by 0.00408 0.00007 0.01443
O1 -0.00191 -0.00101 0.00098
O2 -0.00121 0.00038 -0.00119
O3 -0.00080 -0.00041 -0.00206
O4 0.00159 0.00203 0.00222
O5 0.00030 0.00052 -0.00143
O6 -0.00070 -0.00040 -0.00103
O7 -0.00008 -0.00284 -0.00254
O8 -0.00027 0.00264 -0.00135
O9 0.00040 -0.00138 0.00035
O10 -0.00022 0.00081 0.00030
O11 -0.00101 -0.00042 -0.00261
O12 0.00061 -0.00062 0.00520
O13 -0.00005 -0.00055 0.00112
O14 0.00123 0.00037 -0.00360
O15 0.00201 -0.00026 -0.00199
O16 0.00025 0.00017 0.00134
O17 0.00280 -0.00071 -0.00157
O18 0.00314 0.00413 -0.00167
O19 0.00003 0.00172 -0.00150
O20 -0.00089 -0.00223 -0.00096
O21 -0.00125 -0.00227 0.00271
O22 -0.00225 -0.00190 -0.00328
O23 -0.00089 0.00064 -0.00094
O24 -0.00441 0.00517 0.00760
Na1 0.00343 0.00608 0.00264
Na2 0.00021 0.00050 0.00205
Na3 0.00067 0.00011 0.00137
P1 0.00108 0.00023 -0.00417
V1 -0.00169 -0.00079 0.00676
V2 -0.00408 -0.00415 0.01062
As1 0.00282 0.00112 0.00245
Nb1 0.00059 0.00005 0.00257
Nb2 0.00976 -0.00119 -0.00710
Cs1 -0.00096 -0.00206 0.00206
Cs2 -0.00106 -0.00004 0.00079
Cs3 0.00476 -0.00886 0.00581
Cs4 -0.00456 0.00454 0.00420
Cs5 0.00001 -0.00017 0.00145
Cs6 0.00099 0.00032 -0.00219
Cs7 -0.00034 0.00018 0.00097
Cs8 -0.00086 0.00046 0.00051
Cs9 0.00362 0.00384 -0.00008
Cs10 -0.00240 0.00175 -0.00003
Cs11 0.00418 -0.00368 0.00273
Cs12 -0.00103 -0.00074 -0.00022
Cs13 -0.01338 -0.00082 -0.02846
Cs14 -0.00029 0.00031 0.00098
Cs15 0.00212 -0.00058 0.00025

Cs13 moved by -0.00408 -0.00007 -0.01443
O1 -0.00305 -0.00107 -0.00387
O2 -0.00141 0.00024 0.00112
O3 0.00029 -0.00031 -0.00041
O4 0.00060 0.00375 -0.00393
O5 -0.00010 -0.00054 0.00149
O6 -0.00049 -0.00033 0.00056
O7 0.00007 -0.00215 0.00004
O8 -0.00055 -0.00271 0.00133
O9 -0.00067 -0.00096 -0.00502
O10 0.00100 0.00102 0.00333
O11 0.00265 0.00210 0.00616
O12 -0.00059 0.00068 -0.00161
O13 -0.00173 0.00114 -0.00580
O14 -0.00026 -0.00081 0.00846
O15 -0.00445 0.00085 0.00026
O16 0.00228 0.00059 -0.00159
O17 -0.00083 -0.00015 0.00131
O18 -0.00314 -0.00150 0.00041
O19 0.00019 -0.00116 0.00108
O20 -0.00086 -0.00229 0.00185
O21 0.00188 -0.00190 -0.00211
O22 0.00101 0.00026 0.00399
O23 -0.00036 0.00035 0.00146
O24 0.00159 -0.00002 -0.00330
Na1 -0.00315 -0.00713 -0.00261
Na2 -0.00080 0.00051 -0.00084
Na3 -0.00046 0.00055 -0.00159
P1 0.00203 -0.00100 0.00627
V1 0.00080 0.00174 -0.00836
V2 0.00333 0.00143 -0.01091
As1 0.00248 0.00150 -0.00098
Nb1 0.00132 0.00036 -0.00250
Nb2 -0.01050 0.00072 0.00796
Cs1 0.00316 0.00245 -0.00156
Cs2 -0.00020 0.00015 -0.00228
Cs3 -0.00475 0.01037 -0.00575
Cs4 0.00399 -0.00507 -0.00247
Cs5 0.00074 -0.00050 -0.00171
Cs6 0.00029 0.00002 0.00073
Cs7 -0.00040 0.00004 -0.00109
Cs8 -0.00072 0.00028 -0.00127
Cs9 -0.00327 -0.00383 -0.00093
Cs10 0.00168 -0.00170 0.00105
Cs11 -0.00448 0.00493 -0.00266
Cs12 0.00099 0.00122 0.00127
Cs13 0.01513 -0.00165 0.02845
Cs14 -0.00059 0.00031 -0.00115
Cs15 0.00033 -0.00080 -0.00225

Cs14 moved by 0.01500 0.00000 0.00000
O1 -0.00308 -0.00101 -0.00205
O2 0.00028 -0.00034 -0.00002
O3 -0.00039 -0.00038 -0.00107
O4 0.00043 0.00276 -0.00057
O5 0.00252 0.00115 -0.00067
O6 -0.00119 -0.00033 -0.00066
O7 0.00219 -0.00264 -0.00163
O8 -0.00009 0.00044 0.00001
O9 -0.00069 -0.00102 -0.00195
O10 0.00160 0.00074 0.00131
O11 0.00328 0.00097 0.00390
O12 -0.00015 0.00003 0.00188
O13 0.00167 -0.00006 -0.00169
O14 -0.00493 -0.00100 0.00332
O15 -0.00003 0.00007 -0.00155
O16 0.00251 0.00043 -0.00041
O17 -0.00166 0.00168 0.00062
O18 -0.00010 0.00125 0.00002
O19 -0.00407 0.00051 -0.00038
O20 -0.00162 -0.00244 0.00092
O21 0.00058 -0.00273 0.00054
O22 -0.00569 -0.00255 -0.00236
O23 -0.00120 0.00068 0.00059
O24 -0.00171 0.00295 0.00279
Na1 0.00022 -0.00046 -0.00011
Na2 0.00255 0.00548 -0.00421
Na3 0.00037 -0.00192 -0.00422
P1 0.00260 -0.00044 0.00101
V1 0.02999 0.00067 -0.00072
V2 -0.00220 -0.00204 -0.00115
As1 0.00359 0.00131 0.00045
Nb1 -0.00314 0.00084 0.00122
Nb2 -0.00169 0.00033 -0.00180
Cs1 0.00338 -0.00244 -0.00141
Cs2 0.00109 0.00182 0.00174
Cs3 0.00016 0.00060 -0.00010
Cs4 0.00286 0.00273 -0.00264
Cs5 0.00280 -0.00349 0.00297
Cs6 0.00034 0.00015 -0.00080
Cs7 0.00086 -0.00078 -0.00032
Cs8 -0.00106 0.00039 -0.00051
Cs9 0.00042 -0.00199 0.00237
Cs10 -0.00043 0.00001 0.00055
Cs11 0.00082 0.00417 0.00399
Cs12 -0.00010 0.00026 0.00060
Cs13 0.00111 -0.00118 -0.00024
Cs14 -0.03458 -0.00258 0.00382
Cs15 0.00158 -0.00064 -0.00136

Cs14 moved by -0.01500 0.00000 0.00000
O1 -0.00192 -0.00106 -0.00084
O2 -0.00283 0.00095 -0.00006
O3 -0.00012 -0.00035 -0.00139
O4 0.00176 0.00305 -0.00114
O5 -0.00232 -0.00117 0.00070
O6 -0.00001 -0.00040 0.00019
O7 -0.00218 -0.00238 -0.00088
O8 -0.00072 -0.00046 -0.00004
O9 0.00040 -0.00135 -0.00271
O10 -0.00082 0.00109 0.00226
O11 -0.00166 0.00070 -0.00033
O12 0.00017 0.00003 0.00176
O13 -0.00341 0.00064 -0.00309
O14 0.00574 0.00054 0.00149
O15 -0.00235 0.00050 -0.00019
O16 0.00000 0.00032 0.00018
O17 0.00442 -0.00252 -0.00084
O18 0.00014 0.00150 -0.00076
O19 0.00428 0.00011 -0.00003
O20 -0.00015 -0.00208 -0.00003
O21 0.00005 -0.00145 0.00007
O22 0.00422 0.00094 0.00309
O23 -0.00005 0.00030 -0.00008
O24 -0.00103 0.00224 0.00158
Na1 0.00009 -0.00047 0.00014
Na2 -0.00310 -0.00453 0.00548
Na3 -0.00010 0.00258 0.00402
P1 0.00056 -0.00040 0.00103
V1 -0.03101 0.00024 -0.00093
V2 0.00137 -0.00073 0.00096
As1 0.00171 0.00131 0.00102
Nb1 0.00496 -0.00045 -0.00109
Nb2 0.00101 -0.00080 0.00266
Cs1 -0.00115 0.00281 0.00187
Cs2 -0.00236 -0.00168 -0.00318
Cs3 0.00000 0.00063 0.00030
Cs4 -0.00333 -0.00328 0.00426
Cs5 -0.00206 0.00276 -0.00316
Cs6 0.00092 0.00018 -0.00066
Cs7 -0.00159 0.00101 0.00021
Cs8 -0.00052 0.00036 -0.00026
Cs9 -0.00008 0.00195 -0.00338
Cs10 -0.00031 0.00004 0.00043
Cs11 -0.00118 -0.00287 -0.00400
Cs12 0.00005 0.00022 0.00042
Cs13 0.00036 -0.00119 -0.00034
Cs14 0.03326 0.00331 -0.00405
Cs15 0.00089 -0.00074 -0.00061

Cs14 moved by 0.00045 0.01499 0.00000
O1 -0.00252 -0.00197 -0.00155
O2 -0.00174 -0.00228 -0.00008
O3 -0.00027 -0.00059 -0.00133
O4 0.00106 0.00213 -0.00024
O5 -0.00364 0.00270 0.00665
O6 -0.00052 -0.00113 -0.00019
O7 0.00316 -0.00694 -0.00489
O8 -0.00049 0.00132 -0.00088
O9 0.00004 -0.00183 -0.00301
O10 0.00005 -0.00376 0.00277
O11 0.00127 0.00324 0.00263
O12 0.00001 -0.00026 0.00178
O13 -0.00101 0.00281 -0.00328
O14 0.00109 0.00183 0.00226
O15 -0.00089 0.00080 -0.00084
O16 0.00075 0.00090 -0.00024
O17 0.00141 0.00152 0.00008
O18 -0.00003 0.00135 -0.00029
O19 -0.00213 0.00256 0.00002
O20 -0.00083 -0.00310 0.00077
O21 0.00046 -0.00089 0.00067
O22 0.00081 0.00166 0.00106
O23 -0.00051 -0.00024 -0.00034
O24 -0.00115 0.00235 0.00183
Na1 0.00015 -0.00040 0.00010
Na2 0.00474 0.00294 -0.00406
Na3 -0.00221 0.00063 0.00447
P1 0.00156 0.00100 0.00106
V1 0.00025 -0.00456 -0.00144
V2 -0.00101 -0.00307 -0.00090
As1 0.00250 0.00253 0.00074
Nb1 0.00240 0.02638 -0.00002
Nb2 0.00000 -0.00179 0.00202
Cs1 -0.00136 0.00207 0.00178
Cs2 0.00140 0.00031 0.00142
Cs3 0.00006 0.00058 0.00018
Cs4 0.00259 0.00052 -0.00194
Cs5 -0.00295 0.00132 -0.00287
Cs6 0.00069 0.00058 -0.00082
Cs7 -0.00136 0.00200 0.00017
Cs8 -0.00075 0.00103 -0.00030
Cs9 -0.00174 0.00139 -0.00426
Cs10 -0.00036 0.00011 0.00054
Cs11 0.00339 0.00418 0.00507
Cs12 -0.00002 0.00020 0.00057
Cs13 0.00074 -0.00156 -0.00028
Cs14 -0.00432 -0.03765 -0.00358
Cs15 0.00125 -0.00094 -0.00098

Cs14 moved by -0.00045 -0.01499 0.00000
O1 -0.00247 -0.00009 -0.00134
O2 -0.00097 0.00289 0.00000
O3 -0.00023 -0.00013 -0.00114
O4 0.00114 0.00368 -0.00148
O5 0.00378 -0.00196 -0.00630
O6 -0.00067 0.00039 -0.00028
O7 -0.00322 0.00137 0.00254
O8 -0.00032 -0.00133 0.00083
O9 -0.00032 -0.00054 -0.00166
O10 0.00072 0.00556 0.00095
O11 0.00036 -0.00159 0.00092
O12 0.00001 0.00033 0.00185
O13 -0.00073 -0.00222 -0.00153
O14 -0.00018 -0.00227 0.00246
O15 -0.00150 -0.00022 -0.00090
O16 0.00175 -0.00015 0.00001
O17 0.00055 -0.00240 -0.00033
O18 0.00008 0.00141 -0.00047
O19 0.00237 -0.00211 -0.00043
O20 -0.00092 -0.00142 0.00011
O21 0.00017 -0.00327 -0.00007
O22 -0.00204 -0.00327 -0.00032
O23 -0.00074 0.00123 0.00085
O24 -0.00159 0.00283 0.00254
Na1 0.00015 -0.00052 -0.00006
Na2 -0.00540 -0.00189 0.00534
Na3 0.00240 -0.00003 -0.00465
P1 0.00160 -0.00184 0.00099
V1 -0.00113 0.00559 -0.00024
V2 0.00020 0.00030 0.00074
As1 0.00280 0.00009 0.00074
Nb1 -0.00040 -0.02585 0.00012
Nb2 -0.00066 0.00131 -0.00112
Cs1 0.00362 -0.00162 -0.00130
Cs2 -0.00264 -0.00024 -0.00289
Cs3 0.00009 0.00065 0.00003
Cs4 -0.00303 -0.00118 0.00362
Cs5 0.00375 -0.00197 0.00264
Cs6 0.00058 -0.00025 -0.00065
Cs7 0.00060 -0.00177 -0.00028
Cs8 -0.00083 -0.00028 -0.00044
Cs9 0.00201 -0.00145 0.00321
Cs10 -0.00037 -0.00006 0.00044
Cs11 -0.00387 -0.00285 -0.00515
Cs12 -0.00003 0.00028 0.00046
Cs13 0.00073 -0.00080 -0.00029
Cs14 0.00358 0.03809 0.00296
Cs15 0.00122 -0.00044 -0.00100

Cs14 moved by 0.00408 0.00007 0.01443
O1 -0.00307 -0.00086 -0.00319
O2 -0.00190 0.00005 0.00172
O3 -0.00047 -0.00057 -0.00273
O4 0.00081 0.00332 -0.00213
O5 -0.00086 0.00159 0.00523
O6 -0.00091 -0.00048 -0.00137
O7 0.00021 -0.00424 0.00213
O8 -0.00019 -0.00192 -0.00190
O9 -0.00019 -0.00148 -0.00328
O10 0.00152 0.00194 0.00658
O11 -0.00052 -0.00037 -0.00141
O12 -0.00023 0.00013 -0.00035
O13 -0.00138 0.00140 -0.00310
O14 -0.00350 -0.00182 0.00750
O15 -0.00330 0.00081 -0.00237
O16 -0.00054 0.00014 -0.00203
O17 0.00184 0.00023 0.00276
O18 0.00153 0.00276 -0.00442
O19 -0.00109 0.00062 0.00181
O20 -0.00099 -0.00179 0.00009
O21 0.00106 -0.00002 -0.00125
O22 0.00090 0.00050 0.00502
O23 -0.00070 -0.00001 -0.00044
O24 0.00018 0.00095 -0.00106
Na1 -0.00018 -0.00056 0.00117
Na2 -0.00432 -0.00256 0.00062
Na3 -0.00392 0.00379 0.00347
P1 0.00221 -0.00055 0.00371
V1 0.00686 0.00003 -0.00918
V2 0.00175 -0.00021 0.00889
As1 0.00322 0.00166 0.00237
Nb1 0.00159 0.00227 -0.00695
Nb2 -0.00012 -0.00133 0.00998
Cs1 -0.00058 0.00184 -0.00094
Cs2 0.00237 0.00217 0.00083
Cs3 -0.00035 0.00074 0.00167
Cs4 -0.00273 -0.00212 0.00063
Cs5 0.00428 -0.00398 0.00130
Cs6 0.00049 0.00024 -0.00004
Cs7 -0.00032 0.00014 -0.00123
Cs8 -0.00088 0.00026 0.00031
Cs9 0.00241 -0.00382 0.00325
Cs10 -0.00009 -0.00013 0.00205
Cs11 0.00385 0.00655 0.00391
Cs12 0.00032 0.00032 0.00211
Cs13 0.00088 -0.00112 0.00079
Cs14 -0.00586 -0.00384 -0.03056
Cs15 0.00095 -0.00075 0.00007

Cs14 moved by -0.00408 -0.00007 -0.01443
O1 -0.00192 -0.00121 0.00030
O2 -0.00069 0.00058 -0.00178
O3 -0.00003 -0.00016 0.00028
O4 0.00140 0.00248 0.00042
O5 0.00104 -0.00145 -0.00519
O6 -0.00029 -0.00026 0.00092
O7 -0.00022 -0.00080 -0.00465
O8 -0.00063 0.00188 0.00185
O9 -0.00009 -0.00089 -0.00140
O10 -0.00076 -0.00011 -0.00303
O11 0.00211 0.00197 0.00523
O12 0.00025 -0.00007 0.00399
O13 -0.00026 -0.00089 -0.00195
O14 0.00441 0.00138 -0.00285
O15 0.00088 -0.00023 0.00063
O16 0.00307 0.00061 0.00182
O17 0.00021 -0.00109 -0.00305
O18 -0.00148 0.00000 0.00366
O19 0.00130 -0.00010 -0.00224
O20 -0.00077 -0.00273 0.00082
O21 -0.00045 -0.00420 0.00187
O22 -0.00219 -0.00214 -0.00430
O23 -0.00055 0.00099 0.00098
O24 -0.00293 0.00426 0.00546
Na1 0.00050 -0.00038 -0.00115
Na2 0.00372 0.00357 0.00054
Na3 0.00408 -0.00310 -0.00368
P1 0.00094 -0.00029 -0.00167
V1 -0.00773 0.00095 0.00760
V2 -0.00256 -0.00256 -0.00895
As1 0.00208 0.00096 -0.00093
Nb1 0.00027 -0.00190 0.00708
Nb2 -0.00054 0.00088 -0.00927
Cs1 0.00282 -0.00142 0.00148
Cs2 -0.00358 -0.00204 -0.00231
Cs3 0.00051 0.00049 -0.00146
Cs4 0.00226 0.00150 0.00112
Cs5 -0.00346 0.00323 -0.00156
Cs6 0.00078 0.00010 -0.00142
Cs7 -0.00041 0.00008 0.00112
Cs8 -0.00071 0.00048 -0.00108
Cs9 -0.00217 0.00387 -0.00433
Cs10 -0.00064 0.00017 -0.00107
Cs11 -0.00435 -0.00537 -0.00396
Cs12 -0.00037 0.00017 -0.00109
Cs13 0.00059 -0.00124 -0.00135
Cs14 0.00503 0.00460 0.03069
Cs15 0.00152 -0.00063 -0.00207

Cs15 moved by 0.01500 0.00000 0.00000
O1 -0.00327 -0.00131 -0.00109
O2 -0.00200 0.00029 -0.00063
O3 0.00230 -0.00040 -0.00093
O4 0.00072 0.00271 -0.00111
O5 -0.00030 -0.00036 0.00051
O6 0.00060 -0.00162 -0.00040
O7 -0.00061 -0.00217 -0.00090
O8 -0.00358 -0.00104 0.00001
O9 -0.00040 -0.00097 -0.00261
O10 0.00038 0.00090 0.00184
O11 -0.00386 -0.00065 0.00107
O12 -0.00120 0.00006 0.00136
O13 -0.00085 0.00033 -0.00226
O14 0.00048 -0.00022 0.00225
O15 -0.00933 0.00215 -0.00067
O16 0.00167 0.00063 0.00106
O17 0.00163 -0.00044 -0.00079
O18 -0.00377 -0.00063 0.00227
O19 0.00043 0.00046 -0.00031
O20 0.00137 -0.00242 0.00020
O21 0.00083 -0.00198 0.00034
O22 0.00131 -0.00076 0.00120
O23 0.00119 0.00004 0.00036
O24 0.00141 0.00232 0.00186
Na1 0.00122 -0.00417 0.00453
Na2 -0.00063 -0.00125 -0.00356
Na3 0.00095 0.00344 -0.00301
P1 0.00277 -0.00034 0.00137
V1 -0.00155 0.00010 -0.00083
V2 0.03154 0.00147 -0.00178
As1 -0.00128 0.00330 0.00078
Nb1 0.00187 0.00021 -0.00010
Nb2 -0.00192 -0.00008 -0.00062
Cs1 0.00110 0.00020 0.00043
Cs2 0.00112 -0.00227 0.00134
Cs3 0.00077 0.00509 0.00326
Cs4 -0.00025 -0.00030 0.00098
Cs5 0.00312 0.00158 0.00331
Cs6 0.00031 0.00026 -0.00071
Cs7 -0.00067 0.00013 -0.00011
Cs8 0.00053 -0.00087 -0.00060
Cs9 0.00018 0.00000 -0.00057
Cs10 0.00511 0.00377 -0.00406
Cs11 -0.00017 0.00066 -0.00008
Cs12 0.00127 -0.00105 -0.00026
Cs13 0.00133 -0.00116 0.00048
Cs14 -0.00010 0.00032 -0.00047
Cs15 -0.03174 -0.00397 -0.00229

Cs15 moved by -0.01500 0.00000 0.00000
O1 -0.00172 -0.00075 -0.00180
O2 -0.00063 0.00033 0.00055
O3 -0.00281 -0.00037 -0.00150
O4 0.00149 0.00310 -0.00060
O5 0.00051 0.00035 -0.00046
O6 -0.00185 0.00089 -0.00005
O7 0.00062 -0.00282 -0.00160
O8 0.00277 0.00092 -0.00005
O9 0.00012 -0.00140 -0.00207
O10 0.00040 0.00092 0.00178
O11 0.00571 0.00232 0.00248
O12 0.00122 0.00001 0.00227
O13 -0.00090 0.00026 -0.00244
O14 0.00045 -0.00023 0.00248
O15 0.00635 -0.00153 -0.00110
O16 0.00082 0.00012 -0.00130
O17 0.00030 -0.00041 0.00054
O18 0.00415 0.00337 -0.00299
O19 -0.00021 0.00007 -0.00011
O20 -0.00315 -0.00211 0.00069
O21 -0.00020 -0.00219 0.00027
O22 -0.00253 -0.00087 -0.00053
O23 -0.00243 0.00094 0.00016
O24 -0.00416 0.00290 0.00257
Na1 -0.00096 0.00321 -0.00447
Na2 -0.00001 0.00225 0.00478
Na3 -0.00078 -0.00276 0.00278
P1 0.00037 -0.00050 0.00068
V1 0.00071 0.00087 -0.00079
V2 -0.03209 -0.00410 0.00160
As1 0.00668 -0.00058 0.00067
Nb1 0.00003 0.00020 0.00018
Nb2 0.00129 -0.00041 0.00138
Cs1 0.00113 0.00023 0.00007
Cs2 -0.00237 0.00242 -0.00287
Cs3 -0.00066 -0.00382 -0.00302
Cs4 -0.00023 -0.00033 0.00073
Cs5 -0.00236 -0.00230 -0.00364
Cs6 0.00096 0.00008 -0.00075
Cs7 -0.00006 0.00009 0.00000
Cs8 -0.00213 0.00160 -0.00016
Cs9 0.00013 -0.00005 -0.00043
Cs10 -0.00592 -0.00384 0.00517
Cs11 -0.00022 0.00069 0.00011
Cs12 -0.00131 0.00156 0.00131
Cs13 0.00013 -0.00120 -0.00103
Cs14 -0.00078 0.00030 0.00030
Cs15 0.03417 0.00254 0.00026

Cs15 moved by 0.00045 0.01499 0.00000
O1 -0.00266 -0.00154 -0.00121
O2 -0.00127 -0.00025 -0.00004
O3 -0.00076 -0.00668 -0.00028
O4 0.00074 0.00219 -0.00104
O5 0.00000 -0.00080 0.00048
O6 -0.00237 -0.00468 -0.00061
O7 0.00023 -0.00301 -0.00198
O8 -0.00244 0.00067 0.00021
O9 0.00004 -0.00139 -0.00210
O10 0.00036 0.00080 0.00176
O11 0.00114 0.00333 0.00242
O12 0.00004 -0.00131 0.00234
O13 -0.00084 0.00037 -0.00230
O14 0.00031 -0.00035 0.00282
O15 -0.00058 0.00217 -0.00078
O16 0.00120 0.00093 -0.00025
O17 0.00151 -0.00006 -0.00010
O18 0.00003 0.00403 -0.00113
O19 -0.00009 0.00187 -0.00092
O20 -0.00198 0.00206 0.00393
O21 0.00070 -0.00136 -0.00100
O22 0.00005 0.00078 0.00330
O23 0.00001 -0.00865 0.00001
O24 -0.00172 0.00577 0.00191
Na1 -0.00332 0.00077 -0.00449
Na2 -0.00214 -0.00053 0.00433
Na3 0.00338 0.00290 -0.00361
P1 0.00180 0.00054 0.00052
V1 -0.00136 -0.00147 -0.00248
V2 0.00123 -0.00513 -0.00022
As1 0.00491 0.02458 0.00404
Nb1 0.00080 0.00123 0.00026
Nb2 -0.00020 -0.00219 0.00099
Cs1 0.00107 0.00011 0.00031
Cs2 -0.00300 0.00211 -0.00290
Cs3 0.00429 0.00795 0.00540
Cs4 -0.00027 -0.00021 0.00086
Cs5 0.00280 -0.00081 0.00207
Cs6 0.00067 0.00074 -0.00132
Cs7 -0.00031 0.00105 0.00039
Cs8 -0.00207 0.00220 -0.00035
Cs9 0.00020 0.00007 -0.00044
Cs10 0.00379 0.00044 -0.00245
Cs11 -0.00015 0.00057 -0.00002
Cs12 -0.00118 0.00203 0.00134
Cs13 0.00086 -0.00158 -0.00018
Cs14 -0.00038 0.00006 -0.00017
Cs15 -0.00304 -0.03037 -0.00726

Cs15 moved by -0.00045 -0.01499 0.00000
O1 -0.00234 -0.00053 -0.00168
O2 -0.00135 0.00086 -0.00004
O3 0.00025 0.00583 -0.00221
O4 0.00146 0.00362 -0.00067
O5 0.00019 0.00079 -0.00043
O6 0.00124 0.00397 0.00015
O7 -0.00024 -0.00199 -0.00052
O8 0.00160 -0.00063 -0.00025
O9 -0.00032 -0.00099 -0.00257
O10 0.00042 0.00103 0.00186
O11 0.00050 -0.00168 0.00107
O12 -0.00002 0.00137 0.00129
O13 -0.00091 0.00021 -0.00240
O14 0.00061 -0.00011 0.00192
O15 -0.00181 -0.00159 -0.00096
O16 0.00131 -0.00018 0.00002
O17 0.00043 -0.00080 -0.00016
O18 0.00004 -0.00128 0.00037
O19 0.00032 -0.00135 0.00051
O20 0.00024 -0.00718 -0.00334
O21 -0.00007 -0.00280 0.00160
O22 -0.00129 -0.00240 -0.00261
O23 -0.00127 0.00971 0.00054
O24 -0.00104 -0.00057 0.00254
Na1 0.00367 -0.00166 0.00456
Na2 0.00157 0.00159 -0.00312
Na3 -0.00311 -0.00226 0.00336
P1 0.00136 -0.00137 0.00153
V1 0.00049 0.00245 0.00083
V2 -0.00207 0.00229 0.00011
As1 0.00033 -0.02227 -0.00263
Nb1 0.00110 -0.00081 -0.00018
Nb2 -0.00045 0.00168 -0.00023
Cs1 0.00116 0.00032 0.00019
Cs2 0.00169 -0.00201 0.00138
Cs3 -0.00401 -0.00658 -0.00502
Cs4 -0.00021 -0.00042 0.00084
Cs5 -0.00207 0.00017 -0.00234
Cs6 0.00060 -0.00041 -0.00014
Cs7 -0.00043 -0.00084 -0.00052
Cs8 0.00051 -0.00146 -0.00041
Cs9 0.00011 -0.00012 -0.00056
Cs10 -0.00457 -0.00036 0.00347
Cs11 -0.00024 0.00078 0.00005
Cs12 0.00111 -0.00156 -0.00029
Cs13 0.00061 -0.00078 -0.00040
Cs14 -0.00050 0.00056 0.00001
Cs15 0.00542 0.02972 0.00551

Cs15 moved by 0.00408 0.00007 0.01443
O1 -0.00281 -0.00090 -0.00205
O2 -0.00198 0.00023 -0.00119
O3 0.00132 0.00146 0.00457
O4 0.00090 0.00301 -0.00164
O5 0.00040 0.00045 -0.00034
O6 -0.00109 -0.00117 0.00263
O7 0.00024 -0.00335 -0.00212
O8 -0.00140 0.00000 0.00186
O9 -0.00048 -0.00084 -0.00329
O10 0.00010 0.00074 -0.00071
O11 0.00295 0.00217 0.00685
O12 -0.00046 0.00017 0.00159
O13 -0.00178 0.00156 -0.00746
O14 0.00170 0.00110 -0.00182
O15 -0.00374 0.00080 0.00194
O16 0.00421 0.00048 -0.00095
O17 -0.00072 0.00004 -0.00157
O18 -0.00323 -0.00132 0.00724
O19 0.00025 -0.00099 -0.00226
O20 -0.00123 -0.00084 0.00643
O21 0.00013 -0.00483 -0.00117
O22 -0.00160 -0.00094 -0.00562
O23 -0.00007 0.00055 0.00352
O24 0.00215 -0.00057 0.00195
Na1 0.00481 -0.00625 0.00377
Na2 -0.00474 0.00355 0.00556
Na3 -0.00275 -0.00204 0.00007
P1 0.00212 -0.00076 0.00183
V1 0.00154 0.00135 0.00715
V2 0.00814 -0.00063 -0.01008
As1 0.00247 0.00516 -0.00876
Nb1 0.00129 0.00060 0.00247
Nb2 -0.00480 0.00373 0.01196
Cs1 0.00164 0.00011 0.00202
Cs2 0.00209 -0.00275 0.00020
Cs3 0.00354 0.00725 0.00168
Cs4 0.00018 -0.00041 0.00247
Cs5 0.00466 0.00202 0.00267
Cs6 0.00037 -0.00022 0.00017
Cs7 -0.00046 0.00030 0.00061
Cs8 -0.00083 0.00049 -0.00203
Cs9 -0.00011 -0.00003 0.00075
Cs10 -0.00339 -0.00183 -0.00045
Cs11 -0.00060 0.00067 0.00158
Cs12 -0.00068 0.00100 -0.00066
Cs13 0.00157 -0.00099 0.00099
Cs14 -0.00071 0.00033 0.00099
Cs15 -0.00908 -0.00768 -0.03130

Cs15 moved by -0.00408 -0.00007 -0.01443
O1 -0.00218 -0.00117 -0.00082
O2 -0.00064 0.00039 0.00110
O3 -0.00182 -0.00222 -0.00698
O4 0.00130 0.00280 -0.00006
O5 -0.00020 -0.00045 0.00037
O6 -0.00012 0.00043 -0.00309
O7 -0.00024 -0.00165 -0.00040
O8 0.00060 -0.00002 -0.00189
O9 0.00019 -0.00152 -0.00137
O10 0.00068 0.00109 0.00431
O11 -0.00125 -0.00050 -0.00335
O12 0.00047 -0.00010 0.00207
O13 0.00002 -0.00095 0.00271
O14 -0.00078 -0.00156 0.00655
O15 0.00124 -0.00022 -0.00367
O16 -0.00164 0.00027 0.00073
O17 0.00267 -0.00090 0.00132
O18 0.00339 0.00405 -0.00786
O19 -0.00003 0.00154 0.00186
O20 -0.00052 -0.00388 -0.00560
O21 0.00050 0.00059 0.00177
O22 0.00036 -0.00068 0.00621
O23 -0.00118 0.00046 -0.00300
O24 -0.00483 0.00565 0.00294
Na1 -0.00442 0.00520 -0.00371
Na2 0.00423 -0.00258 -0.00437
Na3 0.00296 0.00269 -0.00024
P1 0.00105 -0.00009 0.00018
V1 -0.00241 -0.00037 -0.00885
V2 -0.00896 -0.00212 0.00985
As1 0.00286 -0.00250 0.01020
Nb1 0.00061 -0.00019 -0.00235
Nb2 0.00405 -0.00414 -0.01096
Cs1 0.00059 0.00031 -0.00151
Cs2 -0.00339 0.00289 -0.00168
Cs3 -0.00332 -0.00588 -0.00146
Cs4 -0.00066 -0.00021 -0.00076
Cs5 -0.00400 -0.00274 -0.00296
Cs6 0.00089 0.00055 -0.00164
Cs7 -0.00027 -0.00007 -0.00071
Cs8 -0.00076 0.00027 0.00127
Cs9 0.00042 -0.00001 -0.00175
Cs10 0.00265 0.00188 0.00138
Cs11 0.00020 0.00067 -0.00154
Cs12 0.00064 -0.00052 0.00165
Cs13 -0.00008 -0.00137 -0.00155
Cs14 -0.00017 0.00029 -0.00114
Cs15 0.01132 0.00656 0.02883
```

### The modes' shifts

Each relaxed mode's eigenvector was applied to the two cells' dynamical matrices, which gives its frequency in each to first order and keeps the modes paired. The bulk modulus from the two cells is 0.8623/0.02400 = 35.9 GPa. For the highest mode the slope is (1002.74 − 997.15)/0.8623 = 6.48 cm⁻¹ per GPa, and its Grüneisen parameter, the modulus times the slope over the frequency, is 35.9 × 6.48/1000.0 = 0.23. An error bar is half the difference between the slopes from squeezing and from stretching, so it holds both the noise and the curvature.

| cm⁻¹ | Symmetry | Squeezed | Stretched | Slope (cm⁻¹ per GPa) | Grüneisen parameter | Kinetic energy and motion |
| --- | --- | --- | --- | --- | --- | --- |
| 28.08 | A | 28.37 | 27.93 | 0.51 ± 0.15 | 0.65 | Cs 76%, O 20% |
| 34.64 | A | 35.49 | 33.96 | 1.78 ± 0.16 | 1.84 | Cs 82% |
| 38.86 | A | 39.97 | 37.87 | 2.44 ± 0.06 | 2.26 | Cs 81% |
| 39.56 | A | 40.65 | 38.57 | 2.41 ± 0.05 | 2.19 | Cs 85% |
| 40.24 | A | 41.19 | 39.45 | 2.03 ± 0.14 | 1.81 | Cs 78%, O 19% |
| 40.91 | A | 41.92 | 39.96 | 2.27 ± 0.01 | 2.00 | Cs 85% |
| 43.78 | A | 44.82 | 42.80 | 2.34 ± 0.02 | 1.92 | Cs 82% |
| 45.49 | A | 46.94 | 44.10 | 3.30 ± 0.03 | 2.60 | Cs 89% |
| 46.42 | A | 48.13 | 44.76 | 3.90 ± 0.06 | 3.02 | Cs 94% |
| 47.68 | A | 48.82 | 46.60 | 2.58 ± 0.02 | 1.95 | Cs 91% |
| 49.20 | A | 50.54 | 47.92 | 3.03 ± 0.03 | 2.21 | Cs 86% |
| 49.90 | A | 50.97 | 48.88 | 2.43 ± 0.01 | 1.75 | Cs 93% |
| 50.84 | A | 52.49 | 49.29 | 3.71 ± 0.03 | 2.62 | Cs 82% |
| 51.89 | A | 53.35 | 50.52 | 3.28 ± 0.01 | 2.27 | Cs 84% |
| 53.14 | A | 54.41 | 51.98 | 2.82 ± 0.05 | 1.91 | Cs 77%, O 17% |
| 55.06 | A | 56.47 | 53.73 | 3.18 ± 0.02 | 2.07 | Cs 90% |
| 55.56 | A | 57.12 | 54.07 | 3.53 ± 0.04 | 2.28 | Cs 91% |
| 55.72 | A | 57.50 | 54.08 | 3.97 ± 0.05 | 2.56 | Cs 74%, O 22% |
| 58.78 | A | 60.17 | 57.48 | 3.12 ± 0.01 | 1.91 | Cs 81% |
| 59.89 | A | 61.30 | 58.57 | 3.17 ± 0.03 | 1.90 | Cs 78%, O 17% |
| 60.58 | A | 61.87 | 59.34 | 2.94 ± 0.01 | 1.74 | Cs 84% |
| 61.22 | A | 62.34 | 60.16 | 2.52 ± 0.02 | 1.48 | Cs 75%, O 15% |
| 62.40 | A | 64.06 | 60.85 | 3.72 ± 0.03 | 2.14 | Cs 74%, O 20% |
| 62.77 | A | 64.42 | 61.19 | 3.75 ± 0.03 | 2.15 | Cs 92% |
| 63.56 | A | 64.58 | 62.58 | 2.32 ± 0.02 | 1.31 | Cs 85% |
| 64.91 | A | 66.66 | 63.23 | 3.99 ± 0.03 | 2.21 | Cs 90% |
| 65.45 | A | 66.84 | 64.15 | 3.13 ± 0.02 | 1.72 | Cs 69%, O 21% |
| 66.38 | A | 67.90 | 64.91 | 3.47 ± 0.03 | 1.88 | Cs 86% |
| 66.94 | A | 68.56 | 65.38 | 3.69 ± 0.05 | 1.98 | Cs 92% |
| 67.53 | A | 69.36 | 65.77 | 4.16 ± 0.04 | 2.21 | Cs 81% |
| 69.24 | A | 70.81 | 67.74 | 3.57 ± 0.02 | 1.85 | Cs 84% |
| 71.12 | A | 72.64 | 69.68 | 3.43 ± 0.02 | 1.73 | Cs 78% |
| 71.71 | A | 73.16 | 70.33 | 3.28 ± 0.02 | 1.64 | Cs 83% |
| 73.39 | A | 74.83 | 72.01 | 3.27 ± 0.03 | 1.60 | Cs 83% |
| 74.33 | A | 75.91 | 72.83 | 3.57 ± 0.01 | 1.73 | Cs 76% |
| 75.74 | A | 77.32 | 74.21 | 3.60 ± 0.05 | 1.71 | Cs 80% |
| 77.29 | A | 78.91 | 75.81 | 3.59 ± 0.06 | 1.67 | Cs 63%, O 27% |
| 78.38 | A | 80.29 | 76.56 | 4.32 ± 0.04 | 1.98 | Cs 80% |
| 78.90 | A | 80.80 | 77.09 | 4.31 ± 0.03 | 1.96 | Cs 82% |
| 79.77 | A | 81.92 | 77.73 | 4.86 ± 0.03 | 2.19 | Cs 77%, O 16% |
| 82.48 | A | 84.53 | 80.55 | 4.61 ± 0.03 | 2.01 | Cs 69%, O 26% |
| 85.24 | A | 87.10 | 83.45 | 4.23 ± 0.04 | 1.78 | Cs 78% |
| 87.52 | A | 89.46 | 85.65 | 4.41 ± 0.05 | 1.81 | Cs 80% |
| 88.76 | A | 90.80 | 86.77 | 4.67 ± 0.07 | 1.89 | Cs 82% |
| 92.30 | A | 94.72 | 89.97 | 5.51 ± 0.05 | 2.14 | Cs 42%, O 33% |
| 93.73 | A | 96.36 | 91.20 | 5.99 ± 0.06 | 2.30 | Cs 49%, O 29% |
| 94.97 | A | 98.18 | 91.91 | 7.28 ± 0.04 | 2.75 | O 43%, Cs 42% |
| 97.66 | A | 100.81 | 94.61 | 7.20 ± 0.09 | 2.65 | O 43%, Cs 38% |
| 101.77 | A | 104.60 | 99.07 | 6.42 ± 0.03 | 2.27 | O 57%, Cs 28% |
| 102.66 | A | 106.00 | 99.52 | 7.51 ± 0.02 | 2.63 | O 52%, Cs 33% |
| 105.18 | A | 108.05 | 102.43 | 6.52 ± 0.06 | 2.23 | O 55%, Cs 22% |
| 107.21 | A | 110.50 | 104.04 | 7.48 ± 0.07 | 2.51 | O 50%, Cs 32% |
| 109.07 | A | 111.87 | 106.36 | 6.39 ± 0.08 | 2.11 | O 42%, Cs 30% |
| 111.30 | A | 114.30 | 108.42 | 6.81 ± 0.07 | 2.20 | O 53%, Cs 23% |
| 112.86 | A | 116.14 | 109.67 | 7.50 ± 0.12 | 2.39 | O 42%, Cs 30%, Nb 16% |
| 113.53 | A | 116.44 | 110.72 | 6.63 ± 0.08 | 2.10 | O 51%, Cs 22% |
| 115.68 | A | 118.84 | 112.63 | 7.21 ± 0.08 | 2.24 | O 51%, Cs 26% |
| 116.04 | A | 118.88 | 113.34 | 6.42 ± 0.04 | 1.99 | O 49%, Cs 26% |
| 118.99 | A | 122.04 | 116.01 | 6.99 ± 0.10 | 2.11 | O 36%, Cs 32%, As 18% |
| 119.76 | A | 122.07 | 117.62 | 5.16 ± 0.07 | 1.55 | O 63% |
| 121.99 | A | 125.24 | 118.88 | 7.38 ± 0.05 | 2.17 | O 63%, Cs 18% |
| 125.02 | A | 127.98 | 122.18 | 6.72 ± 0.05 | 1.93 | O 66% |
| 127.35 | A | 130.67 | 124.16 | 7.55 ± 0.07 | 2.13 | O 63%, Cs 17% |
| 131.54 | A | 134.41 | 128.77 | 6.54 ± 0.08 | 1.79 | O 63%, V 16% |
| 133.74 | A | 137.05 | 130.59 | 7.49 ± 0.02 | 2.01 | O 72% |
| 136.01 | A | 139.72 | 132.46 | 8.42 ± 0.06 | 2.22 | O 73%, Cs 15% |
| 137.09 | A | 140.27 | 134.05 | 7.22 ± 0.04 | 1.89 | O 69% |
| 139.60 | A | 143.33 | 135.97 | 8.54 ± 0.13 | 2.20 | O 64%, Cs 16% |
| 141.48 | A | 144.33 | 138.75 | 6.48 ± 0.05 | 1.64 | O 73% |
| 143.80 | A | 146.83 | 140.87 | 6.92 ± 0.07 | 1.73 | O 69% |
| 147.32 | A | 151.12 | 143.67 | 8.63 ± 0.09 | 2.11 | O 84% |
| 148.86 | A | 151.99 | 145.82 | 7.15 ± 0.09 | 1.73 | O 69% |
| 150.14 | A | 153.29 | 147.13 | 7.15 ± 0.04 | 1.71 | O 86% |
| 151.10 | A | 154.51 | 147.81 | 7.77 ± 0.09 | 1.85 | O 69% |
| 159.46 | A | 162.58 | 156.44 | 7.12 ± 0.09 | 1.60 | O 64% |
| 166.98 | A | 170.40 | 163.65 | 7.83 ± 0.12 | 1.68 | O 63% |
| 173.21 | A | 176.76 | 169.74 | 8.13 ± 0.14 | 1.69 | O 74% |
| 178.89 | A | 182.10 | 175.76 | 7.35 ± 0.12 | 1.48 | O 56%, Na 36% |
| 184.42 | A | 188.12 | 180.73 | 8.57 ± 0.24 | 1.67 | Na 82% |
| 191.03 | A | 194.25 | 187.88 | 7.38 ± 0.14 | 1.39 | O 49%, Na 39% |
| 200.57 | A | 205.59 | 195.71 | 11.45 ± 0.15 | 2.05 | Na 79% |
| 202.41 | A | 206.43 | 198.45 | 9.25 ± 0.20 | 1.64 | Na 79%, O 18% |
| 207.59 | A | 212.08 | 203.21 | 10.29 ± 0.17 | 1.78 | Na 87% |
| 224.56 | A | 228.88 | 220.30 | 9.95 ± 0.23 | 1.59 | Na 79%, O 16% |
| 227.92 | A | 232.43 | 223.51 | 10.33 ± 0.18 | 1.63 | Na 81% |
| 240.73 | A | 245.57 | 235.95 | 11.16 ± 0.26 | 1.67 | Na 72%, O 20% |
| 251.37 | A | 255.28 | 247.51 | 9.01 ± 0.21 | 1.29 | Na 72%, O 24% |
| 278.60 | A | 279.33 | 277.94 | 1.61 ± 0.06 | 0.21 | O 91% |
| 284.26 | A | 285.38 | 283.23 | 2.50 ± 0.03 | 0.32 | O 95% |
| 284.78 | A | 285.76 | 283.89 | 2.16 ± 0.06 | 0.27 | O 94% |
| 291.21 | A | 291.63 | 290.84 | 0.91 ± 0.04 | 0.11 | O 82% |
| 293.96 | A | 294.46 | 293.57 | 1.03 ± 0.10 | 0.13 | O 81%, Nb 16% |
| 295.36 | A | 296.59 | 294.20 | 2.78 ± 0.01 | 0.34 | O 90% |
| 301.35 | A | 303.10 | 299.71 | 3.93 ± 0.02 | 0.47 | O 89% |
| 305.79 | A | 306.83 | 304.80 | 2.35 ± 0.01 | 0.28 | O 83% |
| 307.49 | A | 309.06 | 306.02 | 3.53 ± 0.01 | 0.41 | O 97% |
| 311.24 | A | 312.55 | 310.01 | 2.95 ± 0.02 | 0.34 | O 86% |
| 317.76 | A | 318.92 | 316.67 | 2.61 ± 0.01 | 0.29 | O 92% |
| 319.82 | A | 321.38 | 318.35 | 3.52 ± 0.01 | 0.40 | O 82% |
| 321.03 | A | 322.26 | 319.87 | 2.77 ± 0.01 | 0.31 | O 96% |
| 330.78 | A | 332.28 | 329.34 | 3.41 ± 0.03 | 0.37 | O 97% |
| 338.36 | A | 339.99 | 336.79 | 3.71 ± 0.03 | 0.39 | O 93% |
| 342.61 | A | 344.01 | 341.26 | 3.19 ± 0.04 | 0.33 | O 96% |
| 358.82 | A | 359.46 | 358.23 | 1.43 ± 0.01 | 0.14 | O 78%, V 21% |
| 362.76 | A | 363.63 | 361.92 | 1.97 ± 0.03 | 0.20 | O 81%, V 17% |
| 367.85 | A | 368.78 | 366.97 | 2.10 ± 0.02 | 0.20 | O 79%, V 18% |
| 373.88 | A | 374.80 | 372.99 | 2.10 ± 0.03 | 0.20 | O 80% |
| 378.70 | A | 379.77 | 377.69 | 2.41 ± 0.01 | 0.23 | O 79%, As 15% |
| 383.64 | A | 384.79 | 382.54 | 2.60 ± 0.02 | 0.24 | O 78%, V 15% |
| 389.40 | A | 391.00 | 387.87 | 3.62 ± 0.03 | 0.33 | O 80% |
| 391.12 | A | 392.49 | 389.81 | 3.11 ± 0.02 | 0.29 | O 78%, As 15% |
| 394.36 | A | 395.67 | 393.11 | 2.97 ± 0.01 | 0.27 | O 90% |
| 395.77 | A | 396.88 | 394.71 | 2.52 ± 0.01 | 0.23 | O 87% |
| 416.82 | A | 418.52 | 415.16 | 3.89 ± 0.07 | 0.34 | O 98% |
| 544.62 | A | 545.49 | 543.79 | 1.97 ± 0.03 | 0.13 | O 77%, P 22% |
| 549.76 | A | 551.04 | 548.53 | 2.91 ± 0.03 | 0.19 | O 78%, P 22% |
| 558.57 | A | 559.75 | 557.41 | 2.72 ± 0.05 | 0.17 | O 78%, P 22% |
| 722.23 | A | 724.95 | 719.40 | 6.44 ± 0.31 | 0.32 | O 78%, Nb 21% |
| 726.12 | A | 728.87 | 723.29 | 6.47 ± 0.29 | 0.32 | O 79%, Nb 20% |
| 726.65 | A | 729.84 | 723.43 | 7.43 ± 0.25 | 0.37 | O 78%, Nb 21% |
| 733.99 | A | 737.00 | 730.89 | 7.08 ± 0.30 | 0.35 | O 79%, Nb 20% |
| 739.93 | A | 743.70 | 736.14 | 8.76 ± 0.28 | 0.43 | O 79%, Nb 20% |
| 742.71 | A | 746.21 | 739.09 | 8.25 ± 0.39 | 0.40 | O 79%, Nb 20% |
| 777.99 | A | 780.99 | 774.82 | 7.16 ± 0.40 | 0.33 | O 78%, As 16% |
| 786.62 | A | 789.10 | 784.05 | 5.85 ± 0.27 | 0.27 | O 79%, As 18% |
| 789.09 | A | 791.60 | 786.51 | 5.90 ± 0.25 | 0.27 | O 78%, As 18% |
| 793.14 | A | 796.34 | 789.85 | 7.53 ± 0.33 | 0.34 | O 94% |
| 806.90 | A | 809.74 | 804.04 | 6.61 ± 0.22 | 0.29 | O 67%, V 31% |
| 809.08 | A | 812.18 | 805.95 | 7.23 ± 0.24 | 0.32 | O 65%, V 34% |
| 814.93 | A | 818.26 | 811.59 | 7.74 ± 0.25 | 0.34 | O 68%, V 31% |
| 817.35 | A | 820.46 | 814.19 | 7.26 ± 0.27 | 0.32 | O 68%, V 29% |
| 819.47 | A | 822.47 | 816.45 | 6.98 ± 0.23 | 0.31 | O 71%, V 28% |
| 826.04 | A | 829.46 | 822.63 | 7.91 ± 0.23 | 0.34 | O 94% |
| 829.28 | A | 832.19 | 826.24 | 6.90 ± 0.36 | 0.30 | O 98% |
| 834.41 | A | 837.41 | 831.40 | 6.98 ± 0.22 | 0.30 | O 94% |
| 838.49 | A | 841.47 | 835.49 | 6.94 ± 0.22 | 0.30 | O 97% |
| 847.90 | A | 851.16 | 844.61 | 7.61 ± 0.25 | 0.32 | O 74%, V 24% |
| 902.52 | A | 905.29 | 899.68 | 6.51 ± 0.28 | 0.26 | O 100%; stretches P–O |
| 984.78 | A | 988.23 | 981.26 | 8.08 ± 0.31 | 0.29 | O 55%, P 44%; stretches P–O |
| 999.05 | A | 1001.79 | 996.21 | 6.47 ± 0.30 | 0.23 | O 54%, P 46%; stretches P–O |
| 1000.02 | A | 1002.74 | 997.15 | 6.48 ± 0.37 | 0.23 | O 55%, P 45%; stretches P–O |

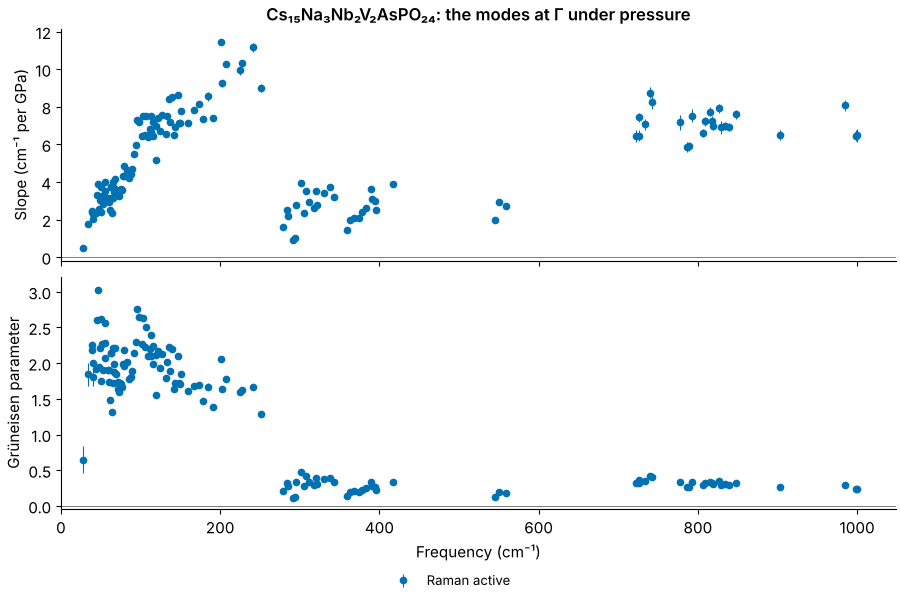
The slope with pressure (top) and the Grüneisen parameter (bottom) of each mode at Γ of ordering F2-16 (P1). An error bar is half the difference between the slopes from squeezing and from stretching.

The error bars are numerical, and rounded up. They leave out the functional's own error, which is usually the larger, and all effects of temperature.
